# Simulated properties of K5Mn5Se3Br9, polymorph F1 (part 1 of 2)

The nominal charges in K5Mn5Se3Br9 are K +1, Mn +2, Se -2 and Br -1. A structure search gave the polymorphs and their orderings their names. “The learned potential” is the interatomic potential of that search. PET-MAD and PET-OMat are open learned potentials, and are named wherever they're used. Our DFT code, like VASP, is a plane-wave DFT code. These logs supplement a report on the compound, whose other calculations supply the inputs that aren't derived here.

F1-1, one ordering of polymorph F1, as relaxed in r²SCAN+rVV10 with no U, in fractional coordinates:
Cm; a 21.670, b 4.191, c 14.994, α 90.0, β 106.7, γ 90.0
K 2a 0.665 0.500 0.349
K 2a 0.735 0.500 0.073
K 2a 0.892 0.500 0.580
K 2a 0.622 0.000 0.791
K 2a 0.958 0.500 0.288
Mn 2a 0.821 0.500 0.814
Mn 2a 0.549 0.500 0.524
Mn 2a 0.706 0.000 0.596
Mn 2a 0.548 0.000 0.051
Mn 2a 0.895 0.000 0.039
Se 2a 0.594 0.000 0.471
Se 2a 0.710 0.500 0.694
Se 2a 0.924 0.500 0.967
Br 2a 0.662 0.000 0.173
Br 2a 0.520 0.500 0.676
Br 2a 0.847 0.000 0.175
Br 2a 0.869 0.000 0.744
Br 2a 0.521 0.500 0.168
Br 2a 0.771 0.000 0.919
Br 2a 0.772 0.000 0.479
Br 2a 0.580 0.500 0.953
Br 2a 0.930 0.000 0.430
K has 7 or 8 Se/Br at 3.17–3.52 Å; Mn has 4 to 6 Se/Br at 2.52–3.02 Å.
By those neighbours, the K polyhedra share corners, edges and faces with one another and form a three-dimensional network; the Mn polyhedra share corners and edges with one another and form chains. All the bonds between cations and anions together form a three-dimensional network.

A calculation below may use another cell or other axes, or relax the structure again.

## Magnetism of K5Mn5Se3Br9, polymorph F1

The report has this polymorph's magnetic study, which fixed its Hubbard U as follows.

Our DFT code, linear response in r²SCAN+U, polymorph F1, in a first state, with U in = Mn 4.0 eV, cell repeated 2×1×1
Crystal: 44 atoms, lattice volume = 1303.920 Å³
Mn (atom 5 and its equivalents): n₀ = 5.1884, χ₀ = -0.0539 eV⁻¹, χ = -0.0472 eV⁻¹, U = 2.621 eV
Mn (atom 6 and its equivalents): n₀ = 5.2132, χ₀ = -0.0622 eV⁻¹, χ = -0.0524 eV⁻¹, U = 2.997 eV
Mn (atom 7 and its equivalents): n₀ = 5.2082, χ₀ = -0.0626 eV⁻¹, χ = -0.0527 eV⁻¹, U = 3.020 eV
Mn (atom 8 and its equivalents): n₀ = 5.1821, χ₀ = -0.0504 eV⁻¹, χ = -0.0447 eV⁻¹, U = 2.515 eV
Mn (atom 9 and its equivalents): n₀ = 5.2144, χ₀ = -0.0616 eV⁻¹, χ = -0.0522 eV⁻¹, U = 2.922 eV

Our DFT code, linear response in r²SCAN+U, polymorph F1, in the lowest state of that study, with U in = Mn 2.82 eV, cell repeated 2×1×1
Crystal: 44 atoms, lattice volume = 1303.920 Å³
Mn (atom 5 and its equivalents): n₀ = 5.2136, χ₀ = -0.0645 eV⁻¹, χ = -0.0547 eV⁻¹, U = 2.783 eV
Mn (atom 6 and its equivalents): n₀ = 5.2420, χ₀ = -0.0748 eV⁻¹, χ = -0.0607 eV⁻¹, U = 3.117 eV
Mn (atom 7 and its equivalents): n₀ = 5.2371, χ₀ = -0.0758 eV⁻¹, χ = -0.0612 eV⁻¹, U = 3.136 eV
Mn (atom 8 and its equivalents): n₀ = 5.2065, χ₀ = -0.0602 eV⁻¹, χ = -0.0518 eV⁻¹, U = 2.686 eV
Mn (atom 9 and its equivalents): n₀ = 5.2429, χ₀ = -0.0739 eV⁻¹, χ = -0.0603 eV⁻¹, U = 3.044 eV

U by element, polymorph F1. The U used comes from the state before the last search, as the mean over that element's sites, and the last column is how far it moves when recalculated in that search's lowest state
element  U used (eV)  from             change (eV)
Mn       2.82         linear response  0.13

## The Hubbard U of K5Mn5Se3Br9, polymorph F1

Semilocal functionals spread the electrons of a partly filled d or f shell too far, because each electron partly repels itself. DFT+U adds a penalty on fractional occupations of that shell, and its strength U has to come from somewhere. Here it is calculated in two ways, in VASP 6.6.1 with r²SCAN.

The structure is state F1-1 of polymorph F1. These are its lattice vectors in Å, and its atoms with their fractional coordinates:

```
   0.0000   -4.1905    0.0000
 -10.8351    2.0953   -0.0073
   4.3262    0.0000  -14.3560
1 K 0.1654 0.3308 0.3488
2 K 0.2354 0.4709 0.0728
3 K 0.3924 0.7847 0.5800
4 K 0.6221 0.2442 0.7909
5 K 0.4580 0.9160 0.2885
6 Mn 0.3215 0.6429 0.8139
7 Mn 0.0489 0.0978 0.5243
8 Mn 0.7062 0.4123 0.5958
9 Mn 0.5482 0.0965 0.0511
10 Mn 0.8946 0.7892 0.0389
11 Se 0.5941 0.1883 0.4709
12 Se 0.2098 0.4195 0.6936
13 Se 0.4241 0.8481 0.9672
14 Br 0.6624 0.3249 0.1730
15 Br 0.0199 0.0398 0.6755
16 Br 0.8475 0.6949 0.1750
17 Br 0.8687 0.7373 0.7444
18 Br 0.0212 0.0424 0.1683
19 Br 0.7706 0.5413 0.9194
20 Br 0.7717 0.5435 0.4792
21 Br 0.0803 0.1606 0.9534
22 Br 0.9296 0.8592 0.4301
```

### The U that matches a hybrid functional

A hybrid functional removes part of the same self-interaction error as a U does, with no parameter for each element. So one way to fix U is to ask at which value r²SCAN+U leaves the same moment on the open shell as HSE06 does. That moment measures how far the shell's electrons are shared with its neighbours. All these runs have the cell of 22 atoms, a 3×2×1 k-mesh and a cutoff of 500 eV, so that they can be compared directly. The U has Dudarev's form, in which it stands for U − J. Every run starts from the orbitals at U = 4 eV, directly or through its neighbours in U, and is restarted if it doesn't settle, sometimes from free atoms. The inputs shown are excerpts, and the cycles shown are the last start's last. HSE06 has PRECFOCK = Fast. In the tables of moments, ion 6 is Mn, ion 7 is Mn, ion 8 is Mn, ion 9 is Mn, ion 10 is Mn.

#### r²SCAN+U at U = 0 eV

```
DAV:   9    -0.318575764429E+03   -0.49668E-04   -0.16291E-04  2584   0.952E-02    0.189E-02
DAV:  10    -0.318575774063E+03   -0.96341E-05   -0.21291E-05  1952   0.743E-02
   1 F= -.31857577E+03 E0= -.31857577E+03  d E =-.793096E-46  mag=    25.0000

 magnetization (x)
# of ion       s       p       d       f       tot
    6        0.036   0.025   4.318   0.000   4.379
    7        0.031   0.036   4.241  -0.000   4.308
    8        0.032   0.038   4.236  -0.000   4.306
    9        0.030   0.021   4.344   0.000   4.395
   10        0.034   0.034   4.251   0.000   4.319
```

| Spin | Highest filled level (eV) | Lowest empty level (eV) |
| --- | --- | --- |
| 1 | 2.2676 | 4.3358 |
| 2 | 0.7917 | 3.8834 |

The gap is 3.8834 − (2.2676) = 1.6158 eV.

#### r²SCAN+U at U = 2 eV

```
DAV:   8    -0.315548481392E+03   -0.60873E-04   -0.71108E-04  3776   0.294E-01    0.932E-02
DAV:   9    -0.315548502090E+03   -0.20698E-04   -0.15425E-04  2568   0.117E-01
   1 F= -.31554850E+03 E0= -.31554850E+03  d E =-.541742E-35  mag=    25.0000

 magnetization (x)
# of ion       s       p       d       f       tot
    6        0.035   0.025   4.393   0.000   4.453
    7        0.032   0.035   4.332   0.000   4.398
    8        0.033   0.037   4.328   0.000   4.398
    9        0.030   0.021   4.414   0.000   4.465
   10        0.034   0.033   4.339   0.000   4.406
```

| Spin | Highest filled level (eV) | Lowest empty level (eV) |
| --- | --- | --- |
| 1 | 2.0640 | 4.3349 |
| 2 | 0.8276 | 4.5014 |

The gap is 4.3349 − (2.0640) = 2.2709 eV.

#### r²SCAN+U at U = 4 eV

```
ENCUT = 500
LASPH = True
LMAXMIX = 6
EDIFF = 2.2e-05
ISMEAR = 0
SIGMA = 0.03
ISPIN = 2
LDAU = True
LDAUTYPE = 2
LDAUL = -1 2 -1 -1
LDAUU = 0 4 0 0
LDAUJ = 0 0 0 0
METAGGA = R2SCAN
ISTART = 0
ICHARG = 2
```

```
DAV:  20    -0.312838944156E+03    0.30852E-04   -0.24422E-04  3168   0.160E-01    0.131E-02
DAV:  21    -0.312838961518E+03   -0.17362E-04   -0.19394E-04  3144   0.962E-02
   1 F= -.31283896E+03 E0= -.31283896E+03  d E =-.531151E-30  mag=    25.0000

 magnetization (x)
# of ion       s       p       d       f       tot
    6        0.035   0.025   4.452   0.000   4.511
    7        0.032   0.034   4.402   0.000   4.468
    8        0.033   0.036   4.399   0.000   4.468
    9        0.030   0.021   4.469   0.000   4.520
   10        0.034   0.033   4.408   0.000   4.474
```

| Spin | Highest filled level (eV) | Lowest empty level (eV) |
| --- | --- | --- |
| 1 | 1.9189 | 4.3435 |
| 2 | 0.8601 | 4.8712 |

The gap is 4.3435 − (1.9189) = 2.4246 eV.

#### r²SCAN+U at U = 6 eV

```
DAV:  10    -0.310383817356E+03   -0.49219E-04   -0.10096E-03  3824   0.276E-01    0.489E-02
DAV:  11    -0.310383807543E+03    0.98129E-05   -0.40107E-05  2168   0.825E-02
   1 F= -.31038381E+03 E0= -.31038381E+03  d E =-.675793E-56  mag=    25.0000

 magnetization (x)
# of ion       s       p       d       f       tot
    6        0.034   0.025   4.499   0.000   4.558
    7        0.032   0.033   4.458   0.000   4.523
    8        0.033   0.035   4.456   0.000   4.524
    9        0.030   0.021   4.513   0.000   4.564
   10        0.034   0.032   4.462   0.000   4.528
```

| Spin | Highest filled level (eV) | Lowest empty level (eV) |
| --- | --- | --- |
| 1 | 1.8118 | 4.3518 |
| 2 | 0.8895 | 4.9587 |

The gap is 4.3518 − (1.8118) = 2.5400 eV.

#### r²SCAN+U at U = 8 eV

```
DAV:  11    -0.308135504807E+03    0.41969E-04   -0.13319E-04  2608   0.188E-01    0.457E-02
DAV:  12    -0.308135488570E+03    0.16237E-04   -0.26334E-05  1904   0.769E-02
   1 F= -.30813549E+03 E0= -.30813549E+03  d E =-.654486E-26  mag=    25.0000

 magnetization (x)
# of ion       s       p       d       f       tot
    6        0.033   0.024   4.538   0.000   4.596
    7        0.031   0.033   4.504   0.000   4.568
    8        0.033   0.034   4.502   0.000   4.569
    9        0.029   0.021   4.550   0.000   4.601
   10        0.034   0.031   4.507   0.000   4.572
```

| Spin | Highest filled level (eV) | Lowest empty level (eV) |
| --- | --- | --- |
| 1 | 1.7247 | 4.3613 |
| 2 | 0.9098 | 4.9869 |

The gap is 4.3613 − (1.7247) = 2.6366 eV.

#### r²SCAN+U at U = 10 eV

```
DAV:  12    -0.306058906977E+03   -0.36951E-04   -0.28220E-04  3168   0.176E-01    0.633E-02
DAV:  13    -0.306058898542E+03    0.84346E-05   -0.25042E-05  1976   0.723E-02
   1 F= -.30605890E+03 E0= -.30605890E+03  d E =-.129715E-29  mag=    25.0000

 magnetization (x)
# of ion       s       p       d       f       tot
    6        0.033   0.024   4.571   0.000   4.628
    7        0.031   0.032   4.541   0.000   4.605
    8        0.032   0.033   4.540   0.000   4.605
    9        0.029   0.021   4.581   0.000   4.631
   10        0.033   0.031   4.544   0.000   4.608
```

| Spin | Highest filled level (eV) | Lowest empty level (eV) |
| --- | --- | --- |
| 1 | 1.6547 | 4.3727 |
| 2 | 0.9269 | 5.0010 |

The gap is 4.3727 − (1.6547) = 2.7180 eV.

#### HSE06

```
ENCUT = 500
LASPH = True
LMAXMIX = 6
EDIFF = 8.8e-05
ISMEAR = 0
SIGMA = 0.03
ISPIN = 2
GGA = PE
LHFCALC = True
HFSCREEN = 0.20787
PRECFOCK = Fast
ISTART = 1
ICHARG = 0
```

```
DAV:   6    -0.153016565734E+03    0.29514E-03   -0.12740E-03  3488   0.183E-01    0.527E-01
DAV:   7    -0.153016507701E+03    0.58034E-04   -0.35578E-04  2880   0.134E-01
   1 F= -.15301651E+03 E0= -.15301651E+03  d E =-.108648E-25  mag=    25.0000

 magnetization (x)
# of ion       s       p       d       f       tot
    6        0.028   0.023   4.379   0.000   4.430
    7        0.024   0.033   4.316   0.000   4.374
    8        0.025   0.035   4.313   0.000   4.373
    9        0.023   0.019   4.400   0.000   4.442
   10        0.027   0.031   4.324   0.000   4.382
```

| Spin | Highest filled level (eV) | Lowest empty level (eV) |
| --- | --- | --- |
| 1 | 1.6874 | 4.4793 |
| 2 | 0.4534 | 4.6101 |

The gap is 4.4793 − (1.6874) = 2.7919 eV.

#### Matching

HSE06's gap is 2.7919 eV, and the scan's gaps run from 1.6158 to 2.7180 eV. No two neighbouring runs with a gap and HSE06's spin state lie on either side of it, so the gap fixes no U.

Mn's mean moment is 4.3464 μB in HSE06, and 4.2780 and 4.3612 at U = 0 and 2 eV. So U = 0 + 2 × (4.3464 − 4.2780) / (4.3612 − 4.2780) = 1.64 eV. Atom by atom the same working gives 1.63, 1.65, 1.67, 1.60, 1.66, and those that match have a standard deviation of 0.03 eV. The moment changes by 0.0416 μB per eV there, so its last printed digit is worth 0.02 eV. In quadrature these give ± 0.04 eV, which is numerical only.

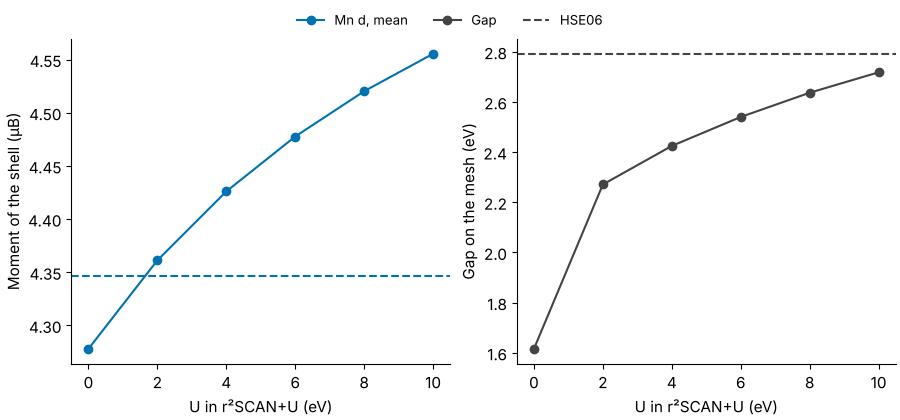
The open shell's moment (left) and the gap (right) in r²SCAN+U against U. The dashed lines are HSE06's values on the same cell and k-mesh.

### Linear response

The exact energy is straight between whole numbers of electrons, and a semilocal functional's is curved. DFT+U assumes that the same should hold for one shell. Linear response measures that curvature. The levels of one atom's shell are lowered by a small amount α, and the shell's electrons N are counted. With the density held the answer is χ₀ = dN/dα, which comes from the orbitals mixing anew, and in a metal also from their refilling. Once the density is self-consistent it is χ, which the electrons' repulsion has made smaller. Then U = 1/χ − 1/χ₀. In VASP the shift is LDAUTYPE = 3, whose LDAUU and LDAUJ lower the two spins' levels. It can't be joined with a U, so the state that answers is plain r²SCAN's. A meta-GGA's potential depends on the kinetic-energy density too, so that is held along with the density. The occupation matrices are held with them, which is why the bare count is read from the table of charges. Only the shifted atom's own answer is inverted, and not the matrix over all sites.

#### Mn (atom 9), in a cell of 22 atoms

The cell is the primitive one, which puts the shifted atom's nearest image 4.19 Å away, and the k-mesh is 4×2×1. The shifted atom is made a species of its own, so these outputs number the ions anew, with it as ion 1. Of the other Mn, ion 19 lies 5.17 Å from it, ion 20 lies 7.39 Å from it, ion 21 lies 7.89 Å from it, ion 22 lies 3.89 Å from it.

The main lines of the ground state's input and its cycles, both from its last start if it needed several, the shell's occupation matrix for each spin, and the charges and moments:

```
ENCUT = 500
LASPH = True
LMAXMIX = 6
EDIFF = 4.4e-07
ISMEAR = 0
SIGMA = 0.03
ISPIN = 2
METAGGA = R2SCAN
LDAU = True
LDAUTYPE = 3
LDAUL = 2 -1 -1 -1 2
LDAUU = 0 0 0 0 0
LDAUJ = 0 0 0 0 0
ISTART = 0
ICHARG = 2
```

```
       N       E                     dE             d eps       ncg     rms          rms(c)
DAV:   1     0.349377467550E+04    0.34938E+04   -0.80995E+04  3088   0.146E+03
DAV:   2     0.393424692867E+03   -0.31003E+04   -0.29764E+04  4902   0.988E+02
DAV:   3    -0.268870806497E+03   -0.66230E+03   -0.62842E+03  5348   0.546E+02
DAV:   4    -0.370724600003E+03   -0.10185E+03   -0.97537E+02  5352   0.208E+02
DAV:   5    -0.388744690860E+03   -0.18020E+02   -0.16942E+02  5360   0.694E+01
DAV:   6    -0.393817586336E+03   -0.50729E+01   -0.46991E+01  5360   0.424E+01    0.576E+01
DAV:   7    -0.315426289332E+03    0.78391E+02   -0.19134E+02  4648   0.109E+02    0.160E+01
DAV:   8    -0.318471051955E+03   -0.30448E+01   -0.34153E+01  5272   0.416E+01    0.994E+00
DAV:   9    -0.318528210289E+03   -0.57158E-01   -0.91849E+00  4992   0.285E+01    0.481E+00
DAV:  10    -0.318588887239E+03   -0.60677E-01   -0.24987E+00  4992   0.145E+01    0.289E+00
DAV:  11    -0.318620272108E+03   -0.31385E-01   -0.66344E-01  4792   0.895E+00    0.126E+00
DAV:  12    -0.318647602273E+03   -0.27330E-01   -0.18392E-01  5256   0.386E+00    0.679E-01
DAV:  13    -0.318648335677E+03   -0.73340E-03   -0.43810E-02  5088   0.191E+00    0.433E-01
DAV:  14    -0.318648903101E+03   -0.56742E-03   -0.13381E-02  4928   0.149E+00    0.206E-01
DAV:  15    -0.318648593403E+03    0.30970E-03   -0.48006E-03  5240   0.569E-01    0.145E-01
DAV:  16    -0.318647675796E+03    0.91761E-03   -0.16403E-03  4944   0.680E-01    0.688E-02
DAV:  17    -0.318647157404E+03    0.51839E-03   -0.11480E-03  4864   0.420E-01    0.589E-02
DAV:  18    -0.318647123416E+03    0.33987E-04   -0.82458E-04  5040   0.229E-01    0.418E-02
DAV:  19    -0.318647121903E+03    0.15137E-05   -0.17162E-04  5200   0.140E-01    0.324E-02
DAV:  20    -0.318647089211E+03    0.32692E-04   -0.94192E-05  5024   0.111E-01    0.172E-02
DAV:  21    -0.318647104550E+03   -0.15339E-04   -0.74450E-05  5040   0.749E-02    0.891E-03
DAV:  22    -0.318647112768E+03   -0.82178E-05   -0.13941E-05  4704   0.493E-02    0.670E-03
DAV:  23    -0.318647115021E+03   -0.22526E-05   -0.70804E-06  4192   0.219E-02    0.569E-03
DAV:  24    -0.318647117104E+03   -0.20830E-05   -0.24885E-06  3288   0.263E-02    0.303E-03
DAV:  25    -0.318647117058E+03    0.45624E-07   -0.33225E-06  3328   0.219E-02
   1 F= -.31864712E+03 E0= -.31864712E+03  d E =-.472197E-46  mag=    25.0000
```

```
spin component  1
  0.9050 -0.0075 -0.0000 -0.0000 -0.0000
 -0.0075  0.9108 -0.0000  0.0000  0.0000
 -0.0000 -0.0000  0.8998  0.0018  0.0008
 -0.0000  0.0000  0.0018  0.9076  0.0074
 -0.0000  0.0000  0.0008  0.0074  0.9038
spin component  2
  0.0263 -0.0152 -0.0000  0.0000 -0.0000
 -0.0152  0.0348  0.0000  0.0000  0.0000
 -0.0000  0.0000  0.0140  0.0044 -0.0029
  0.0000  0.0000  0.0044  0.0540  0.0333
 -0.0000  0.0000 -0.0029  0.0333  0.0366
```

```
 total charge
# of ion       s       p       d       f       tot
    1        2.090   6.015   4.671   0.004  12.780
   19        2.099   6.022   4.669   0.004  12.794
   20        2.112   6.055   4.669   0.004  12.841
   21        2.114   6.055   4.662   0.004  12.836
   22        2.112   6.052   4.671   0.004  12.840

 magnetization (x)
# of ion       s       p       d       f       tot
    1        0.030   0.021   4.344   0.000   4.395
   19        0.036   0.025   4.318   0.000   4.379
   20        0.032   0.036   4.242  -0.000   4.310
   21        0.033   0.038   4.237  -0.000   4.307
   22        0.035   0.034   4.252   0.000   4.320
```

The two traces add to 4.5270 + 0.1657 = 4.6927 d electrons. The table of charges is a slightly different projection, and has 4.671. A run with the density held has this input, and a self-consistent one ICHARG = 1 in place of 11:

```
ENCUT = 500
LASPH = True
LMAXMIX = 6
EDIFF = 4.4e-07
ISMEAR = 0
SIGMA = 0.03
ISPIN = 2
METAGGA = R2SCAN
LDAU = True
LDAUTYPE = 3
LDAUL = 2 -1 -1 -1 2
LDAUU = 0.4 0.0 0.0 0.0 0.0
LDAUJ = 0.4 0.0 0.0 0.0 0.0
ISTART = 1
ICHARG = 11
```

With the density held, and LDAUU = 0 and LDAUJ = 0, which should give back the ground state:

```
DAV:   5    -0.318647116432E+03   -0.19150E-07   -0.18988E-07  1904   0.625E-03
DAV:   6    -0.318647116447E+03   -0.15101E-07   -0.15292E-07  1904   0.498E-03
   1 F= -.31864712E+03 E0= -.31864712E+03  d E =-.491459E-26  mag=    25.0000

 total charge
# of ion       s       p       d       f       tot
    1        2.090   6.015   4.671   0.004  12.780
   19        2.099   6.022   4.669   0.004  12.794
   20        2.112   6.055   4.669   0.004  12.841
   21        2.114   6.055   4.662   0.004  12.836
   22        2.112   6.052   4.671   0.004  12.840

 magnetization (x)
# of ion       s       p       d       f       tot
    1        0.030   0.021   4.344   0.000   4.395
   19        0.036   0.025   4.318   0.000   4.379
   20        0.032   0.036   4.242  -0.000   4.310
   21        0.033   0.038   4.237  -0.000   4.307
   22        0.035   0.034   4.252   0.000   4.320
```

With the density held, and LDAUU = 0.4 and LDAUJ = 0.4:

```
DAV:   5    -0.320531394348E+03   -0.75768E-07   -0.75721E-07  2288   0.104E-02
DAV:   6    -0.320531394396E+03   -0.48178E-07   -0.47991E-07  2200   0.732E-03
   1 F= -.32053139E+03 E0= -.32053139E+03  d E =-.392336E-25  mag=    25.0000

 total charge
# of ion       s       p       d       f       tot
    1        2.090   6.015   4.708   0.004  12.816
   19        2.099   6.022   4.669   0.004  12.793
   20        2.112   6.055   4.669   0.004  12.841
   21        2.114   6.055   4.662   0.004  12.836
   22        2.112   6.051   4.671   0.004  12.839

 magnetization (x)
# of ion       s       p       d       f       tot
    1        0.030   0.021   4.341   0.000   4.392
   19        0.035   0.025   4.319   0.000   4.379
   20        0.032   0.036   4.242  -0.000   4.310
   21        0.033   0.038   4.237  -0.000   4.307
   22        0.035   0.034   4.252   0.000   4.320
```

With the density held, and LDAUU = -0.4 and LDAUJ = -0.4:

```
DAV:   5    -0.316776931363E+03   -0.97833E-07   -0.98022E-07  2304   0.117E-02
DAV:   6    -0.316776931417E+03   -0.53329E-07   -0.53475E-07  2240   0.727E-03
   1 F= -.31677693E+03 E0= -.31677693E+03  d E =-.285675E-27  mag=    25.0000

 total charge
# of ion       s       p       d       f       tot
    1        2.090   6.015   4.637   0.004  12.746
   19        2.099   6.022   4.669   0.004  12.794
   20        2.112   6.055   4.669   0.004  12.841
   21        2.114   6.055   4.662   0.004  12.836
   22        2.112   6.052   4.672   0.004  12.840

 magnetization (x)
# of ion       s       p       d       f       tot
    1        0.030   0.021   4.343   0.000   4.394
   19        0.036   0.025   4.318   0.000   4.379
   20        0.032   0.036   4.242  -0.000   4.310
   21        0.033   0.038   4.237  -0.000   4.307
   22        0.035   0.034   4.251   0.000   4.320
```

Self-consistent, with LDAUU = 0.4 and LDAUJ = 0.4:

```
DAV:  11    -0.320528048914E+03   -0.91046E-06   -0.25835E-07  1960   0.107E-02    0.559E-04
DAV:  12    -0.320528049139E+03   -0.22428E-06   -0.22859E-07  1992   0.672E-03
   1 F= -.32052805E+03 E0= -.32052805E+03  d E =-.516088E-19  mag=    25.0000

spin component  1
  0.9067 -0.0073 -0.0000 -0.0000 -0.0000
 -0.0073  0.9123 -0.0000  0.0000  0.0000
 -0.0000 -0.0000  0.9017  0.0017  0.0008
 -0.0000  0.0000  0.0017  0.9094  0.0073
 -0.0000  0.0000  0.0008  0.0073  0.9056
spin component  2
  0.0280 -0.0161 -0.0000  0.0000 -0.0000
 -0.0161  0.0371  0.0000  0.0000  0.0000
 -0.0000  0.0000  0.0150  0.0047 -0.0032
  0.0000  0.0000  0.0047  0.0576  0.0355
 -0.0000  0.0000 -0.0032  0.0355  0.0390
```

The traces are 4.5357 + 0.1767 = 4.7124.

Self-consistent, with LDAUU = -0.4 and LDAUJ = -0.4:

```
DAV:  12    -0.316773948831E+03    0.44026E-06   -0.26318E-07  2056   0.839E-03    0.721E-04
DAV:  13    -0.316773949012E+03   -0.18072E-06   -0.24539E-07  1904   0.753E-03
   1 F= -.31677395E+03 E0= -.31677395E+03  d E =-.640847E-13  mag=    25.0000

spin component  1
  0.9032 -0.0078 -0.0000 -0.0000 -0.0000
 -0.0078  0.9092 -0.0000  0.0000  0.0000
 -0.0000 -0.0000  0.8979  0.0019  0.0008
 -0.0000  0.0000  0.0019  0.9057  0.0075
 -0.0000  0.0000  0.0008  0.0075  0.9019
spin component  2
  0.0247 -0.0143 -0.0000  0.0000 -0.0000
 -0.0143  0.0328  0.0000  0.0000  0.0000
 -0.0000  0.0000  0.0131  0.0041 -0.0027
  0.0000  0.0000  0.0041  0.0507  0.0313
 -0.0000  0.0000 -0.0027  0.0313  0.0344
```

The traces are 4.5179 + 0.1557 = 4.6736.

With the density held, and LDAUU = 0.2 and LDAUJ = 0.2:

```
DAV:   5    -0.319587443853E+03   -0.71199E-07   -0.71009E-07  2240   0.103E-02
DAV:   6    -0.319587443897E+03   -0.44325E-07   -0.44522E-07  1976   0.676E-03
   1 F= -.31958744E+03 E0= -.31958744E+03  d E =-.128693E-25  mag=    25.0000

 total charge
# of ion       s       p       d       f       tot
    1        2.090   6.015   4.689   0.004  12.798
   19        2.099   6.022   4.669   0.004  12.794
   20        2.112   6.055   4.669   0.004  12.841
   21        2.114   6.055   4.662   0.004  12.836
   22        2.112   6.051   4.671   0.004  12.840

 magnetization (x)
# of ion       s       p       d       f       tot
    1        0.030   0.021   4.343   0.000   4.394
   19        0.036   0.025   4.318   0.000   4.379
   20        0.032   0.036   4.242  -0.000   4.310
   21        0.033   0.038   4.237  -0.000   4.307
   22        0.035   0.034   4.252   0.000   4.320
```

With the density held, and LDAUU = -0.2 and LDAUJ = -0.2:

```
DAV:   5    -0.317710307259E+03   -0.77896E-07   -0.78004E-07  2224   0.106E-02
DAV:   6    -0.317710307305E+03   -0.46293E-07   -0.46318E-07  2048   0.713E-03
   1 F= -.31771031E+03 E0= -.31771031E+03  d E =-.134139E-26  mag=    25.0000

 total charge
# of ion       s       p       d       f       tot
    1        2.090   6.015   4.654   0.004  12.763
   19        2.099   6.022   4.669   0.004  12.794
   20        2.112   6.055   4.669   0.004  12.841
   21        2.114   6.055   4.662   0.004  12.836
   22        2.112   6.052   4.672   0.004  12.840

 magnetization (x)
# of ion       s       p       d       f       tot
    1        0.030   0.021   4.344   0.000   4.395
   19        0.036   0.025   4.318   0.000   4.379
   20        0.032   0.036   4.242  -0.000   4.310
   21        0.033   0.038   4.237  -0.000   4.307
   22        0.035   0.034   4.251   0.000   4.320
```

Self-consistent, with LDAUU = 0.2 and LDAUJ = 0.2:

```
DAV:  11    -0.319586602685E+03   -0.64215E-06   -0.10739E-07  1880   0.624E-03    0.447E-04
DAV:  12    -0.319586602801E+03   -0.11579E-06   -0.83141E-08  1856   0.403E-03
   1 F= -.31958660E+03 E0= -.31958660E+03  d E =-.189382E-17  mag=    25.0000

spin component  1
  0.9058 -0.0074 -0.0000 -0.0000 -0.0000
 -0.0074  0.9115 -0.0000  0.0000  0.0000
 -0.0000 -0.0000  0.9008  0.0018  0.0008
 -0.0000  0.0000  0.0018  0.9085  0.0073
 -0.0000  0.0000  0.0008  0.0073  0.9047
spin component  2
  0.0271 -0.0156 -0.0000  0.0000 -0.0000
 -0.0156  0.0360  0.0000  0.0000  0.0000
 -0.0000  0.0000  0.0145  0.0046 -0.0031
  0.0000  0.0000  0.0046  0.0558  0.0344
 -0.0000  0.0000 -0.0031  0.0344  0.0378
```

The traces are 4.5313 + 0.1712 = 4.7025.

Self-consistent, with LDAUU = -0.2 and LDAUJ = -0.2:

```
DAV:  11    -0.317709570627E+03    0.61957E-06   -0.11897E-07  1880   0.690E-03    0.451E-04
DAV:  12    -0.317709570485E+03    0.14239E-06   -0.10534E-07  1856   0.453E-03
   1 F= -.31770957E+03 E0= -.31770957E+03  d E =-.918710E-15  mag=    25.0000

spin component  1
  0.9041 -0.0076 -0.0000 -0.0000 -0.0000
 -0.0076  0.9100 -0.0000  0.0000  0.0000
 -0.0000 -0.0000  0.8989  0.0018  0.0008
 -0.0000  0.0000  0.0018  0.9067  0.0075
 -0.0000  0.0000  0.0008  0.0075  0.9028
spin component  2
  0.0255 -0.0147 -0.0000  0.0000 -0.0000
 -0.0147  0.0338  0.0000  0.0000  0.0000
 -0.0000  0.0000  0.0135  0.0043 -0.0028
  0.0000  0.0000  0.0043  0.0524  0.0323
 -0.0000  0.0000 -0.0028  0.0323  0.0355
```

The traces are 4.5225 + 0.1607 = 4.6832.

With the density held, and LDAUU = 0.4 and LDAUJ = -0.4:

```
DAV:   5    -0.320398390416E+03   -0.79552E-07   -0.79853E-07  2288   0.108E-02
DAV:   6    -0.320398390466E+03   -0.50579E-07   -0.50349E-07  2264   0.737E-03
   1 F= -.32039839E+03 E0= -.32039839E+03  d E =-.283464E-27  mag=    25.0000

 total charge
# of ion       s       p       d       f       tot
    1        2.090   6.015   4.671   0.004  12.780
   19        2.099   6.022   4.669   0.004  12.794
   20        2.112   6.055   4.669   0.004  12.841
   21        2.114   6.055   4.662   0.004  12.836
   22        2.112   6.052   4.672   0.004  12.840

 magnetization (x)
# of ion       s       p       d       f       tot
    1        0.030   0.021   4.377   0.000   4.428
   19        0.035   0.025   4.318   0.000   4.379
   20        0.032   0.036   4.242  -0.000   4.310
   21        0.033   0.038   4.237  -0.000   4.307
   22        0.035   0.034   4.251   0.000   4.320
```

With the density held, and LDAUU = -0.4 and LDAUJ = 0.4:

```
DAV:   5    -0.316909935295E+03   -0.94053E-07   -0.93890E-07  2304   0.113E-02
DAV:   6    -0.316909935346E+03   -0.50921E-07   -0.51117E-07  2176   0.722E-03
   1 F= -.31690994E+03 E0= -.31690994E+03  d E =-.395275E-25  mag=    25.0000

 total charge
# of ion       s       p       d       f       tot
    1        2.090   6.015   4.673   0.004  12.782
   19        2.099   6.022   4.669   0.004  12.794
   20        2.112   6.055   4.669   0.004  12.841
   21        2.114   6.055   4.662   0.004  12.836
   22        2.112   6.051   4.671   0.004  12.840

 magnetization (x)
# of ion       s       p       d       f       tot
    1        0.030   0.021   4.307   0.000   4.358
   19        0.036   0.025   4.319   0.000   4.379
   20        0.032   0.036   4.242  -0.000   4.310
   21        0.033   0.038   4.237  -0.000   4.307
   22        0.035   0.034   4.252   0.000   4.321
```

Self-consistent, with LDAUU = 0.4 and LDAUJ = -0.4:

```
DAV:   9    -0.320398796709E+03    0.16160E-07   -0.10312E-06  2688   0.127E-02    0.133E-03
DAV:  10    -0.320398796437E+03    0.27245E-06   -0.12375E-06  2712   0.844E-03
   1 F= -.32039880E+03 E0= -.32039880E+03  d E =-.600172E-19  mag=    25.0000

spin component  1
  0.9083 -0.0071 -0.0000 -0.0000 -0.0000
 -0.0071  0.9138 -0.0000  0.0000  0.0000
 -0.0000 -0.0000  0.9034  0.0017  0.0007
 -0.0000  0.0000  0.0017  0.9111  0.0072
 -0.0000  0.0000  0.0007  0.0072  0.9074
spin component  2
  0.0234 -0.0136 -0.0000  0.0000 -0.0000
 -0.0136  0.0311  0.0000  0.0000  0.0000
 -0.0000  0.0000  0.0124  0.0039 -0.0025
  0.0000  0.0000  0.0039  0.0482  0.0297
 -0.0000  0.0000 -0.0025  0.0297  0.0326
```

The traces are 4.5440 + 0.1477 = 4.6917.

Self-consistent, with LDAUU = -0.4 and LDAUJ = 0.4:

```
DAV:  10    -0.316910376339E+03   -0.64907E-06   -0.70046E-07  2384   0.103E-02    0.116E-03
DAV:  11    -0.316910376417E+03   -0.78373E-07   -0.39363E-07  2024   0.877E-03
   1 F= -.31691038E+03 E0= -.31691038E+03  d E =-.171633E-17  mag=    25.0000

spin component  1
  0.9013 -0.0080 -0.0000 -0.0000 -0.0000
 -0.0080  0.9075 -0.0000  0.0000  0.0000
 -0.0000 -0.0000  0.8959  0.0019  0.0009
 -0.0000  0.0000  0.0019  0.9036  0.0075
 -0.0000  0.0000  0.0009  0.0075  0.8998
spin component  2
  0.0296 -0.0170 -0.0000  0.0000 -0.0000
 -0.0170  0.0393  0.0000  0.0000  0.0000
 -0.0000  0.0000  0.0159  0.0050 -0.0035
  0.0000  0.0000  0.0050  0.0609  0.0375
 -0.0000  0.0000 -0.0035  0.0375  0.0413
```

The traces are 4.5081 + 0.1870 = 4.6951.

For shifts of ±0.4 eV, χ₀ = (4.708 − 4.637) / 0.8 = 0.08875 and χ = (4.7124 − 4.6736) / 0.8 = 0.04850 electrons per eV. So U = 1/χ − 1/χ₀ = 20.62 − 11.27 = 9.35 eV, which the rounding of the printed numbers leaves uncertain by 0.09.

The energy falls by Nα + χα²/2, so the last cycles' energies give the same quantities by another road: χ₀ = (2 × (-318.6471164) − (-320.5313944) − (-316.7769314)) / 0.4² = 0.08808, and χ = (2 × (-318.6471171) − (-320.5280491) − (-316.7739490)) / 0.4² = 0.04853. From these U = 9.25 eV.

For shifts of ±0.2 eV, χ₀ = (4.689 − 4.654) / 0.4 = 0.08750 and χ = (4.7025 − 4.6832) / 0.4 = 0.04825 electrons per eV. So U = 1/χ − 1/χ₀ = 20.73 − 11.43 = 9.30 eV, which the rounding of the printed numbers leaves uncertain by 0.19.

The energy falls by Nα + χα²/2, so the last cycles' energies give the same quantities by another road: χ₀ = (2 × (-318.6471164) − (-319.5874439) − (-317.7103073)) / 0.2² = 0.08796, and χ = (2 × (-318.6471171) − (-319.5866028) − (-317.7095705)) / 0.2² = 0.04848. From these U = 9.26 eV.

For Hund's J the two spins are counted apart. With the density held they are half the sum and half the difference of the charge and the moment.

| Run | Lowering of ↑ (eV) | Of ↓ (eV) | ↑ electrons | ↓ electrons |
| --- | --- | --- | --- | --- |
| bare | 0.4 | 0.4 | 4.5245 | 0.1835 |
| bare | -0.4 | -0.4 | 4.4900 | 0.1470 |
| bare | 0.4 | -0.4 | 4.5240 | 0.1470 |
| bare | -0.4 | 0.4 | 4.4900 | 0.1830 |
| screened | 0.4 | 0.4 | 4.5357 | 0.1767 |
| screened | -0.4 | -0.4 | 4.5179 | 0.1557 |
| screened | 0.4 | -0.4 | 4.5440 | 0.1477 |
| screened | -0.4 | 0.4 | 4.5081 | 0.1870 |

Half the sum of the two kinds of shift's slopes is the answer to ↑ alone, and half their difference that to ↓ alone. With a row for each spin that answers and a column for each that is shifted, χ₀ = [[0.0428, 0.0003], [0.0003, 0.0453]] and χ = [[0.0336, -0.0113], [-0.0114, 0.0377]]. Then f = χ⁻¹ − χ₀⁻¹ = [[9.83, 10.12], [10.23, 7.49]] eV, and J = (f↑↓ + f↓↑ − f↑↑ − f↓↓) / 4 = 0.76 eV. With no numerical error f↑↓ and f↓↑ would be equal. That formula weighs the two spins equally. Under opposite shifts they really change by a = 0.0449 and b = -0.0491 per eV, and with those weights J = −((f↑↑ − f↓↑)a + (f↑↓ − f↓↓)b) / (2(a − b)) = 0.78 eV. The latter is the one quoted, and moving the printed numbers at random by their rounding moves it by 0.069 eV.

#### Mn (atom 9), in a cell of 66 atoms

The cell is the primitive one repeated 3×1×1, which puts the shifted atom's nearest image 11.04 Å away, and the k-mesh is 2×2×1. The shifted atom is made a species of its own, so these outputs number the ions anew, with it as ion 1. Of the other Mn, ion 53 lies 5.17 Å from it, ion 54 lies 7.39 Å from it, ion 55 lies 7.89 Å from it, ion 56 lies 3.89 Å from it, ion 57 lies 6.66 Å from it, ion 58 lies 7.39 Å from it, ion 59 lies 8.94 Å from it, ion 60 lies 4.19 Å from it, ion 61 lies 7.09 Å from it, ion 62 lies 6.66 Å from it, ion 63 lies 9.48 Å from it, ion 64 lies 8.76 Å from it, ion 65 lies 4.19 Å from it, ion 66 lies 3.89 Å from it.

The main lines of the ground state's input and its cycles, both from its last start if it needed several, the shell's occupation matrix for each spin, and the charges and moments:

```
ENCUT = 500
LASPH = True
LMAXMIX = 6
EDIFF = 1.32e-06
ISMEAR = 0
SIGMA = 0.03
ISPIN = 2
METAGGA = R2SCAN
LDAU = True
LDAUTYPE = 3
LDAUL = 2 -1 -1 -1 2
LDAUU = 0 0 0 0 0
LDAUJ = 0 0 0 0 0
ISTART = 0
ICHARG = 2
```

```
       N       E                     dE             d eps       ncg     rms          rms(c)
DAV:   1     0.108203644439E+05    0.10820E+05   -0.23798E+05  7408   0.146E+03
DAV:   2     0.141650439043E+04   -0.94039E+04   -0.89550E+04 11552   0.101E+03
DAV:   3    -0.736124947887E+03   -0.21526E+04   -0.20395E+04 12900   0.604E+02
DAV:   4    -0.109953645563E+04   -0.36341E+03   -0.34507E+03 12928   0.286E+02
DAV:   5    -0.116127099510E+04   -0.61735E+02   -0.57897E+02 12928   0.894E+01
DAV:   6    -0.117882460821E+04   -0.17554E+02   -0.16233E+02 12928   0.363E+01    0.102E+02
DAV:   7    -0.942825614458E+03    0.23600E+03   -0.52562E+02 11536   0.109E+02    0.279E+01
DAV:   8    -0.954320081966E+03   -0.11494E+02   -0.11975E+02 12568   0.425E+01    0.173E+01
DAV:   9    -0.955266070300E+03   -0.94599E+00   -0.33636E+01 12152   0.277E+01    0.852E+00
DAV:  10    -0.955672613015E+03   -0.40654E+00   -0.10223E+01 11704   0.201E+01    0.476E+00
DAV:  11    -0.955885467667E+03   -0.21285E+00   -0.24942E+00 12080   0.682E+00    0.255E+00
DAV:  12    -0.955969537091E+03   -0.84069E-01   -0.52128E-01 12536   0.397E+00    0.126E+00
DAV:  13    -0.955990951182E+03   -0.21414E-01   -0.16457E-01 12168   0.199E+00    0.674E-01
DAV:  14    -0.955994530785E+03   -0.35796E-02   -0.52051E-02 12072   0.115E+00    0.366E-01
DAV:  15    -0.955993974300E+03    0.55649E-03   -0.15293E-02 12504   0.641E-01    0.236E-01
DAV:  16    -0.955991811758E+03    0.21625E-02   -0.50661E-03 12064   0.522E-01    0.123E-01
DAV:  17    -0.955990818638E+03    0.99312E-03   -0.33924E-03 12024   0.401E-01    0.954E-02
DAV:  18    -0.955990845304E+03   -0.26666E-04   -0.22123E-03 12128   0.234E-01    0.650E-02
DAV:  19    -0.955990668446E+03    0.17686E-03   -0.44775E-04 11560   0.144E-01    0.478E-02
DAV:  20    -0.955990633943E+03    0.34503E-04   -0.37423E-04 11608   0.804E-02    0.283E-02
DAV:  21    -0.955990644930E+03   -0.10986E-04   -0.29315E-04 11368   0.957E-02    0.142E-02
DAV:  22    -0.955990659007E+03   -0.14077E-04   -0.36460E-05 10720   0.401E-02    0.126E-02
DAV:  23    -0.955990681905E+03   -0.22898E-04   -0.39582E-05 10280   0.318E-02    0.108E-02
DAV:  24    -0.955990699170E+03   -0.17265E-04   -0.14244E-05  9184   0.246E-02    0.629E-03
DAV:  25    -0.955990707503E+03   -0.83328E-05   -0.14015E-06  5872   0.153E-02    0.332E-03
DAV:  26    -0.955990706993E+03    0.51016E-06   -0.19258E-06  5936   0.140E-02
   1 F= -.95599071E+03 E0= -.95599071E+03  d E =-.913911E-32  mag=    74.9999
```

```
spin component  1
  0.9050 -0.0075 -0.0000  0.0000  0.0000
 -0.0075  0.9107 -0.0000 -0.0000 -0.0000
 -0.0000 -0.0000  0.8998  0.0018  0.0008
  0.0000 -0.0000  0.0018  0.9077  0.0074
  0.0000 -0.0000  0.0008  0.0074  0.9038
spin component  2
  0.0262 -0.0151  0.0000 -0.0000  0.0000
 -0.0151  0.0348  0.0000  0.0000 -0.0000
  0.0000  0.0000  0.0140  0.0044 -0.0029
 -0.0000  0.0000  0.0044  0.0541  0.0333
  0.0000 -0.0000 -0.0029  0.0333  0.0366
```

```
 total charge
# of ion       s       p       d       f       tot
    1        2.090   6.015   4.671   0.004  12.780
   53        2.099   6.022   4.669   0.004  12.794
   54        2.112   6.055   4.668   0.004  12.840
   55        2.114   6.055   4.662   0.004  12.835
   56        2.113   6.051   4.671   0.004  12.840
   57        2.099   6.022   4.669   0.004  12.794
   58        2.112   6.055   4.668   0.004  12.840
   59        2.114   6.055   4.662   0.004  12.835
   60        2.090   6.015   4.671   0.004  12.780
   61        2.113   6.051   4.671   0.004  12.840
   62        2.099   6.022   4.669   0.004  12.794
   63        2.112   6.055   4.668   0.004  12.840
   64        2.114   6.055   4.662   0.004  12.835
   65        2.090   6.015   4.671   0.004  12.780
   66        2.113   6.051   4.671   0.004  12.840

 magnetization (x)
# of ion       s       p       d       f       tot
    1        0.030   0.021   4.344   0.000   4.395
   53        0.036   0.025   4.318   0.000   4.379
   54        0.032   0.036   4.242  -0.000   4.310
   55        0.033   0.038   4.237  -0.000   4.307
   56        0.035   0.034   4.252   0.000   4.320
   57        0.036   0.025   4.318   0.000   4.379
   58        0.032   0.036   4.242  -0.000   4.310
   59        0.033   0.038   4.237  -0.000   4.307
   60        0.030   0.021   4.344   0.000   4.395
   61        0.035   0.034   4.252   0.000   4.320
   62        0.036   0.025   4.318   0.000   4.379
   63        0.032   0.036   4.242  -0.000   4.310
   64        0.033   0.038   4.237  -0.000   4.307
   65        0.030   0.021   4.344   0.000   4.395
   66        0.035   0.034   4.252   0.000   4.320
```

The two traces add to 4.5270 + 0.1657 = 4.6927 d electrons. The table of charges is a slightly different projection, and has 4.671. A run with the density held has this input, and a self-consistent one ICHARG = 1 in place of 11:

```
ENCUT = 500
LASPH = True
LMAXMIX = 6
EDIFF = 1.32e-06
ISMEAR = 0
SIGMA = 0.03
ISPIN = 2
METAGGA = R2SCAN
LDAU = True
LDAUTYPE = 3
LDAUL = 2 -1 -1 -1 2
LDAUU = 0.4 0.0 0.0 0.0 0.0
LDAUJ = 0.4 0.0 0.0 0.0 0.0
ISTART = 1
ICHARG = 11
```

With the density held, and LDAUU = 0 and LDAUJ = 0, which should give back the ground state:

```
DAV:   5    -0.955990702384E+03   -0.10192E-06   -0.10123E-06  4600   0.861E-03
DAV:   6    -0.955990702465E+03   -0.81141E-07   -0.81899E-07  4548   0.684E-03
   1 F= -.95599070E+03 E0= -.95599070E+03  d E =-.642778E-25  mag=    74.9999

 total charge
# of ion       s       p       d       f       tot
    1        2.090   6.015   4.671   0.004  12.780
   53        2.099   6.022   4.669   0.004  12.794
   54        2.112   6.055   4.668   0.004  12.840
   55        2.114   6.055   4.662   0.004  12.835
   56        2.113   6.051   4.671   0.004  12.840
   57        2.099   6.022   4.669   0.004  12.794
   58        2.112   6.055   4.668   0.004  12.840
   59        2.114   6.055   4.662   0.004  12.835
   60        2.090   6.015   4.671   0.004  12.780
   61        2.113   6.051   4.671   0.004  12.840
   62        2.099   6.022   4.669   0.004  12.794
   63        2.112   6.055   4.668   0.004  12.840
   64        2.114   6.055   4.662   0.004  12.835
   65        2.090   6.015   4.671   0.004  12.780
   66        2.113   6.051   4.671   0.004  12.840

 magnetization (x)
# of ion       s       p       d       f       tot
    1        0.030   0.021   4.344   0.000   4.395
   53        0.036   0.025   4.318   0.000   4.379
   54        0.032   0.036   4.242  -0.000   4.310
   55        0.033   0.038   4.237  -0.000   4.307
   56        0.035   0.034   4.252   0.000   4.320
   57        0.036   0.025   4.318   0.000   4.379
   58        0.032   0.036   4.242  -0.000   4.310
   59        0.033   0.038   4.237  -0.000   4.307
   60        0.030   0.021   4.344   0.000   4.395
   61        0.035   0.034   4.252   0.000   4.320
   62        0.036   0.025   4.318   0.000   4.379
   63        0.032   0.036   4.242  -0.000   4.310
   64        0.033   0.038   4.237  -0.000   4.307
   65        0.030   0.021   4.344   0.000   4.395
   66        0.035   0.034   4.252   0.000   4.320
```

With the density held, and LDAUU = 0.4 and LDAUJ = 0.4:

```
DAV:   5    -0.957874983835E+03   -0.23359E-06   -0.23291E-06  5344   0.106E-02
DAV:   6    -0.957874983999E+03   -0.16470E-06   -0.16514E-06  4864   0.857E-03
   1 F= -.95787498E+03 E0= -.95787498E+03  d E =-.389781E-25  mag=    74.9999

 total charge
# of ion       s       p       d       f       tot
    1        2.090   6.015   4.708   0.004  12.816
   53        2.099   6.022   4.668   0.004  12.793
   54        2.112   6.055   4.668   0.004  12.840
   55        2.114   6.055   4.662   0.004  12.835
   56        2.113   6.051   4.671   0.004  12.840
   57        2.099   6.022   4.669   0.004  12.794
   58        2.112   6.055   4.668   0.004  12.840
   59        2.114   6.055   4.662   0.004  12.835
   60        2.090   6.015   4.671   0.004  12.780
   61        2.113   6.051   4.671   0.004  12.840
   62        2.099   6.022   4.669   0.004  12.794
   63        2.112   6.055   4.668   0.004  12.840
   64        2.114   6.055   4.662   0.004  12.835
   65        2.090   6.015   4.671   0.004  12.780
   66        2.113   6.051   4.671   0.004  12.840

 magnetization (x)
# of ion       s       p       d       f       tot
    1        0.030   0.021   4.341   0.000   4.392
   53        0.035   0.025   4.318   0.000   4.379
   54        0.032   0.036   4.242  -0.000   4.310
   55        0.033   0.038   4.237  -0.000   4.307
   56        0.035   0.034   4.252   0.000   4.320
   57        0.036   0.025   4.318   0.000   4.379
   58        0.032   0.036   4.242  -0.000   4.310
   59        0.033   0.038   4.237  -0.000   4.307
   60        0.030   0.021   4.344   0.000   4.395
   61        0.035   0.034   4.252   0.000   4.320
   62        0.036   0.025   4.318   0.000   4.379
   63        0.032   0.036   4.242  -0.000   4.310
   64        0.033   0.038   4.237  -0.000   4.307
   65        0.030   0.021   4.344   0.000   4.395
   66        0.035   0.034   4.252   0.000   4.320
```

With the density held, and LDAUU = -0.4 and LDAUJ = -0.4:

```
DAV:   5    -0.954120567133E+03   -0.26450E-06   -0.26447E-06  5384   0.110E-02
DAV:   6    -0.954120567315E+03   -0.18251E-06   -0.18254E-06  5096   0.885E-03
   1 F= -.95412057E+03 E0= -.95412057E+03  d E =-.776361E-25  mag=    74.9999

 total charge
# of ion       s       p       d       f       tot
    1        2.090   6.015   4.637   0.004  12.746
   53        2.099   6.022   4.669   0.004  12.794
   54        2.112   6.055   4.668   0.004  12.840
   55        2.114   6.055   4.662   0.004  12.835
   56        2.113   6.052   4.671   0.004  12.840
   57        2.099   6.022   4.669   0.004  12.794
   58        2.112   6.055   4.668   0.004  12.840
   59        2.114   6.055   4.662   0.004  12.835
   60        2.090   6.015   4.671   0.004  12.780
   61        2.113   6.051   4.671   0.004  12.840
   62        2.099   6.022   4.669   0.004  12.794
   63        2.112   6.055   4.668   0.004  12.840
   64        2.114   6.055   4.662   0.004  12.835
   65        2.090   6.015   4.671   0.004  12.780
   66        2.113   6.052   4.671   0.004  12.840

 magnetization (x)
# of ion       s       p       d       f       tot
    1        0.030   0.021   4.343   0.000   4.394
   53        0.036   0.025   4.318   0.000   4.379
   54        0.032   0.036   4.242  -0.000   4.310
   55        0.033   0.038   4.237  -0.000   4.307
   56        0.035   0.034   4.251   0.000   4.320
   57        0.036   0.025   4.318   0.000   4.379
   58        0.032   0.036   4.242  -0.000   4.310
   59        0.033   0.038   4.237  -0.000   4.307
   60        0.030   0.021   4.344   0.000   4.395
   61        0.035   0.034   4.252   0.000   4.320
   62        0.036   0.025   4.318   0.000   4.379
   63        0.032   0.036   4.242  -0.000   4.310
   64        0.033   0.038   4.237  -0.000   4.307
   65        0.030   0.021   4.344   0.000   4.395
   66        0.035   0.034   4.251   0.000   4.320
```

Self-consistent, with LDAUU = 0.4 and LDAUJ = 0.4:

```
DAV:   9    -0.957871610331E+03    0.20425E-05   -0.17321E-06  6184   0.166E-02    0.245E-03
DAV:  10    -0.957871611409E+03   -0.10789E-05   -0.66767E-07  5296   0.622E-03
   1 F= -.95787161E+03 E0= -.95787161E+03  d E =-.111161E-22  mag=    75.0000

spin component  1
  0.9066 -0.0072 -0.0000  0.0000  0.0000
 -0.0072  0.9122 -0.0000 -0.0000  0.0000
 -0.0000 -0.0000  0.9017  0.0017  0.0008
  0.0000 -0.0000  0.0017  0.9094  0.0072
  0.0000  0.0000  0.0008  0.0072  0.9056
spin component  2
  0.0280 -0.0161  0.0000 -0.0000  0.0000
 -0.0161  0.0371  0.0000 -0.0000 -0.0000
  0.0000  0.0000  0.0150  0.0047 -0.0032
 -0.0000 -0.0000  0.0047  0.0577  0.0355
  0.0000 -0.0000 -0.0032  0.0355  0.0390
```

The traces are 4.5355 + 0.1768 = 4.7123.

Self-consistent, with LDAUU = -0.4 and LDAUJ = -0.4:

```
DAV:   9    -0.954117555424E+03   -0.35080E-06   -0.10829E-06  6104   0.146E-02    0.247E-03
DAV:  10    -0.954117554186E+03    0.12377E-05   -0.58711E-07  5448   0.696E-03
   1 F= -.95411755E+03 E0= -.95411755E+03  d E =-.965430E-19  mag=    75.0000

spin component  1
  0.9032 -0.0077 -0.0000  0.0000  0.0000
 -0.0077  0.9092 -0.0000 -0.0000  0.0000
 -0.0000 -0.0000  0.8979  0.0019  0.0008
  0.0000 -0.0000  0.0019  0.9057  0.0075
  0.0000  0.0000  0.0008  0.0075  0.9019
spin component  2
  0.0247 -0.0143  0.0000 -0.0000  0.0000
 -0.0143  0.0327  0.0000  0.0000 -0.0000
  0.0000  0.0000  0.0131  0.0041 -0.0027
 -0.0000  0.0000  0.0041  0.0508  0.0313
  0.0000 -0.0000 -0.0027  0.0313  0.0344
```

The traces are 4.5179 + 0.1557 = 4.6736.

With the density held, and LDAUU = 0.4 and LDAUJ = -0.4:

```
DAV:   5    -0.957741980020E+03   -0.23382E-06   -0.23330E-06  5384   0.107E-02
DAV:   6    -0.957741980185E+03   -0.16481E-06   -0.16521E-06  5096   0.839E-03
   1 F= -.95774198E+03 E0= -.95774198E+03  d E =-.774422E-25  mag=    74.9999

 total charge
# of ion       s       p       d       f       tot
    1        2.090   6.015   4.671   0.004  12.780
   53        2.099   6.022   4.669   0.004  12.794
   54        2.112   6.055   4.668   0.004  12.840
   55        2.114   6.055   4.662   0.004  12.835
   56        2.113   6.052   4.671   0.004  12.840
   57        2.099   6.022   4.669   0.004  12.794
   58        2.112   6.055   4.668   0.004  12.840
   59        2.114   6.055   4.662   0.004  12.835
   60        2.090   6.015   4.671   0.004  12.780
   61        2.113   6.051   4.671   0.004  12.840
   62        2.099   6.022   4.669   0.004  12.794
   63        2.112   6.055   4.668   0.004  12.840
   64        2.114   6.055   4.662   0.004  12.835
   65        2.090   6.015   4.671   0.004  12.780
   66        2.113   6.051   4.671   0.004  12.840

 magnetization (x)
# of ion       s       p       d       f       tot
    1        0.030   0.021   4.377   0.000   4.428
   53        0.035   0.025   4.318   0.000   4.379
   54        0.032   0.036   4.242  -0.000   4.310
   55        0.033   0.038   4.237  -0.000   4.307
   56        0.035   0.034   4.251   0.000   4.320
   57        0.036   0.025   4.318   0.000   4.379
   58        0.032   0.036   4.242  -0.000   4.310
   59        0.033   0.038   4.237  -0.000   4.307
   60        0.030   0.021   4.344   0.000   4.395
   61        0.035   0.034   4.252   0.000   4.320
   62        0.036   0.025   4.318   0.000   4.379
   63        0.032   0.036   4.242  -0.000   4.310
   64        0.033   0.038   4.237  -0.000   4.307
   65        0.030   0.021   4.344   0.000   4.395
   66        0.035   0.034   4.251   0.000   4.320
```

With the density held, and LDAUU = -0.4 and LDAUJ = 0.4:

```
DAV:   5    -0.954253570947E+03   -0.26400E-06   -0.26407E-06  5344   0.109E-02
DAV:   6    -0.954253571129E+03   -0.18277E-06   -0.18246E-06  4864   0.903E-03
   1 F= -.95425357E+03 E0= -.95425357E+03  d E =-.390763E-25  mag=    74.9999

 total charge
# of ion       s       p       d       f       tot
    1        2.090   6.015   4.674   0.004  12.782
   53        2.099   6.022   4.668   0.004  12.793
   54        2.112   6.055   4.668   0.004  12.840
   55        2.114   6.055   4.662   0.004  12.835
   56        2.113   6.051   4.671   0.004  12.840
   57        2.099   6.022   4.669   0.004  12.794
   58        2.112   6.055   4.668   0.004  12.840
   59        2.114   6.055   4.662   0.004  12.835
   60        2.090   6.015   4.671   0.004  12.780
   61        2.113   6.051   4.671   0.004  12.840
   62        2.099   6.022   4.669   0.004  12.794
   63        2.112   6.055   4.668   0.004  12.840
   64        2.114   6.055   4.662   0.004  12.835
   65        2.090   6.015   4.671   0.004  12.780
   66        2.113   6.051   4.671   0.004  12.840

 magnetization (x)
# of ion       s       p       d       f       tot
    1        0.030   0.021   4.307   0.000   4.358
   53        0.036   0.025   4.318   0.000   4.379
   54        0.032   0.036   4.242  -0.000   4.310
   55        0.033   0.038   4.237  -0.000   4.307
   56        0.035   0.034   4.252   0.000   4.320
   57        0.036   0.025   4.318   0.000   4.379
   58        0.032   0.036   4.242  -0.000   4.310
   59        0.033   0.038   4.237  -0.000   4.307
   60        0.030   0.021   4.344   0.000   4.395
   61        0.035   0.034   4.252   0.000   4.320
   62        0.036   0.025   4.318   0.000   4.379
   63        0.032   0.036   4.242  -0.000   4.310
   64        0.033   0.038   4.237  -0.000   4.307
   65        0.030   0.021   4.344   0.000   4.395
   66        0.035   0.034   4.252   0.000   4.320
```

Self-consistent, with LDAUU = 0.4 and LDAUJ = -0.4:

```
DAV:   9    -0.957742391363E+03   -0.11933E-07   -0.13508E-06  5304   0.724E-03    0.109E-03
DAV:  10    -0.957742391157E+03    0.20582E-06   -0.63551E-07  5152   0.565E-03
   1 F= -.95774239E+03 E0= -.95774239E+03  d E =-.200150E-21  mag=    75.0000

spin component  1
  0.9083 -0.0071 -0.0000  0.0000  0.0000
 -0.0071  0.9137 -0.0000 -0.0000 -0.0000
 -0.0000 -0.0000  0.9034  0.0017  0.0007
  0.0000 -0.0000  0.0017  0.9112  0.0072
  0.0000 -0.0000  0.0007  0.0072  0.9074
spin component  2
  0.0234 -0.0136  0.0000 -0.0000  0.0000
 -0.0136  0.0311  0.0000  0.0000 -0.0000
  0.0000  0.0000  0.0124  0.0039 -0.0025
 -0.0000  0.0000  0.0039  0.0482  0.0297
  0.0000 -0.0000 -0.0025  0.0297  0.0326
```

The traces are 4.5440 + 0.1477 = 4.6917.

Self-consistent, with LDAUU = -0.4 and LDAUJ = 0.4:

```
DAV:   9    -0.954254009014E+03   -0.15259E-05   -0.15301E-06  5520   0.667E-03    0.146E-03
DAV:  10    -0.954254009235E+03   -0.22033E-06   -0.38878E-07  4640   0.587E-03
   1 F= -.95425401E+03 E0= -.95425401E+03  d E =-.756526E-23  mag=    75.0000

spin component  1
  0.9013 -0.0079 -0.0000  0.0000  0.0000
 -0.0079  0.9074 -0.0000 -0.0000  0.0000
 -0.0000 -0.0000  0.8959  0.0019  0.0009
  0.0000 -0.0000  0.0019  0.9037  0.0076
  0.0000  0.0000  0.0009  0.0076  0.8998
spin component  2
  0.0296 -0.0170  0.0000 -0.0000  0.0000
 -0.0170  0.0392  0.0000 -0.0000 -0.0000
  0.0000  0.0000  0.0159  0.0050 -0.0035
 -0.0000 -0.0000  0.0050  0.0610  0.0376
  0.0000 -0.0000 -0.0035  0.0376  0.0413
```

The traces are 4.5081 + 0.1870 = 4.6951.

For shifts of ±0.4 eV, χ₀ = (4.708 − 4.637) / 0.8 = 0.08875 and χ = (4.7123 − 4.6736) / 0.8 = 0.04837 electrons per eV. So U = 1/χ − 1/χ₀ = 20.67 − 11.27 = 9.40 eV, which the rounding of the printed numbers leaves uncertain by 0.09.

The energy falls by Nα + χα²/2, so the last cycles' energies give the same quantities by another road: χ₀ = (2 × (-955.9907025) − (-957.8749840) − (-954.1205673)) / 0.4² = 0.08841, and χ = (2 × (-955.9907070) − (-957.8716114) − (-954.1175542)) / 0.4² = 0.04845. From these U = 9.33 eV.

For Hund's J the two spins are counted apart. With the density held they are half the sum and half the difference of the charge and the moment.

| Run | Lowering of ↑ (eV) | Of ↓ (eV) | ↑ electrons | ↓ electrons |
| --- | --- | --- | --- | --- |
| bare | 0.4 | 0.4 | 4.5245 | 0.1835 |
| bare | -0.4 | -0.4 | 4.4900 | 0.1470 |
| bare | 0.4 | -0.4 | 4.5240 | 0.1470 |
| bare | -0.4 | 0.4 | 4.4905 | 0.1835 |
| screened | 0.4 | 0.4 | 4.5355 | 0.1768 |
| screened | -0.4 | -0.4 | 4.5179 | 0.1557 |
| screened | 0.4 | -0.4 | 4.5440 | 0.1477 |
| screened | -0.4 | 0.4 | 4.5081 | 0.1870 |

Half the sum of the two kinds of shift's slopes is the answer to ↑ alone, and half their difference that to ↓ alone. With a row for each spin that answers and a column for each that is shifted, χ₀ = [[0.0425, 0.0006], [0.0000, 0.0456]] and χ = [[0.0334, -0.0114], [-0.0114, 0.0378]]. Then f = χ⁻¹ − χ₀⁻¹ = [[9.81, 10.42], [10.05, 7.62]] eV, and J = (f↑↓ + f↓↑ − f↑↑ − f↓↓) / 4 = 0.76 eV. With no numerical error f↑↓ and f↓↑ would be equal. That formula weighs the two spins equally. Under opposite shifts they really change by a = 0.0449 and b = -0.0491 per eV, and with those weights J = −((f↑↑ − f↓↑)a + (f↑↓ − f↓↓)b) / (2(a − b)) = 0.79 eV. The latter is the one quoted, and moving the printed numbers at random by their rounding moves it by 0.069 eV.

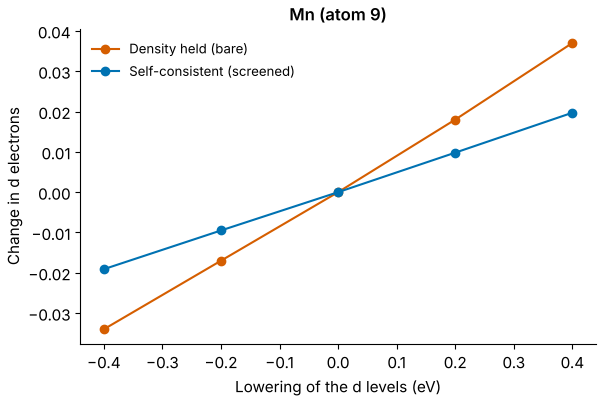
The electrons that one atom's shell gains as its levels are lowered, in the cell of 22 atoms. U is the inverse slope of the screened line less that of the bare one.

#### Results of the linear response

Mn (atom 9) has U = 9.40 eV in the cell of 66 atoms, from the counts. Its errors are 0.09 eV from the printed digits, 0.07 eV from the difference between counts and energies, 0.00 eV from halving the shift (by the energies), 0.05 eV from the change from the smaller cell, or 0.13 eV in quadrature. Its J is 0.79 ± 0.08 eV, with 0.07 from the printed digits, 0.03 from the weighting of the spins, 0.00 from the cell.

### The U that is adopted

All of this crystal's polymorphs share one U for each element, so that their results can be compared. It was fixed on polymorph F1, and is rounded to 0.1 eV. Mn takes the U that matches HSE06's moment, since a d shell's sharing of electrons with its neighbours sets bond lengths and magnetic couplings.

| Element | U (eV) | Fixed by |
| --- | --- | --- |
| Mn | 1.6 | HSE06's moment |


```
```

### Limits

The open shells' moments start parallel. That need not be the lowest spin order, so gaps in another order or on another k-mesh will differ. There is no spin–orbit coupling, and the atoms are held where r²SCAN+rVV10 put them. The runs leave out rVV10. A U belongs to the projectors on which it acts, here those of VASP's Mn_sv_GW, and doesn't carry over to another code or another PAW file. Only the atoms named were shifted. Any other kind of site may answer differently, which the errors leave out. A matched U is a fit to HSE06, and the linear response's is a curvature of r²SCAN's energy, so the two need not agree, and neither's error covers their difference.

## Charges and bonding of K5Mn5Se3Br9 in polymorph F1

Values are for ordering F1-1 (Cm) alone. It stands for 100% of this polymorph's weight at 300 K, which includes any orderings that have no DFT of their own.

Bader's analysis divides space at the surfaces across which the electron density has no gradient, so that each nucleus has a basin. The basins were found in the density of all electrons, rebuilt from the projector-augmented waves, with the weights of Yu and Trinkle in critic2. The smooth valence density was then added up in them, since a grid can't resolve the cusps at the nuclei.

The cell has 22 atoms, and these vectors in Å, which fix the axes x, y and z and all fractional coordinates: a₁ = (0.0000, -4.1905, 0.0000); a₂ = (-10.8351, 2.0953, -0.0073); a₃ = (4.3262, 0.0000, -14.3560). The density is that of r²SCAN+rVV10 in VASP at 600 eV, on a 6×3×2 mesh of k-points, and is tabulated on a grid of 72×192×250 points. A Hubbard U − J of 1.6 eV on the d shell of Mn is added, as calculated in VASP for this composition, chosen within the range tried to match HSE06's moment, and the structure is kept as it was relaxed, without a U and with the relaxation's own spins. The spins are in the lowest collinear order that was found for a cell of 22 atoms, with opposed sublattices.

```
       N       E                     dE             d eps       ncg     rms          rms(c)
DAV:   1     0.393522668132E+04    0.39352E+04   -0.87902E+04 11576   0.178E+03
DAV:   2     0.568944878410E+03   -0.33663E+04   -0.32548E+04 18880   0.110E+03
DAV:   3    -0.213470025175E+03   -0.78241E+03   -0.74252E+03 20352   0.643E+02
DAV:   4    -0.350955500891E+03   -0.13749E+03   -0.13193E+03 20480   0.331E+02
DAV:   5    -0.374771409205E+03   -0.23816E+02   -0.22764E+02 20480   0.112E+02
DAV:   6    -0.381324296657E+03   -0.65529E+01   -0.61835E+01 20480   0.475E+01    0.555E+01
DAV:   7    -0.305126160578E+03    0.76198E+02   -0.19286E+02 18096   0.123E+02    0.167E+01
DAV:   8    -0.309454180442E+03   -0.43280E+01   -0.36552E+01 20288   0.456E+01    0.102E+01
DAV:   9    -0.309990741326E+03   -0.53656E+00   -0.11635E+01 19464   0.341E+01    0.488E+00
DAV:  10    -0.310131243568E+03   -0.14050E+00   -0.34718E+00 19064   0.162E+01    0.318E+00
DAV:  11    -0.310172122475E+03   -0.40879E-01   -0.12501E+00 17960   0.146E+01    0.127E+00
DAV:  12    -0.310208562248E+03   -0.36440E-01   -0.29866E-01 20048   0.437E+00    0.833E-01
DAV:  13    -0.310209075243E+03   -0.51300E-03   -0.59729E-02 20056   0.263E+00    0.485E-01
DAV:  14    -0.310209819659E+03   -0.74442E-03   -0.21029E-02 19200   0.136E+00    0.288E-01
DAV:  15    -0.310208729388E+03    0.10903E-02   -0.96849E-03 19376   0.921E-01    0.153E-01
DAV:  16    -0.310207843477E+03    0.88591E-03   -0.28145E-03 20344   0.545E-01    0.813E-02
DAV:  17    -0.310207204017E+03    0.63946E-03   -0.15823E-03 19168   0.495E-01    0.685E-02
DAV:  18    -0.310207185354E+03    0.18663E-04   -0.12681E-03 18016   0.325E-01    0.548E-02
DAV:  19    -0.310207186991E+03   -0.16370E-05   -0.19528E-04 16688   0.140E-01    0.424E-02
DAV:  20    -0.310207140002E+03    0.46989E-04   -0.12707E-04 15496   0.178E-01    0.125E-02
DAV:  21    -0.310207144270E+03   -0.42685E-05   -0.13012E-04 15728   0.865E-02    0.120E-02
DAV:  22    -0.310207148193E+03   -0.39229E-05   -0.17091E-05  9696   0.624E-02
   1 F= -.31020715E+03 E0= -.31020715E+03  d E =-.127300E-11  mag=    14.9999
```

This is critic2's table, with the atoms in order of atomic number. Volumes are in bohr³, each of 0.14818 Å³. The last column has the valence electrons in each basin, and the columns cp, ncp and mult, which label the sites, aren't used. Nor are Pop and Lap, the sums of the whole density and its Laplacian, which the cusps spoil.

```
* Integrated atomic properties
# Integrable properties 1 to 4
# Id   cp   ncp   Name  Z   mult     Volume            Pop             Lap          electrons
  1    1    1      K    19  --   1.54350321E+02  1.80186645E+01  1.36291910E-01  8.15667035E+00
  2    2    2      K    19  --   1.44654064E+02  1.81983726E+01 -9.62051941E-02  8.16506217E+00
  3    3    3      K    19  --   1.46194718E+02  1.80840323E+01  4.65564463E-01  8.14803186E+00
  4    4    4      K    19  --   1.48982403E+02  1.85186624E+01 -3.12743296E-01  8.16423781E+00
  5    5    5      K    19  --   1.40449196E+02  1.95795172E+01 -9.61915920E-02  8.17133642E+00
  6    6    6      Mn   25  --   9.01620321E+01  2.30265043E+01 -2.84567658E-02  1.37124941E+01
  7    7    7      Mn   25  --   9.97586629E+01  2.33548720E+01  8.00072119E-01  1.37908064E+01
  8    8    8      Mn   25  --   1.00141266E+02  2.54354504E+01  3.91618195E-01  1.38137262E+01
  9    9    9      Mn   25  --   8.94510374E+01  2.28407945E+01 -5.12576253E-02  1.36704261E+01
  10   10   10     Mn   25  --   9.35139740E+01  2.29019556E+01 -1.04794410E-01  1.37766452E+01
  11   11   11     Se   34  --   2.63995739E+02  3.46868329E+01 -1.77536733E-01  7.24955425E+00
  12   12   12     Se   34  --   2.45959694E+02  3.40262459E+01  1.01879431E-01  7.20980121E+00
  13   13   13     Se   34  --   2.37132681E+02  3.43520586E+01 -3.30498957E-02  7.14860486E+00
  14   14   14     Br   35  --   2.82998459E+02  3.45892518E+01  1.89969740E-01  7.76254043E+00
  15   15   15     Br   35  --   2.73446485E+02  3.45453048E+01 -7.45940125E-01  7.75298211E+00
  16   16   16     Br   35  --   2.83659561E+02  3.47731874E+01 -8.22775786E-02  7.75140556E+00
  17   17   17     Br   35  --   2.57189390E+02  3.44275932E+01 -5.99363137E-04  7.73629876E+00
  18   18   18     Br   35  --   2.42927943E+02  3.49923932E+01 -2.73544439E-03  7.76712026E+00
  19   19   19     Br   35  --   2.48950404E+02  3.50140482E+01 -5.23160658E-01  7.77844109E+00
  20   20   20     Br   35  --   2.96675190E+02  3.43930665E+01 -4.95090726E-01  7.76453521E+00
  21   21   21     Br   35  --   2.84080236E+02  3.49247604E+01  3.76832665E-01  7.75306533E+00
  22   22   22     Br   35  --   2.74968695E+02  3.50161815E+01  2.87810883E-01  7.75621554E+00
------------------------------------------------------------------------------------------------
  Sum                            4.39964215E+03  6.25699750E+02  3.59057228E-12  2.01000001E+02
```

critic2 took 8.7 s, reading the grids included, with 16 threads (AMD EPYC).

The basins hold 201.000 of the cell's 201 valence electrons, and fill 651.96 of its 651.96 Å³. An atom's charge is the valence count that the calculation gives it, less the electrons N in its basin. Its radius is that of a sphere of the basin's volume.

The moments are sums of VASP's spin density in soft-edged spheres round the atoms, as large as can be without overlapping (radii Mn 1.14 Å). They miss the spin between the spheres, so they can lie below VASP's projected moments.

| Site | Atoms | Fractional position | Valence | N | Charge (e) | Volume (Å³) | Radius (Å) | Moment in a sphere (μB) |
| --- | --- | --- | --- | --- | --- | --- | --- | --- |
| K1 | 1 | 0.165 0.331 0.349 | 9 | 8.157 | +0.843 | 22.87 | 1.76 | 0.00 |
| K2 | 1 | 0.235 0.471 0.073 | 9 | 8.165 | +0.835 | 21.44 | 1.72 | 0.00 |
| K3 | 1 | 0.392 0.785 0.580 | 9 | 8.148 | +0.852 | 21.66 | 1.73 | 0.00 |
| K4 | 1 | 0.622 0.244 0.791 | 9 | 8.164 | +0.836 | 22.08 | 1.74 | 0.00 |
| K5 | 1 | 0.458 0.916 0.288 | 9 | 8.171 | +0.829 | 20.81 | 1.71 | 0.00 |
| Mn1 | 1 | 0.321 0.643 0.814 | 15 | 13.713 | +1.287 | 13.36 | 1.47 | +4.47 |
| Mn2 | 1 | 0.049 0.098 0.524 | 15 | 13.791 | +1.209 | 14.78 | 1.52 | +4.42 |
| Mn3 | 1 | 0.706 0.412 0.596 | 15 | 13.814 | +1.186 | 14.84 | 1.52 | -4.40 |
| Mn4 | 1 | 0.548 0.096 0.051 | 15 | 13.670 | +1.330 | 13.26 | 1.47 | +4.50 |
| Mn5 | 1 | 0.895 0.789 0.039 | 15 | 13.777 | +1.223 | 13.86 | 1.49 | +4.44 |
| Se1 | 1 | 0.594 0.188 0.471 | 6 | 7.250 | -1.250 | 39.12 | 2.11 | +0.01 |
| Se2 | 1 | 0.210 0.420 0.694 | 6 | 7.210 | -1.210 | 36.45 | 2.06 | 0.00 |
| Se3 | 1 | 0.424 0.848 0.967 | 6 | 7.149 | -1.149 | 35.14 | 2.03 | +0.03 |
| Br1 | 1 | 0.662 0.325 0.173 | 7 | 7.763 | -0.763 | 41.94 | 2.16 | +0.02 |
| Br2 | 1 | 0.020 0.040 0.676 | 7 | 7.753 | -0.753 | 40.52 | 2.13 | +0.02 |
| Br3 | 1 | 0.847 0.695 0.175 | 7 | 7.751 | -0.751 | 42.03 | 2.16 | +0.02 |
| Br4 | 1 | 0.869 0.737 0.744 | 7 | 7.736 | -0.736 | 38.11 | 2.09 | +0.04 |
| Br5 | 1 | 0.021 0.042 0.168 | 7 | 7.767 | -0.767 | 36.00 | 2.05 | +0.06 |
| Br6 | 1 | 0.771 0.541 0.919 | 7 | 7.778 | -0.778 | 36.89 | 2.07 | +0.05 |
| Br7 | 1 | 0.772 0.543 0.479 | 7 | 7.764 | -0.764 | 43.96 | 2.19 | -0.02 |
| Br8 | 1 | 0.080 0.161 0.953 | 7 | 7.753 | -0.753 | 42.10 | 2.16 | +0.04 |
| Br9 | 1 | 0.930 0.859 0.430 | 7 | 7.756 | -0.756 | 40.75 | 2.13 | +0.03 |

For an error bar the charges were found again in r²SCAN+U with lighter settings: 500 eV, a 3×1×1 mesh, a grid of 60×160×216 points and no rVV10.

```
* Integrated atomic properties
# Integrable properties 1 to 4
# Id   cp   ncp   Name  Z   mult     Volume            Pop             Lap          electrons
  1    1    1      K    19  --   1.54656353E+02  1.84101207E+01  2.31842334E-02  8.15362983E+00
  2    2    2      K    19  --   1.44609708E+02  1.78700925E+01 -2.36340480E-01  8.16268685E+00
  3    3    3      K    19  --   1.46164899E+02  1.74203732E+01  7.33712718E-02  8.14480517E+00
  4    4    4      K    19  --   1.49108100E+02  1.83633553E+01 -1.38890409E+00  8.16130376E+00
  5    5    5      K    19  --   1.40603631E+02  1.74282053E+01 -6.77546862E-02  8.16888113E+00
  6    6    6      Mn   25  --   8.99248599E+01  2.39036807E+01 -5.35343786E-02  1.37055486E+01
  7    7    7      Mn   25  --   9.91681346E+01  2.32427732E+01  1.95904037E-01  1.37803155E+01
  8    8    8      Mn   25  --   9.98122381E+01  2.31455656E+01 -3.47416239E-01  1.38047592E+01
  9    9    9      Mn   25  --   8.91285221E+01  2.33750632E+01 -2.87041620E-01  1.36627394E+01
  10   10   10     Mn   25  --   9.32432844E+01  2.27563429E+01  1.35236771E+00  1.37681874E+01
  11   11   11     Se   34  --   2.64201859E+02  3.39740507E+01  1.98418266E-01  7.25904261E+00
  12   12   12     Se   34  --   2.46278318E+02  3.40171569E+01  6.70838224E-01  7.21939120E+00
  13   13   13     Se   34  --   2.37301937E+02  3.38162177E+01 -5.30671719E-01  7.15795879E+00
  14   14   14     Br   35  --   2.82892289E+02  3.47481519E+01 -6.90275412E-01  7.76604636E+00
  15   15   15     Br   35  --   2.73453236E+02  3.50998992E+01 -1.54685564E+00  7.75566881E+00
  16   16   16     Br   35  --   2.83765017E+02  3.57951489E+01 -9.03814257E-01  7.75433720E+00
  17   17   17     Br   35  --   2.57361188E+02  4.07779346E+01  2.45410682E+00  7.74072180E+00
  18   18   18     Br   35  --   2.43012178E+02  3.43167335E+01 -4.45134530E-02  7.77040062E+00
  19   19   19     Br   35  --   2.48965324E+02  3.43100638E+01 -4.33638560E-01  7.78041303E+00
  20   20   20     Br   35  --   2.96486914E+02  3.43347140E+01  3.83144703E-01  7.76666348E+00
  21   21   21     Br   35  --   2.84430313E+02  3.71324998E+01  9.39348300E-01  7.75770366E+00
  22   22   22     Br   35  --   2.75073847E+02  3.45037462E+01  2.40076963E-01  7.75879541E+00
------------------------------------------------------------------------------------------------
  Sum                            4.39964215E+03  6.28741890E+02 -9.51932977E-13  2.01000000E+02
```

critic2 took 7.8 s, reading the grids included, with 16 threads (AMD EPYC).

Then they were found with those settings in the hybrid HSE06, with no U.

```
       N       E                     dE             d eps       ncg     rms          rms(c)
DAV:   1    -0.152997804059E+03   -0.15300E+03   -0.22712E+00  1640   0.146E+01    0.167E+00
DAV:   2    -0.153027101353E+03   -0.29297E-01   -0.24017E-01  1992   0.353E+00    0.161E+00
DAV:   3    -0.153025982364E+03    0.11190E-02   -0.16822E-02  1952   0.141E+00    0.123E+00
DAV:   4    -0.153023844078E+03    0.21383E-02   -0.20030E-03  1032   0.429E-01    0.925E-01
DAV:   5    -0.153022956237E+03    0.88784E-03   -0.28640E-03  1152   0.406E-01    0.699E-01
DAV:   6    -0.153022763647E+03    0.19259E-03   -0.19981E-03   976   0.396E-01    0.529E-01
DAV:   7    -0.153022758649E+03    0.49985E-05   -0.11388E-03   944   0.375E-01    0.402E-01
DAV:   8    -0.153022782681E+03   -0.24032E-04   -0.62005E-04   848   0.375E-01    0.304E-01
DAV:   9    -0.153022824072E+03   -0.41391E-04   -0.60068E-04   848   0.365E-01    0.230E-01
DAV:  10    -0.153022872064E+03   -0.47991E-04   -0.53622E-04   792   0.359E-01    0.175E-01
DAV:  11    -0.153022916951E+03   -0.44887E-04   -0.47724E-04   752   0.340E-01    0.132E-01
DAV:  12    -0.153022956926E+03   -0.39975E-04   -0.40882E-04   712   0.318E-01    0.100E-01
DAV:  13    -0.153022989457E+03   -0.32530E-04   -0.34990E-04   704   0.298E-01    0.756E-02
DAV:  14    -0.153023015861E+03   -0.26404E-04   -0.28652E-04   704   0.273E-01
   1 F= -.15302302E+03 E0= -.15302302E+03  d E =-.349538E-16  mag=    15.0000
```

```
* Integrated atomic properties
# Integrable properties 1 to 4
# Id   cp   ncp   Name  Z   mult     Volume            Pop             Lap          electrons
  1    1    1      K    19  --   1.54991858E+02  1.84113889E+01  1.16334691E-02  8.15566008E+00
  2    2    2      K    19  --   1.44721033E+02  1.78713632E+01 -2.58500823E-01  8.16254947E+00
  3    3    3      K    19  --   1.46378505E+02  1.74208588E+01  1.28872846E-01  8.14641937E+00
  4    4    4      K    19  --   1.49299406E+02  1.83648664E+01 -1.36928446E+00  8.16259610E+00
  5    5    5      K    19  --   1.40725093E+02  1.74291532E+01 -6.89849874E-02  8.17005737E+00
  6    6    6      Mn   25  --   9.04273887E+01  2.39116611E+01 -4.82003951E-02  1.37134797E+01
  7    7    7      Mn   25  --   9.97341747E+01  2.32507182E+01  2.15681546E-01  1.37892168E+01
  8    8    8      Mn   25  --   1.00400089E+02  2.31542399E+01 -3.50347545E-01  1.38143254E+01
  9    9    9      Mn   25  --   8.95778723E+01  2.33822590E+01 -2.71658379E-01  1.36695368E+01
  10   10   10     Mn   25  --   9.37699852E+01  2.27655153E+01  1.28627307E+00  1.37771733E+01
  11   11   11     Se   34  --   2.63722414E+02  3.39645931E+01  1.60131307E-01  7.25074712E+00
  12   12   12     Se   34  --   2.45866066E+02  3.40096736E+01  6.84830828E-01  7.21201176E+00
  13   13   13     Se   34  --   2.36724860E+02  3.38063328E+01 -4.30682741E-01  7.14707113E+00
  14   14   14     Br   35  --   2.82357071E+02  3.47454070E+01 -5.93449739E-01  7.76140657E+00
  15   15   15     Br   35  --   2.73276802E+02  3.50974600E+01 -1.50993467E+00  7.75356994E+00
  16   16   16     Br   35  --   2.83700900E+02  3.57927423E+01 -8.31661407E-01  7.75082977E+00
  17   17   17     Br   35  --   2.57090248E+02  4.07754117E+01  2.33239315E+00  7.73906415E+00
  18   18   18     Br   35  --   2.42795912E+02  3.43152195E+01 -4.49841752E-02  7.76819522E+00
  19   19   19     Br   35  --   2.48747991E+02  3.43093718E+01 -4.67711884E-01  7.77841434E+00
  20   20   20     Br   35  --   2.96431931E+02  3.43322781E+01  3.65469656E-01  7.76634622E+00
  21   21   21     Br   35  --   2.84109926E+02  3.71305666E+01  8.20160255E-01  7.75416723E+00
  22   22   22     Br   35  --   2.74792624E+02  3.45007246E+01  2.39955073E-01  7.75716211E+00
------------------------------------------------------------------------------------------------
  Sum                            4.39964215E+03  6.28741805E+02  4.87726526E-12  2.01000000E+02
```

The error bar is the root of the sum of the squares of the two changes in each element's mean. It covers the settings and the choice between these two functionals, and not the choice of how to divide space.

| Element | First run (e) | Lighter settings (e) | HSE06 (e) | ± |
| --- | --- | --- | --- | --- |
| K | +0.839 | +0.842 | +0.841 | 0.003 |
| Mn | +1.247 | +1.256 | +1.247 | 0.012 |
| Se | -1.203 | -1.212 | -1.203 | 0.013 |
| Br | -0.758 | -0.761 | -0.759 | 0.004 |

Hirshfeld's rule divides space otherwise. It shares the density at each point among the atoms in proportion to their free, neutral densities, and usually gives smaller charges. Here it was applied to the smooth valence density of the first run.

```
* Integrated atomic properties
# Integrable properties 1 to 4
# Id   cp   ncp   Name  Z   mult     Volume            Pop             Lap          electrons
  1    1    1      K    19  --   2.62968315E+02  1.86446777E+01  1.32085470E+00  8.76663852E+00
  2    2    2      K    19  --   2.44166802E+02  1.88442801E+01  1.41953892E+00  8.79424898E+00
  3    3    3      K    19  --   2.45958884E+02  1.87450295E+01  1.49174011E+00  8.79202658E+00
  4    4    4      K    19  --   2.45167523E+02  1.91614752E+01  1.35698421E+00  8.79004736E+00
  5    5    5      K    19  --   2.33126108E+02  2.02253506E+01  1.37199429E+00  8.79932265E+00
  6    6    6      Mn   25  --   1.63752991E+02  2.40785137E+01  1.43973017E+00  1.47309872E+01
  7    7    7      Mn   25  --   1.71055571E+02  2.43481418E+01  1.07262539E+00  1.47454574E+01
  8    8    8      Mn   25  --   1.69650202E+02  2.64288456E+01  1.02273493E+00  1.47675647E+01
  9    9    9      Mn   25  --   1.67606985E+02  2.39068908E+01  1.57091541E+00  1.47060127E+01
  10   10   10     Mn   25  --   1.61354011E+02  2.39391672E+01  1.24782126E+00  1.47747431E+01
  11   11   11     Se   34  --   1.78604596E+02  3.36847540E+01 -1.11217287E+00  6.28739037E+00
  12   12   12     Se   34  --   1.73838923E+02  3.30731901E+01 -1.02858037E+00  6.29511239E+00
  13   13   13     Se   34  --   1.73817417E+02  3.34168138E+01 -9.22260891E-01  6.25366875E+00
  14   14   14     Br   35  --   2.06584290E+02  3.40136444E+01 -1.09872810E+00  7.20249314E+00
  15   15   15     Br   35  --   2.06229265E+02  3.39608435E+01 -1.06795460E+00  7.18596669E+00
  16   16   16     Br   35  --   2.07386635E+02  3.41832692E+01 -1.08066597E+00  7.17916569E+00
  17   17   17     Br   35  --   1.96695917E+02  3.38127866E+01 -1.11712250E+00  7.13770092E+00
  18   18   18     Br   35  --   1.82306056E+02  3.43361629E+01 -1.26209273E+00  7.12688476E+00
  19   19   19     Br   35  --   1.84435808E+02  3.43581597E+01 -1.26879075E+00  7.13839772E+00
  20   20   20     Br   35  --   2.13212466E+02  3.38006601E+01 -1.10253523E+00  7.18875076E+00
  21   21   21     Br   35  --   2.07611386E+02  3.43029399E+01 -1.17300481E+00  7.14598932E+00
  22   22   22     Br   35  --   2.04112001E+02  3.44341536E+01 -1.08103057E+00  7.19143151E+00
------------------------------------------------------------------------------------------------
  Sum                            4.39964215E+03  6.25699750E+02 -3.82685217E-10  2.01000001E+02
```

critic2 took 17.4 s, reading the grids included, with 16 threads (AMD EPYC).

| Element | Valence | Mean N | Hirshfeld charge (e) | Bader charge (e) |
| --- | --- | --- | --- | --- |
| K | 9 | 8.788 | +0.212 | +0.839 |
| Mn | 15 | 14.745 | +0.255 | +1.247 |
| Se | 6 | 6.279 | -0.279 | -1.203 |
| Br | 7 | 7.166 | -0.166 | -0.758 |

The nominal charges are oxidation states that were assumed with the composition, and not calculated, so they need not be this structure's. Against them the mean Bader charges are K +0.84 for +1 (84%), Mn +1.25 for +2 (62%), Se -1.20 for -2 (60%) and Br -0.76 for -1 (76%).

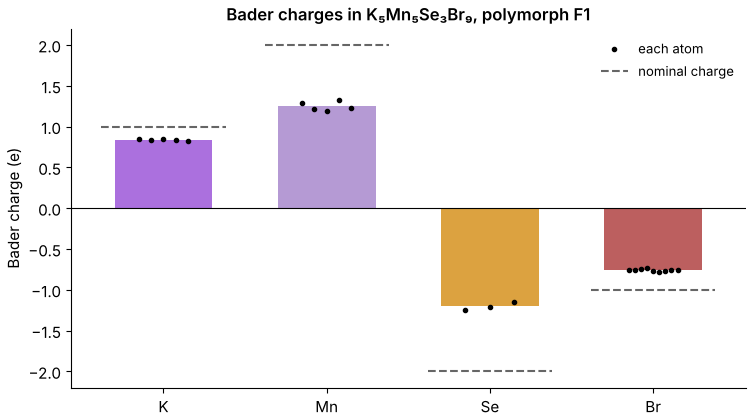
The Bader charge of each atom (dots) and each element's mean (bars), with the assumed nominal charges (dashed).

Neighbours are pairs with no third atom in the sphere that they span, and within 1.2 times either atom's nearest distance, with each distance scaled by the two covalent radii. A contact with under a fifth of the density of the densest one between the same elements is left out, as is one whose line dips twice. Along each pair's straight line the density of all electrons was interpolated, and its least value found. That lies close to the bond critical point of an unbent bond. It is low where closed shells touch, and higher where electrons are shared. Its place divides the distance into two radii.

| Pair | Distance (Å) | In the cell | Least density (e/Å³) | First radius (Å) | Second radius (Å) |
| --- | --- | --- | --- | --- | --- |
| Mn5–Se3 | 2.519 | 2 | 0.390 | 1.11 | 1.41 |
| Mn2–Se1 | 2.539 | 2 | 0.370 | 1.12 | 1.42 |
| Mn3–Se2 | 2.546 | 2 | 0.367 | 1.12 | 1.43 |
| Mn1–Se2 | 2.569 | 1 | 0.362 | 1.13 | 1.44 |
| Mn3–Se1 | 2.605 | 1 | 0.330 | 1.15 | 1.46 |
| Mn4–Se3 | 2.622 | 1 | 0.317 | 1.15 | 1.47 |
| Mn1–Se3 | 2.699 | 1 | 0.271 | 1.19 | 1.51 |
| Mn2–Br2 | 2.522 | 1 | 0.362 | 1.11 | 1.41 |
| Mn5–Br3 | 2.532 | 1 | 0.355 | 1.11 | 1.42 |
| Mn3–Br7 | 2.551 | 1 | 0.341 | 1.12 | 1.43 |
| Mn2–Br9 | 2.564 | 1 | 0.334 | 1.13 | 1.44 |
| Mn4–Br1 | 2.619 | 1 | 0.303 | 1.15 | 1.47 |
| Mn1–Br4 | 2.671 | 2 | 0.268 | 1.18 | 1.50 |
| Mn4–Br8 | 2.758 | 2 | 0.227 | 1.21 | 1.54 |
| Mn5–Br6 | 2.766 | 1 | 0.222 | 1.22 | 1.55 |
| Mn5–Br5 | 2.869 | 1 | 0.183 | 1.26 | 1.61 |
| Mn4–Br5 | 2.901 | 2 | 0.171 | 1.28 | 1.62 |
| Mn1–Br6 | 3.018 | 2 | 0.136 | 1.33 | 1.69 |
| K5–Br9 | 3.167 | 2 | 0.094 | 1.46 | 1.71 |
| K4–Br2 | 3.175 | 2 | 0.092 | 1.46 | 1.71 |
| K2–Br3 | 3.239 | 2 | 0.081 | 1.49 | 1.75 |
| K4–Br6 | 3.241 | 1 | 0.077 | 1.49 | 1.75 |
| K2–Br1 | 3.243 | 2 | 0.081 | 1.49 | 1.75 |
| K5–Br3 | 3.267 | 2 | 0.076 | 1.50 | 1.76 |
| K1–Br7 | 3.306 | 2 | 0.071 | 1.49 | 1.82 |
| K5–Br5 | 3.306 | 2 | 0.069 | 1.52 | 1.79 |
| K2–Br8 | 3.323 | 1 | 0.070 | 1.50 | 1.83 |
| K3–Br9 | 3.337 | 2 | 0.066 | 1.50 | 1.84 |
| K3–Br7 | 3.352 | 2 | 0.064 | 1.51 | 1.84 |
| K1–Br1 | 3.353 | 2 | 0.064 | 1.51 | 1.84 |
| K2–Br6 | 3.357 | 2 | 0.063 | 1.54 | 1.81 |
| K3–Br4 | 3.385 | 2 | 0.058 | 1.56 | 1.83 |
| K3–Br2 | 3.435 | 2 | 0.054 | 1.55 | 1.89 |
| K1–Br5 | 3.495 | 1 | 0.046 | 1.57 | 1.92 |
| K4–Br8 | 3.523 | 2 | 0.044 | 1.59 | 1.94 |
| K5–Se1 | 3.397 | 1 | 0.064 | 1.53 | 1.87 |
| K4–Se2 | 3.424 | 2 | 0.062 | 1.54 | 1.88 |
| K1–Se1 | 3.428 | 2 | 0.060 | 1.54 | 1.89 |
| K4–Mn3 | 3.866 | 1 | 0.031 | 1.74 | 2.13 |
| K1–Mn3 | 4.124 | 2 | 0.029 | 1.77 | 2.35 |
| K1–Mn2 | 4.138 | 1 | 0.029 | 1.78 | 2.36 |
| K3–Mn1 | 4.215 | 1 | 0.023 | 1.81 | 2.40 |
| K1–K1 | 4.191 | 1 | 0.013 | 2.10 | 2.10 |
| K2–K2 | 4.191 | 1 | 0.015 | 2.10 | 2.10 |
| K3–K3 | 4.191 | 1 | 0.012 | 2.10 | 2.10 |
| K4–K4 | 4.191 | 1 | 0.014 | 2.10 | 2.10 |
| K5–K5 | 4.191 | 1 | 0.016 | 2.10 | 2.10 |

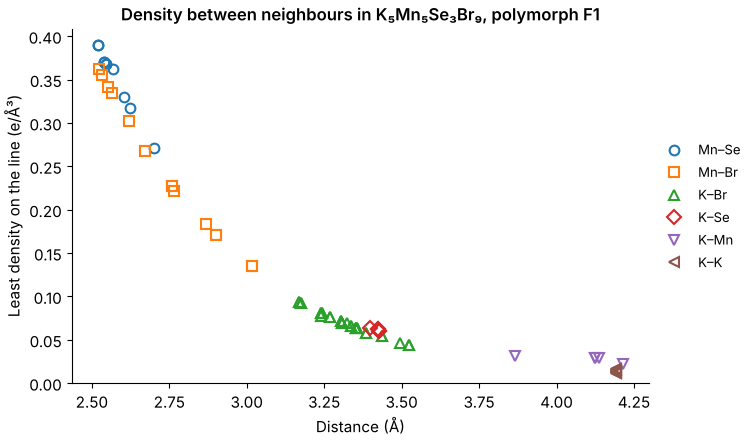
The least electron density on the straight line between each pair of neighbours, against their distance.

This is the density in e/Å³ along the densest contact of each pair of elements, against the share of the way from the first atom to the second.

| Share | Mn–Se, 2.52 Å | Mn–Br, 2.52 Å | K–Br, 3.17 Å | K–Se, 3.40 Å | K–Mn, 3.87 Å | K–K, 4.19 Å |
| --- | --- | --- | --- | --- | --- | --- |
| 0.15 | 15.9 | 15.9 | 4.05 | 3.73 | 3.04 | 2.55 |
| 0.20 | 7.37 | 7.35 | 2.5 | 2.07 | 1.35 | 0.982 |
| 0.25 | 2.99 | 2.98 | 1.23 | 0.929 | 0.504 | 0.33 |
| 0.30 | 1.26 | 1.25 | 0.553 | 0.386 | 0.181 | 0.11 |
| 0.35 | 0.631 | 0.607 | 0.248 | 0.164 | 0.0714 | 0.042 |
| 0.40 | 0.426 | 0.398 | 0.127 | 0.0829 | 0.0377 | 0.0224 |
| 0.45 | 0.391 | 0.364 | 0.094 | 0.0637 | 0.0312 | 0.0171 |
| 0.50 | 0.432 | 0.416 | 0.109 | 0.0765 | 0.0351 | 0.0161 |
| 0.55 | 0.525 | 0.529 | 0.163 | 0.115 | 0.0451 | 0.0171 |
| 0.60 | 0.671 | 0.714 | 0.267 | 0.187 | 0.0616 | 0.0224 |
| 0.65 | 0.882 | 0.981 | 0.447 | 0.31 | 0.0912 | 0.042 |
| 0.70 | 1.21 | 1.36 | 0.741 | 0.513 | 0.155 | 0.11 |
| 0.75 | 2.01 | 2.08 | 1.19 | 0.84 | 0.346 | 0.33 |
| 0.80 | 5.37 | 4.92 | 2.06 | 1.52 | 1.1 | 0.982 |
| 0.85 | 21.4 | 20.1 | 6.6 | 5.08 | 4.29 | 2.55 |

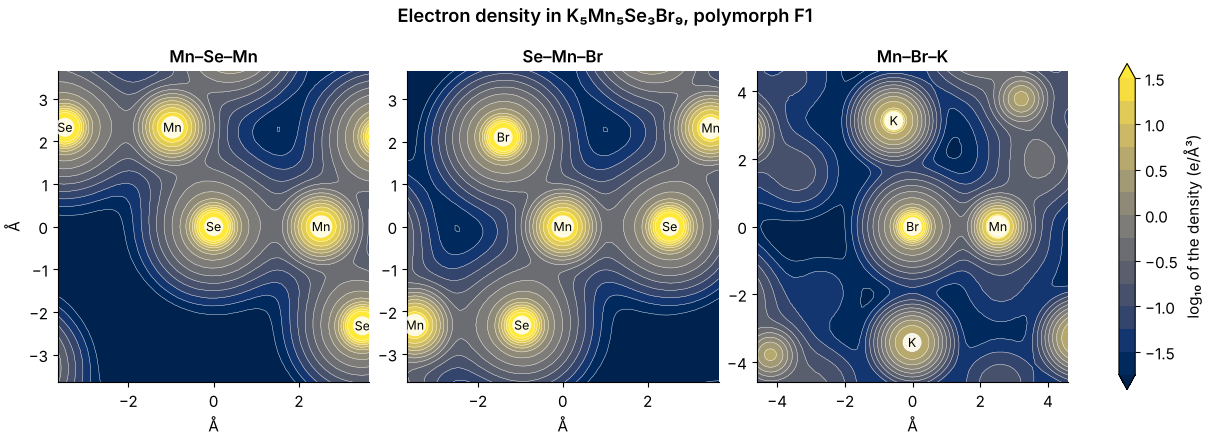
The density of all electrons in planes through Mn–Se–Mn, Se–Mn–Br and Mn–Br–K, with contours a quarter of a decade apart. Atoms within 0.35 Å of a plane are labelled.

The electron localisation function, ELF, is near 1 where electrons pair, 0.5 in a uniform gas, and near 0 between closed shells. It was found from the smooth valence orbitals, as the mean of the two spins', on a grid of 28×70×90 points, so it is only qualitative near a nucleus, and means nothing inside the cores. These are its values along the same lines.

| Share | Mn–Se | Mn–Br | K–Br | K–Se | K–Mn | K–K |
| --- | --- | --- | --- | --- | --- | --- |
| 0.25 | 0.58 | 0.57 | 0.86 | 0.84 | 0.77 | 0.68 |
| 0.30 | 0.32 | 0.33 | 0.74 | 0.68 | 0.44 | 0.26 |
| 0.35 | 0.15 | 0.14 | 0.38 | 0.27 | 0.08 | 0.03 |
| 0.40 | 0.17 | 0.13 | 0.08 | 0.05 | 0.02 | 0.01 |
| 0.45 | 0.38 | 0.30 | 0.04 | 0.03 | 0.02 | 0.01 |
| 0.50 | 0.62 | 0.55 | 0.13 | 0.13 | 0.04 | 0.01 |
| 0.55 | 0.78 | 0.73 | 0.49 | 0.48 | 0.08 | 0.01 |
| 0.60 | 0.86 | 0.83 | 0.76 | 0.73 | 0.10 | 0.01 |
| 0.65 | 0.88 | 0.86 | 0.85 | 0.82 | 0.10 | 0.03 |
| 0.70 | 0.87 | 0.86 | 0.88 | 0.86 | 0.11 | 0.26 |
| 0.75 | 0.83 | 0.83 | 0.89 | 0.87 | 0.14 | 0.68 |

| Pair | Mean ELF where the density is least |
| --- | --- |
| Mn–Se | 0.32 |
| Mn–Br | 0.23 |
| K–Br | 0.03 |
| K–Se | 0.03 |
| K–Mn | 0.02 |
| K–K | 0.01 |

Its maxima above 0.6 that lie over 0.45 Å from every nucleus mark bonding pairs, lone pairs, or the closed outer shell of an anion or a cation. One this close to a heavy atom can lie inside its core. In a void with almost no density the function is unreliable. Those over 0.5 Å beyond the nearest atom's covalent radius aren't listed. This is the highest beside each site.

| Nearest site | ELF | Fractional position | Distance (Å) | Next nearest | Its distance (Å) |
| --- | --- | --- | --- | --- | --- |
| Br4 | 0.91 | 0.893 0.814 0.778 | 0.84 | Mn1 | 2.91 |
| Se2 | 0.90 | 0.179 0.357 0.722 | 0.90 | K4 | 2.77 |
| Br8 | 0.90 | 0.071 0.114 0.900 | 0.82 | Mn4 | 3.09 |
| Se1 | 0.90 | 0.607 0.200 0.411 | 0.94 | K1 | 2.81 |
| Br2 | 0.90 | 0.893 0.971 0.667 | 0.81 | K3 | 2.68 |
| Br3 | 0.90 | 0.786 0.743 0.222 | 0.83 | K5 | 2.54 |
| Br7 | 0.90 | 0.714 0.614 0.500 | 0.84 | K3 | 2.55 |
| Br1 | 0.90 | 0.500 0.357 0.167 | 0.84 | K2 | 2.51 |
| Se3 | 0.89 | 0.393 0.800 0.911 | 0.85 | Mn1 | 1.90 |
| Br9 | 0.89 | 0.750 0.829 0.444 | 0.82 | K3 | 2.63 |
| Br5 | 0.89 | 0.036 0.100 0.222 | 0.87 | K1 | 2.67 |
| Br6 | 0.89 | 0.643 0.543 0.878 | 0.83 | Mn1 | 2.26 |
| K4 | 0.88 | 0.607 0.229 0.744 | 0.67 | Br2 | 2.88 |
| K5 | 0.88 | 0.429 0.871 0.311 | 0.67 | Br9 | 2.76 |
| K1 | 0.88 | 0.179 0.386 0.333 | 0.70 | Br1 | 3.07 |
| K2 | 0.88 | 0.250 0.486 0.122 | 0.71 | Br1 | 2.94 |
| K3 | 0.88 | 0.393 0.757 0.533 | 0.68 | Br9 | 2.96 |
| Mn4 | 0.72 | 0.464 0.100 0.033 | 0.46 | Br8 | 2.31 |
| Mn1 | 0.72 | 0.250 0.629 0.833 | 0.46 | Br6 | 2.57 |
| Mn5 | 0.72 | 0.893 0.757 0.011 | 0.46 | Br6 | 2.35 |
| Mn3 | 0.72 | 0.714 0.457 0.611 | 0.48 | Br7 | 2.42 |
| Mn2 | 0.72 | 0.071 0.143 0.533 | 0.47 | Se1 | 2.40 |

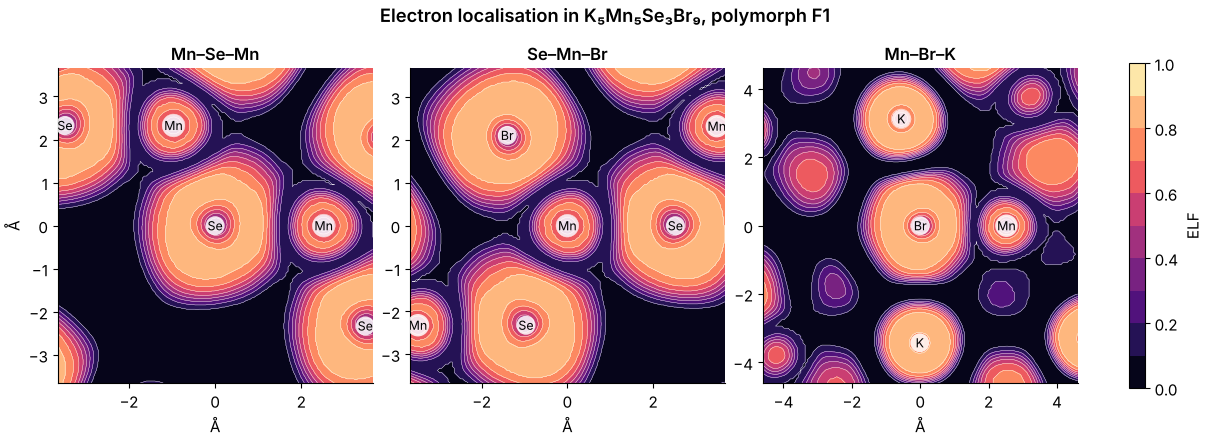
The electron localisation function of the valence electrons in planes through Mn–Se–Mn, Se–Mn–Br and Mn–Br–K. Atoms within 0.35 Å of a plane are labelled, and values inside their cores mean nothing. Any specks or ragged edges where the density is low are numerical noise.

VASP averages an electron's electrostatic energy in the smooth density over a small sphere round each nucleus. Between atoms of one element, a lower energy tends to bind the core electrons more tightly. It isn't a core level, which also feels exchange and correlation, and the true shape of the atom's own shells inside its sphere. So calculated core levels can split by more or less. These are VASP's values in eV, with the atoms in order of atomic number.

```
 average (electrostatic) potential at core
       1 -84.2889       2 -84.2894       3 -84.1045       4 -84.2288       5 -84.1230
       6 -97.2105       7 -96.8855       8 -96.7248       9 -97.6176      10 -97.0961
      11 -59.3345      12 -59.1571      13 -59.5399      14 -68.0391      15 -67.9018
      16 -68.1470      17 -68.0436      18 -68.4895      19 -68.4054      20 -67.8452
      21 -68.3660      22 -67.7919
```

| Site | Energy at the core (eV) | Below the element's mean (eV) | Madelung potential of the Bader charges (V) | Of the nominal charges (V) |
| --- | --- | --- | --- | --- |
| K1 | -84.289 | +0.08 | -6.49 | -8.42 |
| K2 | -84.289 | +0.08 | -5.92 | -7.13 |
| K3 | -84.105 | -0.10 | -7.07 | -8.63 |
| K4 | -84.229 | +0.02 | -6.28 | -8.11 |
| K5 | -84.123 | -0.08 | -6.12 | -7.61 |
| Mn1 | -97.210 | +0.10 | -10.90 | -16.44 |
| Mn2 | -96.885 | -0.22 | -10.40 | -16.75 |
| Mn3 | -96.725 | -0.38 | -10.37 | -17.08 |
| Mn4 | -97.618 | +0.51 | -10.78 | -15.71 |
| Mn5 | -97.096 | -0.01 | -9.64 | -15.34 |
| Se1 | -59.334 | -0.01 | +11.44 | +18.10 |
| Se2 | -59.157 | -0.19 | +11.07 | +18.21 |
| Se3 | -59.540 | +0.20 | +11.10 | +19.13 |
| Br1 | -68.039 | -0.08 | +6.13 | +8.02 |
| Br2 | -67.902 | -0.21 | +5.83 | +7.84 |
| Br3 | -68.147 | +0.03 | +6.46 | +8.92 |
| Br4 | -68.044 | -0.07 | +5.87 | +8.42 |
| Br5 | -68.490 | +0.38 | +7.47 | +10.31 |
| Br6 | -68.405 | +0.29 | +7.46 | +10.22 |
| Br7 | -67.845 | -0.27 | +5.61 | +7.42 |
| Br8 | -68.366 | +0.25 | +6.35 | +8.63 |
| Br9 | -67.792 | -0.32 | +5.55 | +7.40 |

The Madelung potentials are Ewald sums over point charges at the other nuclei. A higher one binds electrons more tightly, but it leaves out the atom's own charge and the shapes of its neighbours, so it need not follow small shifts. Their energy, E = ½ Σ qV, is -3.98 eV per atom with the Bader charges and -8.88 with the nominal ones.

## Elastic constants of K5Mn5Se3Br9, polymorph F1

The elastic tensor says how hard the crystal is to deform in each way, and so whether it is mechanically stable, how stiff a polycrystal or a film of it would be, and how fast sound travels in it. It is found here by straining the cell a little, relaxing the atoms and reading the stress.

The values are for this polymorph's structure F1-1.

### The set-up

The calculations are in VASP, with the projector augmented-wave method, plane waves up to 600 eV and r²SCAN+rVV10 with a Hubbard U of 1.6 eV on Mn's d shell (fitted to HSE06's moment). The cell has 22 atoms, and its k-mesh is 5×2×2, centred on Γ. There is no spin–orbit coupling. Every distorted cell keeps that mesh and the same Fourier grids, of which the finer is 90×240×300, so that the errors of the grids cancel between cells. VASP calculates one fixed geometry at a time, which is called a point, and a quasi-Newton optimiser outside it moves the atoms between points, with a first guess at the curvatures that it corrects as it goes. The U comes from a separate calculation on this compound, and is held fixed as the cell is strained. No error bar here covers its uncertainty. The spins are in the lowest collinear order that fits this cell. A larger cell may hold a lower one. The cell's moment is 15.00 μB, and the moments within the atoms' spheres are 4.48, 4.43, -4.41, 4.51, 4.45 μB on Mn.

The U and these settings move the minimum a little, so the cell was relaxed again, from where an earlier relaxation had ended, and then the atoms alone. The points' volumes were 651.96, 665.08, 653.95, 653.91, 653.91, 653.91, 653.91, 653.91, 653.91, 653.91, 653.91, 653.91, 653.91 and 653.91 Å³. The second is a deliberate change, which tests the stress against the energy. A soft crystal's stress depends strongly on where its atoms sit, so the limit on forces is 3 meV/Å, or 6 after eight points. VASP's input for the last of these points was:

```
ENCUT = 600
PREC = Normal
LASPH = True
GGA_COMPAT = False
LMAXMIX = 6
LREAL = False
ISIF = 2
ALGO = Normal
EDIFF = 1.1e-06
NELM = 100
NELMIN = 14
NBANDS = 127
ISMEAR = 0
SIGMA = 0.03
NGXF = 90
NGYF = 240
NGZF = 300
NGX = 30
NGY = 72
NGZ = 96
AMIX = 0.2
AMIX_MAG = 0.6
BMIX_MAG = 0.3
AMIN = 0.03
ISPIN = 2
MAGMOM = 0.0 0.0 0.0 0.0 0.0 4.371 4.303 -4.3 4.387 4.312 0.0 0.0 0.0 0.0 0.0 0.0 0.0 0.0 0.0 0.0 0.0 0.0
LDAU = True
LDAUTYPE = 2
LDAUL = -1 2 -1 -1
LDAUU = 0.0 1.6 0.0 0.0
LDAUJ = 0 0 0 0
METAGGA = R2SCAN
LUSE_VDW = True
IVDW_NL = 2
BPARAM = 11.95
CPARAM = 0.0093
```

At the first point the electrons settled in these cycles, whose columns are the step, the energy in eV, its change, the change of the band energy, the number of evaluations, and the residuals of the orbitals and of the density:

```
DAV:   1     0.391400165577E+04    0.39140E+04   -0.87710E+04  6952   0.177E+03
DAV:   2     0.553676048869E+03   -0.33603E+04   -0.32505E+04 11352   0.110E+03
DAV:   3    -0.219200109818E+03   -0.77288E+03   -0.73533E+03 12184   0.638E+02
DAV:   4    -0.353533717942E+03   -0.13433E+03   -0.12915E+03 12288   0.327E+02
DAV:   5    -0.376730313940E+03   -0.23197E+02   -0.22212E+02 12288   0.108E+02
DAV:   6    -0.383097046797E+03   -0.63667E+01   -0.60223E+01 12288   0.459E+01    0.562E+01
DAV:   7    -0.302512597991E+03    0.80584E+02   -0.21873E+02 10856   0.133E+02    0.214E+01
DAV:   8    -0.308656764460E+03   -0.61442E+01   -0.43240E+01 12104   0.532E+01    0.134E+01
DAV:   9    -0.309926773430E+03   -0.12700E+01   -0.12727E+01 11568   0.345E+01    0.491E+00
DAV:  10    -0.310132341057E+03   -0.20557E+00   -0.34462E+00 11736   0.163E+01    0.334E+00
DAV:  11    -0.310158873672E+03   -0.26533E-01   -0.14026E+00 10552   0.146E+01    0.130E+00
DAV:  12    -0.310200139387E+03   -0.41266E-01   -0.32326E-01 12056   0.450E+00    0.937E-01
DAV:  13    -0.310205542458E+03   -0.54031E-02   -0.59458E-02 12032   0.272E+00    0.485E-01
DAV:  14    -0.310207794333E+03   -0.22519E-02   -0.19005E-02 11744   0.128E+00    0.306E-01
DAV:  15    -0.310206683048E+03    0.11113E-02   -0.10772E-02 11536   0.833E-01    0.143E-01
DAV:  16    -0.310206379661E+03    0.30339E-03   -0.39504E-03 11992   0.718E-01    0.956E-02
DAV:  17    -0.310205891965E+03    0.48770E-03   -0.10441E-03 11864   0.376E-01    0.672E-02
DAV:  18    -0.310205770487E+03    0.12148E-03   -0.82668E-04 11696   0.299E-01    0.553E-02
DAV:  19    -0.310205746420E+03    0.24067E-04   -0.24368E-04 11752   0.185E-01    0.321E-02
DAV:  20    -0.310205696512E+03    0.49908E-04   -0.12636E-04 11136   0.195E-01    0.159E-02
DAV:  21    -0.310205698694E+03   -0.21820E-05   -0.11166E-04 10752   0.863E-02    0.118E-02
DAV:  22    -0.310205706349E+03   -0.76555E-05   -0.16289E-05 10096   0.416E-02    0.626E-03
DAV:  23    -0.310205708323E+03   -0.19741E-05   -0.35458E-06  6144   0.286E-02    0.545E-03
DAV:  24    -0.310205705950E+03    0.23738E-05   -0.17463E-05  8368   0.390E-02    0.578E-03
DAV:  25    -0.310205706286E+03   -0.33621E-06   -0.61323E-06  7040   0.244E-02
```

For each point the next listing has VASP's last cycle, its energy in eV and its stress, and then the largest force. The stress is in kbar, in the order xx, yy, zz, xy, yz, zx, and is positive in compression. Below, stresses are multiplied by −0.1, to be in GPa and positive in tension, and are put in the order xx, yy, zz, yz, xz, xy.

```
point 1
DAV:  25    -0.310205706286E+03   -0.33621E-06   -0.61323E-06  7040   0.244E-02
   1 F= -.31020571E+03 E0= -.31020571E+03  d E =-.781107E-68  mag=    15.0001
  in kB       0.80007    -1.61503     1.12546    -0.00000     0.00000    -0.19087
  largest force 109.0 meV/Å
point 2
DAV:  13    -0.310195555364E+03   -0.51401E-07   -0.53575E-06  7088   0.315E-02
   1 F= -.31019556E+03 E0= -.31019556E+03  d E =-.329576E-46  mag=    15.0000
  in kB      -3.41990    -5.79980    -3.00923    -0.00000    -0.00000    -0.18546
  largest force 106.8 meV/Å
point 3
DAV:  15    -0.310220236894E+03    0.10740E-05   -0.38878E-06  6392   0.291E-02
   1 F= -.31022024E+03 E0= -.31022024E+03  d E =-.119346E-36  mag=    15.0000
  in kB      -2.54036    -2.27053    -2.51297     0.00000    -0.00000     0.00752
  largest force 16.5 meV/Å
point 4
DAV:  10    -0.310220642262E+03   -0.26367E-06   -0.62230E-06  6944   0.216E-02
   1 F= -.31022064E+03 E0= -.31022064E+03  d E =-.344251E-38  mag=    15.0000
  in kB      -2.45203    -2.41744    -2.48995     0.00000    -0.00000     0.01960
  largest force 11.1 meV/Å
point 5
DAV:   5    -0.310220643835E+03    0.14010E-06   -0.57125E-07  4440   0.126E-02
   1 F= -.31022064E+03 E0= -.31022064E+03  d E =-.116834E-37  mag=    15.0000
  in kB      -2.46471    -2.41448    -2.49839     0.00000    -0.00000     0.01592
  largest force 13.4 meV/Å
point 6
DAV:   9    -0.310220714603E+03    0.15866E-06   -0.22238E-06  5904   0.218E-02
   1 F= -.31022071E+03 E0= -.31022071E+03  d E =-.661336E-36  mag=    15.0000
  in kB      -2.34804    -2.37977    -2.41727    -0.00000    -0.00000    -0.00893
  largest force 16.4 meV/Å
point 7
DAV:   8    -0.310220751688E+03    0.13417E-06   -0.24581E-06  6456   0.246E-02
   1 F= -.31022075E+03 E0= -.31022075E+03  d E =-.974119E-36  mag=    15.0000
  in kB      -2.34089    -2.38021    -2.41229    -0.00000    -0.00000    -0.01499
  largest force 5.7 meV/Å
point 8
DAV:   9    -0.310220805003E+03   -0.18726E-06   -0.94105E-07  5352   0.201E-02
   1 F= -.31022081E+03 E0= -.31022081E+03  d E =-.562315E-35  mag=    15.0000
  in kB      -2.32255    -2.35277    -2.38326     0.00000    -0.00000     0.01083
  largest force 6.7 meV/Å
point 9
DAV:  14    -0.310220801706E+03    0.13522E-07   -0.24297E-07  3704   0.840E-03
   1 F= -.31022080E+03 E0= -.31022080E+03  d E =-.411914E-34  mag=    15.0000
  in kB      -2.33506    -2.37472    -2.38662    -0.00000    -0.00000    -0.00712
  largest force 4.4 meV/Å
point 10
DAV:  14    -0.310220808302E+03    0.38195E-07   -0.23966E-07  3688   0.806E-03
   1 F= -.31022081E+03 E0= -.31022081E+03  d E =-.233851E-33  mag=    15.0000
  in kB      -2.32811    -2.37120    -2.41317     0.00000    -0.00000     0.00781
  largest force 3.4 meV/Å
point 11
DAV:  14    -0.310220814617E+03   -0.92416E-07   -0.20231E-07  3648   0.824E-03
   1 F= -.31022081E+03 E0= -.31022081E+03  d E =-.197956E-32  mag=    15.0000
  in kB      -2.32709    -2.37564    -2.39569    -0.00000    -0.00000    -0.00140
  largest force 4.5 meV/Å
point 12
DAV:  14    -0.310220814086E+03    0.85322E-07   -0.19207E-07  3648   0.766E-03
   1 F= -.31022081E+03 E0= -.31022081E+03  d E =-.479656E-32  mag=    15.0000
  in kB      -2.32973    -2.36593    -2.39578    -0.00000    -0.00000    -0.00179
  largest force 3.9 meV/Å
point 13
DAV:  14    -0.310220816022E+03    0.17979E-07   -0.20694E-07  3648   0.759E-03
   1 F= -.31022082E+03 E0= -.31022082E+03  d E =-.196556E-31  mag=    15.0000
  in kB      -2.32955    -2.37127    -2.40470    -0.00000    -0.00000    -0.00193
  largest force 2.9 meV/Å
point 14
DAV:  14    -0.310220815903E+03    0.43983E-08   -0.24207E-08  3600   0.252E-03
   1 F= -.31022082E+03 E0= -.31022082E+03  d E =-.565452E-31  mag=    15.0000
  in kB      -2.32674    -2.36744    -2.40114    -0.00000    -0.00000    -0.00156
  largest force 1.8 meV/Å
```

The last point's cell, and its atoms' positions in Å and forces in eV/Å, follow. The atoms are in the order 5 K, 5 Mn, 3 Se and 9 Br.

```
  volume of cell :      653.91
      direct lattice vectors                 reciprocal lattice vectors
    -0.000000000 -4.170463121 -0.000000000     0.046015296 -0.239781523  0.013770032
    10.863760193  2.085231560  0.007324588     0.092030592 -0.000000000  0.027540065
    -4.318152521  0.000000000 14.429963742    -0.000046714 -0.000000000  0.069286264

 POSITION                                       TOTAL-FORCE (eV/Angst)
 -----------------------------------------------------------------------------------
      2.13204     -0.00000      5.02101         0.000254     -0.000000     -0.000821
      4.80867      0.00000      1.06042         0.000080     -0.000000     -0.000158
      6.02385      0.00000      8.37505        -0.000041     -0.000000     -0.000246
     -0.79156     -2.08523     11.44428         0.000428      0.000000      0.000005
      8.69225      0.00000      4.17855        -0.000354     -0.000000     -0.000488
      3.43533      0.00000     11.73528        -0.001253      0.000000      0.001236
     -1.16878      0.00000      7.57989         0.000278      0.000000      0.000321
      1.84998     -2.08523      8.57726         0.001097      0.000000      0.001286
      0.82807     -2.08523      0.75404        -0.000043     -0.000000     -0.001769
      8.42034     -2.08523      0.56453        -0.000220      0.000000      0.000435
      0.02427     -2.08523      6.74087        -0.000040     -0.000000     -0.000283
      1.51405      0.00000     10.01504         0.000040      0.000000      0.000051
      5.05618      0.00000     13.93889         0.000063      0.000000      0.000135
      2.80336     -2.08523      2.50878         0.000030      0.000000      0.000057
     -2.48937      0.00000      9.75126         0.000098      0.000000      0.000204
      6.79873     -2.08523      2.52997        -0.000209     -0.000000     -0.000350
      4.78340     -2.08523     10.73720         0.001030      0.000000      0.000254
     -0.25825     -0.00000      2.43943        -0.000421      0.000000      0.000465
      1.90776     -2.08523     13.26578         0.000525     -0.000000     -0.000415
      3.83055     -2.08523      6.93759        -0.000465     -0.000000     -0.000260
     -2.34552      0.00000     13.77290        -0.000385      0.000000      0.000250
      7.48831     -2.08523      6.22917        -0.000493      0.000000      0.000090
 -----------------------------------------------------------------------------------
    total drift:                               -0.004771     -0.000005      0.003160
```

This is the unstrained structure of polymorph F1. Reduced by its symmetry, with the conventional cell in Å and degrees and one atom of each site, it is:

```
Cm; a 21.728, b 4.170, c 15.062, α 90.0, β 106.6, γ 90.0
K 2a 0.167 0.000 0.348
K 2a 0.236 0.000 0.073
K 2a 0.393 0.000 0.580
K 2a 0.121 0.500 0.793
K 2a 0.458 0.000 0.289
Mn 2a 0.320 0.000 0.813
Mn 2a 0.051 0.000 0.525
Mn 2a 0.203 0.500 0.594
Mn 2a 0.048 0.500 0.052
Mn 2a 0.395 0.500 0.039
Se 2a 0.094 0.500 0.467
Se 2a 0.208 0.000 0.694
Se 2a 0.425 0.000 0.966
Br 2a 0.164 0.500 0.174
Br 2a 0.020 0.000 0.676
Br 2a 0.348 0.500 0.175
Br 2a 0.368 0.500 0.744
Br 2a 0.022 0.000 0.169
Br 2a 0.270 0.500 0.919
Br 2a 0.272 0.500 0.481
Br 2a 0.082 0.000 0.954
Br 2a 0.430 0.500 0.431
K has 7 or 8 Se/Br at 3.16–3.52 Å; Mn has 4 to 6 Se/Br at 2.52–3.00 Å.
```

Tensors and directions refer to the frame that has x along a and y along b. In it the conventional cell's vectors, in Å, are:

```
a = 21.7275 0.0000 0.0146
b = 0.0000 4.1705 0.0000
c = -4.3182 0.0000 14.4300
```

### The strained cells

Hooke's law in Voigt's notation is σ = C ε, where the indices 1 to 6 stand for xx, yy, zz, yz, xz and xy, and a shear is the engineering strain, twice the tensor's entry. The symmetry of this cell leaves 13 independent constants. Each strain gives six stresses, and 4 strains fix them all. Each is taken with both signs, and half the difference of the two stresses is used, which cancels the stress at rest and the term of second order. In each run the first point has the atoms carried along by the strain, and the later ones relax them at a fixed cell. The last geometry is calculated again, from its own orbitals, since the stress settles later than the energy. The forces' change between such repeats is their noise, and can take them a little over the limit.

Strain 1 is ε₁ = 1%.

```
point 1
DAV:  23    -0.310210211287E+03   -0.55615E-06   -0.48202E-06  6616   0.288E-02
   1 F= -.31021021E+03 E0= -.31021021E+03  d E =-.454015E-69  mag=    15.0002
  in kB      -7.92472    -4.32451    -4.73362    -0.00000    -0.00000    -0.21723
  largest force 72.7 meV/Å
point 2
DAV:  11    -0.310214077123E+03   -0.10176E-05   -0.36538E-06  6280   0.215E-02
   1 F= -.31021408E+03 E0= -.31021408E+03  d E =-.367826E-54  mag=    15.0000
  in kB      -5.90862    -3.74670    -3.65816    -0.00000    -0.00000    -0.06252
  largest force 12.4 meV/Å
point 3
DAV:   9    -0.310214089508E+03   -0.93129E-07   -0.75658E-07  5112   0.178E-02
   1 F= -.31021409E+03 E0= -.31021409E+03  d E =-.222275E-45  mag=    15.0000
  in kB      -5.93799    -3.66300    -3.61069    -0.00000    -0.00000    -0.11350
  largest force 9.6 meV/Å
point 4
DAV:  11    -0.310214100096E+03    0.30048E-06   -0.58238E-07  4448   0.132E-02
   1 F= -.31021410E+03 E0= -.31021410E+03  d E =-.582834E-37  mag=    15.0000
  in kB      -6.01024    -3.66405    -3.68282    -0.00000    -0.00000    -0.08529
  largest force 10.9 meV/Å
point 5
DAV:  14    -0.310214126348E+03   -0.19659E-06   -0.33591E-07  3840   0.800E-03
   1 F= -.31021413E+03 E0= -.31021413E+03  d E =-.464669E-29  mag=    15.0000
  in kB      -6.06040    -3.72638    -3.68152    -0.00000    -0.00000    -0.08799
  largest force 5.7 meV/Å
point 6
DAV:  14    -0.310214133985E+03    0.16850E-06   -0.22675E-07  3688   0.830E-03
   1 F= -.31021413E+03 E0= -.31021413E+03  d E =-.152075E-24  mag=    15.0000
  in kB      -6.03841    -3.70506    -3.68032    -0.00000    -0.00000    -0.07995
  largest force 4.3 meV/Å
point 7
DAV:  14    -0.310214127132E+03   -0.50659E-07   -0.17439E-07  3648   0.773E-03
   1 F= -.31021413E+03 E0= -.31021413E+03  d E =-.338948E-22  mag=    15.0000
  in kB      -6.02035    -3.69157    -3.67064    -0.00000    -0.00000    -0.10112
  largest force 5.3 meV/Å
point 8
DAV:  14    -0.310214142183E+03   -0.51146E-07   -0.20947E-07  3648   0.896E-03
   1 F= -.31021414E+03 E0= -.31021414E+03  d E =-.512178E-21  mag=    15.0000
  in kB      -6.05014    -3.70519    -3.68567    -0.00000    -0.00000    -0.09236
  largest force 3.8 meV/Å
point 9
DAV:  14    -0.310214128847E+03   -0.17113E-07   -0.22507E-07  3648   0.891E-03
   1 F= -.31021413E+03 E0= -.31021413E+03  d E =-.147800E-20  mag=    15.0000
  in kB      -6.06328    -3.71200    -3.67610    -0.00000    -0.00000    -0.08405
  largest force 6.0 meV/Å
point 10
DAV:  14    -0.310214138346E+03   -0.44340E-07   -0.21058E-07  3648   0.828E-03
   1 F= -.31021414E+03 E0= -.31021414E+03  d E =-.129418E-20  mag=    15.0000
  in kB      -6.05864    -3.70573    -3.67512    -0.00000    -0.00000    -0.09421
  largest force 5.0 meV/Å
point 11
DAV:  14    -0.310214138330E+03   -0.16007E-08   -0.22382E-08  3600   0.239E-03
   1 F= -.31021414E+03 E0= -.31021414E+03  d E =-.132591E-20  mag=    15.0000
  in kB      -6.05398    -3.70146    -3.67032    -0.00000    -0.00000    -0.09354
  largest force 3.1 meV/Å
```

The last point's cell, positions and forces are:

```
  volume of cell :      660.45
      direct lattice vectors                 reciprocal lattice vectors
     0.000000010 -4.170463100  0.000000003     0.045559699 -0.239781524  0.013770032
    10.972397795  2.085231575  0.007324599     0.091119398  0.000000000  0.027540064
    -4.361334000 -0.000000000 14.429963700    -0.000046252  0.000000000  0.069286264

 POSITION                                       TOTAL-FORCE (eV/Angst)
 -----------------------------------------------------------------------------------
      2.13463      0.00000      5.02039        -0.000911     -0.000000     -0.000844
      4.84962      0.00000      1.06956        -0.000677     -0.000000      0.000078
      6.08128      0.00000      8.37257         0.000761      0.000000      0.000273
     -0.77568     -2.08523     11.43979         0.000783      0.000000      0.000018
      8.78147      0.00000      4.17737         0.000817      0.000000     -0.000088
      3.47795      0.00000     11.73267        -0.000819     -0.000000      0.000041
     -1.18759      0.00000      7.58157         0.001438      0.000000     -0.000732
      1.86983     -2.08523      8.57752        -0.001661     -0.000000     -0.000338
      0.82482     -2.08523      0.74706        -0.000643     -0.000000     -0.000398
      8.50452     -2.08523      0.55957         0.002247      0.000000      0.002200
      0.02080     -2.08523      6.75643         0.000122      0.000000      0.000118
      1.54623      0.00000     10.02055        -0.000152     -0.000000     -0.000234
      5.10584      0.00000     13.93815         0.000219      0.000000      0.000328
      2.81355     -2.08523      2.49983        -0.000808     -0.000000      0.000075
     -2.50063      0.00000      9.75837         0.000352      0.000000      0.000306
      6.87724     -2.08523      2.52397         0.000042      0.000000     -0.000089
      4.83014     -2.08523     10.73140         0.000353      0.000000      0.000050
     -0.26630      0.00000      2.43576        -0.000527     -0.000000      0.000126
      1.94327     -2.08523     13.26718        -0.000036     -0.000000     -0.000417
      3.85322     -2.08523      6.93550        -0.000697     -0.000000     -0.000572
     -2.37851      0.00000     13.77545        -0.000161     -0.000000      0.000378
      7.57140     -2.08523      6.23652        -0.000041     -0.000000     -0.000280
 -----------------------------------------------------------------------------------
    total drift:                               -0.001697      0.000108      0.008636
```

Strain 1 reversed is ε₁ = −1%.

```
point 1
DAV:  25    -0.310208354600E+03   -0.39545E-08   -0.54442E-06  6632   0.234E-02
   1 F= -.31020835E+03 E0= -.31020835E+03  d E =-.199501E-22  mag=    15.0001
  in kB       3.54014    -0.33757     0.04854     0.00000     0.00000     0.28913
  largest force 78.8 meV/Å
point 2
DAV:  11    -0.310211676625E+03    0.10508E-05   -0.47961E-06  6840   0.208E-02
   1 F= -.31021168E+03 E0= -.31021168E+03  d E =-.236206E-16  mag=    15.0000
  in kB       1.55989    -0.91351    -1.08780     0.00000     0.00000     0.10038
  largest force 7.5 meV/Å
point 3
DAV:  10    -0.310211713664E+03   -0.12369E-06   -0.16389E-06  5448   0.196E-02
   1 F= -.31021171E+03 E0= -.31021171E+03  d E =-.211449E-59  mag=    15.0000
  in kB       1.62390    -0.89722    -1.08081     0.00000     0.00000     0.10492
  largest force 16.5 meV/Å
point 4
DAV:  10    -0.310211738181E+03    0.60034E-06   -0.11385E-06  4976   0.184E-02
   1 F= -.31021174E+03 E0= -.31021174E+03  d E =-.164931E-50  mag=    15.0000
  in kB       1.67427    -0.90892    -1.03710     0.00000     0.00000     0.09405
  largest force 8.3 meV/Å
point 5
DAV:  14    -0.310211753794E+03    0.29839E-07   -0.24185E-07  3832   0.746E-03
   1 F= -.31021175E+03 E0= -.31021175E+03  d E =-.335203E-49  mag=    15.0000
  in kB       1.67707    -0.87145    -1.03412     0.00000     0.00000     0.10969
  largest force 6.5 meV/Å
point 6
DAV:  14    -0.310211761005E+03    0.65411E-08   -0.28933E-07  3736   0.899E-03
   1 F= -.31021176E+03 E0= -.31021176E+03  d E =-.815828E-48  mag=    15.0000
  in kB       1.67487    -0.87623    -1.04673     0.00000     0.00000     0.08833
  largest force 5.9 meV/Å
point 7
DAV:  14    -0.310211778478E+03   -0.95934E-08   -0.23485E-07  3664   0.873E-03
   1 F= -.31021178E+03 E0= -.31021178E+03  d E =-.390367E-46  mag=    15.0000
  in kB       1.66038    -0.89404    -1.05981     0.00000     0.00000     0.10316
  largest force 3.1 meV/Å
point 8
DAV:  14    -0.310211765386E+03    0.11239E-06   -0.17558E-07  3632   0.725E-03
   1 F= -.31021177E+03 E0= -.31021177E+03  d E =-.664854E-45  mag=    15.0000
  in kB       1.66680    -0.87972    -1.05497     0.00000     0.00000     0.10173
  largest force 5.0 meV/Å
point 9
DAV:  14    -0.310211776705E+03   -0.94959E-07   -0.16171E-07  3648   0.714E-03
   1 F= -.31021178E+03 E0= -.31021178E+03  d E =-.501541E-43  mag=    15.0000
  in kB       1.67599    -0.88067    -1.05000     0.00000     0.00000     0.09562
  largest force 4.5 meV/Å
point 10
DAV:  14    -0.310211776470E+03    0.38235E-08   -0.15496E-08  3624   0.229E-03
   1 F= -.31021178E+03 E0= -.31021178E+03  d E =-.531321E-42  mag=    15.0000
  in kB       1.67704    -0.87940    -1.04888     0.00000     0.00000     0.09593
  largest force 1.7 meV/Å
```

The last point's cell, positions and forces are:

```
  volume of cell :      647.37
      direct lattice vectors                 reciprocal lattice vectors
     0.000000010 -4.170463100  0.000000003     0.046480097 -0.239781524  0.013770032
    10.755122595  2.085231575  0.007324599     0.092960194  0.000000000  0.027540065
    -4.274971000  0.000000000 14.429963700    -0.000047186  0.000000000  0.069286264

 POSITION                                       TOTAL-FORCE (eV/Angst)
 -----------------------------------------------------------------------------------
      2.13083      0.00000      5.02022         0.000659      0.000000      0.000041
      4.76530      0.00000      1.05034         0.000165     -0.000000     -0.000710
      5.96766      0.00000      8.37637         0.000226      0.000000      0.000409
     -0.80759     -2.08523     11.44833        -0.000302     -0.000000      0.000233
      8.60204      0.00000      4.17999        -0.000095     -0.000000     -0.000344
      3.39250      0.00000     11.73761        -0.001701     -0.000000      0.000198
     -1.14239      0.00000      7.58247         0.000696      0.000000      0.000982
      1.83415     -2.08523      8.57752         0.001183      0.000000      0.000307
      0.82732     -2.08523      0.75967        -0.000876     -0.000000     -0.000430
      8.33341     -2.08523      0.57066         0.000308     -0.000000     -0.001075
      0.03166     -2.08523      6.72574         0.000134      0.000000      0.000055
      1.48254      0.00000     10.00881        -0.000043     -0.000000      0.000033
      5.00243      0.00000     13.93994         0.000013      0.000000      0.000206
      2.79002     -2.08523      2.51580        -0.000067     -0.000000     -0.000257
     -2.47602      0.00000      9.74522         0.000170      0.000000      0.000048
      6.71760     -2.08523      2.53704        -0.000050     -0.000000     -0.000185
      4.73696     -2.08523     10.74280        -0.000515     -0.000000      0.000092
     -0.25276      0.00000      2.44292        -0.000149     -0.000000     -0.000066
      1.87103     -2.08523     13.26382         0.000137      0.000000      0.000166
      3.80973     -2.08523      6.93851         0.000140      0.000000     -0.000044
     -2.31796      0.00000     13.76894        -0.000048     -0.000000     -0.000197
      7.41178     -2.08523      6.22446         0.000015      0.000000      0.000536
 -----------------------------------------------------------------------------------
    total drift:                               -0.001026     -0.000008      0.000784
```

Strain 2 is ε₂ = 1%.

```
point 1
DAV:  23    -0.310209271565E+03    0.85616E-06   -0.47172E-06  6584   0.330E-02
   1 F= -.31020927E+03 E0= -.31020927E+03  d E =-.158295E-17  mag=    15.0001
  in kB      -4.28351    -8.18017    -4.52479     0.00000     0.00000     0.18883
  largest force 90.3 meV/Å
point 2
DAV:  11    -0.310212580503E+03    0.26856E-06   -0.27563E-06  6304   0.193E-02
   1 F= -.31021258E+03 E0= -.31021258E+03  d E =-.236134E-68  mag=    15.0000
  in kB      -3.72989    -6.44872    -3.94804     0.00000     0.00000    -0.07984
  largest force 18.3 meV/Å
point 3
DAV:  10    -0.310212566015E+03    0.24265E-08   -0.21941E-06  5584   0.187E-02
   1 F= -.31021257E+03 E0= -.31021257E+03  d E =-.531058E-60  mag=    15.0000
  in kB      -3.68124    -6.53335    -3.87818     0.00000     0.00000    -0.04233
  largest force 11.6 meV/Å
point 4
DAV:  11    -0.310212659870E+03   -0.67044E-07   -0.72376E-07  4920   0.153E-02
   1 F= -.31021266E+03 E0= -.31021266E+03  d E =-.939754E-55  mag=    15.0000
  in kB      -3.65475    -6.57215    -3.89386     0.00000     0.00000     0.00316
  largest force 11.2 meV/Å
point 5
DAV:  14    -0.310212618281E+03    0.10688E-07   -0.38126E-07  4032   0.103E-02
   1 F= -.31021262E+03 E0= -.31021262E+03  d E =-.299749E-49  mag=    15.0000
  in kB      -3.67672    -6.54419    -3.87713     0.00000     0.00000    -0.04388
  largest force 7.4 meV/Å
point 6
DAV:  14    -0.310212663291E+03    0.41327E-08   -0.32223E-07  3760   0.982E-03
   1 F= -.31021266E+03 E0= -.31021266E+03  d E =-.139200E-44  mag=    15.0000
  in kB      -3.69061    -6.53022    -3.88352     0.00000     0.00000    -0.02749
  largest force 5.1 meV/Å
point 7
DAV:  14    -0.310212650189E+03   -0.52511E-07   -0.34721E-07  3776   0.961E-03
   1 F= -.31021265E+03 E0= -.31021265E+03  d E =-.741062E-43  mag=    15.0000
  in kB      -3.69126    -6.56590    -3.91104     0.00000     0.00000    -0.02493
  largest force 4.1 meV/Å
point 8
DAV:  14    -0.310212660280E+03   -0.19023E-07   -0.17826E-07  3640   0.718E-03
   1 F= -.31021266E+03 E0= -.31021266E+03  d E =-.211843E-41  mag=    15.0000
  in kB      -3.68694    -6.55916    -3.89983     0.00000     0.00000    -0.03032
  largest force 2.6 meV/Å
point 9
DAV:  14    -0.310212661225E+03    0.25783E-06   -0.20735E-07  3648   0.840E-03
   1 F= -.31021266E+03 E0= -.31021266E+03  d E =-.311606E-41  mag=    15.0000
  in kB      -3.69559    -6.55118    -3.91142     0.00000     0.00000    -0.02511
  largest force 4.0 meV/Å
point 10
DAV:  14    -0.310212661528E+03   -0.76398E-10   -0.29013E-08  3648   0.288E-03
   1 F= -.31021266E+03 E0= -.31021266E+03  d E =-.402979E-41  mag=    15.0000
  in kB      -3.69907    -6.55444    -3.91491     0.00000     0.00000    -0.02448
  largest force 2.6 meV/Å
```

The last point's cell, positions and forces are:

```
  volume of cell :      660.45
      direct lattice vectors                 reciprocal lattice vectors
     0.000000010 -4.212167700  0.000000003     0.046015296 -0.237407452  0.013770032
    10.863760195  2.106083875  0.007324599     0.092030592  0.000000000  0.027540064
    -4.318152500  0.000000000 14.429963700    -0.000046714  0.000000000  0.069286264

 POSITION                                       TOTAL-FORCE (eV/Angst)
 -----------------------------------------------------------------------------------
      2.12827      0.00000      5.02340         0.000318      0.000000      0.001625
      4.80468      0.00000      1.06123         0.001060      0.000000     -0.001336
      6.03021      0.00000      8.37140         0.000769      0.000000      0.001050
     -0.79012     -2.10608     11.43630         0.000697      0.000000     -0.001628
      8.68709      0.00000      4.17370        -0.000056      0.000000      0.001043
      3.44157      0.00000     11.73483         0.001666      0.000000     -0.001503
     -1.15435      0.00000      7.58160         0.000085     -0.000000     -0.001998
      1.86319     -2.10608      8.58520        -0.001150     -0.000000      0.002313
      0.82154     -2.10608      0.74915        -0.001944     -0.000000     -0.000203
      8.41721     -2.10608      0.56140        -0.002499     -0.000000      0.000109
      0.02386     -2.10608      6.75774        -0.000080      0.000000      0.000353
      1.52904      0.00000     10.00562        -0.000036      0.000000      0.000176
      5.03921      0.00000     13.95143         0.000074     -0.000000     -0.000258
      2.79280     -2.10608      2.50340         0.000239      0.000000      0.000196
     -2.48166      0.00000      9.75211        -0.000147     -0.000000      0.000005
      6.79260     -2.10608      2.52737        -0.000038     -0.000000      0.000069
      4.78058     -2.10608     10.74400         0.000379      0.000000     -0.000405
     -0.26570      0.00000      2.43569        -0.000232     -0.000000     -0.000193
      1.90434     -2.10608     13.26419        -0.000396     -0.000000     -0.000342
      3.83574     -2.10608      6.93345         0.000576      0.000000      0.000896
     -2.35967      0.00000     13.77678        -0.000468     -0.000000     -0.001080
      7.50324     -2.10608      6.22719         0.001186      0.000000      0.001111
 -----------------------------------------------------------------------------------
    total drift:                               -0.004653     -0.000002      0.004332
```

Strain 2 reversed is ε₂ = −1%.

```
point 1
DAV:  24    -0.310207480106E+03    0.99296E-06   -0.18897E-06  5744   0.432E-02
   1 F= -.31020748E+03 E0= -.31020748E+03  d E =-.497743E-11  mag=    14.9999
  in kB      -0.35776     3.74552    -0.23397    -0.00000    -0.00000    -0.26586
  largest force 101.1 meV/Å
point 2
DAV:  10    -0.310210654505E+03   -0.27186E-06   -0.47966E-06  6488   0.246E-02
   1 F= -.31021065E+03 E0= -.31021065E+03  d E =-.314317E-37  mag=    15.0000
  in kB      -0.83063     1.94189    -0.74984    -0.00000    -0.00000     0.02674
  largest force 18.6 meV/Å
point 3
DAV:  11    -0.310210680663E+03    0.27749E-06   -0.94938E-07  4928   0.163E-02
   1 F= -.31021068E+03 E0= -.31021068E+03  d E =-.149972E-33  mag=    15.0000
  in kB      -0.85539     2.05176    -0.79557    -0.00000    -0.00000     0.00909
  largest force 15.1 meV/Å
point 4
DAV:  11    -0.310210745420E+03   -0.66125E-06   -0.85799E-07  4832   0.159E-02
   1 F= -.31021075E+03 E0= -.31021075E+03  d E =-.909009E-31  mag=    15.0000
  in kB      -0.85530     2.08642    -0.76626    -0.00000    -0.00000    -0.03064
  largest force 12.0 meV/Å
point 5
DAV:  14    -0.310210712606E+03   -0.14287E-06   -0.37718E-07  3960   0.900E-03
   1 F= -.31021071E+03 E0= -.31021071E+03  d E =-.700061E-29  mag=    15.0000
  in kB      -0.88859     2.03669    -0.82992    -0.00000    -0.00000     0.01132
  largest force 7.5 meV/Å
point 6
DAV:  14    -0.310210724193E+03    0.53915E-07   -0.28853E-07  3912   0.861E-03
   1 F= -.31021072E+03 E0= -.31021072E+03  d E =-.149681E-26  mag=    15.0000
  in kB      -0.89381     2.01485    -0.82520    -0.00000    -0.00000    -0.01971
  largest force 5.0 meV/Å
point 7
DAV:  14    -0.310210748682E+03   -0.27110E-07   -0.28295E-07  3744   0.868E-03
   1 F= -.31021075E+03 E0= -.31021075E+03  d E =-.121382E-24  mag=    15.0000
  in kB      -0.88929     2.04304    -0.80696    -0.00000    -0.00000    -0.01220
  largest force 3.8 meV/Å
point 8
DAV:  14    -0.310210745741E+03    0.30352E-07   -0.17980E-07  3648   0.757E-03
   1 F= -.31021075E+03 E0= -.31021075E+03  d E =-.169222E-23  mag=    15.0000
  in kB      -0.88311     2.04059    -0.81295    -0.00000    -0.00000    -0.01054
  largest force 3.1 meV/Å
point 9
DAV:  14    -0.310210750141E+03   -0.20182E-06   -0.17990E-07  3632   0.680E-03
   1 F= -.31021075E+03 E0= -.31021075E+03  d E =-.179020E-22  mag=    15.0000
  in kB      -0.88096     2.03397    -0.80519    -0.00000    -0.00000    -0.01622
  largest force 3.4 meV/Å
point 10
DAV:  14    -0.310210750013E+03    0.16444E-08   -0.22186E-08  3624   0.254E-03
   1 F= -.31021075E+03 E0= -.31021075E+03  d E =-.161165E-21  mag=    15.0000
  in kB      -0.87780     2.03790    -0.80102    -0.00000    -0.00000    -0.01651
  largest force 2.6 meV/Å
```

The last point's cell, positions and forces are:

```
  volume of cell :      647.37
      direct lattice vectors                 reciprocal lattice vectors
     0.000000009 -4.128758500  0.000000003     0.046015296 -0.242203558  0.013770032
    10.863760195  2.064379275  0.007324599     0.092030592  0.000000000  0.027540064
    -4.318152500 -0.000000000 14.429963700    -0.000046714  0.000000000  0.069286264

 POSITION                                       TOTAL-FORCE (eV/Angst)
 -----------------------------------------------------------------------------------
      2.13568      0.00000      5.01731         0.000281     -0.000000     -0.001190
      4.81035      0.00000      1.05855        -0.000604     -0.000000      0.000692
      6.01871      0.00000      8.37928        -0.000707     -0.000000     -0.000012
     -0.79196     -2.06438     11.45179        -0.000900     -0.000000      0.000714
      8.69681      0.00000      4.18413        -0.001148     -0.000000     -0.000043
      3.42749      0.00000     11.73642        -0.000626     -0.000000      0.000992
     -1.17938      0.00000      7.58070        -0.000295      0.000000      0.001819
      1.84127     -2.06438      8.56788         0.000681      0.000000     -0.000777
      0.83222     -2.06438      0.75778         0.002205      0.000000     -0.001394
      8.42215     -2.06438      0.56877         0.002194      0.000000     -0.000012
      0.02693     -2.06438      6.72480        -0.000016     -0.000000     -0.000504
      1.50068      0.00000     10.02260         0.000049     -0.000000     -0.000237
      5.07086      0.00000     13.92694        -0.000117     -0.000000      0.000112
      2.81142     -2.06438      2.51262        -0.000074     -0.000000     -0.000469
     -2.49570      0.00000      9.75168         0.000071      0.000000      0.000193
      6.80242     -2.06438      2.53280        -0.000428     -0.000000     -0.000143
      4.78649     -2.06438     10.73149        -0.000162     -0.000000      0.000458
     -0.25343      0.00000      2.44381         0.000310      0.000000      0.000166
      1.91009     -2.06438     13.26720         0.000422      0.000000      0.000179
      3.82794     -2.06438      6.93925        -0.000413     -0.000000     -0.000561
     -2.33409      0.00000     13.76841         0.000037      0.000000      0.000387
      7.47673     -2.06438      6.23300        -0.000762     -0.000000     -0.000373
 -----------------------------------------------------------------------------------
    total drift:                               -0.003275     -0.000021      0.001087
```

Strain 3 is ε₃ = 1%, ε₄ = 1.5%.

```
point 1
DAV:  23    -0.310201644222E+03   -0.94613E-06   -0.67189E-06  7464   0.321E-02
   1 F= -.31020164E+03 E0= -.31020164E+03  d E =-.251479E-73  mag=    15.0002
  in kB      -4.59482    -4.39252    -7.71855     0.36690    -2.82890    -0.12775
  largest force 99.7 meV/Å
point 2
DAV:  15    -0.310208138061E+03    0.17275E-06   -0.23901E-06  5648   0.149E-02
   1 F= -.31020814E+03 E0= -.31020814E+03  d E =-.894267E-37  mag=    15.0000
  in kB      -3.49021    -3.74725    -5.60228    -0.39446    -1.62943    -0.35795
  largest force 19.3 meV/Å
point 3
DAV:  11    -0.310208409571E+03    0.46179E-06   -0.22968E-06  5816   0.186E-02
   1 F= -.31020841E+03 E0= -.31020841E+03  d E =-.285035E-32  mag=    15.0000
  in kB      -3.50247    -3.76972    -5.63822    -0.25253    -1.81875    -0.25749
  largest force 18.0 meV/Å
point 4
DAV:  10    -0.310208394412E+03    0.21013E-06   -0.27325E-06  6168   0.196E-02
   1 F= -.31020839E+03 E0= -.31020839E+03  d E =-.751336E-30  mag=    15.0000
  in kB      -3.56148    -3.78034    -5.78792    -0.19032    -1.87625    -0.24154
  largest force 17.1 meV/Å
point 5
DAV:  14    -0.310208483484E+03    0.17408E-07   -0.34120E-07  3960   0.104E-02
   1 F= -.31020848E+03 E0= -.31020848E+03  d E =-.440569E-27  mag=    15.0000
  in kB      -3.57224    -3.77649    -5.76399    -0.25980    -1.81915    -0.26912
  largest force 6.5 meV/Å
point 6
DAV:  14    -0.310208458951E+03   -0.38272E-07   -0.39879E-07  3800   0.114E-02
   1 F= -.31020846E+03 E0= -.31020846E+03  d E =-.138371E-25  mag=    15.0000
  in kB      -3.57603    -3.80550    -5.75906    -0.24951    -1.83643    -0.27822
  largest force 8.8 meV/Å
point 7
DAV:  14    -0.310208487424E+03   -0.53791E-07   -0.31102E-07  3760   0.961E-03
   1 F= -.31020849E+03 E0= -.31020849E+03  d E =-.537001E-25  mag=    15.0000
  in kB      -3.56625    -3.78116    -5.76606    -0.23379    -1.83909    -0.25288
  largest force 4.6 meV/Å
point 8
DAV:  14    -0.310208483454E+03   -0.21933E-07   -0.23292E-07  3728   0.905E-03
   1 F= -.31020848E+03 E0= -.31020848E+03  d E =-.254431E-24  mag=    15.0000
  in kB      -3.58945    -3.80086    -5.77542    -0.24976    -1.83750    -0.27179
  largest force 5.9 meV/Å
point 9
DAV:  14    -0.310208482708E+03    0.33902E-07   -0.21425E-07  3648   0.877E-03
   1 F= -.31020848E+03 E0= -.31020848E+03  d E =-.861098E-24  mag=    15.0000
  in kB      -3.58628    -3.79884    -5.78267    -0.24547    -1.83588    -0.26440
  largest force 4.0 meV/Å
point 10
DAV:  14    -0.310208482851E+03   -0.33106E-08   -0.28926E-08  3648   0.327E-03
   1 F= -.31020848E+03 E0= -.31020848E+03  d E =-.309315E-23  mag=    15.0000
  in kB      -3.57872    -3.79145    -5.77440    -0.24539    -1.83610    -0.26447
  largest force 2.2 meV/Å
```

The last point's cell, positions and forces are:

```
  volume of cell :      660.41
      direct lattice vectors                 reciprocal lattice vectors
     0.000000000 -4.170463100 -0.031278500     0.046015296 -0.239897138  0.015415109
    10.863760200  2.085286500  0.023037100     0.092030592 -0.000204517  0.027268909
    -4.318152500  0.108224700 14.574263300    -0.000046714 -0.000514531  0.068604083

 POSITION                                       TOTAL-FORCE (eV/Angst)
 -----------------------------------------------------------------------------------
      2.14400      0.04708      5.07298         0.000056     -0.000096      0.000541
      4.80484      0.01628      1.06438        -0.000248     -0.000255     -0.000123
      6.01972      0.05621      8.46756         0.000147      0.000028     -0.000327
     -0.79024     -2.02104     11.53528         0.000277      0.001129      0.000041
      8.68939      0.02453      4.22052        -0.000358     -0.000968      0.000170
      3.44023      0.07543     11.86021         0.000775      0.001872      0.000556
     -1.17554      0.05417      7.64006        -0.001070     -0.001405     -0.000861
      1.84162     -2.00346      8.65834        -0.000816      0.000104      0.000876
      0.82336     -2.08274      0.74335         0.001291     -0.001793      0.000375
      8.41875     -2.08625      0.55189        -0.000228      0.000715     -0.001459
      0.02983     -2.02396      6.80187        -0.000136     -0.000456     -0.000171
      1.52796      0.07456     10.12192         0.000053      0.000474      0.000466
      5.05267      0.11386     14.08153        -0.000027     -0.000094     -0.000277
      2.79519     -2.07047      2.51013         0.000098      0.000042     -0.000193
     -2.47828      0.06693      9.82456         0.000079      0.000482     -0.000151
      6.80155     -2.07112      2.52476        -0.000410     -0.000230      0.000401
      4.79356     -2.00017     10.84855         0.000729     -0.000134     -0.000208
     -0.26509      0.00737      2.44947         0.000160      0.000621      0.000062
      1.90671     -1.97011     13.38351        -0.000278      0.000017      0.000145
      3.82541     -2.02526      7.01699        -0.000048      0.000052      0.000456
     -2.34731      0.11840     13.91797        -0.000061      0.000674     -0.000003
      7.48529     -2.05167      6.27087         0.000012     -0.000779     -0.000315
 -----------------------------------------------------------------------------------
    total drift:                               -0.010495      0.006196      0.005844
```

Strain 3 reversed is ε₃ = −1%, ε₄ = −1.5%.

```
point 1
DAV:  23    -0.310199867927E+03   -0.10941E-05   -0.31077E-06  5896   0.307E-02
   1 F= -.31019987E+03 E0= -.31019987E+03  d E =-.328927E-19  mag=    15.0000
  in kB       0.05187    -0.16431     3.17048    -0.43071     3.08820     0.11526
  largest force 107.0 meV/Å
point 2
DAV:  12    -0.310206024023E+03    0.81242E-06   -0.26138E-06  5768   0.269E-02
   1 F= -.31020602E+03 E0= -.31020602E+03  d E =-.859336E-16  mag=    15.0000
  in kB      -0.91267    -0.64441     1.24915     0.31655     1.87522     0.26597
  largest force 27.0 meV/Å
point 3
DAV:  10    -0.310206189282E+03   -0.58389E-06   -0.10576E-05  8648   0.398E-02
   1 F= -.31020619E+03 E0= -.31020619E+03  d E =-.253394E-13  mag=    15.0000
  in kB      -1.01269    -0.76894     1.19716     0.19751     2.07651     0.25229
  largest force 22.4 meV/Å
point 4
DAV:  10    -0.310206492256E+03    0.64059E-06   -0.38131E-06  6888   0.239E-02
   1 F= -.31020649E+03 E0= -.31020649E+03  d E =-.557800E-11  mag=    15.0000
  in kB      -0.92237    -0.71948     1.35660     0.16156     2.11215     0.24071
  largest force 13.0 meV/Å
point 5
DAV:  14    -0.310206499760E+03   -0.53908E-07   -0.32385E-07  4032   0.843E-03
   1 F= -.31020650E+03 E0= -.31020650E+03  d E =-.622555E-64  mag=    15.0000
  in kB      -0.90896    -0.68235     1.36880     0.18154     2.08921     0.24123
  largest force 5.4 meV/Å
point 6
DAV:  14    -0.310206517616E+03   -0.42044E-07   -0.23209E-07  3680   0.857E-03
   1 F= -.31020652E+03 E0= -.31020652E+03  d E =-.347665E-53  mag=    15.0000
  in kB      -0.93117    -0.69602     1.35053     0.18836     2.09329     0.24013
  largest force 6.1 meV/Å
point 7
DAV:  14    -0.310206522653E+03   -0.68670E-07   -0.20527E-07  3648   0.755E-03
   1 F= -.31020652E+03 E0= -.31020652E+03  d E =-.856328E-46  mag=    15.0000
  in kB      -0.93270    -0.69910     1.34562     0.17344     2.09405     0.24855
  largest force 5.1 meV/Å
point 8
DAV:  14    -0.310206525545E+03   -0.33131E-07   -0.14643E-07  3648   0.722E-03
   1 F= -.31020653E+03 E0= -.31020653E+03  d E =-.895368E-42  mag=    15.0000
  in kB      -0.92938    -0.69463     1.35544     0.18780     2.08784     0.24228
  largest force 3.3 meV/Å
point 9
DAV:  14    -0.310206529831E+03   -0.64247E-08   -0.13736E-07  3648   0.661E-03
   1 F= -.31020653E+03 E0= -.31020653E+03  d E =-.204628E-41  mag=    15.0000
  in kB      -0.93395    -0.69568     1.35127     0.18436     2.08998     0.24216
  largest force 3.9 meV/Å
point 10
DAV:  14    -0.310206529894E+03   -0.31869E-08   -0.16621E-08  3648   0.226E-03
   1 F= -.31020653E+03 E0= -.31020653E+03  d E =-.486866E-41  mag=    15.0000
  in kB      -0.92984    -0.69175     1.35574     0.18454     2.08989     0.24214
  largest force 2.1 meV/Å
```

The last point's cell, positions and forces are:

```
  volume of cell :      647.33
      direct lattice vectors                 reciprocal lattice vectors
     0.000000000 -4.170463100  0.031278500     0.046015298 -0.239690825  0.012093285
    10.863760200  2.085176700 -0.008387900     0.092030592  0.000208649  0.027819827
    -4.318152500 -0.108224700 14.285664100    -0.000046714  0.000524926  0.069990102

 POSITION                                       TOTAL-FORCE (eV/Angst)
 -----------------------------------------------------------------------------------
      2.12465     -0.04630      4.96979        -0.000308     -0.000244     -0.000930
      4.80713     -0.01559      1.05371        -0.000036     -0.000460      0.000034
      6.03069     -0.05658      8.28424        -0.000226      0.000442      0.000586
     -0.78908     -2.15318     11.34825        -0.000258     -0.000030      0.000373
      8.69225     -0.02439      4.13403         0.000035      0.000150     -0.000304
      3.43090     -0.07828     11.61358         0.000464     -0.000247      0.000156
     -1.15511     -0.05632      7.51541        -0.000532      0.002002      0.000549
      1.86269     -2.16373      8.49555        -0.000147     -0.000714     -0.000183
      0.82807     -2.08559      0.76487         0.000336     -0.001082     -0.000005
      8.41673     -2.08320      0.58287         0.000607     -0.001153     -0.000131
      0.02469     -2.14816      6.67699        -0.000061      0.000128     -0.000162
      1.50417     -0.07237      9.90640        -0.000007     -0.000038     -0.000092
      5.05320     -0.11297     13.80174         0.000117     -0.000046      0.000055
      2.80871     -2.10146      2.50427        -0.000144      0.000090     -0.000231
     -2.49536     -0.07066      9.67370         0.000014     -0.000247      0.000422
      6.78765     -2.09981      2.53698        -0.000126      0.000080     -0.000090
      4.77571     -2.17168     10.63072         0.000247      0.000955      0.000108
     -0.25509     -0.00878      2.43178        -0.000018      0.000144     -0.000062
      1.90583     -2.19525     13.14890        -0.000037     -0.000336      0.000136
      3.84100     -2.14211      6.85870         0.000067     -0.000203     -0.000240
     -2.35154     -0.11747     13.62775         0.000045      0.000718     -0.000185
      7.49574     -2.11987      6.18742        -0.000033      0.000091      0.000197
 -----------------------------------------------------------------------------------
    total drift:                                0.000197     -0.000469      0.008598
```

Strain 4 is ε₅ = 1.5%, ε₆ = 1.5%.

```
point 1
DAV:  23    -0.310203498563E+03    0.96826E-06   -0.30000E-06  5864   0.300E-02
   1 F= -.31020350E+03 E0= -.31020350E+03  d E =-.114279E-11  mag=    15.0002
  in kB      -2.60504    -1.97911    -2.49973    -2.64176     0.46366    -2.99470
  largest force 112.9 meV/Å
point 2
DAV:  11    -0.310210892617E+03   -0.71699E-06   -0.27170E-06  5648   0.207E-02
   1 F= -.31021089E+03 E0= -.31021089E+03  d E =-.625708E-47  mag=    15.0000
  in kB      -2.32757    -2.36328    -2.77430    -1.63082    -0.30558    -1.10229
  largest force 22.7 meV/Å
point 3
DAV:  11    -0.310211091866E+03   -0.10393E-05   -0.12423E-06  5536   0.170E-02
   1 F= -.31021109E+03 E0= -.31021109E+03  d E =-.306588E-42  mag=    15.0000
  in kB      -2.37727    -2.29650    -2.63382    -1.75169    -0.15194    -1.30296
  largest force 13.8 meV/Å
point 4
DAV:  11    -0.310211217549E+03    0.19929E-06   -0.26183E-06  5864   0.153E-02
   1 F= -.31021122E+03 E0= -.31021122E+03  d E =-.245528E-40  mag=    15.0000
  in kB      -2.39101    -2.25727    -2.66890    -1.79170    -0.15450    -1.39555
  largest force 8.3 meV/Å
point 5
DAV:  14    -0.310211240049E+03   -0.68208E-07   -0.32595E-07  3904   0.954E-03
   1 F= -.31021124E+03 E0= -.31021124E+03  d E =-.133807E-38  mag=    15.0000
  in kB      -2.35735    -2.24242    -2.65098    -1.76887    -0.16583    -1.34872
  largest force 5.3 meV/Å
point 6
DAV:  14    -0.310211238372E+03   -0.67739E-08   -0.40878E-07  3888   0.103E-02
   1 F= -.31021124E+03 E0= -.31021124E+03  d E =-.774774E-37  mag=    15.0000
  in kB      -2.35518    -2.25992    -2.64707    -1.74924    -0.17260    -1.34690
  largest force 8.4 meV/Å
point 7
DAV:  14    -0.310211258798E+03   -0.78726E-07   -0.35361E-07  3920   0.986E-03
   1 F= -.31021126E+03 E0= -.31021126E+03  d E =-.186036E-35  mag=    15.0000
  in kB      -2.36563    -2.25909    -2.67465    -1.77623    -0.16139    -1.34699
  largest force 4.5 meV/Å
point 8
DAV:  14    -0.310211255489E+03   -0.56956E-07   -0.19329E-07  3648   0.837E-03
   1 F= -.31021126E+03 E0= -.31021126E+03  d E =-.380061E-34  mag=    15.0000
  in kB      -2.37797    -2.26225    -2.66281    -1.76540    -0.17094    -1.36653
  largest force 3.9 meV/Å
point 9
DAV:  14    -0.310211262393E+03   -0.12529E-07   -0.21992E-07  3648   0.937E-03
   1 F= -.31021126E+03 E0= -.31021126E+03  d E =-.549863E-33  mag=    15.0000
  in kB      -2.35974    -2.25608    -2.66183    -1.76330    -0.16641    -1.35993
  largest force 5.1 meV/Å
point 10
DAV:  14    -0.310211262369E+03   -0.24738E-08   -0.25328E-08  3648   0.289E-03
   1 F= -.31021126E+03 E0= -.31021126E+03  d E =-.700570E-32  mag=    15.0000
  in kB      -2.36021    -2.25648    -2.66179    -1.76319    -0.16616    -1.35893
  largest force 3.0 meV/Å
```

The last point's cell, positions and forces are:

```
  volume of cell :      653.84
      direct lattice vectors                 reciprocal lattice vectors
    -0.031278500 -4.170463100  0.000000000     0.047715751 -0.240139393  0.013412165
    10.879454400  2.166709800  0.088802800     0.091834373 -0.000688758  0.026851307
    -4.209927800 -0.032386100 14.397577600    -0.000566425  0.000004248  0.069290512

 POSITION                                       TOTAL-FORCE (eV/Angst)
 -----------------------------------------------------------------------------------
      2.18424      0.01468      5.03532         0.000593     -0.000309      0.000050
      4.81182      0.03637      1.10067        -0.000493     -0.000183      0.000432
      6.08420      0.05095      8.42505        -0.000416     -0.000368      0.000308
     -0.71647     -2.08602     11.43614        -0.000066     -0.000495      0.000368
      8.71642      0.06380      4.24104         0.000068      0.000398     -0.000123
      3.51815      0.03150     11.76571        -0.000280      0.002970     -0.000257
     -1.10553      0.00649      7.57259         0.000601      0.000079     -0.002131
      1.90244     -2.07325      8.58433        -0.000711     -0.001137      0.000920
      0.80395     -2.08902      0.75095         0.000238     -0.001858      0.002092
      8.40042     -2.02190      0.62903         0.001049      0.000426     -0.000931
      0.07533     -2.08585      6.74460         0.000206     -0.000218      0.000036
      1.60647      0.01549     10.02855         0.000055     -0.000239     -0.000300
      5.15832      0.02484     13.97070        -0.000211      0.000093      0.000008
      2.77807     -2.07480      2.51823        -0.000026     -0.000055     -0.000541
     -2.41223      0.00871      9.74579        -0.000127     -0.000785      0.000996
      6.78035     -2.03420      2.59603        -0.000334      0.000210     -0.000156
      4.85096     -2.06422     10.77238        -0.000762      0.000379      0.000312
     -0.25955     -0.01033      2.42640         0.000478      0.000787     -0.000186
      1.98956     -2.06730     13.28554         0.000091      0.000079      0.000070
      3.88400     -2.05974      6.94949        -0.000233     -0.000540     -0.001057
     -2.23213     -0.03661     13.75333         0.000090      0.000795     -0.000355
      7.53900     -2.01211      6.30037         0.000192     -0.000027      0.000444
 -----------------------------------------------------------------------------------
    total drift:                               -0.002419     -0.007439      0.006987
```

Strain 4 reversed is ε₅ = −1.5%, ε₆ = −1.5%.

```
point 1
DAV:  24    -0.310203826353E+03   -0.76807E-06   -0.23211E-06  5752   0.415E-02
   1 F= -.31020383E+03 E0= -.31020383E+03  d E =-.172951E-11  mag=    14.9999
  in kB      -1.78150    -2.60106    -2.06020     2.60740    -0.33338     2.97959
  largest force 110.0 meV/Å
point 2
DAV:  12    -0.310210956256E+03    0.45842E-06   -0.96002E-07  5392   0.201E-02
   1 F= -.31021096E+03 E0= -.31021096E+03  d E =-.141390E-38  mag=    15.0000
  in kB      -2.03536    -2.18097    -1.73677     1.55026     0.41359     1.11151
  largest force 22.3 meV/Å
point 3
DAV:  11    -0.310211259858E+03    0.10396E-05   -0.22105E-06  5712   0.183E-02
   1 F= -.31021126E+03 E0= -.31021126E+03  d E =-.103410E-36  mag=    15.0000
  in kB      -2.08369    -2.30730    -1.94870     1.73922     0.21649     1.35477
  largest force 16.3 meV/Å
point 4
DAV:   9    -0.310211215467E+03   -0.26875E-06   -0.29204E-06  6392   0.265E-02
   1 F= -.31021122E+03 E0= -.31021122E+03  d E =-.748268E-36  mag=    15.0000
  in kB      -2.11286    -2.33137    -1.91348     1.80300     0.21198     1.42192
  largest force 17.3 meV/Å
point 5
DAV:  14    -0.310211324376E+03   -0.23334E-06   -0.24891E-07  3952   0.857E-03
   1 F= -.31021132E+03 E0= -.31021132E+03  d E =-.193729E-34  mag=    15.0000
  in kB      -2.09490    -2.29735    -1.88057     1.71445     0.25673     1.35629
  largest force 5.2 meV/Å
point 6
DAV:  14    -0.310211330429E+03   -0.27940E-08   -0.39047E-07  3872   0.937E-03
   1 F= -.31021133E+03 E0= -.31021133E+03  d E =-.724019E-34  mag=    15.0000
  in kB      -2.09043    -2.31381    -1.91307     1.73861     0.24493     1.35471
  largest force 4.2 meV/Å
point 7
DAV:  14    -0.310211330925E+03   -0.40505E-07   -0.26936E-07  3672   0.865E-03
   1 F= -.31021133E+03 E0= -.31021133E+03  d E =-.252844E-33  mag=    15.0000
  in kB      -2.10853    -2.32066    -1.91863     1.74843     0.24114     1.37667
  largest force 4.5 meV/Å
point 8
DAV:  14    -0.310211335105E+03   -0.75699E-07   -0.23705E-07  3728   0.852E-03
   1 F= -.31021134E+03 E0= -.31021134E+03  d E =-.685472E-33  mag=    15.0000
  in kB      -2.11599    -2.31401    -1.90978     1.74219     0.23699     1.37524
  largest force 5.1 meV/Å
point 9
DAV:  14    -0.310211331101E+03   -0.19627E-07   -0.21177E-07  3704   0.804E-03
   1 F= -.31021133E+03 E0= -.31021133E+03  d E =-.128274E-32  mag=    15.0000
  in kB      -2.10347    -2.32049    -1.92142     1.73464     0.24283     1.37225
  largest force 6.0 meV/Å
point 10
DAV:  14    -0.310211331251E+03   -0.26048E-08   -0.21590E-08  3648   0.263E-03
   1 F= -.31021133E+03 E0= -.31021133E+03  d E =-.220757E-32  mag=    15.0000
  in kB      -2.10029    -2.31735    -1.91799     1.73442     0.24322     1.37222
  largest force 3.1 meV/Å
```

The last point's cell, positions and forces are:

```
  volume of cell :      653.84
      direct lattice vectors                 reciprocal lattice vectors
     0.031278500 -4.170463100 -0.000000000     0.044325197 -0.239449085  0.014102471
    10.848066000  2.003753400 -0.074153600     0.092247520  0.000691857  0.028231921
    -4.426377200  0.032386100 14.462349800     0.000472986  0.000003547  0.069289812

 POSITION                                       TOTAL-FORCE (eV/Angst)
 -----------------------------------------------------------------------------------
      2.08131     -0.01807      5.00561        -0.000407      0.000233      0.000647
      4.80305     -0.03739      1.01636        -0.000093     -0.000296     -0.000434
      5.96238     -0.05211      8.32487         0.000738      0.000362      0.000176
     -0.86366     -2.08037     11.45017         0.000420      0.000574     -0.000388
      8.66317     -0.06157      4.11672         0.000712     -0.000501     -0.000222
      3.35584     -0.03133     11.70485        -0.000881      0.002872      0.000557
     -1.23108     -0.00543      7.58937         0.000159      0.000602     -0.001726
      1.80226     -2.10027      8.56969        -0.000988      0.000760      0.000800
      0.85106     -2.08257      0.75373        -0.000406     -0.001069      0.000492
      8.43899     -2.14885      0.50280        -0.000028     -0.000622      0.000017
     -0.02570     -2.08359      6.74036         0.000251     -0.000168      0.000119
      1.42709     -0.01802     10.00044        -0.000106      0.000343      0.000270
      4.95172     -0.02494     13.90881         0.000043     -0.000342     -0.000200
      2.82468     -2.09515      2.49870        -0.000135     -0.000364      0.000022
     -2.56412     -0.00227      9.75938         0.000171      0.000734     -0.000361
      6.81219     -2.13555      2.46403        -0.000246     -0.000638      0.000261
      4.72114     -2.10530     10.70464         0.000342     -0.000502     -0.000163
     -0.26225      0.01063      2.45233         0.000280     -0.000147      0.000055
      1.82593     -2.10477     13.24514        -0.000036     -0.001483      0.000067
      3.77876     -2.11491      6.92273         0.000002      0.000133      0.000287
     -2.46158      0.03788     13.79121         0.000212      0.000076     -0.000163
      7.43827     -2.15871      6.16016        -0.000002     -0.000559     -0.000111
 -----------------------------------------------------------------------------------
    total drift:                               -0.003646      0.000823     -0.005249
```

### From the stresses to their changes

With a finite basis, VASP's normal stresses carry an offset, which its energies don't, and which falls as one over the volume. It can be read from any strain that changes the volume, provided that both its cells settled and stayed in the same state. Between the two signs, Simpson's rule gives the work per volume as (σ₊ + 4σ₀ + σ₋)·ε/3, and the excess of that over the rise in energy per volume, divided by the change in relative volume, is the offset.

| strain | work (MPa) | rise in energy (MPa) | change in relative volume | offset (GPa) |
| --- | --- | --- | --- | --- |
| 1 | 4.56 | -0.58 | 0.020 | 0.257 |
| 2 | 4.66 | -0.47 | 0.020 | 0.257 |
| 3 | 4.55 | -0.48 | 0.020 | 0.251 |

Their median, 0.257 GPa, times the unstrained volume over the cell's own, is taken off every normal stress from here on. The values span 0.006 GPa. That leaves the unstrained cell with a stress of -0.024 -0.020 -0.016 0.000 0.000 0.000 GPa.

Strain 1. Less the offset, the relaxed stress is 0.351 0.116 0.113 0.000 0.009 0.000 GPa, and the opposite strain's -0.427 -0.171 -0.154 0.000 -0.010 0.000. Half their difference is 0.389 0.144 0.134 0.000 0.009 0.000 GPa. From the first points, with the atoms clamped, it is 0.576 0.202 0.242 0.000 0.025 0.000 GPa. The atoms relaxed away from where the strain put them. Taking half the difference between the two signs, the root mean square and the largest shift of each element are, in mÅ: K 15.0 and 24.3; Mn 8.5 and 11.4; Se 13.9 and 17.7; Br 12.8 and 18.1.

Strain 2. Less the offset, the relaxed stress is 0.116 0.401 0.138 0.000 0.002 0.000 GPa, and the opposite strain's -0.171 -0.463 -0.179 0.000 0.002 0.000. Half their difference is 0.144 0.432 0.158 0.000 0.000 0.000 GPa. From the first points, with the atoms clamped, it is 0.199 0.599 0.217 0.000 -0.023 0.000 GPa. The atoms relaxed away from where the strain put them. Taking half the difference between the two signs, the root mean square and the largest shift of each element are, in mÅ: K 6.2 and 7.8; Mn 9.7 and 14.0; Se 17.8 and 20.0; Br 8.8 and 13.6.

Strain 3. Less the offset, the relaxed stress is 0.104 0.125 0.323 0.184 0.026 0.025 GPa, and the opposite strain's -0.166 -0.190 -0.395 -0.209 -0.024 -0.018. Half their difference is 0.135 0.158 0.359 0.196 0.025 0.021 GPa. From the first points, with the atoms clamped, it is 0.235 0.214 0.547 0.296 0.012 -0.040 GPa. The atoms relaxed away from where the strain put them. Taking half the difference between the two signs, the root mean square and the largest shift of each element are, in mÅ: K 13.2 and 20.5; Mn 14.5 and 22.1; Se 13.4 and 15.9; Br 18.8 and 27.3.

Strain 4. Less the offset, the relaxed stress is -0.021 -0.031 0.010 0.017 0.136 0.176 GPa, and the opposite strain's -0.047 -0.025 -0.065 -0.024 -0.137 -0.173. Half their difference is 0.013 -0.003 0.037 0.020 0.137 0.175 GPa. From the first points, with the atoms clamped, it is 0.041 -0.031 0.022 -0.040 0.299 0.262 GPa. The atoms relaxed away from where the strain put them. Taking half the difference between the two signs, the root mean square and the largest shift of each element are, in mÅ: K 8.6 and 13.9; Mn 12.6 and 18.2; Se 15.5 and 15.8; Br 23.4 and 30.8.

### Checks

The energies give a second estimate of each strain's stiffness, ε·Cε/|ε|², which owes nothing to the stresses. It can be much noisier, since the number of plane waves changes in steps with the cell, and so is only a check against gross errors. The sag is the work done on a cell, by the trapezoid rule, less its rise in energy, as a mean over the two signs. It is near zero if the response is linear, and large if the atoms or electrons fell into another state.

| strain | stiffness from the stresses (GPa) | from the energies (GPa) | mean sag (meV/atom) | largest shift of an atom (mÅ) | largest stress that the fit misses (GPa) |
| --- | --- | --- | --- | --- | --- |
| 1 | 38.9 | 38.5 | 0.004 | 24.3 | 0.001 |
| 2 | 43.2 | 44.6 | -0.013 | 21.1 | 0.002 |
| 3 | 20.1 | 20.1 | 0.001 | 27.7 | 0.001 |
| 4 | 10.4 | 10.4 | 0.001 | 32.5 | 0.001 |

To test the k-mesh, strain 1's relaxed cells were calculated again on a 7×3×2 mesh, without relaxing further. Less the offset, the stress came out, in GPa, as:

```
strain 1          0.3504 0.1230 0.1108 0.0000 0.0082 0.0000
strain 1 reversed -0.4271 -0.1646 -0.1564 0.0000 -0.0107 0.0000
```

Divided by the strain's smallest component, 1%, the change in half their difference moves a constant by at most 0.03 GPa.

To test the strain's size, strain 4 was repeated at half of it.

For ε₅ = 0.75%, ε₆ = 0.75%, the points were:

```
point 1
DAV:  23    -0.310216327908E+03    0.84681E-06   -0.88995E-06  8008   0.333E-02
   1 F= -.31021633E+03 E0= -.31021633E+03  d E =-.878971E-12  mag=    14.9998
  in kB      -2.54727    -2.23359    -2.52977    -1.31296     0.21610    -1.49661
  largest force 56.4 meV/Å
point 2
DAV:  11    -0.310218144827E+03    0.14107E-06   -0.24718E-06  5976   0.192E-02
   1 F= -.31021814E+03 E0= -.31021814E+03  d E =-.916253E-46  mag=    15.0000
  in kB      -2.35665    -2.38185    -2.62382    -0.80520    -0.17520    -0.56284
  largest force 20.4 meV/Å
point 3
DAV:  11    -0.310218024832E+03   -0.80107E-06   -0.16865E-06  5744   0.173E-02
   1 F= -.31021802E+03 E0= -.31021802E+03  d E =-.466113E-37  mag=    15.0000
  in kB      -2.36992    -2.39295    -2.52639    -0.87880    -0.09117    -0.63132
  largest force 14.6 meV/Å
point 4
DAV:  11    -0.310218261107E+03    0.31578E-08   -0.21763E-06  5872   0.176E-02
   1 F= -.31021826E+03 E0= -.31021826E+03  d E =-.300337E-34  mag=    15.0000
  in kB      -2.35544    -2.31074    -2.55466    -0.90537    -0.08568    -0.70695
  largest force 6.8 meV/Å
point 5
DAV:  14    -0.310218199832E+03   -0.50437E-07   -0.40803E-07  4208   0.937E-03
   1 F= -.31021820E+03 E0= -.31021820E+03  d E =-.883620E-32  mag=    15.0000
  in kB      -2.37192    -2.32092    -2.52602    -0.93564    -0.05224    -0.75403
  largest force 11.2 meV/Å
point 6
DAV:  14    -0.310218262258E+03   -0.13031E-07   -0.19886E-07  3704   0.811E-03
   1 F= -.31021826E+03 E0= -.31021826E+03  d E =-.160354E-30  mag=    15.0000
  in kB      -2.36509    -2.33917    -2.55116    -0.89133    -0.09522    -0.69055
  largest force 2.4 meV/Å
point 7
DAV:  14    -0.310218263633E+03   -0.12504E-06   -0.24031E-07  3816   0.883E-03
   1 F= -.31021826E+03 E0= -.31021826E+03  d E =-.123447E-29  mag=    15.0000
  in kB      -2.37025    -2.33899    -2.56830    -0.89017    -0.09857    -0.67667
  largest force 5.0 meV/Å
point 8
DAV:  14    -0.310218267467E+03   -0.11602E-06   -0.20509E-07  3648   0.708E-03
   1 F= -.31021827E+03 E0= -.31021827E+03  d E =-.690658E-29  mag=    15.0000
  in kB      -2.37035    -2.33630    -2.54708    -0.88828    -0.09415    -0.70096
  largest force 2.8 meV/Å
point 9
DAV:  14    -0.310218279948E+03    0.89534E-07   -0.17570E-07  3648   0.797E-03
   1 F= -.31021828E+03 E0= -.31021828E+03  d E =-.108772E-28  mag=    15.0000
  in kB      -2.36611    -2.32896    -2.55813    -0.88677    -0.09231    -0.68897
  largest force 2.5 meV/Å
point 10
DAV:  14    -0.310218280164E+03   -0.36925E-08   -0.20815E-08  3648   0.292E-03
   1 F= -.31021828E+03 E0= -.31021828E+03  d E =-.130380E-28  mag=    15.0000
  in kB      -2.36243    -2.32532    -2.55347    -0.88678    -0.09252    -0.68806
  largest force 1.4 meV/Å
```

For ε₅ = −0.75%, ε₆ = −0.75%, the points were:

```
point 1
DAV:  23    -0.310216512610E+03   -0.21188E-06   -0.36968E-06  6136   0.296E-02
   1 F= -.31021651E+03 E0= -.31021651E+03  d E =-.645888E-13  mag=    15.0000
  in kB      -2.17994    -2.59592    -2.35669     1.31139    -0.18019     1.49189
  largest force 55.2 meV/Å
point 2
DAV:  11    -0.310218271995E+03   -0.43123E-06   -0.14344E-06  5472   0.185E-02
   1 F= -.31021827E+03 E0= -.31021827E+03  d E =-.415061E-54  mag=    15.0000
  in kB      -2.22325    -2.32027    -2.11930     0.80198     0.17352     0.55618
  largest force 14.6 meV/Å
point 3
DAV:  11    -0.310218286512E+03    0.97358E-06   -0.97245E-07  5000   0.172E-02
   1 F= -.31021829E+03 E0= -.31021829E+03  d E =-.679566E-45  mag=    15.0000
  in kB      -2.20333    -2.32435    -2.19064     0.89697     0.09897     0.68194
  largest force 16.8 meV/Å
point 4
DAV:   9    -0.310218320970E+03    0.10844E-05   -0.31090E-06  6600   0.279E-02
   1 F= -.31021832E+03 E0= -.31021832E+03  d E =-.150125E-42  mag=    15.0000
  in kB      -2.19264    -2.37798    -2.17699     0.93294     0.07719     0.75323
  largest force 10.9 meV/Å
point 5
DAV:  14    -0.310218355716E+03    0.14483E-07   -0.33996E-07  4128   0.105E-02
   1 F= -.31021836E+03 E0= -.31021836E+03  d E =-.857649E-40  mag=    15.0000
  in kB      -2.23041    -2.34412    -2.14723     0.87090     0.10812     0.66332
  largest force 5.9 meV/Å
point 6
DAV:  14    -0.310218374503E+03   -0.32317E-06   -0.33111E-07  3848   0.917E-03
   1 F= -.31021837E+03 E0= -.31021837E+03  d E =-.153288E-38  mag=    15.0000
  in kB      -2.22047    -2.34520    -2.18549     0.87472     0.11349     0.67894
  largest force 6.0 meV/Å
point 7
DAV:  14    -0.310218376644E+03    0.29447E-06   -0.32697E-07  3768   0.824E-03
   1 F= -.31021838E+03 E0= -.31021838E+03  d E =-.119877E-36  mag=    15.0000
  in kB      -2.23202    -2.37020    -2.17986     0.90070     0.10446     0.68263
  largest force 4.7 meV/Å
point 8
DAV:  14    -0.310218382077E+03    0.32738E-07   -0.22315E-07  3656   0.902E-03
   1 F= -.31021838E+03 E0= -.31021838E+03  d E =-.360375E-35  mag=    15.0000
  in kB      -2.24473    -2.36802    -2.18902     0.88076     0.09882     0.69229
  largest force 4.2 meV/Å
point 9
DAV:  14    -0.310218376554E+03    0.17462E-08   -0.25836E-07  3624   0.852E-03
   1 F= -.31021838E+03 E0= -.31021838E+03  d E =-.605735E-34  mag=    15.0000
  in kB      -2.23323    -2.36238    -2.18833     0.87757     0.11064     0.68514
  largest force 4.0 meV/Å
point 10
DAV:  14    -0.310218376578E+03   -0.28667E-08   -0.34934E-08  3648   0.308E-03
   1 F= -.31021838E+03 E0= -.31021838E+03  d E =-.508028E-32  mag=    15.0000
  in kB      -2.23132    -2.36071    -2.18654     0.87758     0.11047     0.68512
  largest force 2.5 meV/Å
```

Less the offset, the relaxed stress is -0.020 -0.024 -0.001 0.009 0.069 0.089 GPa, and the opposite strain's -0.033 -0.020 -0.038 -0.011 -0.069 -0.088. Half their difference is 0.007 -0.002 0.018 0.010 0.069 0.088 GPa. Doubled, that is 0.013 -0.004 0.037 0.020 0.137 0.176 GPa, against the whole strain's 0.013 -0.003 0.037 0.020 0.137 0.175. The difference has a part of 0.0003 GPa that is common to the three normal stresses, and at most 0.0016 GPa besides. The first is read as noise in the pressure, which any strain would have, and over a normal strain of 1% it is 0.03 GPa in a constant. The second holds noise as well as any curvature, and over the whole strain's smallest component, 1.5%, it is 0.10 GPa.

### The tensor

A least-squares fit of a tensor with the crystal's symmetry to all these stresses has 7 to spare. It leaves at most 0.17 GPa unexplained in a constant, and a standard deviation of 0.09 GPa. With the atoms relaxed it is, in GPa:

```
    38.9     14.4     13.4      0.0      0.9      0.0
    14.4     43.2     15.8      0.0     -0.1      0.0
    13.4     15.8     35.9      0.0      2.5      0.0
     0.0      0.0      0.0     13.1      0.0      1.4
     0.9     -0.1      2.5      0.0      9.1      0.0
     0.0      0.0      0.0      1.4      0.0     11.7
```

With the atoms clamped it is:

```
    57.6     20.0     23.8      0.0      2.7      0.0
    20.0     59.9     21.6      0.0     -2.1      0.0
    23.8     21.6     54.7      0.0      1.4      0.0
     0.0      0.0      0.0     19.7      0.0     -2.7
     2.7     -2.1      1.4      0.0     19.9      0.0
     0.0      0.0      0.0     -2.7      0.0     17.5
```

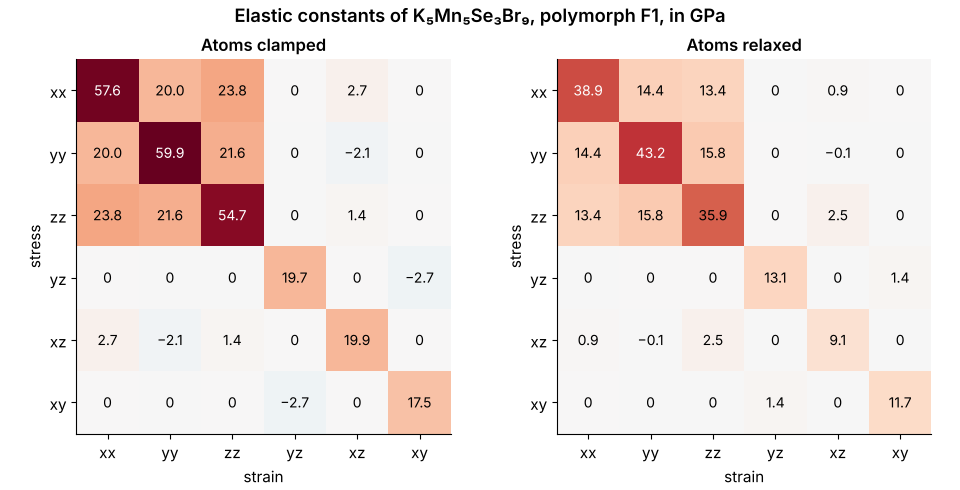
The elastic constants of polymorph F1 in GPa, with the atoms carried along by the strain (left) and after they relax (right). The atoms' own relaxation lowers the six diagonal constants by 28 to 54%.

The error bar of a constant is taken as the root of the summed squares of the fit's scatter, the change with the mesh and the change with the size of the strain, which is √(0.09² + 0.03² + 0.10²) = 0.14 GPa. A constant with an index of 1, 2 or 3 also has the noise in the pressure, which makes √(0.14² + 0.03²) = 0.14 GPa. It covers those alone, as far as the runs here test them. It leaves out the cutoff, the Fourier grids, the limit on forces, the stress left in the unstrained cell, the functional's error and the effect of temperature.

A crystal is mechanically stable if every strain costs energy, which needs all six eigenvalues to be positive in Kelvin's form, where each shear's row and column is multiplied by √2. They are 16.8, 21.6, 23.9, 26.7, 27.9 and 68.8 GPa. It is mechanically stable, since the tensor's least eigenvalue is 16.8 GPa, for a strain in the proportions ε₂ = 0.16, ε₃ = −0.28, ε₅ = 1. This tests uniform strains only. The atoms relax within each strained cell's own size and symmetry, so an unstable vibration need not show.

### A polycrystal's moduli

The compliance is the tensor's inverse. In 1/TPa it is:

```
   31.34    -7.34    -8.44     0.00    -0.86     0.00
   -7.34    29.41   -10.47     0.00     4.00     0.00
   -8.44   -10.47    36.25     0.00    -9.26     0.00
    0.00     0.00     0.00    77.41     0.00    -9.29
   -0.86     4.00    -9.26     0.00   112.52     0.00
    0.00     0.00     0.00    -9.29     0.00    86.89
```

Voigt's bound gives every grain the same strain. With A = C₁₁ + C₂₂ + C₃₃ = 118.0, B = C₁₂ + C₁₃ + C₂₃ = 43.6 and D = C₄₄ + C₅₅ + C₆₆ = 33.8 GPa, the bulk modulus is (A + 2B)/9 = 22.8 GPa and the shear modulus (A − B + 3D)/15 = 11.7 GPa. Reuss's bound gives every grain the same stress. The same sums of the compliance are A′ = 97.01, B′ = -26.24 and D′ = 276.82 per TPa, so the bulk modulus is 1/(A′ + 2B′) = 22.5 GPa and the shear modulus 15/(4A′ − 4B′ + 3D′) = 11.3 GPa.

Hill's means of the two bounds are K = 22.6 GPa and G = 11.5 GPa. Young's modulus is then 9KG/(3K + G) = 29.6 GPa, and Poisson's ratio (3K − 2G)/(6K + 2G) = 0.282. The universal index of anisotropy comes from the ratios of the bounds, as 5 × 11.733/11.334 + 22.801/22.461 − 6 = 0.19, where an isotropic solid has 0.

Pugh's ratio K/G is 1.96. The larger it is, the more easily the crystal shears for its resistance to compression.

### How it depends on direction

Written with four indices, C_ijkl is the entry of Voigt's matrix, and S_ijkl is that of the compliance above, halved for each of its two pairs of indices that is a shear. Along a unit vector n, Young's modulus is 1/(S_ijkl n_i n_j n_k n_l), and the linear compressibility, by which a pressure shortens that direction, is S_ijkk n_i n_j. The shear modulus and Poisson's ratio also depend on a second direction at right angles, so the table has their ranges. The squares of the three sound speeds are the eigenvalues of C_ijkl n_j n_l over the density. The directions are those of the conventional cell.

| direction | Young's modulus (GPa) | linear compressibility (1/TPa) | shear modulus (GPa) | Poisson's ratio | sound speeds (km/s) |
| --- | --- | --- | --- | --- | --- |
| [1 0 0] | 31.9 | 15.56 | 8.9 to 11.5 | 0.23 to 0.27 | 1.58, 1.79, 3.28 |
| [0 1 0] | 34.0 | 11.61 | 10.8 to 13.9 | 0.22 to 0.39 | 1.73, 1.96, 3.45 |
| [0 0 1] | 23.4 | 18.88 | 10.4 to 12.0 | 0.27 to 0.29 | 1.69, 1.84, 3.02 |
| [1 1 0] | 31.6 | 15.42 | 9.0 to 11.7 | 0.23 to 0.28 | 1.60, 1.81, 3.28 |
| [1 0 1] | 27.8 | 13.29 | 12.1 to 13.5 | 0.19 to 0.44 | 1.83, 1.94, 3.24 |
| [1 0 −1] | 25.0 | 18.57 | 10.0 to 10.8 | 0.24 to 0.29 | 1.66, 1.73, 3.08 |
| [0 1 1] | 24.4 | 18.36 | 10.3 to 11.8 | 0.26 to 0.29 | 1.70, 1.81, 3.07 |
| [1 1 1] | 28.1 | 13.23 | 12.0 to 13.5 | 0.18 to 0.45 | 1.83, 1.94, 3.25 |
| [1 1 −1] | 25.1 | 18.44 | 9.8 to 11.1 | 0.24 to 0.30 | 1.65, 1.76, 3.09 |

Over all directions, given as Cartesian unit vectors, Young's modulus runs from 21.3 GPa along (-0.59, 0.00, 0.81) to 34.6 GPa along (0.15, 0.86, 0.48), and the linear compressibility runs from 11.61 per TPa along (0.00, 1.00, 0.00) to 19.64 per TPa along (-0.60, 0.00, 0.80). The shear modulus runs from 8.7 to 13.9 GPa, and Poisson's ratio from 0.17 to 0.45.

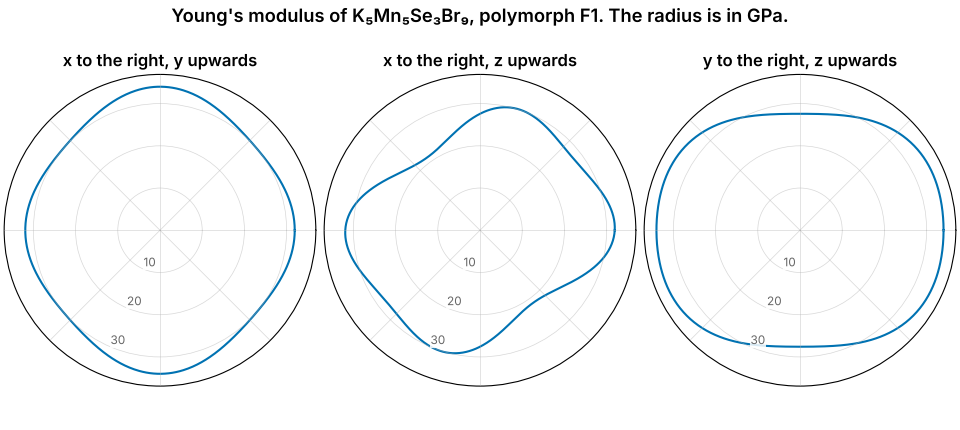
Young's modulus of polymorph F1 along each direction in the three Cartesian planes. An isotropic solid would give three equal circles. Over all directions, in these planes or not, it runs from 21.3 to 34.6 GPa.

### Sound and the Debye temperature

With the standard atomic masses, the cell's 1426.23 u in 653.91 Å³ make a density ρ of 3.622 g/cm³. In a polycrystal the longitudinal speed is √((K + 4G/3)/ρ) = 3.240 km/s and the transverse √(G/ρ) = 1.785 km/s. With these as v_l and v_t, Debye's mean speed is v = [(2/v_t³ + 1/v_l³)/3]^(−1/3) = 1.989 km/s. Averaging the single crystal's own 1/v³ over directions gives 1.982 km/s instead. With 22 atoms in the cell, Debye's wave number is k_D = (6π² N/V)^(1/3) = 1.2583 per Å, and the Debye temperature is ħ k_D v/k_B = 191 K. It governs the lattice's heat capacity at low temperatures, and ignores the optical branches.

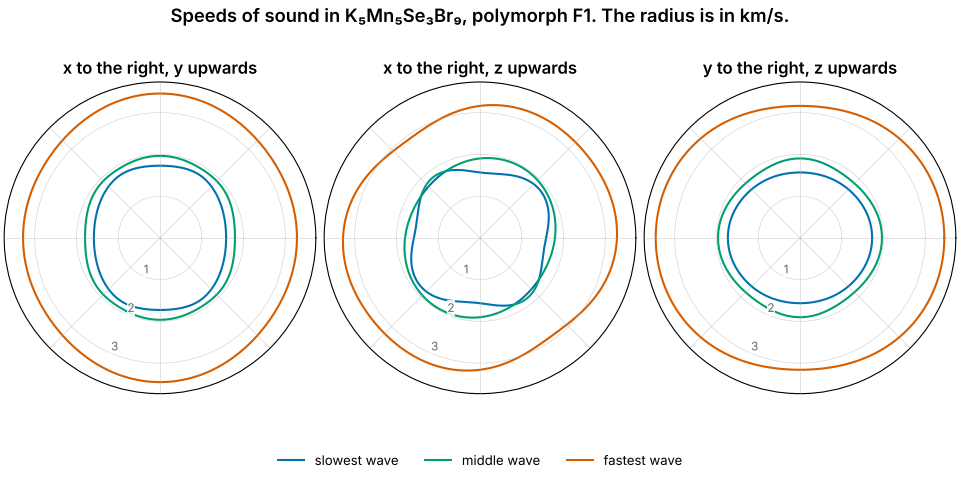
The phase speeds of the three sound waves of polymorph F1 along each direction in the three Cartesian planes. In these planes the slowest falls to 1.56 km/s, and the fastest reaches 3.45 km/s.

For error bars, the working above was repeated on 1,000 tensors. In each, every independent constant was shifted by a Gaussian draw with a standard deviation of 0.14 GPa. The noise in the pressure, 0.03 GPa, was drawn once for all the constants whose indices are both at most 3, and separately for each that has one such index. Half the range that holds the middle 68% of the results gives K = 22.6 ± 0.1 GPa, G = 11.5 ± 0.1 GPa, a Young's modulus of 29.6 ± 0.1 GPa, a Poisson's ratio of 0.282 ± 0.001, a longitudinal speed of 3.240 ± 0.004 km/s, a transverse speed of 1.785 ± 0.005 km/s and a Debye temperature of 191.2 ± 0.5 K. These leave out the uncertainty of Hill's mean itself, which the bounds put within ±0.2 GPa for K and ±0.2 GPa for G.

### Films

A film that is held to a substrate has an equal strain e in its plane and no stress on its faces. Its energy per volume is M e², where M is the plane's biaxial modulus, and its strain along the normal is proportional to e. The tensor gives these for the low-index planes:

| plane | biaxial modulus (GPa) | normal strain over e | energy at a misfit of 2% (meV/atom) |
| --- | --- | --- | --- |
| (1 0 0) | 42.0 | -0.76 | 3.1 |
| (0 1 0) | 40.3 | -0.70 | 3.0 |
| (0 0 1) | 43.4 | -0.82 | 3.2 |
| (1 1 0) | 40.2 | -0.71 | 3.0 |
| (1 0 1) | 41.2 | -0.79 | 3.1 |
| (1 0 −1) | 38.8 | -1.04 | 2.9 |
| (0 1 1) | 41.0 | -0.69 | 3.0 |
| (1 1 1) | 41.2 | -0.69 | 3.1 |
| (1 1 −1) | 40.4 | -0.72 | 3.0 |

### How far to trust it

These are the constants of a perfect crystal at 0 K without vibrations. Warming usually softens a crystal, and pores soften a polycrystal much more. No error bar here covers the functional's own error. The cell has no centre of inversion, so a strain may polarise it. These constants are at zero electric field, and the sound speeds leave out the stiffening that such a polarisation would bring.

## Compression and biaxial strain of K5Mn5Se3Br9, polymorph F1

The elastic constants hold for small strains. These calculations go further, to see how the crystal stiffens under pressure, which of its bonds give way, and what it would cost to hold it to a substrate. They also follow its gap.

The values are for this polymorph's structure F1-1.

### The set-up

The settings and the unstrained structure are those of the elastic constants: VASP with plane waves up to 600 eV and r²SCAN+rVV10 with a Hubbard U of 1.6 eV on Mn's d shell (fitted to HSE06's moment), in a cell of 22 atoms with a 5×2×2 k-mesh. There is no spin–orbit coupling. The spins are in the lowest collinear order that fits this cell. A larger cell may hold a lower one. Normal stresses first have the finite basis's offset taken off, which the strained cells put at 0.257 GPa, with tension positive, times the unstrained volume over the cell's own. The unstrained cell keeps a stress of -0.024 -0.020 -0.016 0.000 0.000 0.000 GPa, with tension positive and in the order xx, yy, zz, yz, xz, xy. All pressures, stresses and energies here are counted from the unstrained cell's. A gap is the least over the k-mesh and the two k-points at which an earlier k-mesh had its band edges, so an edge that moved elsewhere, or to another k-point that was equivalent before the strain, would be missed. That earlier run had no U, so the true gap may be smaller even at rest. The k-points are in the calculated cell's reciprocal vectors. A relaxation starts from a guess in the open learned potential PET-OMat, as far as that stays near the start, and DFT takes it to forces under 10 meV/Å, or 20 after eight points. One that doesn't get there may end by repeating its best geometry. For each point the listings have VASP's last cycle, its energy in eV and its stress, and then the largest force. The stress is in kbar, in the order xx, yy, zz, xy, yz, zx, and is positive in compression, so a tenth of the mean of the first three is a pressure in GPa. The unstrained cell's last point was:

```
DAV:  14    -0.310220815903E+03    0.43983E-08   -0.24207E-08  3600   0.252E-03
   1 F= -.31022082E+03 E0= -.31022082E+03  d E =-.565452E-31  mag=    15.0000
  in kB      -2.32674    -2.36744    -2.40114    -0.00000    -0.00000    -0.00156
```

The levels, in eV, are:

```
on the mesh  k = 0.0000 0.5000 0.5000  spin 2  highest filled 1.8044  lowest empty 4.3206
on the mesh  k = 0.0000 0.0000 0.0000  spin 1  highest filled 1.6728  lowest empty 4.2110
at an edge   k = 0.0000 -0.5000 0.5000  spin 1  highest filled 1.6717  lowest empty 4.6934
at an edge   k = 0.0000 -0.5000 0.0000  spin 1  highest filled 1.6716  lowest empty 4.7966
at an edge   k = 0.0000 -0.5000 0.5000  spin 2  highest filled 1.8046  lowest empty 4.3207
at an edge   k = 0.0000 -0.5000 0.0000  spin 2  highest filled 1.8043  lowest empty 4.3201
```

The gap is 4.2110 − 1.8046 = 2.4064 eV.

### Under pressure

At each pressure the cell and the atoms relax to the least enthalpy, E + PV. The cell keeps its atoms and whatever symmetry it has, so a transition that needs a larger or less symmetric one would not show. Space groups are those found within 0.01 Å.

At a target of -0.50 GPa the points were:

```
point 1
DAV:  25    -0.310199231096E+03    0.74007E-06   -0.43383E-06  6152   0.285E-02
   1 F= -.31019923E+03 E0= -.31019923E+03  d E =-.260771E-46  mag=    15.0000
  in kB      -7.11372    -7.11313    -7.13783     0.00000     0.00000     0.04468
  largest force 10.8 meV/Å
point 2
DAV:  10    -0.310197221482E+03    0.53922E-07   -0.61870E-06  6872   0.298E-02
   1 F= -.31019722E+03 E0= -.31019722E+03  d E =-.732081E-32  mag=    15.0000
  in kB      -7.28713    -7.35120    -7.38611     0.00000    -0.00000    -0.00012
  largest force 6.2 meV/Å
```

The last point's cell, positions and forces are:

```
  volume of cell :      669.69
      direct lattice vectors                 reciprocal lattice vectors
     0.000000010 -4.196767935  0.000000003     0.045659856 -0.238278603  0.013725168
    10.954245480  2.098383993 -0.012332678     0.091319711  0.000000000  0.027450335
    -4.380317621  0.000000000 14.572111279     0.000077286  0.000000000  0.068647468

 POSITION                                       TOTAL-FORCE (eV/Angst)
 -----------------------------------------------------------------------------------
      2.13121      0.00000      5.07042        -0.001471     -0.000000     -0.001866
      4.83507      0.00000      1.06200         0.000560      0.000000     -0.000545
      6.05874      0.00000      8.44640         0.001105      0.000000      0.001806
     -0.79694     -2.09838     11.53529         0.000186     -0.000000     -0.001173
      8.75300      0.00000      4.20157         0.001095      0.000000     -0.002910
      3.45700      0.00000     11.83891         0.005693      0.000000      0.001379
     -1.19413      0.00000      7.64402        -0.001569     -0.000000      0.001225
      1.85203     -2.09838      8.66909        -0.001556     -0.000000      0.001507
      0.81749     -2.09838      0.75140         0.002452      0.000000      0.005399
      8.49042     -2.09838      0.54428        -0.005549     -0.000000     -0.002802
      0.01045     -2.09838      6.83532         0.000350      0.000000      0.000623
      1.53878      0.00000     10.10696         0.001070      0.000000      0.001382
      5.05983      0.00000     14.06780        -0.002340     -0.000000     -0.001445
      2.79739     -2.09838      2.51431        -0.002181     -0.000000     -0.002675
     -2.50294      0.00000      9.82948         0.001189      0.000000     -0.000536
      6.86419     -2.09838      2.51558         0.000359     -0.000000     -0.003063
      4.80780     -2.09838     10.84336        -0.002278     -0.000000      0.001006
     -0.27880      0.00000      2.44610         0.001428      0.000000     -0.001786
      1.91142     -2.09838     13.38136         0.002311      0.000000      0.001121
      3.83351     -2.09838      7.01867        -0.001371     -0.000000      0.001839
     -2.41134      0.00000     13.91826        -0.001388     -0.000000      0.000457
      7.55006     -2.09838      6.27364         0.001905      0.000000      0.001054
 -----------------------------------------------------------------------------------
    total drift:                               -0.005878      0.000016      0.009931
```

The levels, in eV, are:

```
on the mesh  k = 0.0000 0.5000 0.5000  spin 2  highest filled 1.6266  lowest empty 4.1997
on the mesh  k = 0.0000 0.0000 0.0000  spin 1  highest filled 1.4999  lowest empty 4.0068
at an edge   k = 0.0000 -0.5000 0.5000  spin 1  highest filled 1.4993  lowest empty 4.4909
at an edge   k = 0.0000 -0.5000 0.0000  spin 1  highest filled 1.4992  lowest empty 4.5951
at an edge   k = 0.0000 -0.5000 0.5000  spin 2  highest filled 1.6271  lowest empty 4.1998
at an edge   k = 0.0000 -0.5000 0.0000  spin 2  highest filled 1.6268  lowest empty 4.1998
```

The gap is 4.0068 − 1.6271 = 2.3797 eV.

At a target of 0.50 GPa the points were:

```
point 1
DAV:  25    -0.310199605254E+03   -0.57662E-06   -0.47141E-06  6352   0.265E-02
   1 F= -.31019961E+03 E0= -.31019961E+03  d E =-.860311E-12  mag=    15.0001
  in kB       2.55146     2.47643     2.45062     0.00000    -0.00000    -0.07374
  largest force 14.8 meV/Å
point 2
DAV:  11    -0.310198711177E+03   -0.17360E-06   -0.10820E-06  5192   0.152E-02
   1 F= -.31019871E+03 E0= -.31019871E+03  d E =-.306929E-58  mag=    15.0000
  in kB       2.54564     2.50012     2.46049     0.00000    -0.00000    -0.01087
  largest force 10.7 meV/Å
point 3
DAV:  10    -0.310197955026E+03    0.23025E-06   -0.83294E-07  5024   0.148E-02
   1 F= -.31019796E+03 E0= -.31019796E+03  d E =-.239753E-51  mag=    15.0000
  in kB       2.61149     2.57259     2.52217    -0.00000    -0.00000     0.02143
  largest force 10.2 meV/Å
point 4
DAV:   9    -0.310197951593E+03   -0.20628E-06   -0.64202E-07  4728   0.165E-02
   1 F= -.31019795E+03 E0= -.31019795E+03  d E =-.733042E-47  mag=    15.0000
  in kB       2.63990     2.60514     2.57342    -0.00000    -0.00000     0.01456
  largest force 4.6 meV/Å
```

The last point's cell, positions and forces are:

```
  volume of cell :      640.11
      direct lattice vectors                 reciprocal lattice vectors
    -0.000000000 -4.147334670  0.000000000     0.046333567 -0.241118713  0.013818216
    10.784400795  2.073667335  0.023175376     0.092667134  0.000000000  0.027636433
    -4.265462417 -0.000000000 14.302431148    -0.000150156  0.000000000  0.069873402

 POSITION                                       TOTAL-FORCE (eV/Angst)
 -----------------------------------------------------------------------------------
      2.13574      0.00000      4.97712        -0.001661      0.000000     -0.000935
      4.78012     -0.00000      1.05647         0.002127      0.000000     -0.001265
      5.99551      0.00000      8.31254        -0.002460      0.000000     -0.000346
     -0.78424     -2.07367     11.35666        -0.000089     -0.000000      0.000230
      8.63334     -0.00000      4.15793         0.001117     -0.000000      0.000191
      3.40990      0.00000     11.64191        -0.004226      0.000000     -0.001875
     -1.13593      0.00000      7.52596         0.002843     -0.000000      0.000505
      1.85444     -2.07367      8.48992        -0.002643     -0.000000      0.000592
      0.83158     -2.07367      0.75633         0.001922     -0.000000      0.002230
      8.35883     -2.07367      0.58659         0.003972     -0.000000      0.000178
      0.04090     -2.07367      6.65387        -0.000397     -0.000000      0.000380
      1.49139     -0.00000      9.92528         0.000067     -0.000000      0.000348
      5.04636      0.00000     13.82284         0.000461     -0.000000      0.000219
      2.80347     -2.07367      2.50216        -0.000055     -0.000000      0.000282
     -2.47563     -0.00000      9.68139        -0.000421     -0.000000      0.000483
      6.73515     -2.07367      2.54200         0.001366      0.000000     -0.001556
      4.75780     -2.07367     10.64143        -0.001588      0.000000     -0.000132
     -0.24613     -0.00000      2.43569        -0.000283     -0.000000      0.000777
      1.90153     -2.07367     13.15846         0.000930      0.000000     -0.001149
      3.83379     -2.07367      6.86053        -0.001136     -0.000000      0.001104
     -2.29689      0.00000     13.64349         0.000300      0.000000     -0.000633
      7.44156     -2.07367      6.19292        -0.000146     -0.000000      0.000370
 -----------------------------------------------------------------------------------
    total drift:                               -0.002449      0.000417      0.003187
```

The levels, in eV, are:

```
on the mesh  k = 0.0000 0.5000 0.5000  spin 2  highest filled 1.9615  lowest empty 4.4353
on the mesh  k = 0.0000 0.0000 0.0000  spin 1  highest filled 1.8308  lowest empty 4.3995
at an edge   k = 0.0000 -0.5000 0.5000  spin 1  highest filled 1.8302  lowest empty 4.8787
at an edge   k = 0.0000 -0.5000 0.0000  spin 1  highest filled 1.8301  lowest empty 4.9817
at an edge   k = 0.0000 -0.5000 0.5000  spin 2  highest filled 1.9616  lowest empty 4.4356
at an edge   k = 0.0000 -0.5000 0.0000  spin 2  highest filled 1.9612  lowest empty 4.4345
```

The gap is 4.3995 − 1.9616 = 2.4379 eV.

At a target of 1.00 GPa the points were:

```
point 1
DAV:  23    -0.310145808266E+03   -0.88020E-06   -0.30320E-06  6040   0.259E-02
   1 F= -.31014581E+03 E0= -.31014581E+03  d E =-.151546E-17  mag=    15.0001
  in kB       7.29211     7.15565     7.06844     0.00000    -0.00000    -0.14678
  largest force 24.6 meV/Å
point 2
DAV:  13    -0.310138818796E+03   -0.36656E-06   -0.92841E-07  5120   0.146E-02
   1 F= -.31013882E+03 E0= -.31013882E+03  d E =-.404744E-14  mag=    15.0000
  in kB       7.56887     7.51073     7.49244     0.00000    -0.00000    -0.00176
  largest force 8.1 meV/Å
```

The last point's cell, positions and forces are:

```
  volume of cell :      627.81
      direct lattice vectors                 reciprocal lattice vectors
     0.000000010 -4.126871867  0.000000003     0.046616975 -0.242314284  0.013864920
    10.714528182  2.063435958  0.037585323     0.093233948  0.000000000  0.027729840
    -4.218440534 -0.000000000 14.183344300    -0.000247066  0.000000000  0.070431750

 POSITION                                       TOTAL-FORCE (eV/Angst)
 -----------------------------------------------------------------------------------
      2.13723      0.00000      4.93894         0.003479      0.000000     -0.004593
      4.75392      0.00000      1.05176        -0.002760     -0.000000      0.002624
      5.97132      0.00000      8.25352         0.006948      0.000000     -0.003517
     -0.77428     -2.06344     11.26917        -0.005253     -0.000000      0.004426
      8.58144      0.00000      4.14170        -0.002179     -0.000000      0.002091
      3.38119      0.00000     11.55298        -0.000118      0.000000      0.001852
     -1.09661      0.00000      7.48833        -0.007784     -0.000000     -0.002234
      1.86902     -2.06344      8.40570        -0.003600     -0.000000     -0.001692
      0.83225     -2.06344      0.75595         0.002300      0.000000     -0.000279
      8.30599     -2.06344      0.60849         0.001632      0.000000     -0.002192
      0.05900     -2.06344      6.57829        -0.001293     -0.000000     -0.002679
      1.46921      0.00000      9.83506        -0.000414     -0.000000      0.000479
      5.03533      0.00000     13.71147         0.000039      0.000000      0.002531
      2.79959     -2.06344      2.49490         0.001974      0.000000     -0.000322
     -2.46726      0.00000      9.62132         0.001106      0.000000     -0.001438
      6.67788     -2.06344      2.55307        -0.000167     -0.000000      0.000328
      4.72653     -2.06344     10.54676         0.001375      0.000000      0.000914
     -0.23870      0.00000      2.43047         0.001985      0.000000      0.001547
      1.89580     -2.06344     13.05518        -0.002357     -0.000000      0.002733
      3.84345     -2.06344      6.78337         0.000842      0.000000     -0.001489
     -2.25735      0.00000     13.52176         0.002656      0.000000      0.002768
      7.41111     -2.06344      6.16545         0.001587      0.000000     -0.001859
 -----------------------------------------------------------------------------------
    total drift:                               -0.010814      0.000014      0.003559
```

The levels, in eV, are:

```
on the mesh  k = 0.0000 0.5000 0.5000  spin 2  highest filled 2.0994  lowest empty 4.5451
on the mesh  k = 0.0000 0.5000 0.0000  spin 2  highest filled 2.0990  lowest empty 4.5433
at an edge   k = 0.0000 -0.5000 0.5000  spin 1  highest filled 1.9780  lowest empty 5.0485
at an edge   k = 0.0000 -0.5000 0.0000  spin 1  highest filled 1.9779  lowest empty 5.1511
at an edge   k = 0.0000 -0.5000 0.5000  spin 2  highest filled 2.0997  lowest empty 4.5451
at an edge   k = 0.0000 -0.5000 0.0000  spin 2  highest filled 2.0993  lowest empty 4.5433
```

The gap is 4.5433 − 2.0997 = 2.4436 eV.

At a target of 2.00 GPa the points were:

```
point 1
DAV:  25    -0.309954371815E+03   -0.60462E-06   -0.58583E-06  6528   0.255E-02
   1 F= -.30995437E+03 E0= -.30995437E+03  d E =-.187219E-14  mag=    15.0000
  in kB      17.27390    16.93568    16.97237    -0.00000     0.00000    -0.30539
  largest force 45.2 meV/Å
point 2
DAV:  11    -0.309944386611E+03   -0.24262E-07   -0.23456E-06  5768   0.210E-02
   1 F= -.30994439E+03 E0= -.30994439E+03  d E =-.341003E-12  mag=    15.0000
  in kB      17.27653    17.22921    17.22885    -0.00000     0.00000    -0.00009
  largest force 21.5 meV/Å
point 3
DAV:  10    -0.309939181519E+03    0.24668E-06   -0.14722E-06  5640   0.182E-02
   1 F= -.30993918E+03 E0= -.30993918E+03  d E =-.148904E-21  mag=    15.0000
  in kB      17.39662    17.41232    17.41425    -0.00000     0.00000     0.01803
  largest force 14.2 meV/Å
point 4
DAV:  10    -0.309939705705E+03    0.37806E-06   -0.15996E-06  5424   0.171E-02
   1 F= -.30993971E+03 E0= -.30993971E+03  d E =-.726402E-18  mag=    15.0000
  in kB      17.51369    17.46790    17.43248    -0.00000     0.00000     0.00712
  largest force 11.1 meV/Å
point 5
DAV:   9    -0.309940647511E+03    0.53724E-06   -0.94614E-07  5160   0.191E-02
   1 F= -.30994065E+03 E0= -.30994065E+03  d E =-.598054E-15  mag=    15.0000
  in kB      17.47207    17.41035    17.39821    -0.00000     0.00000    -0.01860
  largest force 7.2 meV/Å
point 6
DAV:   9    -0.309942165108E+03    0.26411E-06   -0.69445E-07  5280   0.146E-02
   1 F= -.30994217E+03 E0= -.30994217E+03  d E =-.549097E-13  mag=    15.0000
  in kB      17.47000    17.37736    17.33249    -0.00000     0.00000    -0.02188
  largest force 9.5 meV/Å
```

The last point's cell, positions and forces are:

```
  volume of cell :      606.81
      direct lattice vectors                 reciprocal lattice vectors
     0.000000000 -4.090909337 -0.000000000     0.047144079 -0.244444430  0.013965625
    10.589006761  2.045454668  0.056641052     0.094288158 -0.000000000  0.027931249
    -4.143081594  0.000000000 13.985895535    -0.000381855 -0.000000000  0.071387488

 POSITION                                       TOTAL-FORCE (eV/Angst)
 -----------------------------------------------------------------------------------
      2.13760     -0.00000      4.87134         0.000258     -0.000000     -0.001621
      4.70710      0.00000      1.04938         0.000394     -0.000000     -0.000272
      5.92739     -0.00000      8.14797         0.001196     -0.000000     -0.002773
     -0.76827     -2.04545     11.12827        -0.005823      0.000000      0.002928
      8.48691      0.00000      4.10280         0.001087      0.000000      0.001636
      3.32619     -0.00000     11.40188        -0.005205      0.000000      0.006361
     -1.02451      0.00000      7.43176        -0.002842     -0.000000     -0.007351
      1.87794     -2.04545      8.26582        -0.007274      0.000000      0.002340
      0.83448     -2.04545      0.75436         0.006658     -0.000000     -0.003817
      8.20708     -2.04545      0.63507         0.009183     -0.000000     -0.002442
      0.08361     -2.04545      6.44598         0.001307      0.000000      0.001350
      1.41731     -0.00000      9.68576         0.000986     -0.000000     -0.000068
      5.00727      0.00000     13.51960        -0.000548      0.000000      0.001297
      2.79306     -2.04545      2.48219         0.000891      0.000000      0.001173
     -2.45812     -0.00000      9.52009        -0.000763      0.000000      0.001694
      6.57896     -2.04545      2.56692        -0.000664      0.000000      0.000516
      4.66048     -2.04545     10.38494         0.002566     -0.000000     -0.001255
     -0.22315      0.00000      2.41760        -0.001150      0.000000      0.002087
      1.87332     -2.04545     12.88535        -0.001767     -0.000000     -0.000022
      3.84980     -2.04545      6.65842        -0.000267     -0.000000     -0.001061
     -2.19067      0.00000     13.32677         0.001548     -0.000000     -0.000913
      7.35937     -2.04545      6.11237         0.000229      0.000000      0.000212
 -----------------------------------------------------------------------------------
    total drift:                               -0.001926     -0.000280     -0.000914
```

The levels, in eV, are:

```
on the mesh  k = 0.0000 0.5000 0.5000  spin 2  highest filled 2.3417  lowest empty 4.7381
on the mesh  k = 0.0000 0.5000 0.0000  spin 2  highest filled 2.3412  lowest empty 4.7352
at an edge   k = 0.0000 -0.5000 0.5000  spin 1  highest filled 2.2403  lowest empty 5.3457
at an edge   k = 0.0000 -0.5000 0.0000  spin 1  highest filled 2.2404  lowest empty 5.4448
at an edge   k = 0.0000 -0.5000 0.5000  spin 2  highest filled 2.3415  lowest empty 4.7384
at an edge   k = 0.0000 -0.5000 0.0000  spin 2  highest filled 2.3410  lowest empty 4.7355
```

The gap is 4.7352 − 2.3417 = 2.3935 eV.

At a target of 3.00 GPa the points were:

```
point 1
DAV:  25    -0.309687205511E+03   -0.86585E-06   -0.48789E-06  6592   0.198E-02
   1 F= -.30968721E+03 E0= -.30968721E+03  d E =-.261810E-31  mag=    15.0000
  in kB      26.97846    26.67000    26.59059     0.00000    -0.00000    -0.43177
  largest force 70.7 meV/Å
point 2
DAV:  14    -0.309665879728E+03   -0.18023E-06   -0.21326E-06  5512   0.191E-02
   1 F= -.30966588E+03 E0= -.30966588E+03  d E =-.218971E-17  mag=    15.0000
  in kB      27.18627    27.08522    27.12880     0.00000    -0.00000    -0.02059
  largest force 21.8 meV/Å
point 3
DAV:  13    -0.309654616436E+03   -0.40411E-06   -0.87045E-07  5128   0.129E-02
   1 F= -.30965462E+03 E0= -.30965462E+03  d E =-.857755E-14  mag=    15.0000
  in kB      27.35573    27.35944    27.30411     0.00000    -0.00000     0.03606
  largest force 4.2 meV/Å
```

The last point's cell, positions and forces are:

```
  volume of cell :      588.38
      direct lattice vectors                 reciprocal lattice vectors
     0.000000000 -4.061003693  0.000000000     0.047611468 -0.246244543  0.014061525
    10.479452085  2.030501847  0.075233846     0.095222936  0.000000000  0.028123051
    -4.074636544 -0.000000000 13.796471061    -0.000519262  0.000000000  0.072328945

 POSITION                                       TOTAL-FORCE (eV/Angst)
 -----------------------------------------------------------------------------------
      2.13782     -0.00000      4.80732        -0.000841     -0.000000      0.002863
      4.66272     -0.00000      1.05480         0.000939      0.000000     -0.000663
      5.89939     -0.00000      8.03927         0.000133      0.000000     -0.001326
     -0.76803     -2.03050     10.99187        -0.000020      0.000000     -0.003726
      8.40297     -0.00000      4.07000         0.001086     -0.000000      0.002796
      3.26600     -0.00000     11.25550         0.003589     -0.000000      0.001361
     -0.93324     -0.00000      7.39835         0.003609      0.000000     -0.000255
      1.90993     -2.03050      8.12859         0.001115      0.000000     -0.002527
      0.82949     -2.03050      0.75202        -0.004169     -0.000000      0.000395
      8.12036     -2.03050      0.65884        -0.000168      0.000000      0.000035
      0.11499     -2.03050      6.32891        -0.003204     -0.000000      0.002154
      1.36579     -0.00000      9.53224         0.001468     -0.000000      0.000597
      4.97923      0.00000     13.32979         0.000180      0.000000     -0.000227
      2.77970     -2.03050      2.46889        -0.001688      0.000000     -0.000021
     -2.45696     -0.00000      9.42915         0.000334      0.000000     -0.001557
      6.49095     -2.03050      2.58155         0.001878      0.000000      0.000057
      4.58453     -2.03050     10.21577        -0.001894     -0.000000      0.001896
     -0.21657     -0.00000      2.40327         0.000520      0.000000     -0.001481
      1.84853     -2.03050     12.72242         0.002098      0.000000     -0.002240
      3.87140     -2.03050      6.52249         0.000417     -0.000000      0.002083
     -2.13340     -0.00000     13.14638        -0.002198     -0.000000      0.000712
      7.34155     -2.03050      6.07142        -0.003182      0.000000     -0.000928
 -----------------------------------------------------------------------------------
    total drift:                                0.000382      0.000074     -0.005941
```

The levels, in eV, are:

```
on the mesh  k = 0.0000 0.5000 0.5000  spin 2  highest filled 2.5450  lowest empty 4.9135
on the mesh  k = 0.0000 0.5000 0.0000  spin 2  highest filled 2.5444  lowest empty 4.9092
at an edge   k = 0.0000 -0.5000 0.5000  spin 1  highest filled 2.5244  lowest empty 5.6078
at an edge   k = 0.0000 -0.5000 0.0000  spin 1  highest filled 2.5248  lowest empty 5.6954
at an edge   k = 0.0000 -0.5000 0.5000  spin 2  highest filled 2.5448  lowest empty 4.9135
at an edge   k = 0.0000 -0.5000 0.0000  spin 2  highest filled 2.5442  lowest empty 4.9092
```

The gap is 4.9092 − 2.5450 = 2.3642 eV.

Together, the points are:

| pressure (GPa) | volume (Å³/atom) | energy (meV/atom) | a, b, c (Å) | space group | gap (eV) | cell's moment (μB) | largest atom's moment (μB) | K–Br (Å) | K–Se (Å) | Mn–Br (Å) | Mn–Se (Å) |
| --- | --- | --- | --- | --- | --- | --- | --- | --- | --- | --- | --- |
| -0.504 | 30.440 | 1.07 | 21.9085, 4.1968, 15.2162 | Cm | 2.380 | 15.00 | 4.52 | 3.3511 | 3.4523 | 2.7614 | 2.5861 |
| 0.000 | 29.723 | 0.00 | 21.7275, 4.1705, 15.0622 | Cm | 2.406 | 15.00 | 4.51 | 3.3179 | 3.4157 | 2.7499 | 2.5786 |
| 0.503 | 29.096 | 1.04 | 21.5689, 4.1473, 14.9249 | Cm | 2.438 | 15.00 | 4.50 | 3.2891 | 3.3824 | 2.7397 | 2.5719 |
| 1.000 | 28.537 | 3.73 | 21.4292, 4.1269, 14.7974 | Cm | 2.444 | 15.00 | 4.50 | 3.2639 | 3.3511 | 2.7300 | 2.5662 |
| 1.996 | 27.582 | 12.67 | 21.1783, 4.0909, 14.5867 | Cm | 2.393 | 15.00 | 4.49 | 3.2200 | 3.2979 | 2.7133 | 2.5566 |
| 2.999 | 26.745 | 25.74 | 20.9594, 4.0610, 14.3856 | Cm | 2.364 | 15.00 | 4.47 | 3.1808 | 3.2533 | 2.6994 | 2.5503 |

By 3.00 GPa the crystal's lengths have changed by -3.46% on average, and its mean bond lengths by -4.13% for K–Br, -4.75% for K–Se, -1.84% for Mn–Br and -1.10% for Mn–Se. The columns of bonds follow the same pairs of atoms at every pressure, those that at rest are within 1.2 times an atom's nearest distance and under 1 Å longer than the sum of the covalent radii, or else under 1.1 times that sum, counting only a cation's distances to anions.

The Birch–Murnaghan equation of third order is P = (3K/2)(x⁷ − x⁵)[1 + (3/4)(K′ − 4)(x² − 1)], with x = (V₀/V)^(1/3). With V₀ held at 29.723 Å³/atom, a fit to 6 points gives K = 22.5 ± 0.2 GPa and K′ = 4.42 ± 0.15, where the error bars are the standard errors of the fit. It returns the pressures -0.509 0.000 0.503 1.003 1.985 3.004 GPa, and misses none by more than 0.010. The same equation fitted to the energies, with V₀ free, gives V₀ = 29.749 Å³/atom, K = 22.4 GPa and K′ = 4.39. A single crystal under pressure has the same stress everywhere, so K should equal Reuss's bound from the elastic tensor, which is 22.5 GPa.

The parabola through the three points nearest to zero pressure gives the gap a slope of +57.8 ± 15.3 meV/GPa. Against the logarithm of the volume the slope, which is the gap's deformation potential, is -1.31 ± 0.21 eV. The error bar is the largest change as further points join the fit.

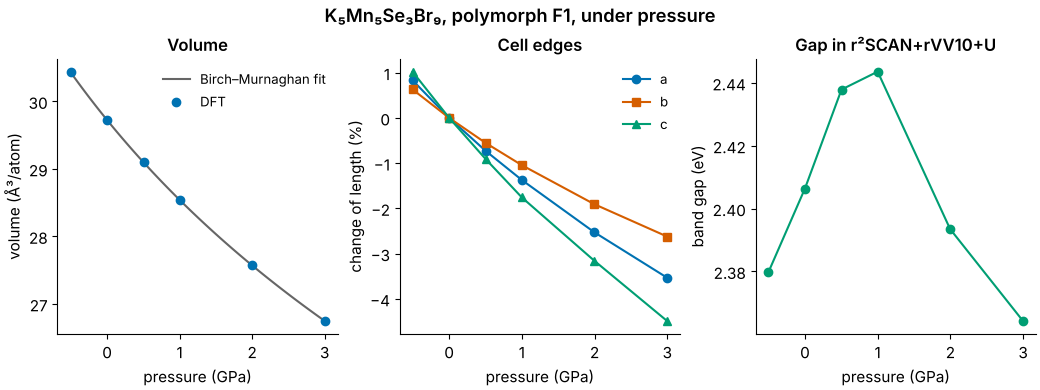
The volume of polymorph F1 against pressure (left), and the change in its cell's edges (middle) and its gap in DFT (right). That is the conventional Cm cell of these runs, whose a, b and c at rest are 21.73, 4.17 and 15.06 Å. At 3.00 GPa the volume is 10.0% smaller than at rest.

### As a strained film

The (0 0 1) planes are the lattice's most widely spaced, with the normal (0.00, 0.00, 1.00), and are the one orientation tried for a film. That plane is stretched or squeezed equally in all directions, as a substrate would hold it, with a positive misfit for a stretch, while the atoms, the thickness and the tilt of the cell's third axis relax. The cell is bulk crystal, with no surface or interface.

At a misfit of -3.0% the points were:

```
point 1
DAV:  25    -0.310046183748E+03    0.95302E-06   -0.52759E-06  6440   0.308E-02
   1 F= -.31004618E+03 E0= -.31004618E+03  d E =-.153749E-39  mag=    15.0000
  in kB      11.18901    11.56712    -3.36908     0.00000    -0.00000    -0.50490
  largest force 44.8 meV/Å
point 2
DAV:  12    -0.310047444911E+03   -0.22350E-06   -0.13636E-06  5592   0.217E-02
   1 F= -.31004744E+03 E0= -.31004744E+03  d E =-.573860E-25  mag=    15.0000
  in kB      11.67018    11.99383    -2.51996    -0.00000    -0.00000     0.09920
  largest force 24.7 meV/Å
point 3
DAV:  11    -0.310047647719E+03   -0.61045E-08   -0.39890E-06  6376   0.199E-02
   1 F= -.31004765E+03 E0= -.31004765E+03  d E =-.423929E-19  mag=    15.0000
  in kB      11.67128    12.01127    -2.40144    -0.00000    -0.00000     0.05012
  largest force 18.1 meV/Å
point 4
DAV:   8    -0.310047783087E+03    0.44072E-06   -0.63169E-06  7912   0.271E-02
   1 F= -.31004778E+03 E0= -.31004778E+03  d E =-.229424E-16  mag=    15.0000
  in kB      11.73039    12.03548    -2.46409    -0.00000    -0.00000     0.00770
  largest force 3.7 meV/Å
```

The last point's cell, positions and forces are:

```
  volume of cell :      631.53
      direct lattice vectors                 reciprocal lattice vectors
    -0.000000000 -4.045349200  0.000000000     0.047461352 -0.247197448  0.013495973
    10.537864401  2.022674600 -0.010468856     0.094922703  0.000000000  0.026991945
    -4.213775246 -0.000000000 14.818603501     0.000067060  0.000000000  0.067501811

 POSITION                                       TOTAL-FORCE (eV/Angst)
 -----------------------------------------------------------------------------------
      2.15149      0.00000      5.14110         0.002757      0.000000     -0.002503
      4.68320     -0.00000      1.03347         0.001045     -0.000000      0.000354
      5.80037     -0.00000      8.62593        -0.001405     -0.000000      0.001530
     -0.85951     -2.02267     11.76351        -0.003403      0.000000     -0.000173
      8.42613     -0.00000      4.29386        -0.000654      0.000000     -0.000583
      3.29224     -0.00000     12.06827         0.000980      0.000000     -0.000188
     -1.18873     -0.00000      7.72131        -0.000177     -0.000000      0.001480
      1.71950     -2.02267      8.80243        -0.002091      0.000000     -0.000880
      0.83921     -2.02267      0.80495         0.002257     -0.000000      0.001167
      8.16643     -2.02267      0.59134         0.001793      0.000000     -0.002428
      0.03792     -2.02267      6.84856         0.000953      0.000000     -0.000921
      1.41100     -0.00000     10.30326        -0.001303      0.000000     -0.000295
      4.91533      0.00000     14.28468        -0.000139     -0.000000      0.000563
      2.77544     -2.02267      2.59466         0.000477      0.000000     -0.001223
     -2.44535      0.00000      9.91927        -0.000598      0.000000     -0.001254
      6.58400     -2.02267      2.57695        -0.000085     -0.000000      0.001253
      4.68256     -2.02267     11.07256        -0.001136     -0.000000      0.001888
     -0.23907      0.00000      2.49839         0.002004     -0.000000      0.002465
      1.78685     -2.02267     13.60931         0.000918     -0.000000      0.000333
      3.70859     -2.02267      7.19198        -0.000864      0.000000     -0.001314
     -2.25096      0.00000     14.14180         0.000999     -0.000000      0.001947
      7.17115     -2.02267      6.34599        -0.002327      0.000000     -0.001216
 -----------------------------------------------------------------------------------
    total drift:                               -0.003206     -0.000474     -0.012292
```

The levels, in eV, are:

```
on the mesh  k = 0.0000 0.5000 0.5000  spin 2  highest filled 2.2392  lowest empty 4.5249
on the mesh  k = 0.0000 0.5000 0.0000  spin 2  highest filled 2.2390  lowest empty 4.5232
at an edge   k = 0.0000 -0.5000 0.5000  spin 1  highest filled 2.1172  lowest empty 5.0521
at an edge   k = 0.0000 -0.5000 0.0000  spin 1  highest filled 2.1172  lowest empty 5.1708
at an edge   k = 0.0000 -0.5000 0.5000  spin 2  highest filled 2.2388  lowest empty 4.5254
at an edge   k = 0.0000 -0.5000 0.0000  spin 2  highest filled 2.2385  lowest empty 4.5236
```

The gap is 4.5232 − 2.2392 = 2.2840 eV.

At a misfit of -1.5% the points were:

```
point 1
DAV:  26    -0.310177114103E+03    0.46493E-06   -0.79292E-07  5376   0.277E-02
   1 F= -.31017711E+03 E0= -.31017711E+03  d E =-.354044E-12  mag=    15.0000
  in kB       4.16929     4.34812    -2.88682     0.00000    -0.00000    -0.22074
  largest force 19.7 meV/Å
point 2
DAV:  11    -0.310177451495E+03   -0.44421E-06   -0.13432E-06  5248   0.174E-02
   1 F= -.31017745E+03 E0= -.31017745E+03  d E =-.172040E-36  mag=    15.0000
  in kB       4.33880     4.57847    -2.45368     0.00000    -0.00000     0.00886
  largest force 7.8 meV/Å
```

The last point's cell, positions and forces are:

```
  volume of cell :      642.48
      direct lattice vectors                 reciprocal lattice vectors
     0.000000000 -4.107906200  0.000000000     0.046729681 -0.243433017  0.013644456
    10.700813335  2.053953100 -0.003341531     0.093459362  0.000000000  0.027288912
    -4.268021578 -0.000000000 14.617166809     0.000021365  0.000000000  0.068418949

 POSITION                                       TOTAL-FORCE (eV/Angst)
 -----------------------------------------------------------------------------------
      2.14189     -0.00000      5.07878        -0.000643      0.000000     -0.003342
      4.74501      0.00000      1.04344         0.001754     -0.000000      0.001643
      5.91205     -0.00000      8.49484        -0.001109      0.000000     -0.001876
     -0.82804     -2.05395     11.59785        -0.000941     -0.000000     -0.000146
      8.55740     -0.00000      4.23459        -0.002081      0.000000     -0.002284
      3.36006      0.00000     11.89530        -0.005915     -0.000000     -0.000675
     -1.17585     -0.00000      7.65293         0.000681     -0.000000      0.000523
      1.78881     -2.05395      8.68496        -0.004787     -0.000000     -0.000167
      0.83361     -2.05395      0.77896        -0.000600      0.000000     -0.000810
      8.29329     -2.05395      0.57397         0.006161     -0.000000      0.004708
      0.03160     -2.05395      6.79183        -0.000608      0.000000     -0.001052
      1.45699     -0.00000     10.15286        -0.000566      0.000000     -0.000425
      4.98420     -0.00000     14.10020         0.002704     -0.000000      0.004139
      2.79009     -2.05395      2.54934         0.001428     -0.000000      0.001476
     -2.47440     -0.00000      9.83389         0.001460      0.000000     -0.001307
      6.69043     -2.05395      2.54987         0.001715      0.000000     -0.001226
      4.72560     -2.05395     10.89391         0.000256     -0.000000      0.002225
     -0.24853     -0.00000      2.46778         0.000453      0.000000     -0.000347
      1.84464     -2.05395     13.43083         0.001319      0.000000     -0.001825
      3.77341     -2.05395      7.05863        -0.001348     -0.000000      0.000501
     -2.30010      0.00000     13.94814         0.000305     -0.000000      0.001506
      7.33107     -2.05395      6.28646         0.000362      0.000000     -0.001239
 -----------------------------------------------------------------------------------
    total drift:                               -0.006878      0.000153     -0.000851
```

The levels, in eV, are:

```
on the mesh  k = 0.0000 0.5000 0.5000  spin 2  highest filled 2.0173  lowest empty 4.4244
on the mesh  k = 0.0000 0.0000 0.0000  spin 1  highest filled 1.8912  lowest empty 4.3830
at an edge   k = 0.0000 -0.5000 0.5000  spin 1  highest filled 1.8902  lowest empty 4.8764
at an edge   k = 0.0000 -0.5000 0.0000  spin 1  highest filled 1.8901  lowest empty 4.9866
at an edge   k = 0.0000 -0.5000 0.5000  spin 2  highest filled 2.0172  lowest empty 4.4246
at an edge   k = 0.0000 -0.5000 0.0000  spin 2  highest filled 2.0169  lowest empty 4.4234
```

The gap is 4.3830 − 2.0173 = 2.3657 eV.

At a misfit of +1.5% the points were:

```
point 1
DAV:  23    -0.310183394399E+03   -0.10334E-05   -0.36934E-06  6176   0.290E-02
   1 F= -.31018339E+03 E0= -.31018339E+03  d E =-.316147E-20  mag=    15.0000
  in kB      -8.25227    -8.65325    -2.01588     0.00000    -0.00000     0.13075
  largest force 17.1 meV/Å
point 2
DAV:  11    -0.310183761262E+03   -0.60920E-06   -0.13776E-06  5464   0.243E-02
   1 F= -.31018376E+03 E0= -.31018376E+03  d E =-.177705E-66  mag=    15.0000
  in kB      -8.20963    -8.67192    -2.26284    -0.00000    -0.00000    -0.03403
  largest force 12.7 meV/Å
point 3
DAV:  11    -0.310183905565E+03   -0.43437E-06   -0.11304E-06  5096   0.170E-02
   1 F= -.31018391E+03 E0= -.31018391E+03  d E =-.266840E-53  mag=    15.0000
  in kB      -8.20272    -8.67388    -2.30394    -0.00000    -0.00000    -0.03532
  largest force 13.4 meV/Å
point 4
DAV:  11    -0.310183853572E+03    0.35111E-06   -0.71626E-07  4624   0.148E-02
   1 F= -.31018385E+03 E0= -.31018385E+03  d E =-.990959E-47  mag=    15.0000
  in kB      -8.21937    -8.69959    -2.31648     0.00000    -0.00000    -0.01276
  largest force 10.5 meV/Å
point 5
DAV:   9    -0.310183911607E+03    0.15003E-06   -0.10692E-06  5088   0.140E-02
   1 F= -.31018391E+03 E0= -.31018391E+03  d E =-.760388E-44  mag=    15.0000
  in kB      -8.24449    -8.74184    -2.35675    -0.00000    -0.00000    -0.03043
  largest force 16.3 meV/Å
point 6
DAV:  10    -0.310183846965E+03    0.17710E-06   -0.97809E-07  4928   0.196E-02
   1 F= -.31018385E+03 E0= -.31018385E+03  d E =-.395431E-42  mag=    15.0000
  in kB      -8.30251    -8.82993    -2.51841     0.00000    -0.00000     0.05004
  largest force 8.2 meV/Å
```

The last point's cell, positions and forces are:

```
  volume of cell :      666.11
      direct lattice vectors                 reciprocal lattice vectors
    -0.000000000 -4.233020000 -0.000000000     0.045328830 -0.236237958  0.013904835
    11.026710721  2.116510000  0.012376948     0.090657661 -0.000000000  0.027809669
    -4.376160087  0.000000000 14.265989005    -0.000078653 -0.000000000  0.070072660

 POSITION                                       TOTAL-FORCE (eV/Angst)
 -----------------------------------------------------------------------------------
      2.12144      0.00000      4.96626         0.001384      0.000000      0.002200
      4.87317      0.00000      1.07454        -0.001892      0.000000      0.002821
      6.12451      0.00000      8.27179         0.002198     -0.000000     -0.001376
     -0.75749     -2.11651     11.30438         0.001219     -0.000000     -0.004215
      8.82513      0.00000      4.12451        -0.002207      0.000000      0.000376
      3.50753      0.00000     11.59694         0.004036      0.000000      0.002115
     -1.16949     -0.00000      7.50796        -0.003188     -0.000000     -0.003686
      1.90123     -2.11651      8.48187         0.007587      0.000000      0.002858
      0.82231     -2.11651      0.72677        -0.002798      0.000000      0.001873
      8.54631     -2.11651      0.55321        -0.000998      0.000000      0.001689
      0.01304     -2.11651      6.69991        -0.000310     -0.000000     -0.000132
      1.57626      0.00000      9.89303        -0.006052     -0.000000     -0.005571
      5.11683     -0.00000     13.79953         0.004499     -0.000000     -0.000465
      2.81446     -2.11651      2.46652        -0.000854      0.000000      0.001474
     -2.49684     -0.00000      9.67771        -0.000755     -0.000000     -0.001257
      6.90752     -2.11651      2.50970        -0.000904      0.000000      0.001072
      4.84274     -2.11651     10.60215         0.001728      0.000000      0.003658
     -0.27128      0.00000      2.41473        -0.001845      0.000000      0.000586
      1.96269     -2.11651     13.12021         0.001843     -0.000000     -0.004416
      3.87487     -2.11651      6.82678         0.003305      0.000000      0.000598
     -2.40390      0.00000     13.61838        -0.003548      0.000000      0.000450
      7.63684     -2.11651      6.17538        -0.002447     -0.000000     -0.000653
 -----------------------------------------------------------------------------------
    total drift:                               -0.004595      0.000035     -0.000847
```

The levels, in eV, are:

```
on the mesh  k = 0.0000 0.5000 0.5000  spin 2  highest filled 1.5987  lowest empty 4.2111
on the mesh  k = 0.0000 0.0000 0.0000  spin 1  highest filled 1.4529  lowest empty 4.0318
at an edge   k = 0.0000 -0.5000 0.5000  spin 1  highest filled 1.4522  lowest empty 4.5029
at an edge   k = 0.0000 -0.5000 0.0000  spin 1  highest filled 1.4521  lowest empty 4.6010
at an edge   k = 0.0000 -0.5000 0.5000  spin 2  highest filled 1.5988  lowest empty 4.2113
at an edge   k = 0.0000 -0.5000 0.0000  spin 2  highest filled 1.5984  lowest empty 4.2112
```

The gap is 4.0318 − 1.5988 = 2.4330 eV.

At a misfit of +3.0% the points were:

```
point 1
DAV:  23    -0.310073887373E+03    0.38306E-06   -0.29888E-06  5824   0.281E-02
   1 F= -.31007389E+03 E0= -.31007389E+03  d E =-.474588E-87  mag=    15.0001
  in kB     -13.22525   -14.11923    -1.45767    -0.00000     0.00000     0.26979
  largest force 34.0 meV/Å
point 2
DAV:  14    -0.310075090675E+03   -0.30866E-06   -0.10105E-05  7104   0.245E-02
   1 F= -.31007509E+03 E0= -.31007509E+03  d E =-.496367E-66  mag=    15.0000
  in kB     -13.32161   -14.31992    -2.27099     0.00000     0.00000    -0.05499
  largest force 15.9 meV/Å
point 3
DAV:  12    -0.310075501121E+03   -0.30538E-06   -0.52162E-07  4896   0.129E-02
   1 F= -.31007550E+03 E0= -.31007550E+03  d E =-.255787E-59  mag=    15.0000
  in kB     -13.35563   -14.34269    -2.35549     0.00000     0.00000    -0.04245
  largest force 6.4 meV/Å
```

The last point's cell, positions and forces are:

```
  volume of cell :      677.81
      direct lattice vectors                 reciprocal lattice vectors
     0.000000000 -4.295577000  0.000000000     0.044654365 -0.232797596  0.014026090
    11.189663238  2.147788500  0.023719365     0.089308731  0.000000000  0.028052180
    -4.426392938 -0.000000000 14.092150034    -0.000150321  0.000000000  0.070914276

 POSITION                                       TOTAL-FORCE (eV/Angst)
 -----------------------------------------------------------------------------------
      2.11528     -0.00000      4.91562         0.002480      0.000000     -0.005868
      4.92815      0.00000      1.09446         0.002085      0.000000     -0.000287
      6.23327      0.00000      8.16505        -0.001005     -0.000000      0.001483
     -0.71013     -2.14779     11.14305         0.003692     -0.000000      0.004671
      8.95362     -0.00000      4.07609        -0.002393      0.000000     -0.001396
      3.59387     -0.00000     11.44975        -0.002069     -0.000000      0.000343
     -1.16130      0.00000      7.42809         0.001487     -0.000000      0.000357
      1.96819     -2.14779      8.37544        -0.004121      0.000000     -0.004753
      0.80648     -2.14779      0.71004         0.002150      0.000000     -0.003181
      8.66547     -2.14779      0.54846        -0.002995     -0.000000      0.001729
      0.01064     -2.14779      6.65607         0.000346      0.000000     -0.000235
      1.65602     -0.00000      9.75581         0.000306     -0.000000      0.002286
      5.18037     -0.00000     13.66035         0.001921     -0.000000      0.000939
      2.81667     -2.14779      2.43360         0.001040      0.000000     -0.002864
     -2.48963     -0.00000      9.59680         0.001083     -0.000000      0.001763
      7.00854     -2.14779      2.49525        -0.002577     -0.000000      0.000503
      4.92144     -2.14779     10.46681        -0.001387     -0.000000      0.002483
     -0.29451     -0.00000      2.39932        -0.003616      0.000000     -0.002685
      2.02448     -2.14779     12.95892         0.001609     -0.000000      0.004398
      3.93138     -2.14779      6.70728        -0.000336      0.000000     -0.002078
     -2.47263     -0.00000     13.46171         0.002094     -0.000000      0.003733
      7.79160     -2.14779      6.12540         0.000204      0.000000     -0.001342
 -----------------------------------------------------------------------------------
    total drift:                                0.009521      0.000101     -0.007571
```

The levels, in eV, are:

```
on the mesh  k = 0.0000 0.5000 0.5000  spin 2  highest filled 1.4055  lowest empty 4.1186
on the mesh  k = 0.0000 0.0000 0.0000  spin 1  highest filled 1.2506  lowest empty 3.8679
at an edge   k = 0.0000 -0.5000 0.5000  spin 1  highest filled 1.2500  lowest empty 4.3285
at an edge   k = 0.0000 -0.5000 0.0000  spin 1  highest filled 1.2499  lowest empty 4.4243
at an edge   k = 0.0000 -0.5000 0.5000  spin 2  highest filled 1.4053  lowest empty 4.1189
at an edge   k = 0.0000 -0.5000 0.0000  spin 2  highest filled 1.4048  lowest empty 4.1190
```

The gap is 3.8679 − 1.4055 = 2.4624 eV.

The stress that the unstrained cell keeps does work on any strain, which would favour one sign. So the strain energy is the energy less V₀ σ₀:ε, where ε is the whole strain of the relaxed cell. Together, the points are:

| misfit (%) | energy (meV/atom) | strain energy (meV/atom) | from the elastic tensor (meV/atom) | mean tension in the plane (GPa) | strain along the normal (%) | space group | gap (eV) | cell's moment (μB) | largest atom's moment (μB) |
| --- | --- | --- | --- | --- | --- | --- | --- | --- | --- |
| -3.0 | 7.87 | 7.70 | 7.25 | -1.432 | 2.64 | Cm | 2.284 | 15.00 | 4.49 |
| -1.5 | 1.97 | 1.89 | 1.81 | -0.685 | 1.27 | Cm | 2.366 | 15.00 | 4.50 |
| 0.0 | 0.00 | 0.00 | 0.00 | 0.000 | 0.00 | Cm | 2.406 | 15.00 | 4.51 |
| 1.5 | 1.68 | 1.77 | 1.81 | 0.627 | -1.12 | Cm | 2.433 | 15.00 | 4.52 |
| 3.0 | 6.61 | 6.78 | 7.25 | 1.159 | -2.30 | Cm | 2.462 | 15.00 | 4.53 |

The elastic tensor gives this plane a biaxial modulus M of 43.4 GPa, an energy of M e² per volume, and a strain along the normal of -0.82 e. The strain energies depart from that as the response stops being linear.

A strain can split a band edge or change which band it is, so the gap's slope is given for each side, from the unstrained point and the nearest other. For each 1% by which the misfit rises it is +27 ± 14 meV when squeezed and +18 ± 1 meV when stretched. The error bar is the change when the further point is used instead.

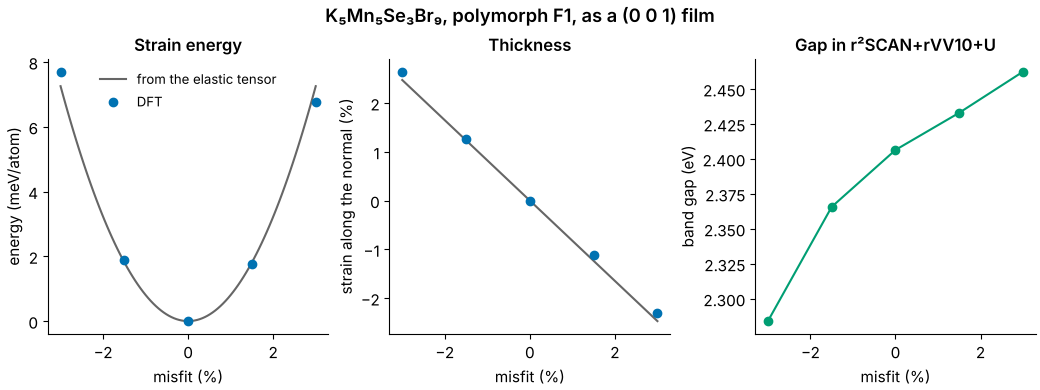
The strain energy of polymorph F1 when its (0 0 1) plane is stretched or squeezed equally in all directions (left), and its strain along the normal (middle) and its gap in DFT (right). The grey lines are what the elastic tensor predicts.

### How far to trust it

The error bars are those of the fits, and leave out the functional's error and the effect of temperature. These runs follow this polymorph alone, in its own cell and symmetry, so they would miss most transitions. These gaps are those of r²SCAN+rVV10+U, which are usually too small, so their changes mean more than their sizes.

## Ideal strength of K5Mn5Se3Br9, polymorph F1

The ideal strength is the highest stress that a perfect crystal bears before it gives way. A real one fails at its flaws far sooner, but the ideal strength sets the limit, and shows which bonds go first and whether shear or tension is the easier way to fail.

The values are for this polymorph's structure F1-1.

The settings and the unstrained structure are those of the elastic constants: VASP with plane waves up to 600 eV and r²SCAN+rVV10 with a Hubbard U of 1.6 eV on Mn's d shell (fitted to HSE06's moment), in a cell of 22 atoms with a 5×2×2 k-mesh. There is no spin–orbit coupling. The spins are in the lowest collinear order that fits this cell. A larger cell may hold a lower one. A load is applied in steps, each to the last one's relaxed cell. One strain is imposed, and the other five and the atoms relax until those stresses match the unstrained cell's, to forces under 10 meV/Å, or 20 after eight points. A relaxation starts from a guess in the open learned potential PET-OMat, where that stays near the start. That guess could break a bond too soon, so where the stress falls by over 3% straight after its highest, the step is done again without it. A load ends once its stress has fallen by about 2% from its highest, or after twelve steps, or at a step that doesn't settle. So only the first peak is found, which may be a slip or a change of structure rather than a fracture. The first pull is across the most widely spaced planes. The shear slides the most widely spaced planes along their shortest repeat, in one sense only. The cell keeps whatever symmetry the load leaves it, so a weaker way of failing that breaks that symmetry, or needs a larger cell, would be missed. The numbers of k-points and of points in the Fourier grids stay as they were, so along a stretch the k-mesh gets finer and the grids coarser.

For each point the listings have VASP's last cycle, its energy in eV and its stress, and then the largest force. The stress is in kbar, in the order xx, yy, zz, xy, yz, zx, and is positive in compression. In the tables it is multiplied by −0.1 and resolved on the load. It is the true stress, and the strain is the engineering one. Normal stresses first have the finite basis's offset taken off, which is 0.257 GPa, with tension positive, times the unstrained volume over the cell's own. The unstrained cell keeps a stress of -0.024 -0.020 -0.016 0.000 0.000 0.000 GPa, with tension positive and in the order xx, yy, zz, yz, xz, xy. Indices are the conventional cell's, and Cartesian directions refer to the frame that has x along a and y along b. The unstrained cell's last point was:

```
DAV:  14    -0.310220815903E+03    0.43983E-08   -0.24207E-08  3600   0.252E-03
   1 F= -.31022082E+03 E0= -.31022082E+03  d E =-.565452E-31  mag=    15.0000
  in kB      -2.32674    -2.36744    -2.40114    -0.00000    -0.00000    -0.00156
```

Gaps are followed on the k-mesh alone, whose points are in the calculated cell's reciprocal vectors, so the true one may be smaller.

The levels, in eV, are:

```
on the mesh  k = 0.0000 0.5000 0.5000  spin 2  highest filled 1.8044  lowest empty 4.3206
on the mesh  k = 0.0000 0.0000 0.0000  spin 1  highest filled 1.6728  lowest empty 4.2110
```

The gap is 4.2110 − 1.8044 = 2.4066 eV.

### The pull across (0 0 1)

In Cartesian axes the pull is along (0.00, 0.00, 1.00). Each step adds a strain of 3% to the last cell. Step 5, where the stress falls, started without a guess.

Step 1:

```
point 1
DAV:  25    -0.310171406091E+03    0.31051E-06   -0.58365E-06  6216   0.281E-02
   1 F= -.31017141E+03 E0= -.31017141E+03  d E =-.188442E-36  mag=    15.0000
  in kB      -2.03606    -2.01636   -10.34502     0.00000     0.00000    -0.18186
  largest force 22.3 meV/Å
point 2
DAV:  11    -0.310172368468E+03    0.76077E-06   -0.24279E-06  5976   0.221E-02
   1 F= -.31017237E+03 E0= -.31017237E+03  d E =-.570039E-29  mag=    15.0000
  in kB      -2.31381    -2.38037   -10.31327    -0.00000     0.00000     0.03823
  largest force 10.0 meV/Å
point 3
DAV:  11    -0.310172341130E+03    0.29533E-06   -0.30814E-06  6272   0.179E-02
   1 F= -.31017234E+03 E0= -.31017234E+03  d E =-.278363E-25  mag=    15.0000
  in kB      -2.33336    -2.38032   -10.29040    -0.00000     0.00000     0.02516
  largest force 14.3 meV/Å
point 4
DAV:   9    -0.310172395727E+03   -0.15422E-06   -0.32252E-06  6408   0.233E-02
   1 F= -.31017240E+03 E0= -.31017240E+03  d E =-.302641E-23  mag=    15.0000
  in kB      -2.27406    -2.33497   -10.27256    -0.00000     0.00000     0.02539
  largest force 9.8 meV/Å
point 5
DAV:   8    -0.310172375074E+03   -0.74202E-06   -0.15989E-06  6000   0.244E-02
   1 F= -.31017238E+03 E0= -.31017238E+03  d E =-.686975E-22  mag=    15.0000
  in kB      -2.21432    -2.28193   -10.21278     0.00000     0.00000     0.00692
  largest force 10.1 meV/Å
point 6
DAV:   9    -0.310172414952E+03    0.55461E-06   -0.65808E-07  4184   0.125E-02
   1 F= -.31017241E+03 E0= -.31017241E+03  d E =-.153465E-20  mag=    15.0000
  in kB      -2.27170    -2.30539   -10.27694     0.00000     0.00000     0.00700
  largest force 4.9 meV/Å
```

The last point's cell, positions and forces are:

```
  volume of cell :      663.67
      direct lattice vectors                 reciprocal lattice vectors
    -0.000000000 -4.138529076  0.000000000     0.046386733 -0.241631744  0.013527420
    10.787533543  2.069264538 -0.029454396     0.092773467  0.000000000  0.027054841
    -4.338627006 -0.000000000 14.877539609     0.000183672  0.000000000  0.067268978

 POSITION                                       TOTAL-FORCE (eV/Angst)
 -----------------------------------------------------------------------------------
      2.14294     -0.00000      5.17402         0.004354      0.000000     -0.002335
      4.76885     -0.00000      1.04869         0.000177     -0.000000      0.001981
      5.93875     -0.00000      8.63303        -0.000851      0.000000     -0.000611
     -0.84869     -2.06926     11.78212        -0.001803     -0.000000      0.000821
      8.61019     -0.00000      4.27761        -0.001284      0.000000     -0.000383
      3.38171     -0.00000     12.09150        -0.000742     -0.000000      0.001440
     -1.22022     -0.00000      7.75999        -0.001071      0.000000     -0.000994
      1.77451     -2.06926      8.86081         0.000228      0.000000     -0.000215
      0.82381     -2.06926      0.78822         0.001414     -0.000000      0.000595
      8.35797     -2.06926      0.53838        -0.001173     -0.000000      0.000164
      0.01262     -2.06926      6.95135        -0.001398      0.000000     -0.000352
      1.48030     -0.00000     10.33469        -0.000382      0.000000     -0.001277
      4.97913      0.00000     14.33939         0.001144      0.000000     -0.001337
      2.78278     -2.06926      2.57493         0.000959     -0.000000      0.001423
     -2.48926     -0.00000      9.96755        -0.001275      0.000000     -0.000707
      6.75921     -2.06926      2.53108        -0.001224     -0.000000      0.002255
      4.75115     -2.06926     11.09820         0.001164      0.000000     -0.001460
     -0.27065     -0.00000      2.48035         0.001221     -0.000000      0.001522
      1.83742     -2.06926     13.65100        -0.000187     -0.000000      0.000759
      3.76342     -2.06926      7.22049         0.001079      0.000000     -0.001800
     -2.37038     -0.00000     14.22060         0.000977      0.000000     -0.000065
      7.37742     -2.06926      6.36181        -0.001327     -0.000000      0.000576
 -----------------------------------------------------------------------------------
    total drift:                               -0.000928     -0.000813     -0.017982
```

The levels, in eV, are:

```
on the mesh  k = 0.0000 0.5000 0.5000  spin 2  highest filled 1.7833  lowest empty 4.2605
on the mesh  k = 0.0000 0.0000 0.0000  spin 1  highest filled 1.6667  lowest empty 4.1029
```

The gap is 4.1029 − 1.7833 = 2.3196 eV.

Step 2:

```
point 1
DAV:  25    -0.310026736407E+03    0.31972E-06   -0.75671E-06  7072   0.341E-02
   1 F= -.31002674E+03 E0= -.31002674E+03  d E =-.676685E-20  mag=    15.0001
  in kB      -2.00277    -1.95453   -17.85018    -0.00000    -0.00000    -0.10731
  largest force 19.5 meV/Å
point 2
DAV:  11    -0.310027686871E+03    0.13815E-06   -0.31935E-06  6216   0.242E-02
   1 F= -.31002769E+03 E0= -.31002769E+03  d E =-.123959E-14  mag=    15.0000
  in kB      -2.34923    -2.37095   -17.89092     0.00000    -0.00000     0.05141
  largest force 11.2 meV/Å
point 3
DAV:   8    -0.310027655996E+03    0.32924E-06   -0.45312E-06  7248   0.286E-02
   1 F= -.31002766E+03 E0= -.31002766E+03  d E =-.617499E-13  mag=    15.0000
  in kB      -2.25697    -2.30717   -17.76306     0.00000    -0.00000     0.03649
  largest force 8.1 meV/Å
```

The last point's cell, positions and forces are:

```
  volume of cell :      674.19
      direct lattice vectors                 reciprocal lattice vectors
    -0.000000000 -4.111347981 -0.000000000     0.046751278 -0.243229229  0.013229419
    10.709729511  2.055673991 -0.052424472     0.093502557 -0.000000000  0.026458838
    -4.338768940  0.000000000 15.332721156     0.000319697 -0.000000000  0.065310461

 POSITION                                       TOTAL-FORCE (eV/Angst)
 -----------------------------------------------------------------------------------
      2.17226      0.00000      5.34619        -0.001532     -0.000000     -0.002981
      4.72539      0.00000      1.04257        -0.002536      0.000000      0.001114
      5.86255      0.00000      8.91555         0.000868     -0.000000     -0.000926
     -0.88326     -2.05567     12.11552        -0.000684      0.000000      0.000122
      8.52228      0.00000      4.38271        -0.000265     -0.000000     -0.000984
      3.34023      0.00000     12.46850         0.005276      0.000000      0.000049
     -1.25213      0.00000      7.94859        -0.000452      0.000000      0.008054
      1.71546     -2.05567      9.15149         0.004529     -0.000000     -0.002296
      0.81426     -2.05567      0.82437         0.000107     -0.000000     -0.000756
      8.29232     -2.05567      0.52737        -0.003862     -0.000000     -0.001600
      0.01623     -2.05567      7.17360         0.000303     -0.000000     -0.000611
      1.46857     -0.00000     10.65862        -0.000142     -0.000000     -0.000239
      4.91371     -0.00000     14.76235        -0.001090     -0.000000     -0.000943
      2.75784     -2.05567      2.64420         0.000301     -0.000000     -0.000346
     -2.47408      0.00000     10.18766        -0.001231      0.000000      0.003892
      6.70887     -2.05567      2.54063        -0.001552      0.000000      0.000344
      4.73261     -2.05567     11.48164         0.002911     -0.000000     -0.001053
     -0.28899      0.00000      2.51668         0.000396      0.000000      0.000421
      1.78295     -2.05567     14.04276        -0.001744      0.000000      0.002865
      3.71587     -2.05567      7.51117         0.000718     -0.000000     -0.004111
     -2.38102     -0.00000     14.68573        -0.001198     -0.000000     -0.000974
      7.28707     -2.05567      6.51056         0.000879      0.000000      0.000959
 -----------------------------------------------------------------------------------
    total drift:                               -0.004084      0.000330      0.004190
```

The levels, in eV, are:

```
on the mesh  k = 0.0000 0.5000 0.5000  spin 2  highest filled 1.7499  lowest empty 4.2065
on the mesh  k = 0.0000 0.0000 0.0000  spin 1  highest filled 1.6550  lowest empty 3.9827
```

The gap is 3.9827 − 1.7499 = 2.2328 eV.

Step 3:

```
point 1
DAV:  25    -0.309789957976E+03    0.10420E-05   -0.36659E-06  6200   0.346E-02
   1 F= -.30978996E+03 E0= -.30978996E+03  d E =-.754507E-11  mag=    15.0000
  in kB      -1.90817    -1.83863   -24.57829     0.00000     0.00000    -0.06600
  largest force 18.5 meV/Å
point 2
DAV:  11    -0.309790856674E+03    0.10476E-05   -0.23590E-06  5952   0.307E-02
   1 F= -.30979086E+03 E0= -.30979086E+03  d E =-.658148E-48  mag=    15.0000
  in kB      -2.20810    -2.27963   -24.49949    -0.00000     0.00000     0.08445
  largest force 21.5 meV/Å
point 3
DAV:  12    -0.309791290598E+03   -0.88020E-06   -0.75498E-07  5392   0.139E-02
   1 F= -.30979129E+03 E0= -.30979129E+03  d E =-.605436E-38  mag=    15.0000
  in kB      -2.24036    -2.30382   -24.42421    -0.00000     0.00000     0.02129
  largest force 9.8 meV/Å
point 4
DAV:   9    -0.309791297604E+03    0.13816E-06   -0.38417E-06  6840   0.231E-02
   1 F= -.30979130E+03 E0= -.30979130E+03  d E =-.193050E-34  mag=    15.0000
  in kB      -2.17227    -2.21612   -24.39055    -0.00000     0.00000     0.02068
  largest force 10.4 meV/Å
point 5
DAV:   8    -0.309791290250E+03   -0.79028E-06   -0.22786E-06  6272   0.212E-02
   1 F= -.30979129E+03 E0= -.30979129E+03  d E =-.438205E-33  mag=    15.0000
  in kB      -2.19408    -2.22659   -24.44228     0.00000     0.00000     0.00891
  largest force 3.7 meV/Å
```

The last point's cell, positions and forces are:

```
  volume of cell :      686.08
      direct lattice vectors                 reciprocal lattice vectors
     0.000000000 -4.091231984  0.000000000     0.047083056 -0.244425152  0.012827908
    10.633238095  2.045615992 -0.050308238     0.094166113  0.000000000  0.025655815
    -4.302359298 -0.000000000 15.791213287     0.000299998  0.000000000  0.063408092

 POSITION                                       TOTAL-FORCE (eV/Angst)
 -----------------------------------------------------------------------------------
      2.22410     -0.00000      5.55522         0.000928      0.000000     -0.000407
      4.66702      0.00000      1.05490        -0.001223     -0.000000      0.000885
      5.81158     -0.00000      9.24615         0.001208     -0.000000      0.000112
     -0.87436     -2.04562     12.43713        -0.000093     -0.000000      0.002432
      8.43089     -0.00000      4.48498        -0.000470      0.000000     -0.001084
      3.32369     -0.00000     12.87228        -0.000447      0.000000     -0.001333
     -1.24836     -0.00000      8.14013         0.003036      0.000000      0.000752
      1.70121     -2.04562      9.45439         0.000061     -0.000000      0.001587
      0.79661     -2.04562      0.85431        -0.003224     -0.000000     -0.000209
      8.21850     -2.04562      0.53636        -0.002388      0.000000     -0.002788
      0.05819     -2.04562      7.41696         0.001240     -0.000000      0.000640
      1.49859     -0.00000     10.98956         0.000493     -0.000000      0.001590
      4.87017     -0.00000     15.21170        -0.000618      0.000000     -0.000645
      2.71573     -2.04562      2.72089        -0.001381     -0.000000      0.001517
     -2.42782     -0.00000     10.40963         0.001609     -0.000000      0.000309
      6.64102     -2.04562      2.56439        -0.000560      0.000000     -0.000829
      4.74369     -2.04562     11.89759        -0.000139      0.000000     -0.000746
     -0.32190      0.00000      2.53815        -0.001165      0.000000     -0.001900
      1.75211     -2.04562     14.44577         0.000059     -0.000000      0.001252
      3.71346     -2.04562      7.81329         0.000730     -0.000000      0.001170
     -2.36800     -0.00000     15.16282        -0.000413      0.000000     -0.001924
      7.24267     -2.04562      6.67627         0.002757     -0.000000     -0.000383
 -----------------------------------------------------------------------------------
    total drift:                                0.007041      0.001116     -0.007047
```

The levels, in eV, are:

```
on the mesh  k = 0.0000 0.5000 0.5000  spin 2  highest filled 1.6917  lowest empty 4.1535
on the mesh  k = 0.0000 0.0000 0.0000  spin 1  highest filled 1.6333  lowest empty 3.8481
```

The gap is 3.8481 − 1.6917 = 2.1564 eV.

Step 4:

```
point 1
DAV:  25    -0.309471485479E+03    0.18016E-06   -0.59345E-06  6768   0.260E-02
   1 F= -.30947149E+03 E0= -.30947149E+03  d E =-.278701E-41  mag=    15.0001
  in kB      -1.59342    -1.82623   -28.13343    -0.00000     0.00000    -0.13618
  largest force 30.4 meV/Å
point 2
DAV:  14    -0.309476495555E+03    0.45472E-06   -0.83846E-06  7976   0.542E-02
   1 F= -.30947650E+03 E0= -.30947650E+03  d E =-.554868E-22  mag=    15.0000
  in kB      -1.89220    -2.18892   -28.40721    -0.00000     0.00000     0.25553
  largest force 58.6 meV/Å
point 3
DAV:  13    -0.309479107647E+03   -0.10275E-05   -0.14986E-06  5536   0.200E-02
   1 F= -.30947911E+03 E0= -.30947911E+03  d E =-.773218E-19  mag=    15.0000
  in kB      -2.32748    -2.30434   -28.40639     0.00000     0.00000     0.02616
  largest force 23.5 meV/Å
point 4
DAV:  14    -0.309479861356E+03   -0.38377E-06   -0.74347E-06  7608   0.213E-02
   1 F= -.30947986E+03 E0= -.30947986E+03  d E =-.478312E-17  mag=    15.0000
  in kB      -2.26421    -2.25565   -28.25215    -0.00000     0.00000     0.06010
  largest force 17.7 meV/Å
point 5
DAV:  18    -0.309477710761E+03   -0.20579E-06   -0.22179E-06  5744   0.202E-02
   1 F= -.30947771E+03 E0= -.30947771E+03  d E =-.756886E-19  mag=    15.0000
  in kB      -1.86166    -1.83410   -26.51844     0.00000     0.00000    -0.04315
  largest force 30.8 meV/Å
point 6
DAV:  16    -0.309480539497E+03    0.17877E-06   -0.32972E-06  6616   0.160E-02
   1 F= -.30948054E+03 E0= -.30948054E+03  d E =-.858089E-16  mag=    15.0000
  in kB      -2.19728    -2.19239   -27.79347     0.00000     0.00000     0.01582
  largest force 12.9 meV/Å
point 7
DAV:  11    -0.309480791242E+03    0.38846E-06   -0.29435E-06  6248   0.194E-02
   1 F= -.30948079E+03 E0= -.30948079E+03  d E =-.359997E-16  mag=    15.0000
  in kB      -2.01241    -2.07998   -27.68558    -0.00000     0.00000    -0.06553
  largest force 13.0 meV/Å
point 8
DAV:  11    -0.309480771096E+03   -0.32263E-06   -0.10739E-06  5224   0.176E-02
   1 F= -.30948077E+03 E0= -.30948077E+03  d E =-.605689E-15  mag=    15.0000
  in kB      -2.06091    -2.10815   -27.79015    -0.00000     0.00000    -0.04667
  largest force 10.8 meV/Å
point 9
DAV:  11    -0.309480825210E+03    0.10922E-06   -0.10554E-06  5224   0.167E-02
   1 F= -.30948083E+03 E0= -.30948083E+03  d E =-.731001E-15  mag=    15.0000
  in kB      -2.07687    -2.12525   -27.70140    -0.00000     0.00000    -0.06146
  largest force 6.7 meV/Å
```

The last point's cell, positions and forces are:

```
  volume of cell :      701.35
      direct lattice vectors                 reciprocal lattice vectors
    -0.000000010 -4.087599089 -0.000000002     0.047270380 -0.244642388  0.011964188
    10.562886186  2.043799519  0.057534520     0.094540760 -0.000000000  0.023928376
    -4.105645948 -0.000000000 16.221363443    -0.000335321 -0.000000000  0.061562229

 POSITION                                       TOTAL-FORCE (eV/Angst)
 -----------------------------------------------------------------------------------
      2.39173     -0.00000      5.94218        -0.005146      0.000000     -0.004246
      4.54638     -0.00000      1.09583         0.003320     -0.000000     -0.002245
      5.89316     -0.00000      9.73928        -0.003084      0.000000      0.002263
     -0.73700     -2.04380     12.76420         0.000129      0.000000     -0.001339
      8.31928     -0.00000      4.54961         0.000873     -0.000000      0.002432
      3.44072     -0.00000     13.33987         0.000310     -0.000000     -0.000361
     -1.09072     -0.00000      8.33856        -0.005206      0.000000     -0.001208
      1.86276     -2.04380      9.83735        -0.003728      0.000000     -0.001154
      0.73378     -2.04380      0.84653         0.003100     -0.000000      0.001385
      8.08821     -2.04380      0.58150         0.005174     -0.000000      0.002411
      0.27898     -2.04380      7.75516        -0.001259      0.000000      0.000861
      1.67940     -0.00000     11.38279         0.000031     -0.000000      0.000441
      4.94218     -0.00000     15.69195         0.000471     -0.000000     -0.000534
      2.60587     -2.04380      2.77253        -0.000015      0.000000     -0.000849
     -2.24523     -0.00000     10.62889        -0.000675      0.000000      0.001369
      6.50953     -2.04380      2.62606         0.001846     -0.000000     -0.001897
      4.89047     -2.04380     12.37806         0.000333     -0.000000      0.001242
     -0.41428     -0.00000      2.47413         0.001977     -0.000000      0.001224
      1.83691     -2.04380     14.87683         0.001880     -0.000000     -0.000117
      3.90263     -2.04380      8.20352        -0.000952      0.000000      0.000034
     -2.23582     -0.00000     15.58136         0.001426     -0.000000     -0.000952
      7.40832     -2.04380      6.88745        -0.000803      0.000000      0.001241
 -----------------------------------------------------------------------------------
    total drift:                               -0.000201     -0.000004     -0.011231
```

The levels, in eV, are:

```
on the mesh  k = 0.0000 0.5000 0.5000  spin 2  highest filled 1.5790  lowest empty 4.0758
on the mesh  k = 0.0000 0.0000 0.0000  spin 1  highest filled 1.5556  lowest empty 3.7028
```

The gap is 3.7028 − 1.5790 = 2.1238 eV.

Step 5:

```
point 1
DAV:  25    -0.309062271900E+03    0.47658E-06   -0.18930E-06  5776   0.149E-02
   1 F= -.30906227E+03 E0= -.30906227E+03  d E =-.335366E-18  mag=    15.0000
  in kB      -7.11796    -6.38644   -40.25394     0.00000     0.00000    -0.00128
  largest force 247.5 meV/Å
point 2
DAV:  17    -0.309131741352E+03   -0.25982E-06   -0.10150E-06  5400   0.164E-02
   1 F= -.30913174E+03 E0= -.30913174E+03  d E =-.288419E-17  mag=    15.0000
  in kB      -1.69050    -1.81194   -30.70665    -0.00000     0.00000    -0.07361
  largest force 68.7 meV/Å
point 3
DAV:  16    -0.309158780892E+03    0.19194E-07   -0.77999E-06  7216   0.263E-02
   1 F= -.30915878E+03 E0= -.30915878E+03  d E =-.805021E-13  mag=    15.0000
  in kB      -1.52473    -1.52360   -27.83779    -0.00000     0.00000     0.26658
  largest force 73.2 meV/Å
point 4
DAV:  17    -0.309184687804E+03    0.41935E-07   -0.31089E-06  6000   0.271E-02
   1 F= -.30918469E+03 E0= -.30918469E+03  d E =-.266958E-18  mag=    15.0000
  in kB      -1.88914    -1.52212   -25.03185     0.00000     0.00000     0.18253
  largest force 51.6 meV/Å
point 5
DAV:  16    -0.309205644991E+03    0.50712E-06   -0.28759E-06  6304   0.214E-02
   1 F= -.30920564E+03 E0= -.30920564E+03  d E =-.331888E-27  mag=    15.0000
  in kB      -1.92527    -1.71527   -22.03700     0.00000     0.00000     0.52817
  largest force 121.6 meV/Å
point 6
DAV:  17    -0.309224687523E+03   -0.85194E-06   -0.38691E-06  6224   0.209E-02
   1 F= -.30922469E+03 E0= -.30922469E+03  d E =-.610335E-36  mag=    15.0000
  in kB      -2.57546    -2.15885   -19.87871     0.00000     0.00000    -0.23374
  largest force 74.7 meV/Å
point 7
DAV:  21    -0.309229302986E+03   -0.72686E-06   -0.60770E-07  4976   0.130E-02
   1 F= -.30922930E+03 E0= -.30922930E+03  d E =-.507087E-58  mag=    15.0000
  in kB      -1.36032    -1.63188   -15.90231    -0.00000     0.00000     0.21489
  largest force 82.3 meV/Å
point 8
DAV:  17    -0.309229537881E+03    0.15669E-06   -0.12535E-06  5472   0.198E-02
   1 F= -.30922954E+03 E0= -.30922954E+03  d E =-.245503E-67  mag=    15.0000
  in kB      -1.69478    -1.90782   -16.21788    -0.00000     0.00000     0.44249
  largest force 73.3 meV/Å
point 9
DAV:  15    -0.309234546446E+03    0.83431E-06   -0.10494E-05  8184   0.340E-02
   1 F= -.30923455E+03 E0= -.30923455E+03  d E =-.388302E-54  mag=    15.0000
  in kB      -2.28841    -2.24373   -17.51300     0.00000     0.00000    -0.25769
  largest force 67.8 meV/Å
point 10
DAV:  11    -0.309234457648E+03    0.56684E-06   -0.19935E-06  5760   0.198E-02
   1 F= -.30923446E+03 E0= -.30923446E+03  d E =-.119857E-47  mag=    15.0000
  in kB      -2.00274    -2.15762   -17.70010    -0.00000     0.00000    -0.07861
  largest force 39.7 meV/Å
point 11
DAV:  12    -0.309234939872E+03   -0.52901E-06   -0.39256E-06  6120   0.280E-02
   1 F= -.30923494E+03 E0= -.30923494E+03  d E =-.322687E-55  mag=    15.0000
  in kB      -1.92583    -1.90025   -17.02703     0.00000     0.00000    -0.05323
  largest force 33.0 meV/Å
point 12
DAV:  12    -0.309235269732E+03    0.14008E-06   -0.31666E-06  6264   0.252E-02
   1 F= -.30923527E+03 E0= -.30923527E+03  d E =-.129521E-56  mag=    15.0000
  in kB      -1.92353    -1.96558   -16.74500    -0.00000     0.00000     0.00832
  largest force 23.7 meV/Å
point 13
DAV:  10    -0.309235652841E+03   -0.10571E-05   -0.29930E-06  5984   0.203E-02
   1 F= -.30923565E+03 E0= -.30923565E+03  d E =-.951906E-55  mag=    15.0000
  in kB      -2.05964    -2.16094   -17.01713    -0.00000     0.00000    -0.13490
  largest force 12.5 meV/Å
```

The last point's cell, positions and forces are:

```
  volume of cell :      729.46
      direct lattice vectors                 reciprocal lattice vectors
    -0.000000010 -4.155759689 -0.000000002     0.047440843 -0.240629891  0.010994613
    10.493669644  2.077879820  0.197502493     0.094881687 -0.000000000  0.021989226
    -3.859764302 -0.000000001 16.654562815    -0.001125179 -0.000000000  0.059782841

 POSITION                                       TOTAL-FORCE (eV/Angst)
 -----------------------------------------------------------------------------------
      2.68092     -0.00000      6.95357         0.006292     -0.000000      0.005425
      4.48215     -0.00000      0.87406        -0.004436      0.000000      0.005997
      5.94601     -0.00000     10.64520         0.003041     -0.000000     -0.003733
     -0.65830     -2.07788     13.13479        -0.002293      0.000000      0.005490
      8.25734     -0.00000      4.46335        -0.000946      0.000000     -0.002105
      3.50373     -0.00000     13.90578        -0.004707      0.000000      0.005381
     -0.90592     -0.00000      8.58949         0.007086     -0.000000      0.001282
      2.07439     -2.07788     10.42052         0.001454     -0.000000     -0.003106
      0.67593     -2.07788      0.50760         0.006115     -0.000000     -0.000990
      7.99826     -2.07788      0.72105         0.011716     -0.000000      0.004366
      0.54300     -2.07788      8.32962         0.001363     -0.000000     -0.001127
      1.84990     -0.00000     11.88274        -0.001311      0.000000      0.000186
      4.94613     -0.00000     16.19914        -0.001215      0.000000     -0.002581
      2.52913     -2.07788      2.26209         0.000544     -0.000000     -0.000983
     -2.07887     -0.00000     10.87341        -0.007230      0.000000      0.003160
      6.32745     -2.07788      2.66690        -0.005438      0.000000      0.006096
      5.01370     -2.07788     13.00107        -0.004598      0.000000      0.003734
     -0.46155     -0.00000      2.28868        -0.005529      0.000000     -0.005310
      1.92169     -2.07788     15.26298         0.003411     -0.000000     -0.001137
      4.24364     -2.07788      8.89006        -0.006777      0.000000     -0.009672
     -2.12093     -0.00000     15.63435         0.002765     -0.000000     -0.003705
      7.82815     -2.07788      6.95858         0.000694      0.000000     -0.006669
 -----------------------------------------------------------------------------------
    total drift:                                0.006950      0.000108     -0.024627
```

The levels, in eV, are:

```
on the mesh  k = 0.0000 0.0000 0.0000  spin 1  highest filled 1.2079  lowest empty 3.5257
```

The gap is 3.5257 − 1.2079 = 2.3178 eV.

The table follows the longest of each kind of bond that the unstrained crystal has, which are the contacts within 1.2 times an atom's nearest distance and under 1 Å longer than the sum of the covalent radii, or else under 1.1 times that sum, counting only a cation's distances to anions. Together, the steps are:

| strain (%) | stress (GPa) | energy (meV/atom) | volume (Å³/atom) | space group | gap on the mesh (eV) | cell's moment (μB) | largest atom's moment (μB) | longest K–Br (Å) | longest K–Se (Å) | longest Mn–Br (Å) | longest Mn–Se (Å) |
| --- | --- | --- | --- | --- | --- | --- | --- | --- | --- | --- | --- |
| 0.00 | -0.016 | 0.00 | 29.723 | Cm | 2.407 | 15.00 | 4.51 | 3.518 | 3.428 | 3.004 | 2.736 |
| 3.00 | 0.775 | 2.20 | 30.167 | Cm | 2.320 | 15.00 | 4.51 | 3.617 | 3.461 | 3.016 | 2.758 |
| 6.09 | 1.528 | 8.78 | 30.645 | Cm | 2.233 | 15.00 | 4.51 | 3.750 | 3.515 | 3.021 | 2.782 |
| 9.27 | 2.200 | 19.52 | 31.185 | Cm | 2.156 | 15.00 | 4.51 | 3.948 | 3.663 | 3.022 | 2.804 |
| 12.55 | 2.531 | 33.64 | 31.880 | Cm | 2.124 | 15.00 | 4.51 | 4.461 | 4.124 | 3.019 | 2.790 |
| 15.93 | 1.472 | 44.78 | 33.157 | Cm | 2.318 | 15.00 | 4.50 | 5.625 | 4.923 | 3.062 | 2.709 |

In the relaxed steps the other five stresses stay within 0.014 GPa of the unstrained cell's. The first step's rise in stress over its strain is 26.4 GPa, where the elastic tensor, calculated separately, gives 27.6 for a very small one. The work of a step is the mean of stress times volume at its two ends, times its logarithmic strain, summed over the components. Up to step 4 that comes to 33.2 meV per atom, against a rise in energy of 33.6.

The highest stress is 2.53 GPa, at step 4, so the peak lies at a strain between 9.3 and 15.9%. If the curve bends downwards, no step rises by more than the one before it, so the peak is at most 2 × 2.200 − 1.528 = 2.87 GPa. The strength is then 2.53 to 2.87 GPa. At step 5 the bond that has stretched most in proportion, which need not be the longest, is K–Br, from 3.52 Å at rest to 5.62.

### The pull along [0 1 0]

In Cartesian axes the pull is along (0.00, 1.00, 0.00). Each step adds a strain of 3% to the last cell.

Step 1:

```
point 1
DAV:  23    -0.310162051187E+03    0.40203E-07   -0.25599E-06  5912   0.268E-02
   1 F= -.31016205E+03 E0= -.31016205E+03  d E =-.521932E-31  mag=    15.0002
  in kB      -1.86080   -11.80761    -2.16150     0.00000     0.00000     0.30614
  largest force 15.3 meV/Å
point 2
DAV:  12    -0.310162452859E+03    0.39536E-06   -0.59298E-07  5288   0.161E-02
   1 F= -.31016245E+03 E0= -.31016245E+03  d E =-.558006E-19  mag=    15.0000
  in kB      -2.22444   -11.84754    -2.30056     0.00000     0.00000    -0.05568
  largest force 10.5 meV/Å
point 3
DAV:  10    -0.310162586241E+03   -0.73796E-07   -0.13124E-06  5456   0.186E-02
   1 F= -.31016259E+03 E0= -.31016259E+03  d E =-.318808E-14  mag=    15.0000
  in kB      -2.31193   -11.86092    -2.35572     0.00000     0.00000    -0.04995
  largest force 14.0 meV/Å
point 4
DAV:   9    -0.310162571500E+03   -0.43696E-07   -0.14814E-06  5640   0.213E-02
   1 F= -.31016257E+03 E0= -.31016257E+03  d E =-.502988E-12  mag=    15.0000
  in kB      -2.27064   -11.86378    -2.34192     0.00000     0.00000    -0.01945
  largest force 9.3 meV/Å
point 5
DAV:  10    -0.310162620921E+03   -0.67805E-07   -0.58310E-07  4392   0.141E-02
   1 F= -.31016262E+03 E0= -.31016262E+03  d E =-.818165E-89  mag=    15.0000
  in kB      -2.33469   -11.93060    -2.41252     0.00000     0.00000     0.01231
  largest force 11.7 meV/Å
point 6
DAV:   8    -0.310162688560E+03    0.58136E-06   -0.40564E-06  6544   0.204E-02
   1 F= -.31016269E+03 E0= -.31016269E+03  d E =-.962080E-22  mag=    15.0000
  in kB      -2.35169   -11.92130    -2.40412     0.00000     0.00000     0.02030
  largest force 8.8 meV/Å
```

The last point's cell, positions and forces are:

```
  volume of cell :      661.80
      direct lattice vectors                 reciprocal lattice vectors
    -0.000000000 -4.295577000 -0.000000000     0.046341162 -0.232797596  0.013859932
    10.783837929  2.147788500  0.019077960     0.092682324 -0.000000000  0.027719864
    -4.270682318 -0.000000000 14.279173830    -0.000123830  0.000000000  0.069995027

 POSITION                                       TOTAL-FORCE (eV/Angst)
 -----------------------------------------------------------------------------------
      2.11910      0.00000      4.97774         0.002618     -0.000000      0.005167
      4.76965      0.00000      1.05659         0.002999      0.000000     -0.001377
      6.01891     -0.00000      8.28117        -0.002808      0.000000     -0.000353
     -0.78723     -2.14779     11.31352         0.005965     -0.000000     -0.003382
      8.61738      0.00000      4.12857        -0.000411     -0.000000      0.002961
      3.43241     -0.00000     11.61557         0.001788     -0.000000     -0.002330
     -1.09190     -0.00000      7.51786         0.000875     -0.000000      0.001150
      1.88812     -2.14779      8.50711         0.004535      0.000000     -0.000932
      0.81195     -2.14779      0.73239        -0.007879     -0.000000      0.003836
      8.34682     -2.14779      0.56828        -0.002997      0.000000      0.001066
      0.03220     -2.14779      6.70121        -0.003251      0.000000      0.000249
      1.53624     -0.00000      9.88007        -0.001144      0.000000     -0.003363
      4.98241      0.00000     13.84021         0.001560      0.000000      0.000050
      2.76825     -2.14779      2.47771         0.000401     -0.000000      0.001916
     -2.45299     -0.00000      9.67037        -0.001866      0.000000      0.000026
      6.71583     -2.14779      2.52794        -0.000139     -0.000000      0.000001
      4.74319     -2.14779     10.64040         0.001676     -0.000000      0.001517
     -0.26974      0.00000      2.41844        -0.001011      0.000000     -0.001794
      1.88388     -2.14779     13.13290         0.000323     -0.000000     -0.005156
      3.84387     -2.14779      6.83853         0.001728      0.000000      0.000653
     -2.34726      0.00000     13.62954        -0.002666     -0.000000     -0.001154
      7.48860     -2.14779      6.16885        -0.000295     -0.000000      0.001249
 -----------------------------------------------------------------------------------
    total drift:                               -0.007961     -0.001202     -0.001445
```

The levels, in eV, are:

```
on the mesh  k = 0.0000 0.5000 0.5000  spin 2  highest filled 1.5485  lowest empty 4.2276
on the mesh  k = 0.0000 0.0000 0.0000  spin 1  highest filled 1.3993  lowest empty 4.0632
```

The gap is 4.0632 − 1.5485 = 2.5147 eV.

Step 2:

```
point 1
DAV:  25    -0.309992020949E+03   -0.10663E-05   -0.39158E-06  6192   0.267E-02
   1 F= -.30999202E+03 E0= -.30999202E+03  d E =-.244200E-11  mag=    15.0001
  in kB      -1.86403   -20.27301    -1.97870     0.00000     0.00000     0.38830
  largest force 24.3 meV/Å
point 2
DAV:  11    -0.309992670272E+03    0.35326E-06   -0.14477E-06  5712   0.189E-02
   1 F= -.30999267E+03 E0= -.30999267E+03  d E =-.864791E-51  mag=    15.0000
  in kB      -2.25921   -20.46356    -2.34505     0.00000     0.00000    -0.07989
  largest force 12.2 meV/Å
point 3
DAV:  10    -0.309992772191E+03   -0.37032E-06   -0.34529E-06  6416   0.189E-02
   1 F= -.30999277E+03 E0= -.30999277E+03  d E =-.781367E-39  mag=    15.0000
  in kB      -2.29754   -20.43000    -2.36544     0.00000     0.00000    -0.02805
  largest force 13.3 meV/Å
point 4
DAV:   8    -0.309992754686E+03    0.80569E-06   -0.25579E-06  6072   0.241E-02
   1 F= -.30999275E+03 E0= -.30999275E+03  d E =-.236807E-36  mag=    15.0000
  in kB      -2.28443   -20.48983    -2.35857     0.00000     0.00000    -0.02794
  largest force 3.3 meV/Å
```

The last point's cell, positions and forces are:

```
  volume of cell :      669.06
      direct lattice vectors                 reciprocal lattice vectors
     0.000000010 -4.424444300  0.000000003     0.046731884 -0.226017084  0.013998865
    10.693427387  2.212222175  0.019715594     0.093463767  0.000000000  0.027997730
    -4.233791986  0.000000000 14.133508343    -0.000130378  0.000000000  0.070714785

 POSITION                                       TOTAL-FORCE (eV/Angst)
 -----------------------------------------------------------------------------------
      2.10336      0.00000      4.94093        -0.001190     -0.000000     -0.002060
      4.72297      0.00000      1.03889        -0.001965     -0.000000      0.002188
      6.00249      0.00000      8.17238         0.001533      0.000000     -0.000660
     -0.79361     -2.21222     11.17069         0.002952      0.000000      0.000846
      8.53100      0.00000      4.07448         0.000082     -0.000000     -0.002415
      3.42155      0.00000     11.49021         0.002723      0.000000      0.000425
     -1.01928      0.00000      7.46370         0.000460      0.000000      0.000308
      1.92536     -2.21222      8.43725         0.001784      0.000000      0.000906
      0.79033     -2.21222      0.71268        -0.000925     -0.000000     -0.001530
      8.25979     -2.21222      0.56616        -0.001799     -0.000000     -0.000801
      0.03091     -2.21222      6.67233         0.001122      0.000000      0.001055
      1.55445      0.00000      9.73645         0.001409      0.000000      0.001663
      4.88363      0.00000     13.74325        -0.001165     -0.000000     -0.000195
      2.72637     -2.21222      2.44871        -0.002542     -0.000000     -0.002039
     -2.42895      0.00000      9.59081         0.001236      0.000000      0.000802
      6.61829     -2.21222      2.51752        -0.001633     -0.000000      0.001198
      4.69121     -2.21222     10.53973         0.001134      0.000000      0.000345
     -0.28901      0.00000      2.40414        -0.002674     -0.000000     -0.001338
      1.84175     -2.21222     12.99164        -0.001385     -0.000000      0.002966
      3.85154     -2.21222      6.73567         0.000893      0.000000     -0.000338
     -2.37009      0.00000     13.48986        -0.001587     -0.000000     -0.000748
      7.47890     -2.21222      6.09821         0.001539      0.000000     -0.000576
 -----------------------------------------------------------------------------------
    total drift:                               -0.000276      0.000969      0.001276
```

The levels, in eV, are:

```
on the mesh  k = 0.0000 0.5000 0.5000  spin 2  highest filled 1.3073  lowest empty 4.1398
on the mesh  k = 0.0000 0.0000 0.0000  spin 1  highest filled 1.2695  lowest empty 3.9216
```

The gap is 3.9216 − 1.3073 = 2.6143 eV.

Step 3:

```
point 1
DAV:  26    -0.309720451104E+03   -0.34784E-06   -0.11071E-06  5424   0.256E-02
   1 F= -.30972045E+03 E0= -.30972045E+03  d E =-.499347E-62  mag=    14.9999
  in kB      -1.85117   -27.85858    -2.06811     0.00000    -0.00000     0.32473
  largest force 21.9 meV/Å
point 2
DAV:  10    -0.309721198287E+03   -0.38415E-06   -0.62435E-06  6888   0.254E-02
   1 F= -.30972120E+03 E0= -.30972120E+03  d E =-.215847E-29  mag=    15.0000
  in kB      -2.23536   -27.78934    -2.31500    -0.00000    -0.00000    -0.08620
  largest force 5.6 meV/Å
```

The last point's cell, positions and forces are:

```
  volume of cell :      676.08
      direct lattice vectors                 reciprocal lattice vectors
    -0.000000000 -4.557177600 -0.000000000     0.047187558 -0.219434064  0.014234330
    10.596516092  2.278588800 -0.001666028     0.094375115 -0.000000000  0.028468660
    -4.223440011  0.000000000 14.000927451     0.000011230 -0.000000000  0.071427227

 POSITION                                       TOTAL-FORCE (eV/Angst)
 -----------------------------------------------------------------------------------
      2.06616      0.00000      4.90067        -0.002320     -0.000000     -0.004930
      4.66604      0.00000      1.01757         0.003059      0.000000      0.002389
      5.98480      0.00000      8.02728         0.004097     -0.000000     -0.000808
     -0.82704     -2.27859     11.02347        -0.000244      0.000000      0.001877
      8.44386      0.00000      4.00656         0.000170     -0.000000     -0.002834
      3.37837      0.00000     11.35895        -0.001978      0.000000      0.001197
     -0.94158      0.00000      7.44344        -0.004276      0.000000      0.000237
      1.96397     -2.27859      8.37322        -0.004788     -0.000000     -0.001499
      0.76575     -2.27859      0.67914        -0.002380      0.000000      0.000399
      8.16226     -2.27859      0.54927         0.002943     -0.000000     -0.001905
      0.01939     -2.27859      6.66459         0.000340     -0.000000     -0.000688
      1.54317      0.00000      9.58817         0.000538      0.000000      0.000660
      4.74483      0.00000     13.64012         0.002030      0.000000      0.001944
      2.67261     -2.27859      2.41453        -0.002937     -0.000000     -0.002002
     -2.43426      0.00000      9.52320         0.002566     -0.000000     -0.002754
      6.51330     -2.27859      2.49478         0.000006      0.000000      0.000651
      4.59559     -2.27859     10.42169        -0.002618      0.000000      0.001595
     -0.31640      0.00000      2.39107        -0.001621      0.000000      0.000694
      1.76096     -2.27859     12.85649         0.002604      0.000000      0.003335
      3.84652     -2.27859      6.62119        -0.001157     -0.000000     -0.000638
     -2.42517      0.00000     13.35912         0.000417      0.000000      0.003361
      7.47619     -2.27859      6.01094         0.005549      0.000000     -0.000281
 -----------------------------------------------------------------------------------
    total drift:                               -0.000455     -0.000254      0.002671
```

The levels, in eV, are:

```
on the mesh  k = 0.0000 0.0000 0.0000  spin 2  highest filled 1.2938  lowest empty 3.9888
on the mesh  k = 0.0000 0.0000 0.0000  spin 1  highest filled 1.2750  lowest empty 3.7796
```

The gap is 3.7796 − 1.2938 = 2.4858 eV.

Step 4:

```
point 1
DAV:  26    -0.309363015633E+03    0.54850E-07   -0.76964E-07  5376   0.227E-02
   1 F= -.30936302E+03 E0= -.30936302E+03  d E =-.589659E-17  mag=    14.9999
  in kB      -1.84946   -33.90487    -2.21033     0.00000     0.00000     0.23651
  largest force 29.5 meV/Å
point 2
DAV:  10    -0.309364188810E+03    0.16669E-06   -0.70455E-06  7000   0.298E-02
   1 F= -.30936419E+03 E0= -.30936419E+03  d E =-.132063E-10  mag=    15.0000
  in kB      -2.23727   -33.62142    -2.26245     0.00000     0.00000    -0.06565
  largest force 8.5 meV/Å
```

The last point's cell, positions and forces are:

```
  volume of cell :      683.55
      direct lattice vectors                 reciprocal lattice vectors
     0.000000011 -4.693892900  0.000000003     0.047732136 -0.213042781  0.014569336
    10.490019229  2.346946475 -0.048802361     0.095464271  0.000000000  0.029138673
    -4.243356396 -0.000000000 13.902106316     0.000335121  0.000000000  0.072033835

 POSITION                                       TOTAL-FORCE (eV/Angst)
 -----------------------------------------------------------------------------------
      2.01187      0.00000      4.86988        -0.001194     -0.000000     -0.003113
      4.60304      0.00000      0.98885         0.000298      0.000000      0.001713
      5.96360      0.00000      7.85662         0.004535      0.000000     -0.001457
     -0.88576     -2.34695     10.87197         0.000034      0.000000      0.002134
      8.35644      0.00000      3.92753        -0.000150     -0.000000     -0.002886
      3.28835      0.00000     11.24658        -0.005574     -0.000000      0.001357
     -0.87465      0.00000      7.45813        -0.003231     -0.000000      0.000093
      1.99612     -2.34695      8.32630        -0.002936     -0.000000      0.000478
      0.73891     -2.34695      0.63490         0.006179      0.000000     -0.005789
      8.05673     -2.34695      0.51600         0.001391      0.000000      0.000903
     -0.00931     -2.34695      6.68961        -0.000662     -0.000000     -0.000605
      1.49957      0.00000      9.44741         0.001302      0.000000      0.003166
      4.56433      0.00000     13.54871         0.002718      0.000000      0.002870
      2.60750     -2.34695      2.37908        -0.002287     -0.000000     -0.003279
     -2.47488      0.00000      9.47264         0.000763      0.000000     -0.000118
      6.40038     -2.34695      2.45621         0.001929      0.000000     -0.000719
      4.44523     -2.34695     10.30656        -0.003555     -0.000000     -0.000451
     -0.34966      0.00000      2.38484        -0.002688     -0.000000      0.001725
      1.64023     -2.34695     12.74158         0.002666      0.000000      0.005557
      3.82461     -2.34695      6.51172        -0.001687     -0.000000     -0.001997
     -2.51529      0.00000     13.26067         0.000824      0.000000      0.002123
      7.46906     -2.34695      5.90697         0.001326      0.000000     -0.001706
 -----------------------------------------------------------------------------------
    total drift:                               -0.003659      0.000006     -0.009420
```

The levels, in eV, are:

```
on the mesh  k = 0.2000 0.0000 0.5000  spin 2  highest filled 1.3536  lowest empty 4.2003
on the mesh  k = 0.0000 0.0000 0.0000  spin 1  highest filled 1.2707  lowest empty 3.6365
```

The gap is 3.6365 − 1.3536 = 2.2829 eV.

Step 5:

```
point 1
DAV:  26    -0.308939382220E+03   -0.89606E-06   -0.77727E-07  5376   0.238E-02
   1 F= -.30893938E+03 E0= -.30893938E+03  d E =-.288971E-53  mag=    15.0000
  in kB      -1.64233   -38.14455    -2.04279     0.00000     0.00000     0.27139
  largest force 42.9 meV/Å
point 2
DAV:  13    -0.308942184043E+03   -0.10853E-05   -0.41168E-06  6632   0.234E-02
   1 F= -.30894218E+03 E0= -.30894218E+03  d E =-.102585E-53  mag=    15.0000
  in kB      -2.14658   -37.53260    -2.18248     0.00000     0.00000    -0.12492
  largest force 9.5 meV/Å
point 3
DAV:  12    -0.308942248469E+03   -0.79567E-06   -0.36532E-06  6272   0.196E-02
   1 F= -.30894225E+03 E0= -.30894225E+03  d E =-.683546E-49  mag=    15.0000
  in kB      -2.24116   -37.03531    -2.25461     0.00000     0.00000    -0.06938
  largest force 9.6 meV/Å
```

The last point's cell, positions and forces are:

```
  volume of cell :      693.61
      direct lattice vectors                 reciprocal lattice vectors
     0.000000012 -4.834709700  0.000000004     0.048305369 -0.206837651  0.015055916
    10.393177672  2.417354875 -0.135912107     0.096610738  0.000000000  0.030111831
    -4.319992840 -0.000000000 13.860256227     0.000947354  0.000000000  0.072444012

 POSITION                                       TOTAL-FORCE (eV/Angst)
 -----------------------------------------------------------------------------------
      1.93857      0.00000      4.84425         0.000041      0.000000     -0.000010
      4.51001      0.00000      0.92500        -0.000399     -0.000000      0.001148
      5.95298      0.00000      7.65739        -0.001781     -0.000000      0.001224
     -0.90091     -2.41735     10.64372        -0.000419     -0.000000     -0.001424
      8.26126      0.00000      3.80915        -0.001017      0.000000      0.003569
      3.18565      0.00000     11.17771        -0.003161     -0.000000      0.002633
     -0.85679      0.00000      7.48018        -0.002548     -0.000000     -0.001246
      2.02060     -2.41735      8.30409         0.002673      0.000000     -0.004024
      0.70019     -2.41735      0.56725        -0.002026      0.000000      0.009417
      7.93277     -2.41735      0.48480         0.001667     -0.000000     -0.005820
     -0.07209     -2.41735      6.77296         0.006010      0.000000     -0.001611
      1.47443      0.00000      9.32645        -0.000550      0.000000      0.002423
      4.30918      0.00000     13.52297         0.004919      0.000000     -0.003947
      2.51401     -2.41735      2.33828        -0.001465     -0.000000     -0.000752
     -2.53779      0.00000      9.44455         0.001007      0.000000     -0.000845
      6.25222     -2.41735      2.40173        -0.001174     -0.000000      0.002199
      4.29127     -2.41735     10.25915        -0.001294     -0.000000     -0.005222
     -0.41469      0.00000      2.42143        -0.001383     -0.000000      0.003448
      1.46012     -2.41735     12.66619        -0.000398     -0.000000     -0.000714
      3.78272     -2.41735      6.42244         0.000863      0.000000     -0.000521
     -2.71799      0.00000     13.21838         0.000994      0.000000     -0.001798
      7.44481     -2.41735      5.76896        -0.000560      0.000000      0.001873
 -----------------------------------------------------------------------------------
    total drift:                               -0.000568     -0.000031      0.008388
```

The levels, in eV, are:

```
on the mesh  k = 0.4000 0.0000 0.0000  spin 2  highest filled 1.3689  lowest empty 4.1549
on the mesh  k = 0.0000 0.0000 0.0000  spin 1  highest filled 1.1648  lowest empty 3.4981
```

The gap is 3.4981 − 1.3689 = 2.1292 eV.

Step 6:

```
point 1
DAV:  26    -0.308471484111E+03    0.39085E-06   -0.15697E-06  5544   0.193E-02
   1 F= -.30847148E+03 E0= -.30847148E+03  d E =-.433481E-11  mag=    15.0000
  in kB      -1.80221   -40.37709    -2.06770     0.00000    -0.00000     0.39426
  largest force 38.9 meV/Å
point 2
DAV:  12    -0.308474052458E+03    0.56704E-06   -0.10137E-06  5440   0.175E-02
   1 F= -.30847405E+03 E0= -.30847405E+03  d E =-.365631E-19  mag=    15.0000
  in kB      -2.14087   -40.06288    -2.17632    -0.00000    -0.00000    -0.11415
  largest force 11.9 meV/Å
point 3
DAV:  10    -0.308474207439E+03   -0.10528E-05   -0.14558E-06  5392   0.219E-02
   1 F= -.30847421E+03 E0= -.30847421E+03  d E =-.440141E-13  mag=    15.0000
  in kB      -2.12550   -39.90492    -2.22999    -0.00000    -0.00000    -0.04982
  largest force 10.1 meV/Å
point 4
DAV:  11    -0.308474168379E+03   -0.55744E-06   -0.83755E-07  4760   0.151E-02
   1 F= -.30847417E+03 E0= -.30847417E+03  d E =-.347362E-11  mag=    15.0000
  in kB      -2.10207   -39.85367    -2.18797    -0.00000    -0.00000     0.03469
  largest force 14.8 meV/Å
point 5
DAV:   9    -0.308474204222E+03    0.74848E-06   -0.86267E-07  5312   0.146E-02
   1 F= -.30847420E+03 E0= -.30847420E+03  d E =-.103663E-10  mag=    15.0000
  in kB      -2.13750   -39.90845    -2.20922     0.00000    -0.00000     0.02037
  largest force 5.9 meV/Å
point 6
DAV:   9    -0.308474161910E+03   -0.29045E-06   -0.94421E-07  4904   0.186E-02
   1 F= -.30847416E+03 E0= -.30847416E+03  d E =-.267584E-72  mag=    15.0000
  in kB      -2.11717   -39.94087    -2.21558    -0.00000    -0.00000     0.01289
  largest force 10.9 meV/Å
point 7
DAV:   7    -0.308474144736E+03    0.69400E-06   -0.37362E-06  6496   0.260E-02
   1 F= -.30847414E+03 E0= -.30847414E+03  d E =-.505972E-71  mag=    15.0000
  in kB      -2.08236   -39.91177    -2.19844    -0.00000    -0.00000     0.01375
  largest force 2.5 meV/Å
```

The last point's cell, positions and forces are:

```
  volume of cell :      704.05
      direct lattice vectors                 reciprocal lattice vectors
     0.000000000 -4.979751000 -0.000000000     0.048931217 -0.200813254  0.015636887
    10.295753099  2.489875500 -0.241974475     0.097862434 -0.000000000  0.031273774
    -4.421561427  0.000000000 13.836026271     0.001711489 -0.000000000  0.072822025

 POSITION                                       TOTAL-FORCE (eV/Angst)
 -----------------------------------------------------------------------------------
      1.87356      0.00000      4.82309        -0.000867      0.000000      0.000917
      4.42090      0.00000      0.84575         0.000051      0.000000      0.000992
      5.91008      0.00000      7.48001        -0.001587      0.000000      0.001830
     -0.93079     -2.48988     10.42591         0.001354     -0.000000     -0.002091
      8.15686      0.00000      3.70111         0.000080      0.000000      0.000206
      3.06972      0.00000     11.09950         0.000126      0.000000      0.000312
     -0.87912      0.00000      7.48791         0.001156     -0.000000     -0.000679
      2.01001     -2.48988      8.25846        -0.001492      0.000000      0.000665
      0.65612     -2.48988      0.51590         0.000624     -0.000000     -0.000470
      7.81740     -2.48988      0.42974        -0.000167     -0.000000     -0.000661
     -0.16736     -2.48988      6.84906         0.000598      0.000000      0.000341
      1.45754      0.00000      9.18141         0.000537     -0.000000     -0.001377
      4.04144     -0.00000     13.48757        -0.000209     -0.000000     -0.000206
      2.41889     -2.48988      2.30930        -0.001110      0.000000      0.000613
     -2.59357      0.00000      9.43697         0.000941     -0.000000     -0.000161
      6.10847     -2.48988      2.32261        -0.000501      0.000000      0.001259
      4.13716     -2.48988     10.21772        -0.001526     -0.000000     -0.000188
     -0.48432     -0.00000      2.48026         0.000572      0.000000      0.000751
      1.26667     -2.48988     12.58193         0.000916     -0.000000     -0.000795
      3.71681     -2.48988      6.33151         0.000200     -0.000000     -0.001533
     -2.95091     -0.00000     13.21246        -0.001279     -0.000000     -0.000345
      7.36995     -2.48988      5.63316         0.001585      0.000000      0.000620
 -----------------------------------------------------------------------------------
    total drift:                               -0.012736      0.000279      0.003601
```

The levels, in eV, are:

```
on the mesh  k = 0.4000 0.0000 0.0000  spin 2  highest filled 1.4292  lowest empty 4.0636
on the mesh  k = 0.0000 0.0000 0.0000  spin 1  highest filled 0.9998  lowest empty 3.3560
```

The gap is 3.3560 − 1.4292 = 1.9268 eV.

Step 7:

```
point 1
DAV:  26    -0.307960093505E+03    0.69447E-06   -0.12817E-06  5408   0.195E-02
   1 F= -.30796009E+03 E0= -.30796009E+03  d E =-.249378E-68  mag=    15.0000
  in kB      -1.49625   -42.10770    -1.62359     0.00000     0.00000     0.66744
  largest force 48.3 meV/Å
point 2
DAV:  14    -0.307963725941E+03    0.86966E-06   -0.17715E-06  5560   0.189E-02
   1 F= -.30796373E+03 E0= -.30796373E+03  d E =-.447852E-67  mag=    15.0000
  in kB      -2.22687   -42.61931    -2.16104     0.00000     0.00000    -0.22258
  largest force 28.7 meV/Å
point 3
DAV:   9    -0.307964062494E+03   -0.37542E-06   -0.27573E-06  6384   0.242E-02
   1 F= -.30796406E+03 E0= -.30796406E+03  d E =-.232449E-52  mag=    15.0000
  in kB      -2.03420   -42.42327    -2.13830     0.00000     0.00000    -0.04680
  largest force 8.8 meV/Å
point 4
DAV:  11    -0.307964159035E+03   -0.98692E-06   -0.95750E-07  5064   0.182E-02
   1 F= -.30796416E+03 E0= -.30796416E+03  d E =-.744403E-42  mag=    15.0000
  in kB      -2.04291   -42.38075    -2.17405     0.00000     0.00000     0.05023
  largest force 9.4 meV/Å
point 5
DAV:  11    -0.307964068368E+03   -0.70553E-06   -0.24882E-06  5712   0.191E-02
   1 F= -.30796407E+03 E0= -.30796407E+03  d E =-.271030E-34  mag=    15.0000
  in kB      -2.03368   -42.29989    -2.15044     0.00000     0.00000     0.09044
  largest force 7.8 meV/Å
```

The last point's cell, positions and forces are:

```
  volume of cell :      715.29
      direct lattice vectors                 reciprocal lattice vectors
     0.000000013 -5.129143500  0.000000004     0.049699187 -0.194964325  0.016148214
    10.172045339  2.564571775 -0.343219424     0.099398373  0.000000000  0.032296428
    -4.503911615  0.000000000 13.861640995     0.002461141  0.000000000  0.072941202

 POSITION                                       TOTAL-FORCE (eV/Angst)
 -----------------------------------------------------------------------------------
      1.81290      0.00000      4.84487        -0.002053     -0.000000     -0.004415
      4.34173      0.00000      0.78134        -0.002001     -0.000000      0.000074
      5.89628      0.00000      7.28614         0.000316      0.000000      0.001127
     -1.03743     -2.56457     10.34134        -0.000799     -0.000000     -0.000724
      8.07148      0.00000      3.59360         0.000869      0.000000     -0.000977
      2.94170      0.00000     11.05974         0.001528      0.000000     -0.002614
     -0.89430      0.00000      7.53039        -0.000260     -0.000000     -0.002260
      1.95993     -2.56457      8.25394        -0.004020     -0.000000      0.003138
      0.61123     -2.56457      0.47249        -0.000539     -0.000000     -0.000361
      7.68516     -2.56457      0.36192         0.004675      0.000000     -0.006269
     -0.26970     -2.56457      6.93694        -0.002571     -0.000000      0.001346
      1.43092      0.00000      9.07588         0.001527      0.000000      0.002530
      3.77813      0.00000     13.48395        -0.001501     -0.000000      0.004380
      2.31874     -2.56457      2.29272         0.002829      0.000000      0.002504
     -2.65629      0.00000      9.44253        -0.000926     -0.000000      0.001212
      5.96907     -2.56457      2.24965         0.000484     -0.000000     -0.002357
      3.95705     -2.56457     10.24038         0.003723      0.000000      0.003662
     -0.52609      0.00000      2.51158         0.000575      0.000000     -0.000548
      1.06355     -2.56457     12.55667        -0.000221     -0.000000      0.000444
      3.64018     -2.56457      6.29974         0.000876      0.000000      0.000301
     -3.13401      0.00000     13.24431        -0.000667     -0.000000      0.000923
      7.30313     -2.56457      5.50064        -0.001843     -0.000000     -0.001116
 -----------------------------------------------------------------------------------
    total drift:                                0.000761     -0.000008      0.006897
```

The levels, in eV, are:

```
on the mesh  k = 0.4000 0.0000 0.5000  spin 2  highest filled 1.4735  lowest empty 3.9390
on the mesh  k = 0.0000 0.0000 0.0000  spin 1  highest filled 0.8260  lowest empty 3.2079
```

The gap is 3.2079 − 1.4735 = 1.7344 eV.

Step 8:

```
point 1
DAV:  25    -0.307413803332E+03   -0.21227E-06   -0.95466E-06  7096   0.260E-02
   1 F= -.30741380E+03 E0= -.30741380E+03  d E =-.387520E-59  mag=    15.0000
  in kB      -1.20375   -43.70551    -1.70484    -0.00000     0.00000     0.77976
  largest force 87.0 meV/Å
point 2
DAV:  13    -0.307416809686E+03   -0.51771E-06   -0.39276E-06  6344   0.201E-02
   1 F= -.30741681E+03 E0= -.30741681E+03  d E =-.733481E-63  mag=    15.0000
  in kB      -2.17007   -44.31696    -2.18843    -0.00000     0.00000    -0.19436
  largest force 41.3 meV/Å
point 3
DAV:   9    -0.307417422734E+03   -0.10131E-05   -0.22233E-06  6432   0.171E-02
   1 F= -.30741742E+03 E0= -.30741742E+03  d E =-.515909E-46  mag=    15.0000
  in kB      -2.08727   -43.94305    -2.20592    -0.00000     0.00000     0.01063
  largest force 10.1 meV/Å
point 4
DAV:  10    -0.307417580226E+03   -0.30995E-06   -0.28852E-06  5856   0.197E-02
   1 F= -.30741758E+03 E0= -.30741758E+03  d E =-.120666E-41  mag=    15.0000
  in kB      -2.00977   -43.95856    -2.18722    -0.00000     0.00000     0.05740
  largest force 9.8 meV/Å
point 5
DAV:  10    -0.307417519491E+03   -0.11913E-06   -0.15769E-06  5176   0.183E-02
   1 F= -.30741752E+03 E0= -.30741752E+03  d E =-.583580E-41  mag=    15.0000
  in kB      -2.02609   -43.96108    -2.14564    -0.00000     0.00000     0.02843
  largest force 9.4 meV/Å
point 6
DAV:   9    -0.307417501378E+03   -0.10612E-05   -0.95779E-07  4944   0.177E-02
   1 F= -.30741750E+03 E0= -.30741750E+03  d E =-.274825E-40  mag=    15.0000
  in kB      -1.99769   -43.99930    -2.15619    -0.00000     0.00000     0.03711
  largest force 9.6 meV/Å
```

The last point's cell, positions and forces are:

```
  volume of cell :      723.57
      direct lattice vectors                 reciprocal lattice vectors
    -0.000000000 -5.283017800  0.000000000     0.050560661 -0.189285753  0.016500435
    10.020880685  2.641508900 -0.403768225     0.101121322 -0.000000000  0.033000869
    -4.519867658 -0.000000000 13.849786435     0.002948029  0.000000000  0.073165367

 POSITION                                       TOTAL-FORCE (eV/Angst)
 -----------------------------------------------------------------------------------
      1.76512     -0.00000      4.87779        -0.001841     -0.000000     -0.002917
      4.28916      0.00000      0.73650         0.000360      0.000000     -0.000343
      5.87084     -0.00000      7.11123         0.000228     -0.000000      0.001074
     -1.21423     -2.64151     10.33774         0.002019     -0.000000      0.003908
      8.01354      0.00000      3.51148        -0.000586      0.000000     -0.001906
      2.84730     -0.00000     10.99716         0.001709     -0.000000      0.002776
     -0.89419     -0.00000      7.57556         0.001157     -0.000000      0.005606
      1.90967     -2.64151      8.23497         0.000353     -0.000000      0.006523
      0.57670     -2.64151      0.45382        -0.007675     -0.000000     -0.005827
      7.54781     -2.64151      0.29324        -0.001369      0.000000     -0.001896
     -0.37363     -2.64151      7.03856        -0.000980      0.000000     -0.001790
      1.46786     -0.00000      8.93467         0.001930      0.000000     -0.003960
      3.57730     -0.00000     13.44747         0.000445      0.000000      0.000341
      2.22454     -2.64151      2.30309         0.003434     -0.000000      0.004407
     -2.70364     -0.00000      9.42840        -0.001963     -0.000000      0.000762
      5.84056     -2.64151      2.18898        -0.001276     -0.000000      0.000923
      3.80571     -2.64151     10.26050         0.001916      0.000000     -0.002239
     -0.53264     -0.00000      2.49833         0.001634      0.000000      0.000076
      0.90823     -2.64151     12.50804        -0.002342     -0.000000     -0.001145
      3.56754     -2.64151      6.25613         0.001276      0.000000     -0.003200
     -3.19660     -0.00000     13.23471         0.000467      0.000000     -0.000643
      7.25198     -2.64151      5.38582         0.001106      0.000000     -0.000527
 -----------------------------------------------------------------------------------
    total drift:                               -0.005222     -0.000965      0.002717
```

The levels, in eV, are:

```
on the mesh  k = 0.4000 0.0000 0.5000  spin 2  highest filled 1.5425  lowest empty 3.8256
on the mesh  k = 0.0000 0.0000 0.0000  spin 1  highest filled 0.6960  lowest empty 3.0884
```

The gap is 3.0884 − 1.5425 = 1.5459 eV.

Step 9:

```
point 1
DAV:  23    -0.306795606935E+03    0.75454E-06   -0.10846E-05  8640   0.493E-02
   1 F= -.30679561E+03 E0= -.30679561E+03  d E =-.172215E-63  mag=    15.0004
  in kB      -6.69751   -51.93029    -5.83173     0.00000     0.00000    -2.11509
  largest force 146.8 meV/Å
point 2
DAV:  16    -0.306845696176E+03    0.27949E-06   -0.40540E-06  6192   0.238E-02
   1 F= -.30684570E+03 E0= -.30684570E+03  d E =-.370184E-12  mag=    15.0000
  in kB      -1.36600   -45.69324    -1.69956     0.00000     0.00000     0.42966
  largest force 138.3 meV/Å
point 3
DAV:  13    -0.306857964496E+03    0.95359E-07   -0.68119E-06  7280   0.434E-02
   1 F= -.30685796E+03 E0= -.30685796E+03  d E =-.111650E-12  mag=    15.0000
  in kB      -2.13226   -43.80113    -1.76027     0.00000     0.00000    -0.34468
  largest force 79.6 meV/Å
point 4
DAV:  14    -0.306868919887E+03    0.83989E-06   -0.28284E-06  6120   0.169E-02
   1 F= -.30686892E+03 E0= -.30686892E+03  d E =-.154498E-15  mag=    15.0000
  in kB      -2.55225   -42.83813    -2.55007     0.00000     0.00000    -0.70110
  largest force 49.9 meV/Å
point 5
DAV:  14    -0.306876291510E+03   -0.21469E-06   -0.40441E-06  6472   0.192E-02
   1 F= -.30687629E+03 E0= -.30687629E+03  d E =-.847893E-63  mag=    15.0000
  in kB      -2.46296   -41.98279    -2.45799     0.00000     0.00000    -0.25369
  largest force 36.4 meV/Å
point 6
DAV:  14    -0.306882761382E+03    0.25376E-06   -0.46504E-06  6128   0.194E-02
   1 F= -.30688276E+03 E0= -.30688276E+03  d E =-.184597E-52  mag=    15.0000
  in kB      -2.31152   -40.79133    -2.36681     0.00000     0.00000    -0.14655
  largest force 35.4 meV/Å
point 7
DAV:  14    -0.306890051641E+03   -0.46338E-06   -0.39582E-06  6768   0.359E-02
   1 F= -.30689005E+03 E0= -.30689005E+03  d E =-.172059E-46  mag=    15.0000
  in kB      -2.11113   -39.47965    -2.12770     0.00000     0.00000    -0.04939
  largest force 36.7 meV/Å
point 8
DAV:  14    -0.306897423664E+03    0.78102E-06   -0.80128E-06  7872   0.472E-02
   1 F= -.30689742E+03 E0= -.30689742E+03  d E =-.265661E-25  mag=    15.0000
  in kB      -2.22981   -38.26612    -2.01377     0.00000     0.00000    -0.05754
  largest force 50.4 meV/Å
point 9
DAV:  14    -0.306906329245E+03   -0.97858E-06   -0.73414E-06  7048   0.356E-02
   1 F= -.30690633E+03 E0= -.30690633E+03  d E =-.374245E-19  mag=    15.0000
  in kB      -2.18672   -37.21800    -1.89159     0.00000     0.00000     0.11633
  largest force 59.2 meV/Å
point 10
DAV:  15    -0.306917165375E+03   -0.73907E-06   -0.60708E-06  6664   0.271E-02
   1 F= -.30691717E+03 E0= -.30691717E+03  d E =-.283403E-17  mag=    15.0000
  in kB      -1.97716   -36.59509    -1.68969     0.00000     0.00000     0.32472
  largest force 75.7 meV/Å
point 11
DAV:  13    -0.306930994867E+03   -0.15686E-06   -0.51490E-06  6400   0.199E-02
   1 F= -.30693099E+03 E0= -.30693099E+03  d E =-.162331E-16  mag=    15.0000
  in kB      -1.65096   -36.13425    -1.33670     0.00000     0.00000     0.27091
  largest force 100.7 meV/Å
point 12
DAV:  14    -0.306946353161E+03   -0.54022E-06   -0.10823E-05  8360   0.224E-02
   1 F= -.30694635E+03 E0= -.30694635E+03  d E =-.379055E-17  mag=    15.0000
  in kB      -1.38612   -36.16670    -1.43747     0.00000     0.00000     0.29136
  largest force 152.4 meV/Å
point 13
DAV:  14    -0.306966213207E+03    0.22377E-06   -0.69643E-06  7520   0.403E-02
   1 F= -.30696621E+03 E0= -.30696621E+03  d E =-.874628E-19  mag=    15.0000
  in kB      -2.24960   -36.70737    -1.78970     0.00000     0.00000     0.25783
  largest force 129.3 meV/Å
point 14
DAV:  16    -0.306976280864E+03    0.58844E-07   -0.12097E-06  5504   0.176E-02
   1 F= -.30697628E+03 E0= -.30697628E+03  d E =-.191069E-39  mag=    15.0000
  in kB      -1.73698   -37.39661    -3.39681     0.00000     0.00000     0.10926
  largest force 162.5 meV/Å
point 15
DAV:  25    -0.306976280186E+03   -0.93269E-06   -0.79983E-06  7248   0.273E-02
   1 F= -.30697628E+03 E0= -.30697628E+03  d E =-.260723E-70  mag=    14.9999
  in kB      -1.77523   -37.42026    -3.41721     0.00000     0.00000     0.11603
  largest force 163.1 meV/Å
point 16
DAV:  13    -0.306995107615E+03    0.76199E-06   -0.48606E-06  6736   0.391E-02
   1 F= -.30699511E+03 E0= -.30699511E+03  d E =-.213007E-46  mag=    15.0000
  in kB      -2.34342   -36.87409    -1.93710     0.00000     0.00000     0.05421
  largest force 57.9 meV/Å
point 17
DAV:  12    -0.306997326296E+03    0.22668E-06   -0.10094E-06  5400   0.197E-02
   1 F= -.30699733E+03 E0= -.30699733E+03  d E =-.795609E-35  mag=    15.0000
  in kB      -1.96702   -37.12130    -2.05510     0.00000     0.00000    -0.01915
  largest force 22.8 meV/Å
point 18
DAV:  10    -0.306998616789E+03   -0.72351E-06   -0.69063E-06  8344   0.336E-02
   1 F= -.30699862E+03 E0= -.30699862E+03  d E =-.923538E-33  mag=    15.0000
  in kB      -1.94675   -37.20904    -2.30345     0.00000     0.00000     0.01818
  largest force 13.7 meV/Å
```

The last point's cell, positions and forces are:

```
  volume of cell :      714.34
      direct lattice vectors                 reciprocal lattice vectors
     0.000000015 -5.441508300  0.000000005     0.053435809 -0.183772576  0.016932738
     9.522132043  2.720754175 -0.521051350     0.106871617  0.000000000  0.033865476
    -4.445712725  0.000000000 14.029642267     0.003969139  0.000000000  0.072535396

 POSITION                                       TOTAL-FORCE (eV/Angst)
 -----------------------------------------------------------------------------------
      1.70673      0.00000      4.78611        -0.002186     -0.000000      0.001242
      4.04936      0.00000      0.75231         0.002519      0.000000      0.001735
      5.47452      0.00000      7.00691         0.001935      0.000000      0.000882
     -2.29728     -2.72075     10.97831         0.002306     -0.000000     -0.008483
      7.79747      0.00000      3.21855        -0.000251     -0.000000     -0.004090
      2.56127      0.00000     10.93373        -0.001148     -0.000000     -0.009753
     -0.65471      0.00000      8.12416        -0.005522     -0.000000     -0.003654
      1.88209     -2.72075      8.29774         0.002348      0.000000      0.000670
      0.38265     -2.72075      0.47337        -0.001049     -0.000000     -0.000587
      6.92576     -2.72075      0.04572         0.008089      0.000000      0.000545
     -0.60843     -2.72075      8.22198        -0.011825     -0.000000      0.006914
      2.04999      0.00000      8.51003         0.003578      0.000000      0.003648
      2.99138      0.00000     13.45924        -0.008163     -0.000000     -0.003490
      2.03219     -2.72075      2.29946         0.004675      0.000000      0.007328
      6.45082     -2.72075      8.69994        -0.001750      0.000000      0.005732
      5.62530     -2.72075      2.30182         0.003749      0.000000     -0.002132
      3.27417     -2.72075     10.68051         0.001236      0.000000      0.001526
     -0.42252      0.00000      2.03841         0.000899      0.000000      0.001533
      0.23553     -2.72075     12.78410        -0.006828     -0.000000      0.003931
      3.29989     -2.72075      6.04126        -0.003570     -0.000000     -0.001037
     -3.07037      0.00000     13.10688        -0.002058     -0.000000     -0.005243
     -1.40435      0.00000      5.62943         0.013015      0.000000      0.002782
 -----------------------------------------------------------------------------------
    total drift:                                0.008586     -0.000412     -0.005256
```

The levels, in eV, are:

```
on the mesh  k = 0.4000 0.5000 0.5000  spin 1  highest filled 1.9399  lowest empty 4.3604
on the mesh  k = 0.0000 0.0000 0.0000  spin 1  highest filled 1.0289  lowest empty 3.1266
```

The gap is 3.1266 − 1.9399 = 1.1867 eV.

The table follows the longest of each kind of bond that the unstrained crystal has, which are the contacts within 1.2 times an atom's nearest distance and under 1 Å longer than the sum of the covalent radii, or else under 1.1 times that sum, counting only a cation's distances to anions. Together, the steps are:

| strain (%) | stress (GPa) | energy (meV/atom) | volume (Å³/atom) | space group | gap on the mesh (eV) | cell's moment (μB) | largest atom's moment (μB) | longest K–Br (Å) | longest K–Se (Å) | longest Mn–Br (Å) | longest Mn–Se (Å) |
| --- | --- | --- | --- | --- | --- | --- | --- | --- | --- | --- | --- |
| 0.00 | -0.020 | 0.00 | 29.723 | Cm | 2.407 | 15.00 | 4.51 | 3.518 | 3.428 | 3.004 | 2.736 |
| 3.00 | 0.939 | 2.64 | 30.082 | Cm | 2.515 | 15.00 | 4.52 | 3.523 | 3.474 | 3.052 | 2.711 |
| 6.09 | 1.798 | 10.37 | 30.412 | Cm | 2.614 | 15.00 | 4.53 | 3.572 | 3.530 | 3.105 | 2.686 |
| 9.27 | 2.531 | 22.71 | 30.731 | Cm | 2.486 | 15.00 | 4.53 | 3.633 | 3.587 | 3.170 | 2.659 |
| 12.55 | 3.117 | 38.94 | 31.071 | Cm | 2.283 | 15.00 | 4.52 | 3.724 | 3.637 | 3.234 | 2.648 |
| 15.93 | 3.462 | 58.12 | 31.528 | Cm | 2.129 | 15.00 | 4.51 | 3.972 | 3.689 | 3.322 | 2.681 |
| 19.41 | 3.753 | 79.39 | 32.002 | Cm | 1.927 | 15.00 | 4.50 | 4.248 | 3.804 | 3.413 | 2.712 |
| 22.99 | 3.995 | 102.58 | 32.513 | Cm | 1.734 | 15.00 | 4.49 | 4.405 | 3.910 | 3.514 | 2.745 |
| 26.68 | 4.168 | 127.42 | 32.890 | Cm | 1.546 | 15.00 | 4.48 | 4.600 | 4.027 | 3.608 | 2.786 |
| 30.48 | 3.486 | 146.46 | 32.470 | Cm | 1.187 | 15.00 | 4.46 | 5.073 | 5.692 | 4.029 | 2.836 |

In the relaxed steps the other five stresses stay within 0.016 GPa of the unstrained cell's. The first step's rise in stress over its strain is 31.9 GPa, where the elastic tensor, calculated separately, gives 34.0 for a very small one. The work of a step is the mean of stress times volume at its two ends, times its logarithmic strain, summed over the components. Up to step 8 that comes to 126.9 meV per atom, against a rise in energy of 127.4.

The highest stress is 4.17 GPa, at step 8, so the peak lies at a strain between 23.0 and 30.5%. If the curve bends downwards, no step rises by more than the one before it, so the peak is at most 2 × 4.168 − 3.995 = 4.34 GPa. The strength is then 4.17 to 4.34 GPa. At step 9 the bond that has stretched most in proportion, which need not be the longest, is K–Se, from 3.42 Å at rest to 5.69. By the last relaxed step a new bond has formed, K–Br, from 5.64 Å at rest to 3.22, so the structure is rearranging and not only stretching. A contact that was no bond at rest counts as a new one once it comes from beyond 1.25 to within 1.15 times its atom's nearest distance at rest, or from beyond 1.5 to within 1.2, if it is then under 1 Å longer than the sum of the covalent radii.

### The pull along [1 0 0]

In Cartesian axes the pull is along (1.00, 0.00, 0.00). Each step adds a strain of 3% to the last cell. Step 5, where the stress falls, started without a guess.

Step 1:

```
point 1
DAV:  26    -0.310166296422E+03   -0.40711E-06   -0.10284E-06  5376   0.245E-02
   1 F= -.31016630E+03 E0= -.31016630E+03  d E =-.689457E-26  mag=    15.0000
  in kB     -11.16410    -1.85758    -2.01193    -0.00000    -0.00000    -0.10222
  largest force 19.1 meV/Å
point 2
DAV:  11    -0.310167092816E+03   -0.69683E-06   -0.24793E-06  6048   0.227E-02
   1 F= -.31016709E+03 E0= -.31016709E+03  d E =-.498849E-18  mag=    15.0000
  in kB     -11.14378    -2.37226    -2.37792     0.00000    -0.00000     0.03587
  largest force 12.3 meV/Å
point 3
DAV:   9    -0.310167154945E+03    0.74750E-06   -0.31833E-06  6448   0.248E-02
   1 F= -.31016715E+03 E0= -.31016715E+03  d E =-.242796E-15  mag=    15.0000
  in kB     -11.14293    -2.36997    -2.39793     0.00000    -0.00000    -0.00281
  largest force 20.7 meV/Å
point 4
DAV:  11    -0.310167229980E+03    0.11974E-06   -0.11023E-06  4848   0.162E-02
   1 F= -.31016723E+03 E0= -.31016723E+03  d E =-.129354E-13  mag=    15.0000
  in kB     -11.14032    -2.33511    -2.36691     0.00000    -0.00000    -0.00531
  largest force 15.4 meV/Å
point 5
DAV:   9    -0.310167181458E+03   -0.67849E-06   -0.78065E-07  5176   0.148E-02
   1 F= -.31016718E+03 E0= -.31016718E+03  d E =-.437573E-12  mag=    15.0000
  in kB     -11.10800    -2.27692    -2.31833    -0.00000    -0.00000    -0.07631
  largest force 17.9 meV/Å
point 6
DAV:   8    -0.310167232730E+03   -0.34079E-06   -0.98042E-07  5000   0.202E-02
   1 F= -.31016723E+03 E0= -.31016723E+03  d E =-.194140E-11  mag=    15.0000
  in kB     -11.14864    -2.31062    -2.36323    -0.00000    -0.00000    -0.05097
  largest force 4.7 meV/Å
```

The last point's cell, positions and forces are:

```
  volume of cell :      663.92
      direct lattice vectors                 reciprocal lattice vectors
     0.000000000 -4.143939154 -0.000000000     0.044674016 -0.241316285  0.013876943
    11.189671079  2.071969577  0.008103601     0.089348032 -0.000000000  0.027753886
    -4.446566777  0.000000000 14.314823716    -0.000050580 -0.000000000  0.069841942

 POSITION                                       TOTAL-FORCE (eV/Angst)
 -----------------------------------------------------------------------------------
      2.13030     -0.00000      4.97587         0.001901     -0.000000     -0.001922
      4.93941     -0.00000      1.09488        -0.001027      0.000000      0.000888
      6.19588      0.00000      8.30058         0.000687     -0.000000     -0.000680
     -0.74238     -2.07197     11.34608        -0.000194      0.000000      0.002377
      8.97143     -0.00000      4.14662        -0.001303     -0.000000     -0.001629
      3.54813     -0.00000     11.63384        -0.000407     -0.000000     -0.001347
     -1.22693      0.00000      7.52920         0.001466     -0.000000     -0.001537
      1.90892     -2.07197      8.49111        -0.001031     -0.000000     -0.000942
      0.82587     -2.07197      0.72842        -0.003176     -0.000000     -0.001330
      8.67948     -2.07197      0.55446         0.000715     -0.000000     -0.000198
      0.01133     -2.07197      6.71204         0.000206      0.000000      0.000507
      1.59184      0.00000      9.94771         0.001578      0.000000      0.002110
      5.21651      0.00000     13.81691         0.003185      0.000000      0.003417
      2.84421     -2.07197      2.47188         0.001457      0.000000      0.000479
     -2.53069      0.00000      9.70934        -0.001973      0.000000      0.000928
      7.04005     -2.07197      2.51011        -0.000687      0.000000      0.002393
      4.91227     -2.07197     10.61993         0.000755     -0.000000     -0.001089
     -0.27056      0.00000      2.42309        -0.001728      0.000000     -0.000032
      2.01568     -2.07197     13.16883        -0.001155      0.000000      0.001039
      3.89925     -2.07197      6.85591         0.000817     -0.000000     -0.001535
     -2.43657      0.00000     13.66145         0.001508      0.000000      0.000409
      7.73292     -2.07197      6.20547        -0.001594     -0.000000     -0.002305
 -----------------------------------------------------------------------------------
    total drift:                                0.002411     -0.000270     -0.011735
```

The levels, in eV, are:

```
on the mesh  k = 0.0000 0.5000 0.5000  spin 2  highest filled 1.7533  lowest empty 4.2502
on the mesh  k = 0.0000 0.0000 0.0000  spin 1  highest filled 1.6341  lowest empty 4.0874
```

The gap is 4.0874 − 1.7533 = 2.3341 eV.

Step 2:

```
point 1
DAV:  23    -0.310009800183E+03   -0.55716E-06   -0.34724E-06  6056   0.278E-02
   1 F= -.31000980E+03 E0= -.31000980E+03  d E =-.202230E-24  mag=    14.9998
  in kB     -18.80445    -1.94143    -2.03055    -0.00000    -0.00000    -0.15086
  largest force 23.0 meV/Å
point 2
DAV:  11    -0.310010260239E+03    0.10943E-05   -0.35837E-06  6928   0.277E-02
   1 F= -.31001026E+03 E0= -.31001026E+03  d E =-.168882E-19  mag=    15.0000
  in kB     -18.75322    -2.20935    -2.23084     0.00000    -0.00000     0.04433
  largest force 22.7 meV/Å
point 3
DAV:  12    -0.310010919218E+03    0.37362E-06   -0.43339E-07  4960   0.117E-02
   1 F= -.31001092E+03 E0= -.31001092E+03  d E =-.470165E-15  mag=    15.0000
  in kB     -18.72866    -2.25066    -2.29180     0.00000    -0.00000     0.00043
  largest force 8.0 meV/Å
```

The last point's cell, positions and forces are:

```
  volume of cell :      674.85
      direct lattice vectors                 reciprocal lattice vectors
     0.000000000 -4.122416456 -0.000000000     0.043363339 -0.242576171  0.013958436
    11.525346432  2.061208228  0.015940093     0.086726677 -0.000000000  0.027916871
    -4.570064858  0.000000000 14.197384049    -0.000097372 -0.000000000  0.070404167

 POSITION                                       TOTAL-FORCE (eV/Angst)
 -----------------------------------------------------------------------------------
      2.13609      0.00000      4.92805         0.000961     -0.000000     -0.007956
      5.08798      0.00000      1.15013        -0.000577     -0.000000     -0.000256
      6.37238      0.00000      8.21273        -0.001703      0.000000      0.001956
     -0.69683     -2.06121     11.25027         0.003937      0.000000      0.002726
      9.27536      0.00000      4.11519        -0.003202      0.000000      0.000892
      3.66707     -0.00000     11.53647        -0.001265      0.000000      0.000673
     -1.26683      0.00000      7.48333         0.001473      0.000000      0.001174
      1.96178     -2.06121      8.41146         0.001438     -0.000000     -0.003616
      0.82321     -2.06121      0.70951        -0.001237     -0.000000     -0.004360
      8.93653     -2.06121      0.53799        -0.004365      0.000000      0.001509
      0.00594     -2.06121      6.68360         0.000075     -0.000000     -0.001106
      1.67515      0.00000      9.88546        -0.001174      0.000000      0.001115
      5.38388     -0.00000     13.70051         0.001218      0.000000      0.000614
      2.89498     -2.06121      2.43503         0.002679     -0.000000     -0.001072
     -2.55867      0.00000      9.66571         0.001221      0.000000      0.001391
      7.30039     -2.06121      2.50115        -0.001973     -0.000000     -0.000588
      5.04094     -2.06121     10.50226        -0.001058      0.000000      0.003074
     -0.27232      0.00000      2.40507        -0.000381     -0.000000     -0.002280
      2.12745     -2.06121     13.07489         0.002116      0.000000      0.004483
      3.96094     -2.06121      6.77763         0.000001     -0.000000     -0.002568
     -2.54290      0.00000     13.54668         0.002111      0.000000      0.004264
      8.00980     -2.06121      6.18387        -0.000295     -0.000000     -0.000070
 -----------------------------------------------------------------------------------
    total drift:                               -0.006630     -0.000113      0.004695
```

The levels, in eV, are:

```
on the mesh  k = 0.0000 0.0000 0.0000  spin 2  highest filled 1.6944  lowest empty 4.1684
on the mesh  k = 0.0000 0.0000 0.0000  spin 1  highest filled 1.5883  lowest empty 3.9478
```

The gap is 3.9478 − 1.6944 = 2.2534 eV.

Step 3:

```
point 1
DAV:  24    -0.309763861467E+03   -0.27013E-06   -0.24894E-06  5792   0.211E-02
   1 F= -.30976386E+03 E0= -.30976386E+03  d E =-.240339E-11  mag=    15.0005
  in kB     -23.99863    -1.82899    -1.72314     0.00000     0.00000    -0.08947
  largest force 39.5 meV/Å
point 2
DAV:  11    -0.309766013055E+03   -0.27356E-06   -0.10454E-05  8832   0.418E-02
   1 F= -.30976601E+03 E0= -.30976601E+03  d E =-.286029E-65  mag=    15.0000
  in kB     -24.38123    -2.20244    -2.30310     0.00000     0.00000     0.00614
  largest force 33.1 meV/Å
point 3
DAV:  13    -0.309766530059E+03    0.43221E-06   -0.51586E-07  4952   0.107E-02
   1 F= -.30976653E+03 E0= -.30976653E+03  d E =-.173210E-42  mag=    15.0000
  in kB     -24.30936    -2.20153    -2.24515     0.00000     0.00000    -0.00492
  largest force 8.9 meV/Å
```

The last point's cell, positions and forces are:

```
  volume of cell :      686.58
      direct lattice vectors                 reciprocal lattice vectors
    -0.000000009 -4.107872793 -0.000000003     0.042074965 -0.243434997  0.014003972
    11.871081072  2.053936372  0.037466221     0.084149931 -0.000000000  0.028007944
    -4.681158965  0.000000000 14.064552649    -0.000224165 -0.000000000  0.071026123

 POSITION                                       TOTAL-FORCE (eV/Angst)
 -----------------------------------------------------------------------------------
      2.15553     -0.00000      4.85590         0.001511     -0.000000     -0.003440
      5.25813     -0.00000      1.24350         0.001929     -0.000000     -0.002713
      6.55727     -0.00000      8.11247         0.000353     -0.000000      0.001281
     -0.61811     -2.05394     11.14305         0.005032     -0.000000      0.003186
      9.60177     -0.00000      4.09328        -0.003232      0.000000      0.000542
      3.81549     -0.00000     11.43358        -0.002172      0.000000      0.001656
     -1.26575     -0.00000      7.42702         0.002682     -0.000000     -0.001405
      2.04992     -2.05394      8.32340        -0.000916      0.000000     -0.002885
      0.79442     -2.05394      0.68271        -0.008182      0.000000     -0.003589
      9.14519     -2.05394      0.53497        -0.001663     -0.000000      0.007843
      0.03518     -2.05394      6.64808         0.001001     -0.000000     -0.001370
      1.79877     -0.00000      9.81288        -0.001593      0.000000      0.000813
      5.52048     -0.00000     13.59909         0.002945     -0.000000      0.000576
      2.94930     -2.05394      2.37180         0.003581     -0.000000      0.000474
     -2.52860     -0.00000      9.61661         0.000253      0.000000     -0.000908
      7.55466     -2.05394      2.53502        -0.003816      0.000000     -0.000453
      5.19880     -2.05394     10.38849        -0.002606      0.000000      0.001734
     -0.27635     -0.00000      2.38845         0.000704      0.000000     -0.002279
      2.22351     -2.05394     12.99050         0.003881     -0.000000      0.001930
      4.04408     -2.05394      6.68023        -0.000452      0.000000     -0.002513
     -2.71762     -0.00000     13.39864         0.002014     -0.000000      0.003188
      8.33058     -2.05394      6.18135        -0.001251      0.000000     -0.001668
 -----------------------------------------------------------------------------------
    total drift:                                0.015911     -0.000128     -0.002568
```

The levels, in eV, are:

```
on the mesh  k = 0.0000 0.0000 0.0000  spin 2  highest filled 1.6137  lowest empty 4.1036
on the mesh  k = 0.0000 0.0000 0.0000  spin 1  highest filled 1.5281  lowest empty 3.8114
```

The gap is 3.8114 − 1.6137 = 2.1977 eV.

Step 4:

```
point 1
DAV:  23    -0.309399286370E+03    0.33145E-06   -0.64389E-06  6944   0.310E-02
   1 F= -.30939929E+03 E0= -.30939929E+03  d E =-.300225E-40  mag=    15.0004
  in kB     -37.16401    -6.72968    -7.62680     0.00000    -0.00000     0.54716
  largest force 223.4 meV/Å
point 2
DAV:  16    -0.309461752602E+03    0.33979E-06   -0.40251E-06  6528   0.270E-02
   1 F= -.30946175E+03 E0= -.30946175E+03  d E =-.367725E-29  mag=    15.0000
  in kB     -26.81765    -1.75029    -1.28220    -0.00000    -0.00000    -0.01671
  largest force 82.3 meV/Å
point 3
DAV:  12    -0.309466702246E+03   -0.96407E-06   -0.74098E-06  7376   0.594E-02
   1 F= -.30946670E+03 E0= -.30946670E+03  d E =-.113788E-28  mag=    15.0000
  in kB     -26.68087    -1.62642    -1.83702    -0.00000    -0.00000    -0.25625
  largest force 66.5 meV/Å
point 4
DAV:  17    -0.309470288917E+03   -0.24033E-06   -0.27379E-06  5904   0.187E-02
   1 F= -.30947029E+03 E0= -.30947029E+03  d E =-.110161E-29  mag=    15.0000
  in kB     -26.48709    -2.34995    -2.50454     0.00000    -0.00000     0.15797
  largest force 44.1 meV/Å
point 5
DAV:  14    -0.309471907739E+03    0.76543E-08   -0.33824E-06  5872   0.213E-02
   1 F= -.30947191E+03 E0= -.30947191E+03  d E =-.182005E-31  mag=    15.0000
  in kB     -25.73662    -2.41422    -2.51111     0.00000    -0.00000     0.05750
  largest force 22.6 meV/Å
point 6
DAV:  16    -0.309470801894E+03    0.93492E-06   -0.56776E-06  6720   0.183E-02
   1 F= -.30947080E+03 E0= -.30947080E+03  d E =-.184138E-38  mag=    15.0000
  in kB     -23.87446    -2.31456    -2.16659     0.00000    -0.00000    -0.05484
  largest force 41.2 meV/Å
point 7
DAV:  13    -0.309472751987E+03   -0.59208E-06   -0.12403E-06  5368   0.207E-02
   1 F= -.30947275E+03 E0= -.30947275E+03  d E =-.189386E-34  mag=    15.0000
  in kB     -24.33504    -2.07363    -2.00512    -0.00000    -0.00000    -0.26310
  largest force 16.2 meV/Å
point 8
DAV:  19    -0.309465583219E+03    0.32000E-06   -0.81669E-07  5112   0.162E-02
   1 F= -.30946558E+03 E0= -.30946558E+03  d E =-.332195E-22  mag=    15.0000
  in kB     -27.09942    -1.86400    -2.15032     0.00000    -0.00000     0.00425
  largest force 64.9 meV/Å
point 9
DAV:  17    -0.309473120726E+03   -0.15940E-06   -0.97611E-07  5312   0.197E-02
   1 F= -.30947312E+03 E0= -.30947312E+03  d E =-.146198E-30  mag=    15.0000
  in kB     -25.22318    -2.14348    -2.20807     0.00000    -0.00000    -0.12766
  largest force 20.9 meV/Å
point 10
DAV:  12    -0.309473412951E+03    0.16986E-06   -0.17960E-06  5512   0.139E-02
   1 F= -.30947341E+03 E0= -.30947341E+03  d E =-.223198E-30  mag=    15.0000
  in kB     -25.10613    -2.16213    -2.22863     0.00000    -0.00000    -0.06811
  largest force 5.8 meV/Å
```

The last point's cell, positions and forces are:

```
  volume of cell :      698.36
      direct lattice vectors                 reciprocal lattice vectors
    -0.000000000 -4.105182788 -0.000000000     0.040778023 -0.243594512  0.013958824
    12.227322799  2.052591394  0.099861970     0.081556045 -0.000000000  0.027917647
    -4.749269878  0.000000000 13.874079805    -0.000587019 -0.000000000  0.071875908

 POSITION                                       TOTAL-FORCE (eV/Angst)
 -----------------------------------------------------------------------------------
      2.19242      0.00000      4.71028        -0.002714     -0.000000     -0.000277
      5.46499      0.00000      1.38941         0.000906      0.000000      0.000990
      6.62372     -0.00000      7.88189        -0.000931      0.000000      0.000053
     -0.38551     -2.05259     10.99759         0.000711      0.000000      0.000715
      9.92789      0.00000      4.12178         0.000776      0.000000      0.001576
      4.06668     -0.00000     11.30639        -0.003961      0.000000      0.000014
     -1.17548      0.00000      7.35693        -0.005842      0.000000      0.000008
      2.20314     -2.05259      8.18663         0.000655     -0.000000     -0.004638
      0.70403     -2.05259      0.66472         0.003333     -0.000000     -0.003957
      9.26496     -2.05259      0.58699         0.002135     -0.000000     -0.001297
      0.13700     -2.05259      6.57734         0.001702     -0.000000     -0.003094
      2.05547      0.00000      9.69122         0.001640      0.000000      0.003724
      5.62208      0.00000     13.52314         0.000453      0.000000      0.001529
      3.01685     -2.05259      2.24490         0.001703      0.000000      0.001635
     -2.31149      0.00000      9.58482         0.001182      0.000000      0.000927
      7.77794     -2.05259      2.66302        -0.001562     -0.000000     -0.000727
      5.45928     -2.05259     10.26682         0.000561     -0.000000     -0.000963
     -0.30210      0.00000      2.40579         0.001421     -0.000000     -0.000096
      2.30724     -2.05259     12.91319         0.000706     -0.000000     -0.000160
      4.17604     -2.05259      6.50056        -0.002350      0.000000      0.002045
     -3.03083      0.00000     13.17261        -0.001286      0.000000      0.003340
      8.71457     -2.05259      6.26388         0.000761     -0.000000     -0.001348
 -----------------------------------------------------------------------------------
    total drift:                               -0.004877     -0.000133      0.002426
```

The levels, in eV, are:

```
on the mesh  k = 0.0000 0.0000 0.0000  spin 2  highest filled 1.4611  lowest empty 4.0149
on the mesh  k = 0.0000 0.0000 0.0000  spin 1  highest filled 1.4216  lowest empty 3.7061
```

The gap is 3.7061 − 1.4611 = 2.2450 eV.

Step 5:

```
point 1
DAV:  24    -0.309094047907E+03    0.10909E-05   -0.65397E-06  6960   0.226E-02
   1 F= -.30909405E+03 E0= -.30909405E+03  d E =-.138655E-12  mag=    15.0002
  in kB     -37.12397    -6.57766    -7.53092     0.00000    -0.00000     0.26862
  largest force 207.8 meV/Å
point 2
DAV:  17    -0.309166809234E+03   -0.78360E-06   -0.10203E-06  5456   0.161E-02
   1 F= -.30916681E+03 E0= -.30916681E+03  d E =-.400849E-49  mag=    15.0000
  in kB     -26.98966    -1.90975    -1.59597     0.00000    -0.00000     0.27333
  largest force 89.8 meV/Å
point 3
DAV:  12    -0.309183881744E+03    0.41653E-06   -0.10129E-05  7968   0.744E-02
   1 F= -.30918388E+03 E0= -.30918388E+03  d E =-.866673E-55  mag=    15.0000
  in kB     -24.97973    -1.50995    -1.65863     0.00000    -0.00000    -0.05579
  largest force 76.8 meV/Å
point 4
DAV:  18    -0.309193404573E+03   -0.10602E-05   -0.14219E-06  5440   0.172E-02
   1 F= -.30919340E+03 E0= -.30919340E+03  d E =-.517094E-52  mag=    15.0000
  in kB     -22.68703    -2.32342    -2.09787     0.00000    -0.00000     0.38266
  largest force 75.5 meV/Å
point 5
DAV:  12    -0.309203738819E+03    0.83895E-06   -0.44297E-06  6616   0.571E-02
   1 F= -.30920374E+03 E0= -.30920374E+03  d E =-.979025E-46  mag=    15.0000
  in kB     -22.32024    -2.66232    -2.63456     0.00000    -0.00000    -0.19007
  largest force 93.1 meV/Å
point 6
DAV:  15    -0.309218825373E+03    0.73850E-06   -0.20990E-06  5664   0.247E-02
   1 F= -.30921883E+03 E0= -.30921883E+03  d E =-.161326E-48  mag=    15.0000
  in kB     -21.17239    -2.44768    -1.77963    -0.00000    -0.00000    -0.30068
  largest force 51.4 meV/Å
point 7
DAV:  17    -0.309241363665E+03   -0.10325E-07   -0.22967E-06  5872   0.178E-02
   1 F= -.30924136E+03 E0= -.30924136E+03  d E =-.107952E-58  mag=    15.0000
  in kB     -20.03010    -2.07576    -1.71150    -0.00000    -0.00000    -0.42951
  largest force 65.5 meV/Å
point 8
DAV:  16    -0.309261824958E+03    0.46205E-06   -0.91621E-07  5376   0.147E-02
   1 F= -.30926182E+03 E0= -.30926182E+03  d E =-.182516E-66  mag=    15.0000
  in kB     -19.41243    -1.93336    -1.91900    -0.00000    -0.00000    -0.23586
  largest force 55.0 meV/Å
point 9
DAV:  15    -0.309277997265E+03   -0.97840E-06   -0.13145E-06  5520   0.264E-02
   1 F= -.30927800E+03 E0= -.30927800E+03  d E =-.196510E-66  mag=    15.0000
  in kB     -18.77029    -2.26505    -2.11049    -0.00000    -0.00000     0.04883
  largest force 50.5 meV/Å
point 10
DAV:  14    -0.309276419731E+03    0.84592E-06   -0.64584E-06  7360   0.636E-02
   1 F= -.30927642E+03 E0= -.30927642E+03  d E =-.184479E-69  mag=    15.0000
  in kB     -18.59655    -2.16453    -1.73589    -0.00000    -0.00000     0.51477
  largest force 126.2 meV/Å
point 11
DAV:  15    -0.309274733938E+03    0.83335E-06   -0.11462E-06  5432   0.292E-02
   1 F= -.30927473E+03 E0= -.30927473E+03  d E =-.191571E-49  mag=    15.0000
  in kB     -18.27997    -2.18753    -2.73048    -0.00000    -0.00000    -0.15462
  largest force 203.6 meV/Å
point 12
DAV:  15    -0.309284700608E+03   -0.64309E-06   -0.25164E-06  5944   0.197E-02
   1 F= -.30928470E+03 E0= -.30928470E+03  d E =-.722448E-62  mag=    15.0000
  in kB     -18.55851    -2.11860    -2.09982    -0.00000    -0.00000     0.23633
  largest force 34.5 meV/Å
point 13
DAV:  11    -0.309285270631E+03   -0.11513E-06   -0.51895E-06  7360   0.331E-02
   1 F= -.30928527E+03 E0= -.30928527E+03  d E =-.317671E-62  mag=    15.0000
  in kB     -18.55108    -2.25907    -1.82830    -0.00000    -0.00000     0.21986
  largest force 49.8 meV/Å
point 14
DAV:  11    -0.309287298331E+03    0.83411E-06   -0.18792E-06  5592   0.227E-02
   1 F= -.30928730E+03 E0= -.30928730E+03  d E =-.822864E-60  mag=    15.0000
  in kB     -18.85145    -2.10179    -2.18756    -0.00000    -0.00000     0.04149
  largest force 39.4 meV/Å
point 15
DAV:  10    -0.309287285678E+03    0.56157E-06   -0.53747E-06  6520   0.310E-02
   1 F= -.30928729E+03 E0= -.30928729E+03  d E =-.117955E-58  mag=    15.0000
  in kB     -18.61663    -2.05017    -2.32628    -0.00000    -0.00000     0.21247
  largest force 54.4 meV/Å
point 16
DAV:  11    -0.309287782744E+03    0.28232E-06   -0.15916E-06  5760   0.162E-02
   1 F= -.30928778E+03 E0= -.30928778E+03  d E =-.370013E-60  mag=    15.0000
  in kB     -18.71787    -2.09799    -2.14437    -0.00000    -0.00000     0.13190
  largest force 14.4 meV/Å
point 17
DAV:   8    -0.309287833366E+03   -0.47254E-06   -0.48407E-06  7216   0.341E-02
   1 F= -.30928783E+03 E0= -.30928783E+03  d E =-.564311E-60  mag=    15.0000
  in kB     -18.63853    -2.07242    -2.09337    -0.00000    -0.00000     0.14617
  largest force 24.1 meV/Å
point 18
DAV:  11    -0.309287940997E+03    0.21497E-06   -0.69686E-07  4608   0.151E-02
   1 F= -.30928794E+03 E0= -.30928794E+03  d E =-.112914E-60  mag=    15.0000
  in kB     -18.74648    -2.12107    -2.16714    -0.00000    -0.00000     0.17691
  largest force 9.2 meV/Å
```

The last point's cell, positions and forces are:

```
  volume of cell :      714.52
      direct lattice vectors                 reciprocal lattice vectors
     0.000000000 -4.095282372 -0.000000000     0.039895763 -0.244183406  0.014840143
    12.592425589  2.047641186 -0.160673934     0.079791526 -0.000000000  0.029680285
    -5.178462862  0.000000000 13.921613319     0.000920900 -0.000000000  0.072173305

 POSITION                                       TOTAL-FORCE (eV/Angst)
 -----------------------------------------------------------------------------------
      2.01726      0.00000      4.65077        -0.000312      0.000000      0.000209
      5.21348     -0.00000      1.43519         0.002767     -0.000000     -0.000540
      6.78647      0.00000      7.43246         0.001979      0.000000     -0.000112
     -0.01666     -2.04764     10.44669        -0.000603      0.000000      0.007018
     10.00727      0.00000      3.78818         0.001054      0.000000      0.002697
      4.66405      0.00000     10.96396         0.009183      0.000000     -0.000003
     -1.20171      0.00000      7.43197         0.002852      0.000000      0.004009
      2.52104     -2.04764      8.05487         0.007482     -0.000000      0.000111
      0.36944     -2.04764      0.75543        -0.004914     -0.000000     -0.000952
      8.85891     -2.04764      0.24469        -0.006699     -0.000000     -0.005076
      0.21604     -2.04764      6.80771        -0.000984      0.000000      0.000801
      2.55907      0.00000      9.57554         0.000327      0.000000      0.000148
      5.05341      0.00000     13.49221        -0.000084     -0.000000     -0.006292
      2.74567     -2.04764      2.21854        -0.000069     -0.000000     -0.000774
     -2.24075      0.00000      9.71179         0.000408     -0.000000     -0.001786
      7.78974     -2.04764      2.58941        -0.001740      0.000000      0.002625
      6.05146     -2.04764     10.01982         0.003078     -0.000000     -0.000906
     -0.53546      0.00000      2.55535        -0.001090     -0.000000     -0.000673
      1.33315     -2.04764     13.15890        -0.005542     -0.000000     -0.001816
      4.31549     -2.04764      6.21192        -0.001255      0.000000      0.000635
     -4.05633      0.00000     13.22875        -0.003695      0.000000      0.000723
      9.07460     -2.04764      6.10286        -0.002143     -0.000000     -0.000046
 -----------------------------------------------------------------------------------
    total drift:                               -0.001005     -0.000040     -0.008726
```

The levels, in eV, are:

```
on the mesh  k = 0.0000 0.0000 0.0000  spin 1  highest filled 1.1704  lowest empty 3.5683
```

The gap is 3.5683 − 1.1704 = 2.3979 eV.

The table follows the longest of each kind of bond that the unstrained crystal has, which are the contacts within 1.2 times an atom's nearest distance and under 1 Å longer than the sum of the covalent radii, or else under 1.1 times that sum, counting only a cation's distances to anions. Together, the steps are:

| strain (%) | stress (GPa) | energy (meV/atom) | volume (Å³/atom) | space group | gap on the mesh (eV) | cell's moment (μB) | largest atom's moment (μB) | longest K–Br (Å) | longest K–Se (Å) | longest Mn–Br (Å) | longest Mn–Se (Å) |
| --- | --- | --- | --- | --- | --- | --- | --- | --- | --- | --- | --- |
| 0.00 | -0.024 | 0.00 | 29.723 | Cm | 2.407 | 15.00 | 4.51 | 3.518 | 3.428 | 3.004 | 2.736 |
| 3.00 | 0.862 | 2.44 | 30.178 | Cm | 2.334 | 15.00 | 4.51 | 3.539 | 3.435 | 3.000 | 2.748 |
| 6.09 | 1.624 | 9.54 | 30.675 | Cm | 2.253 | 15.00 | 4.52 | 3.624 | 3.445 | 2.998 | 2.762 |
| 9.27 | 2.187 | 20.65 | 31.208 | Cm | 2.198 | 15.00 | 4.52 | 3.808 | 3.469 | 3.094 | 2.756 |
| 12.55 | 2.270 | 33.97 | 31.744 | Cm | 2.245 | 15.00 | 4.51 | 4.291 | 3.531 | 3.280 | 2.792 |
| 15.91 | 1.640 | 42.40 | 32.478 | Cm | 2.398 | 15.00 | 4.50 | 5.315 | 4.002 | 4.484 | 2.916 |

In the relaxed steps the other five stresses stay within 0.019 GPa of the unstrained cell's. The first step's rise in stress over its strain is 29.5 GPa, where the elastic tensor, calculated separately, gives 31.9 for a very small one. The work of a step is the mean of stress times volume at its two ends, times its logarithmic strain, summed over the components. Up to step 4 that comes to 33.4 meV per atom, against a rise in energy of 34.0.

The highest stress is 2.27 GPa, at step 4, so the peak lies at a strain between 9.3 and 15.9%. If the curve bends downwards, no step rises by more than the one before it, so the peak is at most 2 × 2.187 − 1.624 = 2.75 GPa. The strength is then 2.27 to 2.75 GPa. At step 5 the bond that has stretched most in proportion, which need not be the longest, is K–Br, from 3.49 Å at rest to 5.32. By the last relaxed step a new bond has formed, K–Se, from 4.77 Å at rest to 3.65, so the structure is rearranging and not only stretching. A contact that was no bond at rest counts as a new one once it comes from beyond 1.25 to within 1.15 times its atom's nearest distance at rest, or from beyond 1.5 to within 1.2, if it is then under 1 Å longer than the sum of the covalent radii.

### The shear on (0 0 −1) along [0 −1 0]

In Cartesian axes the plane's normal is (0.00, 0.00, -1.00), and the side that it faces slides along (0.00, -1.00, 0.00). Each step adds a strain of 4% to the last cell.

Step 1:

```
point 1
DAV:  23    -0.310176785324E+03    0.63665E-09   -0.27785E-06  5832   0.286E-02
   1 F= -.31017679E+03 E0= -.31017679E+03  d E =-.332922E-11  mag=    15.0001
  in kB      -2.35070    -2.51757    -2.45538    -0.01082    -4.76772     0.02983
  largest force 48.6 meV/Å
point 2
DAV:  14    -0.310178102227E+03    0.10008E-05   -0.99690E-07  5408   0.185E-02
   1 F= -.31017810E+03 E0= -.31017810E+03  d E =-.121069E-50  mag=    15.0000
  in kB      -2.16937    -1.98398    -2.21487    -0.02000    -5.19740    -0.11093
  largest force 33.5 meV/Å
point 3
DAV:  13    -0.310179309133E+03   -0.82809E-06   -0.57534E-07  5248   0.148E-02
   1 F= -.31017931E+03 E0= -.31017931E+03  d E =-.698496E-46  mag=    15.0000
  in kB      -2.25698    -2.34047    -2.34576     0.00776    -4.99974     0.03106
  largest force 13.5 meV/Å
point 4
DAV:  10    -0.310179362622E+03    0.91923E-06   -0.37123E-06  6672   0.243E-02
   1 F= -.31017936E+03 E0= -.31017936E+03  d E =-.938085E-43  mag=    15.0000
  in kB      -2.36544    -2.41939    -2.44060    -0.01443    -4.98113     0.01525
  largest force 18.2 meV/Å
point 5
DAV:  10    -0.310179411708E+03    0.99803E-06   -0.38823E-06  6512   0.194E-02
   1 F= -.31017941E+03 E0= -.31017941E+03  d E =-.165784E-40  mag=    15.0000
  in kB      -2.33549    -2.38574    -2.41399     0.00422    -5.01095     0.01460
  largest force 11.9 meV/Å
point 6
DAV:  10    -0.310179439731E+03    0.77932E-06   -0.17386E-06  5664   0.147E-02
   1 F= -.31017944E+03 E0= -.31017944E+03  d E =-.152648E-38  mag=    15.0000
  in kB      -2.38008    -2.40641    -2.45055    -0.00417    -5.02468    -0.01501
  largest force 12.6 meV/Å
point 7
DAV:  10    -0.310179435289E+03   -0.95168E-06   -0.58094E-07  4648   0.149E-02
   1 F= -.31017944E+03 E0= -.31017944E+03  d E =-.141875E-37  mag=    15.0000
  in kB      -2.35757    -2.37730    -2.42534    -0.00101    -5.01269    -0.00775
  largest force 8.6 meV/Å
```

The last point's cell, positions and forces are:

```
  volume of cell :      655.38
      direct lattice vectors                 reciprocal lattice vectors
     0.010902430 -4.170657742  0.000011808     0.045411135 -0.239651560  0.023391749
    10.861048212  2.056961269 -0.011053200     0.092054686  0.000240717  0.027641658
    -4.345180718  0.588586098 14.465578048     0.000070302  0.000000380  0.069150728

 POSITION                                       TOTAL-FORCE (eV/Angst)
 -----------------------------------------------------------------------------------
      2.11984      0.22201      5.02931         0.001049      0.000052      0.000244
      4.80101      0.05279      1.05365        -0.000214      0.000549     -0.000256
      6.01318      0.29999      8.38176         0.000217      0.000126     -0.000868
     -0.79075     -1.68498     11.45288        -0.001139      0.000243      0.000780
      8.68812      0.12801      4.17259         0.000724     -0.000594     -0.000182
      3.42282      0.43024     11.75358        -0.000324     -0.005597      0.000397
     -1.18341      0.29859      7.59563        -0.001734     -0.000379     -0.001099
      1.84822     -1.70824      8.59153        -0.000542      0.000301     -0.000513
      0.82901     -2.07296      0.74922         0.000266      0.007997      0.003224
      8.42055     -2.09966      0.55584        -0.002831     -0.000230     -0.003907
      0.01798     -1.78289      6.75988        -0.000002     -0.000377      0.000182
      1.50612      0.38782     10.02858        -0.000331     -0.000535      0.000774
      5.02228      0.57324     13.96406         0.001024     -0.000124     -0.000479
      2.80293     -1.99718      2.50308         0.001509     -0.000052      0.001517
     -2.50291      0.37303      9.76852        -0.000282      0.001041     -0.000501
      6.80000     -2.01235      2.52126         0.000534     -0.000213      0.000630
      4.77648     -1.64715     10.75903        -0.000616     -0.002453     -0.000252
     -0.26485      0.07583      2.44601         0.001972     -0.002169     -0.000976
      1.88364     -1.52429     13.29327        -0.000289      0.002082     -0.000040
      3.82619     -1.79891      6.95093         0.000431      0.000161      0.000195
     -2.38535      0.60146     13.80307         0.000845      0.000773      0.001293
      7.48427     -1.89395      6.22660        -0.000268     -0.000603     -0.000166
 -----------------------------------------------------------------------------------
    total drift:                               -0.012709     -0.001745     -0.002487
```

The levels, in eV, are:

```
on the mesh  k = 0.0000 0.5000 0.5000  spin 2  highest filled 1.7840  lowest empty 4.3252
on the mesh  k = 0.0000 0.0000 0.0000  spin 1  highest filled 1.6654  lowest empty 4.1985
```

The gap is 4.1985 − 1.7840 = 2.4145 eV.

Step 2:

```
point 1
DAV:  23    -0.310061756424E+03    0.36451E-06   -0.46582E-06  6408   0.338E-02
   1 F= -.31006176E+03 E0= -.31006176E+03  d E =-.286053E-12  mag=    15.0001
  in kB      -2.24228    -2.49142    -2.26123    -0.04097    -8.24840     0.02939
  largest force 49.5 meV/Å
point 2
DAV:  14    -0.310062770543E+03    0.25110E-06   -0.12633E-06  5696   0.150E-02
   1 F= -.31006277E+03 E0= -.31006277E+03  d E =-.445728E-53  mag=    15.0000
  in kB      -2.20297    -2.05994    -2.25765    -0.04827    -8.67774    -0.12053
  largest force 42.2 meV/Å
point 3
DAV:  11    -0.310064130177E+03    0.92578E-06   -0.22790E-06  6440   0.205E-02
   1 F= -.31006413E+03 E0= -.31006413E+03  d E =-.176577E-48  mag=    15.0000
  in kB      -2.31782    -2.37671    -2.40730     0.03232    -8.58571     0.02391
  largest force 14.1 meV/Å
point 4
DAV:  10    -0.310064368014E+03   -0.35988E-06   -0.32533E-06  6328   0.228E-02
   1 F= -.31006437E+03 E0= -.31006437E+03  d E =-.632604E-46  mag=    15.0000
  in kB      -2.27839    -2.34073    -2.33019    -0.00613    -8.54529     0.01020
  largest force 13.8 meV/Å
point 5
DAV:   8    -0.310064431335E+03   -0.10828E-05   -0.72487E-06  8088   0.340E-02
   1 F= -.31006443E+03 E0= -.31006443E+03  d E =-.335483E-43  mag=    15.0000
  in kB      -2.28136    -2.31789    -2.34041     0.00140    -8.60495     0.00089
  largest force 4.5 meV/Å
```

The last point's cell, positions and forces are:

```
  volume of cell :      659.65
      direct lattice vectors                 reciprocal lattice vectors
     0.030391334 -4.174239543 -0.000032462     0.044490172 -0.239240932  0.033059527
    10.851574507  2.007314204 -0.077336007     0.092228146  0.000671266  0.028033977
    -4.438818741  1.188543074 14.574678115     0.000489479  0.000003029  0.068760977

 POSITION                                       TOTAL-FORCE (eV/Angst)
 -----------------------------------------------------------------------------------
      2.08116      0.43761      5.04020        -0.000607      0.001107      0.000613
      4.75971      0.12979      1.03131         0.000537      0.000446     -0.000768
      5.98218      0.55153      8.38108        -0.000787     -0.000188      0.000079
     -0.77677     -1.37814     11.45903        -0.002137      0.002228      0.002308
      8.65528      0.24582      4.14447         0.001336     -0.000102     -0.000332
      3.38857      0.82623     11.79641        -0.000209     -0.004523      0.000024
     -1.21817      0.57403      7.64425        -0.002671     -0.001698     -0.000740
      1.83117     -1.35529      8.60952        -0.001737     -0.000763      0.001577
      0.81141     -2.01456      0.74226         0.002201      0.002804      0.001110
      8.39198     -2.10311      0.54165         0.002590      0.001469     -0.002128
     -0.01302     -1.50215      6.80182         0.000023     -0.000711      0.000532
      1.49047      0.75001     10.04586        -0.000377     -0.001100      0.000439
      4.88040      1.17203     14.04727         0.001001      0.000004     -0.000951
      2.78161     -1.88811      2.49469         0.001582      0.001023      0.001326
     -2.54021      0.66639      9.82333        -0.001565      0.000420      0.000274
      6.77160     -1.93448      2.50382         0.002662     -0.000567     -0.002316
      4.74798     -1.22934     10.82050        -0.001695     -0.003117     -0.001647
     -0.29826      0.17804      2.47344         0.002181     -0.000944     -0.001711
      1.76449     -0.89001     13.38717        -0.001317      0.003419      0.001129
      3.80515     -1.53609      6.97188        -0.001513     -0.000381      0.002124
     -2.53903      1.27737     13.90781         0.002002      0.002820      0.000043
      7.46181     -1.72806      6.21215        -0.001500     -0.001647     -0.000986
 -----------------------------------------------------------------------------------
    total drift:                                0.001922     -0.003176      0.009853
```

The levels, in eV, are:

```
on the mesh  k = 0.0000 0.5000 0.5000  spin 2  highest filled 1.7133  lowest empty 4.3527
on the mesh  k = 0.0000 0.0000 0.0000  spin 1  highest filled 1.6412  lowest empty 4.1603
```

The gap is 4.1603 − 1.7133 = 2.4470 eV.

Step 3:

```
point 1
DAV:  25    -0.309909626453E+03   -0.37987E-06   -0.68741E-06  6720   0.322E-02
   1 F= -.30990963E+03 E0= -.30990963E+03  d E =-.420801E-16  mag=    15.0002
  in kB      -2.17451    -2.28018    -2.14899     0.04050    -9.61818    -0.00515
  largest force 24.6 meV/Å
point 2
DAV:  15    -0.309910770146E+03   -0.36676E-06   -0.12183E-06  5184   0.196E-02
   1 F= -.30991077E+03 E0= -.30991077E+03  d E =-.231183E-68  mag=    15.0000
  in kB      -2.39450    -2.47622    -2.38920     0.02929    -9.44039    -0.00973
  largest force 10.2 meV/Å
point 3
DAV:   8    -0.309910911720E+03   -0.41359E-06   -0.30526E-06  6424   0.304E-02
   1 F= -.30991091E+03 E0= -.30991091E+03  d E =-.251668E-61  mag=    15.0000
  in kB      -2.30898    -2.33431    -2.35724     0.02905    -9.50599    -0.00435
  largest force 7.8 meV/Å
```

The last point's cell, positions and forces are:

```
  volume of cell :      664.53
      direct lattice vectors                 reciprocal lattice vectors
     0.054053403 -4.179130050 -0.000441173     0.043768464 -0.238722664  0.042828269
    10.819224228  1.944569764 -0.217798864     0.092795810  0.001197176  0.028956371
    -4.627650697  1.798816489 14.755754433     0.001370999  0.000010533  0.068198855

 POSITION                                       TOTAL-FORCE (eV/Angst)
 -----------------------------------------------------------------------------------
      2.00358      0.61799      5.03564         0.001179      0.000535      0.002403
      4.64511      0.28933      1.00369        -0.001257     -0.001338      0.000281
      5.94891      0.68688      8.31761         0.000370      0.000459     -0.002059
     -0.74887     -1.26903     11.52101        -0.004010     -0.001353     -0.004703
      8.56965      0.37765      4.07126        -0.000553      0.000707      0.002929
      3.31298      1.21821     11.82995         0.003110     -0.000149     -0.000326
     -1.26208      0.79899      7.73493        -0.002342     -0.002308      0.007052
      1.80380     -1.09060      8.60804         0.002421      0.005622      0.000645
      0.73734     -1.83425      0.74114         0.002140     -0.006026     -0.001667
      8.26577     -2.03284      0.47142         0.000168      0.001138      0.000703
     -0.07503     -1.27214      6.85177         0.000499      0.000148      0.001586
      1.46260      1.02076     10.03472        -0.000503      0.000293     -0.000228
      4.55274      1.85506     14.15245         0.000884     -0.003391     -0.004171
      2.70539     -1.71562      2.50039        -0.000963     -0.000252     -0.001588
     -2.58099      0.79266      9.93465        -0.000893      0.000135     -0.000053
      6.68549     -1.80900      2.46110        -0.000502     -0.000818      0.002157
      4.69115     -0.81046     10.89463        -0.001236      0.000510     -0.004528
     -0.38451      0.33484      2.50108        -0.001254     -0.000810      0.002376
      1.43155     -0.06536     13.53928         0.003054     -0.002538      0.001193
      3.76031     -1.35617      6.96751         0.000616      0.002000     -0.003103
     -2.80271     -2.09476     14.09012        -0.001794      0.007212     -0.000648
      7.40385     -1.57701      6.16584         0.000868      0.000228      0.001750
 -----------------------------------------------------------------------------------
    total drift:                                0.005305      0.003620     -0.000214
```

The levels, in eV, are:

```
on the mesh  k = 0.0000 0.5000 0.5000  spin 2  highest filled 1.6354  lowest empty 4.3948
on the mesh  k = 0.0000 0.0000 0.0000  spin 1  highest filled 1.5877  lowest empty 4.0990
```

The gap is 4.0990 − 1.6354 = 2.4636 eV.

Step 4:

```
point 1
DAV:  26    -0.309692400180E+03   -0.25630E-06   -0.13942E-06  5440   0.269E-02
   1 F= -.30969240E+03 E0= -.30969240E+03  d E =-.152231E-16  mag=    15.0001
  in kB      -2.18078    -2.10619     0.14263     1.09576   -16.83731    -0.88095
  largest force 289.2 meV/Å
point 2
DAV:  14    -0.309737587062E+03   -0.12552E-06   -0.18477E-06  5600   0.258E-02
   1 F= -.30973759E+03 E0= -.30973759E+03  d E =-.564501E-60  mag=    15.0000
  in kB      -1.88637    -1.74192    -1.84262    -0.25543   -10.96837    -0.30831
  largest force 76.4 meV/Å
point 3
DAV:  16    -0.309746144505E+03   -0.52539E-06   -0.66877E-06  7072   0.321E-02
   1 F= -.30974614E+03 E0= -.30974614E+03  d E =-.136215E-45  mag=    15.0000
  in kB      -2.29520    -2.58364    -2.88189    -0.04924   -10.47736     0.04575
  largest force 62.9 meV/Å
point 4
DAV:  14    -0.309757560920E+03   -0.69289E-06   -0.77191E-06  7800   0.651E-02
   1 F= -.30975756E+03 E0= -.30975756E+03  d E =-.941718E-37  mag=    15.0000
  in kB      -2.24547    -2.98421    -3.45954     0.28496    -9.94987     0.06212
  largest force 79.0 meV/Å
point 5
DAV:  18    -0.309773690005E+03   -0.64992E-06   -0.20548E-06  5624   0.169E-02
   1 F= -.30977369E+03 E0= -.30977369E+03  d E =-.120299E-41  mag=    15.0000
  in kB      -1.91441    -2.85005    -2.84743     0.52881    -9.76345     0.06012
  largest force 162.6 meV/Å
point 6
DAV:  17    -0.309798017101E+03   -0.51444E-06   -0.59151E-06  6696   0.285E-02
   1 F= -.30979802E+03 E0= -.30979802E+03  d E =-.337430E-57  mag=    15.0000
  in kB      -1.32868    -1.78217    -0.68614     0.92035    -9.59499    -0.07381
  largest force 201.2 meV/Å
point 7
DAV:  15    -0.309831844650E+03   -0.58095E-07   -0.90662E-06  8480   0.442E-02
   1 F= -.30983184E+03 E0= -.30983184E+03  d E =-.355085E-71  mag=    15.0000
  in kB      -1.42273    -0.64636     0.29197     0.53186    -8.98333    -0.70111
  largest force 213.8 meV/Å
point 8
DAV:  15    -0.309868409829E+03    0.10507E-05   -0.72188E-06  7424   0.433E-02
   1 F= -.30986841E+03 E0= -.30986841E+03  d E =-.156508E-65  mag=    15.0000
  in kB      -1.84666    -1.01798     0.00082     0.05006    -8.10627    -0.87301
  largest force 134.8 meV/Å
point 9
DAV:  14    -0.309882565225E+03   -0.73445E-06   -0.52885E-06  6672   0.438E-02
   1 F= -.30988257E+03 E0= -.30988257E+03  d E =-.133819E-56  mag=    15.0000
  in kB      -1.76463    -1.87756    -1.43785    -0.28928    -7.67030     0.27133
  largest force 135.6 meV/Å
point 10
DAV:  15    -0.309863815202E+03   -0.56742E-06   -0.10716E-05  7576   0.523E-02
   1 F= -.30986382E+03 E0= -.30986382E+03  d E =-.190889E-12  mag=    15.0000
  in kB      -2.21600    -5.12663    -5.70804     0.24216    -7.00489    -0.37734
  largest force 307.6 meV/Å
point 11
DAV:  15    -0.309894779326E+03   -0.60014E-06   -0.78497E-06  7144   0.253E-02
   1 F= -.30989478E+03 E0= -.30989478E+03  d E =-.104247E-62  mag=    15.0000
  in kB      -2.21559    -2.23881    -1.82479     0.07875    -7.59371    -0.15209
  largest force 78.8 meV/Å
point 12
DAV:  13    -0.309903942510E+03    0.34457E-06   -0.30122E-06  5888   0.206E-02
   1 F= -.30990394E+03 E0= -.30990394E+03  d E =-.729740E-11  mag=    15.0000
  in kB      -2.18820    -2.83033    -2.73917     0.17187    -7.42921    -0.36887
  largest force 64.7 meV/Å
point 13
DAV:  15    -0.309913663673E+03   -0.65927E-07   -0.28578E-06  5744   0.252E-02
   1 F= -.30991366E+03 E0= -.30991366E+03  d E =-.118833E-15  mag=    15.0000
  in kB      -2.04692    -2.88567    -2.69631     0.14505    -7.08385    -0.65104
  largest force 44.8 meV/Å
point 14
DAV:  14    -0.309930088158E+03   -0.80773E-06   -0.97971E-06  7528   0.376E-02
   1 F= -.30993009E+03 E0= -.30993009E+03  d E =-.255563E-14  mag=    15.0000
  in kB      -2.02454    -2.84799    -3.33851     0.32886    -6.54759    -0.83754
  largest force 86.0 meV/Å
point 15
DAV:  13    -0.309947068600E+03    0.85674E-06   -0.97397E-06  8272   0.435E-02
   1 F= -.30994707E+03 E0= -.30994707E+03  d E =-.129348E-16  mag=    15.0000
  in kB      -1.96846    -2.52902    -3.30922     0.45533    -6.08839    -0.69469
  largest force 110.4 meV/Å
point 16
DAV:  15    -0.309972461073E+03    0.37765E-06   -0.10900E-05  7688   0.474E-02
   1 F= -.30997246E+03 E0= -.30997246E+03  d E =-.871255E-89  mag=    15.0000
  in kB      -2.86194    -2.37790    -3.04722     0.48991    -5.41970     0.17187
  largest force 96.5 meV/Å
point 17
DAV:  16    -0.309991848102E+03   -0.12120E-06   -0.26234E-06  5824   0.242E-02
   1 F= -.30999185E+03 E0= -.30999185E+03  d E =-.569593E-13  mag=    15.0000
  in kB      -3.23760    -1.54512    -2.71003     0.13854    -5.18106     0.30947
  largest force 156.7 meV/Å
point 18
DAV:  17    -0.310020285602E+03   -0.74325E-06   -0.21963E-06  5608   0.229E-02
   1 F= -.31002029E+03 E0= -.31002029E+03  d E =-.170249E-11  mag=    15.0000
  in kB      -3.19558    -1.34123    -2.46864    -0.13622    -4.83494     0.13798
  largest force 116.9 meV/Å
```

The last point's cell, positions and forces are:

```
  volume of cell :      667.62
      direct lattice vectors                 reciprocal lattice vectors
     0.021943405 -4.102042425 -0.005153684     0.049629786 -0.243585855  0.055990446
    11.053317326  1.985863948 -1.158151313     0.094225690  0.000458036  0.036623930
    -5.973041023  2.308710263 15.338508073     0.007131292 -0.000047259  0.067979533

 POSITION                                       TOTAL-FORCE (eV/Angst)
 -----------------------------------------------------------------------------------
      1.54917      0.77403      5.02604        -0.014568     -0.012591     -0.004339
      3.97432      0.63344      0.76673         0.020249      0.003439      0.017054
      5.79774      0.80722      7.77706         0.007431      0.002620      0.001616
     -0.81240     -1.13953     11.36381         0.017468      0.033271      0.002851
      8.28534      0.62065      3.27990        -0.013877      0.007148      0.002040
      3.42180      1.52898     11.58035         0.031639     -0.023128      0.110136
     -1.77026      0.86879      7.79126         0.001909      0.004289     -0.018835
      1.57069     -1.05720      8.58290        -0.007315      0.011224      0.001643
      0.08419     -1.39345      1.07373        -0.108579      0.014150      0.025508
      7.39487     -1.60549     -0.69375         0.013946      0.017674      0.040257
     -0.47689     -1.16942      7.01361         0.010245      0.002218      0.000052
      1.41487      1.01073     10.09653         0.032766     -0.002865      0.028209
      2.75631      2.74333     13.87901         0.019575      0.022103     -0.101690
      2.29223     -1.36368      2.59640        -0.019487      0.009809     -0.006796
     -2.88598      0.88497     10.07972         0.005112      0.003188     -0.001787
      6.41158     -1.49135      1.66932         0.011224      0.011282     -0.027444
      4.81306     -0.55219     10.63588        -0.012719     -0.070258      0.018345
     -0.86982     -3.45877      2.77249         0.042306     -0.007706     -0.052847
     -0.99095      0.90837     13.72746        -0.010163     -0.058774     -0.004301
      3.42547     -1.23909      6.82963        -0.017974      0.014871      0.021340
     -5.00368     -1.09540     14.90962        -0.029184      0.011459     -0.061547
      7.03941     -1.35167      5.41722         0.019994      0.006578      0.010536
 -----------------------------------------------------------------------------------
    total drift:                                0.000026     -0.003244      0.012593
```

The levels, in eV, are:

```
on the mesh  k = 0.0000 0.0000 0.0000  spin 2  highest filled 1.4470  lowest empty 4.1900
on the mesh  k = 0.0000 0.0000 0.0000  spin 1  highest filled 1.3813  lowest empty 3.9999
```

The gap is 3.9999 − 1.4470 = 2.5529 eV.

The table follows the longest of each kind of bond that the unstrained crystal has, which are the contacts within 1.2 times an atom's nearest distance and under 1 Å longer than the sum of the covalent radii, or else under 1.1 times that sum, counting only a cation's distances to anions. Together, the steps are:

| strain (%) | stress (GPa) | energy (meV/atom) | volume (Å³/atom) | space group | gap on the mesh (eV) | cell's moment (μB) | largest atom's moment (μB) | longest K–Br (Å) | longest K–Se (Å) | longest Mn–Br (Å) | longest Mn–Se (Å) |
| --- | --- | --- | --- | --- | --- | --- | --- | --- | --- | --- | --- |
| 0.00 | 0.000 | 0.00 | 29.723 | Cm | 2.407 | 15.00 | 4.51 | 3.518 | 3.428 | 3.004 | 2.736 |
| 4.00 | 0.501 | 1.88 | 29.790 | P1 | 2.414 | 15.00 | 4.51 | 3.646 | 3.486 | 3.112 | 2.732 |
| 8.02 | 0.860 | 7.11 | 29.984 | P1 | 2.447 | 15.00 | 4.51 | 4.019 | 3.551 | 3.363 | 2.722 |
| 12.06 | 0.951 | 14.09 | 30.206 | P1 | 2.464 | 15.00 | 4.51 | 4.721 | 3.618 | 3.880 | 2.709 |
| 15.82 | 0.483 | 9.12 | 30.347 | P1 | 2.553 | 15.00 | 4.51 | 6.896 | 3.581 | 6.035 | 2.778 |

At step 4 the atoms were still moving when the relaxation stopped, with a force of 117 meV/Å, so that row is no relaxed state. In the relaxed steps the other five stresses stay within 0.004 GPa of the unstrained cell's. The first step's rise in stress over its strain is 12.5 GPa, where the elastic tensor, calculated separately, gives 12.9 for a very small one. The work of a step is the mean of stress times volume at its two ends, times its logarithmic strain, summed over the components. Up to step 3 that comes to 13.6 meV per atom, against a rise in energy of 14.1.

The stress was at its highest in the last relaxed step, and the next step did not settle, so that stress, 0.95 GPa at a strain of 12.1%, is only a lower bound on this path's strength.

### All the loads

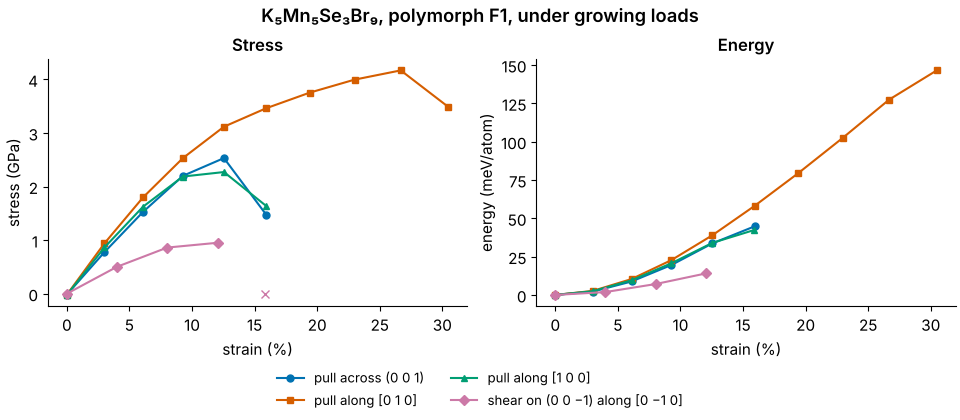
The stress (left) and the energy (right) of polymorph F1 along each load, with the other strains and the atoms relaxed at every step. A curve's peak, which lies near its highest point, is its ideal strength. A curve that ends without a peak gives only a lower bound on its strength. A cross at zero stress marks the strain of a further step, which isn't drawn since its atoms didn't settle.

In the shear on (0 0 −1) along [0 −1 0], the atoms were still moving when the last step stopped, with a force of 117 meV/Å. By then one K–Br contact had come from 5.29 Å at rest to a bond's 3.13, so the structure may have been changing into another. These strengths are for a perfect crystal at 0 K, with its symmetry kept, and along these loads alone. The weakest direction may be another, and vibrations and flaws would lower them all. Their ranges come from the steps' size alone, and leave out the k-mesh and the functional's error.

## Vibrations at the zone centre, in DFT: polymorph F1 of K5Mn5Se3Br9

The state of this polymorph that was run is F1-1.

### The relaxed cell

A calculation with spin can converge on a state that isn't the lowest. With a U, here 2.82 eV on Mn, several fillings of a partly filled shell can each be self-consistent too. So a single point in r²SCAN+rVV10+U came before the relaxation, on a coarse k-mesh and with scf.lower_state_search set to standard. At that setting our DFT code can try other magnetic orders of the same cell and keep a lower one. It doesn't always try any, and no setting proves that a state is the lowest.

That run ended at an energy of -68807.4946 eV, with a net moment of -5.00 μB in its cell. It left the order that it started from, going from parallel moments on 5 Mn to opposed moments (2 Mn up, 3 Mn down). The relaxed cell has a net moment of -5.00 μB, with opposed moments (2 Mn up, 3 Mn down). The table has each atom that was given a starting moment or ended either run with at least 0.3 μB. These moments needn't add up to the cell's.

| Atom | Start (μB) | After the single point (μB) | Relaxed (μB) |
|---|---:|---:|---:|
| Mn1 | 4.33 | -4.52 | -4.54 |
| Mn2 | 4.33 | -4.45 | -4.48 |
| Mn3 | 4.33 | 4.45 | 4.47 |
| Mn4 | 4.33 | 4.56 | 4.57 |
| Mn5 | 4.33 | -4.46 | -4.47 |

Frequencies are curvatures of the energy at its minimum, and a low one moves a lot with a small error in the structure. So the cell and the atoms were relaxed again with the settings that give the forces: r²SCAN+rVV10 with a Hubbard U of 2.82 eV on Mn in our DFT code, with projector-augmented waves up to 500 eV and a mesh of 6×3×2 k-points through Γ. All the runs here are without spin–orbit coupling. Our DFT code's steps follow, between which the energy can also shift slightly as the basis follows the cell. The aim was forces under 0.004 eV/Å and stresses under 0.01 GPa.

| Step | Energy above the lowest (meV/atom) | Largest force component (eV/Å) | Pressure (GPa) |
| --- | --- | --- | --- |
| 1 | 1.560 | 0.1621 | 0.555 |
| 2 | 0.725 | 0.1388 | -0.292 |
| 3 | 0.025 | 0.0196 | 0.012 |
| 4 | 0.002 | 0.0089 | 0.000 |
| 5 | 0.000 | 0.0021 | 0.000 |

The volume went from 29.635 to 29.932 Å³ per atom. The total energy at rest is -3127.6157 eV per atom, which compares only with runs of the same build and settings and the same U. The space group is Cm and the point group m. The gap on this mesh is 2.74 eV. The primitive cell that it returned, averaged over that symmetry, has these vectors, as rows in Å. They fix the Cartesian axes x, y and z of every tensor below:

```
  0.0000   -4.1789    0.0000
-10.8932    2.0895   -0.0076
  4.3295    0.0000  -14.4627
```

The conventional cell, to whose axes a, b and c the modes' labels refer, is:

```
-21.7864    0.0000   -0.0152
  0.0000    4.1789    0.0000
  4.3295    0.0000  -14.4627
```

| Atom | Fractional coordinates in the primitive cell | Moment (μB) |
| --- | --- | --- |
| K1 | 0.83261 0.66521 0.65249 | 0.00 |
| K2 | 0.76415 0.52829 0.92637 | 0.00 |
| K3 | 0.60746 0.21492 0.42040 | 0.00 |
| K4 | 0.37901 0.75802 0.20709 | 0.00 |
| K5 | 0.54254 0.08508 0.71065 | 0.00 |
| Mn1 | 0.68009 0.36019 0.18698 | -4.54 |
| Mn2 | 0.94995 0.89990 0.47577 | -4.48 |
| Mn3 | 0.29621 0.59242 0.40538 | 4.47 |
| Mn4 | 0.45177 0.90355 0.94798 | 4.57 |
| Mn5 | 0.10458 0.20916 0.96113 | -4.47 |
| Se1 | 0.40591 0.81183 0.53365 | 0.00 |
| Se2 | 0.79270 0.58540 0.30539 | 0.00 |
| Se3 | 0.57533 0.15067 0.03452 | 0.00 |
| Br1 | 0.33629 0.67259 0.82635 | 0.01 |
| Br2 | 0.98040 0.96080 0.32444 | -0.01 |
| Br3 | 0.15226 0.30452 0.82480 | -0.01 |
| Br4 | 0.13192 0.26384 0.25662 | -0.03 |
| Br5 | 0.97781 0.95563 0.82975 | 0.01 |
| Br6 | 0.22974 0.45948 0.08048 | -0.05 |
| Br7 | 0.22793 0.45586 0.51981 | 0.01 |
| Br8 | 0.91834 0.83668 0.04553 | 0.03 |
| Br9 | 0.07039 0.14078 0.56927 | -0.02 |

The spins are collinear and not all parallel, with 5.0 μB in the cell: opposed moments (2 Mn up, 3 Mn down), reached from a parallel start; the lowest order of the magnetic calculations needs a larger cell.

The U is the same as in the magnetic calculations, where it is calculated by linear response. A U belongs to its program's projectors, so this one is our DFT code's alone.

The tensors are averaged over the crystal's symmetry without its spins, which this order may break slightly.

### Displaced cells and force constants

Each atom that symmetry doesn't relate to an earlier one was moved by 0.015 Å, in as many directions as its site's symmetry needs, and in both senses unless symmetry turns one into the other. That takes 88 cells, where there would be 132 without symmetry. Our DFT code returned these energies in eV (at zero smearing) and forces along x, y and z in eV/Å, with the shifts in Å:

```
at rest; energy -68807.545298
K1 0.00001 0.00000 -0.00059
K2 -0.00008 0.00000 0.00031
K3 0.00010 0.00000 0.00038
K4 0.00011 0.00000 0.00047
K5 0.00010 0.00000 -0.00054
Mn1 0.00035 0.00000 0.00214
Mn2 -0.00045 0.00000 0.00022
Mn3 -0.00070 0.00000 -0.00064
Mn4 0.00024 -0.00001 0.00005
Mn5 -0.00017 -0.00001 -0.00083
Se1 -0.00008 0.00000 0.00006
Se2 -0.00024 0.00000 -0.00050
Se3 -0.00051 0.00000 0.00063
Br1 -0.00032 0.00000 -0.00011
Br2 0.00045 0.00000 -0.00016
Br3 -0.00001 0.00000 0.00023
Br4 -0.00003 0.00000 -0.00128
Br5 0.00016 0.00000 0.00053
Br6 0.00025 0.00000 -0.00070
Br7 -0.00007 0.00000 0.00019
Br8 0.00044 0.00000 -0.00047
Br9 0.00047 0.00000 0.00058

K1 moved by -0.01473 0.00283 -0.00001; energy -68807.545155
K1 0.01878 -0.00372 -0.00051
K2 -0.00085 -0.00001 0.00190
K3 -0.00187 -0.00001 -0.00087
K4 0.00023 0.00000 0.00098
K5 -0.00294 0.00003 -0.00112
Mn1 0.00058 0.00000 0.00179
Mn2 -0.00479 -0.00005 0.00229
Mn3 0.00592 0.00015 -0.00118
Mn4 0.00359 -0.00001 -0.00067
Mn5 -0.00210 0.00000 -0.00115
Se1 -0.00620 0.00093 0.00151
Se2 -0.00201 -0.00001 -0.00087
Se3 0.00025 0.00001 0.00160
Br1 -0.00383 0.00131 0.00095
Br2 0.00133 0.00000 -0.00105
Br3 0.00137 0.00000 -0.00034
Br4 -0.00031 0.00000 -0.00048
Br5 -0.00215 0.00003 0.00118
Br6 0.00060 0.00000 -0.00097
Br7 -0.00842 0.00136 -0.00304
Br8 -0.00003 0.00000 -0.00084
Br9 0.00285 0.00000 0.00088

K1 moved by 0.01473 -0.00283 0.00001; energy -68807.545156
K1 -0.01852 0.00379 -0.00098
K2 0.00066 0.00002 -0.00128
K3 0.00208 0.00001 0.00165
K4 0.00000 0.00000 -0.00003
K5 0.00312 -0.00003 0.00003
Mn1 0.00012 0.00000 0.00249
Mn2 0.00387 0.00004 -0.00180
Mn3 -0.00731 -0.00015 -0.00011
Mn4 -0.00307 0.00000 0.00077
Mn5 0.00176 -0.00001 -0.00052
Se1 0.00584 -0.00084 -0.00122
Se2 0.00152 0.00001 -0.00013
Se3 -0.00127 -0.00001 -0.00034
Br1 0.00314 -0.00134 -0.00119
Br2 -0.00043 0.00000 0.00072
Br3 -0.00139 0.00000 0.00082
Br4 0.00024 0.00000 -0.00208
Br5 0.00236 -0.00003 -0.00021
Br6 -0.00009 0.00000 -0.00043
Br7 0.00839 -0.00147 0.00365
Br8 0.00090 0.00000 -0.00011
Br9 -0.00192 0.00001 0.00027

K1 moved by 0.00430 0.00000 -0.01437; energy -68807.545089
K1 -0.00520 0.00000 0.02819
K2 0.00257 0.00000 -0.00238
K3 -0.00050 0.00000 -0.00059
K4 0.00074 0.00000 -0.00184
K5 0.00026 0.00000 0.00287
Mn1 -0.00124 0.00000 -0.00221
Mn2 0.00382 0.00000 -0.00261
Mn3 -0.00105 0.00000 -0.00686
Mn4 -0.00414 -0.00001 -0.00488
Mn5 -0.00173 -0.00001 -0.00302
Se1 0.00387 0.00000 -0.00379
Se2 0.00050 0.00000 0.00355
Se3 0.00133 0.00000 0.00299
Br1 0.00446 0.00000 -0.00869
Br2 -0.00034 0.00000 0.00157
Br3 -0.00063 0.00000 0.00023
Br4 -0.00003 0.00000 0.00031
Br5 0.00096 0.00000 -0.00060
Br6 0.00021 0.00000 0.00148
Br7 -0.00326 0.00000 -0.00471
Br8 0.00021 0.00000 0.00183
Br9 -0.00079 0.00000 -0.00087

K1 moved by -0.00430 0.00000 0.01437; energy -68807.545073
K1 0.00528 0.00000 -0.02905
K2 -0.00272 0.00000 0.00298
K3 0.00071 0.00000 0.00135
K4 -0.00052 0.00000 0.00278
K5 -0.00005 0.00000 -0.00394
Mn1 0.00195 0.00000 0.00649
Mn2 -0.00476 0.00000 0.00307
Mn3 -0.00033 0.00000 0.00563
Mn4 0.00461 -0.00001 0.00496
Mn5 0.00138 -0.00001 0.00136
Se1 -0.00426 0.00000 0.00407
Se2 -0.00098 0.00000 -0.00456
Se3 -0.00235 0.00000 -0.00173
Br1 -0.00497 0.00000 0.00794
Br2 0.00124 0.00000 -0.00189
Br3 0.00061 0.00000 0.00023
Br4 -0.00004 0.00000 -0.00285
Br5 -0.00068 0.00000 0.00162
Br6 0.00028 0.00000 -0.00288
Br7 0.00319 0.00000 0.00516
Br8 0.00067 0.00000 -0.00278
Br9 0.00173 0.00000 0.00202

K2 moved by -0.01473 0.00283 -0.00001; energy -68807.545027
K1 -0.00075 -0.00002 0.00189
K2 0.03593 -0.00525 0.00039
K3 0.00013 0.00000 0.00030
K4 0.00167 0.00004 -0.00110
K5 -0.00209 -0.00001 -0.00167
Mn1 -0.00147 0.00001 0.00415
Mn2 -0.00077 0.00000 -0.00027
Mn3 -0.00096 0.00000 0.00012
Mn4 -0.00879 0.00001 -0.00059
Mn5 -0.00766 0.00010 0.00104
Se1 0.00032 0.00000 -0.00047
Se2 -0.00073 0.00000 -0.00169
Se3 0.00449 0.00000 0.00085
Br1 -0.00939 0.00215 0.00710
Br2 0.00045 0.00000 0.00062
Br3 -0.00788 0.00188 -0.00761
Br4 0.00032 0.00000 -0.00179
Br5 0.00327 0.00000 0.00052
Br6 -0.00192 0.00099 0.00200
Br7 -0.00016 0.00000 -0.00064
Br8 -0.00494 0.00006 -0.00475
Br9 0.00092 0.00000 0.00158

K2 moved by 0.01473 -0.00283 0.00001; energy -68807.545026
K1 0.00077 0.00002 -0.00307
K2 -0.03576 0.00532 -0.00002
K3 0.00008 0.00000 0.00046
K4 -0.00143 -0.00004 0.00205
K5 0.00229 0.00001 0.00060
Mn1 0.00215 -0.00002 0.00013
Mn2 -0.00013 0.00000 0.00071
Mn3 -0.00044 0.00000 -0.00139
Mn4 0.00924 -0.00002 0.00071
Mn5 0.00734 -0.00012 -0.00270
Se1 -0.00049 0.00000 0.00059
Se2 0.00024 0.00001 0.00068
Se3 -0.00551 0.00000 0.00042
Br1 0.00844 -0.00198 -0.00704
Br2 0.00045 0.00000 -0.00094
Br3 0.00817 -0.00205 0.00836
Br4 -0.00039 0.00000 -0.00076
Br5 -0.00296 0.00000 0.00053
Br6 0.00247 -0.00106 -0.00351
Br7 0.00001 0.00000 0.00102
Br8 0.00543 -0.00006 0.00356
Br9 0.00002 0.00000 -0.00043

K2 moved by 0.00430 0.00000 -0.01437; energy -68807.545088
K1 0.00177 0.00000 -0.00352
K2 -0.01031 0.00000 0.02586
K3 0.00012 0.00000 -0.00057
K4 -0.00169 0.00000 -0.00172
K5 -0.00060 0.00000 -0.00127
Mn1 0.00407 0.00000 -0.00102
Mn2 -0.00099 0.00000 -0.00103
Mn3 -0.00015 0.00000 -0.00293
Mn4 0.00432 -0.00001 0.00665
Mn5 0.00284 -0.00001 0.00574
Se1 0.00007 0.00000 0.00162
Se2 -0.00005 0.00000 0.00233
Se3 -0.00350 0.00000 -0.00209
Br1 0.00711 0.00000 -0.01060
Br2 0.00061 0.00000 0.00070
Br3 -0.00307 0.00000 -0.00617
Br4 -0.00075 0.00000 -0.00051
Br5 -0.00103 0.00000 -0.00107
Br6 0.00164 0.00000 -0.00898
Br7 -0.00061 0.00000 0.00198
Br8 -0.00071 0.00000 -0.00473
Br9 0.00090 0.00000 0.00132

K2 moved by -0.00430 0.00000 0.01437; energy -68807.545098
K1 -0.00178 0.00000 0.00235
K2 0.01027 0.00000 -0.02499
K3 0.00009 0.00000 0.00134
K4 0.00190 0.00000 0.00265
K5 0.00080 0.00000 0.00018
Mn1 -0.00335 0.00000 0.00530
Mn2 0.00009 0.00000 0.00147
Mn3 -0.00126 0.00000 0.00166
Mn4 -0.00381 -0.00001 -0.00655
Mn5 -0.00319 -0.00001 -0.00736
Se1 -0.00024 0.00000 -0.00149
Se2 -0.00044 0.00000 -0.00332
Se3 0.00246 0.00000 0.00333
Br1 -0.00813 0.00000 0.01056
Br2 0.00030 0.00000 -0.00102
Br3 0.00309 0.00000 0.00657
Br4 0.00068 0.00000 -0.00205
Br5 0.00134 0.00000 0.00213
Br6 -0.00088 0.00000 0.00720
Br7 0.00046 0.00000 -0.00160
Br8 0.00157 0.00000 0.00380
Br9 0.00004 0.00000 -0.00016

K3 moved by -0.01473 0.00283 -0.00001; energy -68807.545124
K1 -0.00197 -0.00001 -0.00181
K2 -0.00006 0.00000 0.00034
K3 0.02277 -0.00393 -0.00140
K4 -0.00228 -0.00001 -0.00094
K5 -0.00062 -0.00001 0.00105
Mn1 -0.00178 0.00001 0.00516
Mn2 -0.00740 0.00007 0.00297
Mn3 -0.00693 0.00002 -0.00012
Mn4 0.00069 -0.00001 -0.00025
Mn5 -0.00048 -0.00001 0.00001
Se1 0.00432 -0.00001 -0.00023
Se2 0.00349 0.00000 -0.00126
Se3 -0.00107 -0.00001 -0.00051
Br1 -0.00002 0.00000 0.00061
Br2 -0.00228 0.00065 -0.00312
Br3 -0.00003 0.00000 -0.00061
Br4 -0.00064 0.00084 0.00121
Br5 0.00029 0.00000 0.00000
Br6 0.00066 0.00000 -0.00128
Br7 -0.00457 0.00119 -0.00454
Br8 0.00013 0.00000 0.00028
Br9 -0.00223 0.00118 0.00443

K3 moved by 0.01473 -0.00283 0.00001; energy -68807.545127
K1 0.00198 0.00001 0.00062
K2 -0.00011 0.00000 0.00029
K3 -0.02260 0.00393 0.00230
K4 0.00251 0.00001 0.00190
K5 0.00081 0.00001 -0.00213
Mn1 0.00250 -0.00002 -0.00086
Mn2 0.00652 -0.00009 -0.00255
Mn3 0.00551 -0.00002 -0.00116
Mn4 -0.00020 0.00000 0.00035
Mn5 0.00014 -0.00001 -0.00167
Se1 -0.00450 0.00001 0.00036
Se2 -0.00396 0.00000 0.00024
Se3 0.00005 0.00001 0.00177
Br1 -0.00063 0.00000 -0.00083
Br2 0.00342 -0.00073 0.00295
Br3 0.00002 0.00000 0.00108
Br4 0.00055 -0.00079 -0.00369
Br5 0.00003 0.00000 0.00106
Br6 -0.00016 0.00000 -0.00013
Br7 0.00415 -0.00107 0.00471
Br8 0.00075 0.00000 -0.00123
Br9 0.00321 -0.00126 -0.00339

K3 moved by 0.00430 0.00000 -0.01437; energy -68807.545104
K1 -0.00064 0.00000 -0.00157
K2 -0.00017 0.00000 -0.00067
K3 -0.00839 0.00000 0.02411
K4 -0.00017 0.00000 0.00039
K5 0.00179 0.00000 -0.00346
Mn1 0.00614 0.00000 -0.00251
Mn2 0.00438 0.00000 0.00636
Mn3 -0.00016 0.00000 0.00485
Mn4 -0.00066 -0.00001 -0.00179
Mn5 0.00072 -0.00001 -0.00335
Se1 -0.00207 0.00000 -0.00204
Se2 -0.00292 0.00000 -0.00326
Se3 0.00015 0.00000 0.00322
Br1 0.00004 0.00000 0.00087
Br2 -0.00017 0.00000 -0.00491
Br3 -0.00051 0.00000 0.00219
Br4 0.00071 0.00000 -0.00712
Br5 0.00011 0.00000 0.00223
Br6 -0.00052 0.00000 0.00043
Br7 -0.00106 0.00000 -0.00430
Br8 0.00048 0.00000 0.00009
Br9 0.00292 0.00000 -0.00977

K3 moved by -0.00430 0.00000 0.01437; energy -68807.545114
K1 0.00066 0.00000 0.00040
K2 0.00000 0.00000 0.00130
K3 0.00853 0.00000 -0.02334
K4 0.00039 0.00000 0.00055
K5 -0.00158 0.00000 0.00238
Mn1 -0.00549 0.00000 0.00684
Mn2 -0.00528 0.00000 -0.00589
Mn3 -0.00123 0.00000 -0.00614
Mn4 0.00115 -0.00001 0.00189
Mn5 -0.00106 -0.00001 0.00168
Se1 0.00189 0.00000 0.00215
Se2 0.00245 0.00000 0.00228
Se3 -0.00117 0.00000 -0.00197
Br1 -0.00069 0.00000 -0.00110
Br2 0.00107 0.00000 0.00456
Br3 0.00049 0.00000 -0.00172
Br4 -0.00099 0.00000 0.00492
Br5 0.00020 0.00000 -0.00117
Br6 0.00103 0.00000 -0.00184
Br7 0.00091 0.00000 0.00473
Br8 0.00039 0.00000 -0.00104
Br9 -0.00168 0.00000 0.01052

K4 moved by -0.01473 0.00283 -0.00001; energy -68807.545075
K1 0.00012 0.00000 0.00008
K2 0.00146 0.00004 -0.00106
K3 -0.00229 -0.00001 -0.00063
K4 0.02922 -0.00413 0.00968
K5 0.00006 0.00000 -0.00074
Mn1 -0.00506 -0.00001 0.00195
Mn2 0.00384 0.00006 -0.00339
Mn3 -0.00250 -0.00007 0.00517
Mn4 -0.00318 0.00003 0.00290
Mn5 -0.00285 0.00001 -0.00258
Se1 -0.00253 0.00001 -0.00082
Se2 -0.00617 0.00096 0.00137
Se3 0.00272 0.00001 0.00160
Br1 -0.00100 -0.00001 -0.00129
Br2 -0.01100 0.00271 -0.00747
Br3 0.00025 0.00000 0.00119
Br4 0.00211 -0.00001 -0.00186
Br5 0.00089 0.00000 0.00035
Br6 -0.00513 -0.00007 -0.00537
Br7 0.00097 0.00000 -0.00105
Br8 -0.00056 0.00047 0.00006
Br9 0.00059 0.00000 0.00188

K4 moved by 0.01473 -0.00283 0.00001; energy -68807.545077
K1 -0.00011 0.00000 -0.00127
K2 -0.00164 -0.00004 0.00169
K3 0.00250 0.00001 0.00139
K4 -0.02948 0.00399 -0.00856
K5 0.00014 0.00000 -0.00033
Mn1 0.00578 0.00000 0.00233
Mn2 -0.00476 -0.00007 0.00386
Mn3 0.00113 0.00008 -0.00649
Mn4 0.00369 -0.00004 -0.00281
Mn5 0.00250 -0.00002 0.00092
Se1 0.00237 -0.00001 0.00094
Se2 0.00592 -0.00105 -0.00255
Se3 -0.00374 -0.00001 -0.00036
Br1 0.00036 0.00001 0.00107
Br2 0.01174 -0.00252 0.00681
Br3 -0.00027 0.00000 -0.00072
Br4 -0.00217 0.00001 -0.00069
Br5 -0.00058 0.00000 0.00071
Br6 0.00601 0.00008 0.00427
Br7 -0.00112 0.00000 0.00144
Br8 0.00138 -0.00043 -0.00092
Br9 0.00034 0.00000 -0.00073

K4 moved by 0.00430 0.00000 -0.01437; energy -68807.545117
K1 0.00047 0.00000 -0.00295
K2 -0.00206 0.00000 -0.00192
K3 -0.00058 0.00000 0.00019
K4 0.00040 0.00000 0.02484
K5 0.00004 0.00000 -0.00248
Mn1 0.00196 0.00000 0.00875
Mn2 -0.00168 0.00000 -0.00326
Mn3 0.00338 0.00000 -0.00498
Mn4 0.00493 -0.00001 -0.00528
Mn5 0.00017 -0.00001 -0.00168
Se1 -0.00047 0.00000 0.00308
Se2 0.00328 0.00000 -0.00662
Se3 -0.00263 0.00000 -0.00030
Br1 0.00004 0.00000 0.00266
Br2 -0.00579 0.00000 -0.00645
Br3 0.00010 0.00000 0.00103
Br4 -0.00046 0.00000 -0.00296
Br5 -0.00087 0.00000 0.00224
Br6 -0.00137 0.00000 -0.00475
Br7 -0.00086 0.00000 0.00134
Br8 0.00090 0.00000 -0.00229
Br9 0.00110 0.00000 0.00177

K4 moved by -0.00430 0.00000 0.01437; energy -68807.545129
K1 -0.00045 0.00000 0.00177
K2 0.00192 0.00000 0.00256
K3 0.00079 0.00000 0.00059
K4 -0.00020 0.00000 -0.02400
K5 0.00015 0.00000 0.00141
Mn1 -0.00126 0.00000 -0.00448
Mn2 0.00074 0.00000 0.00370
Mn3 -0.00468 0.00000 0.00367
Mn4 -0.00448 -0.00001 0.00540
Mn5 -0.00053 -0.00001 0.00000
Se1 0.00029 0.00000 -0.00295
Se2 -0.00356 0.00000 0.00550
Se3 0.00164 0.00000 0.00156
Br1 -0.00069 0.00000 -0.00289
Br2 0.00659 0.00000 0.00612
Br3 -0.00012 0.00000 -0.00056
Br4 0.00039 0.00000 0.00041
Br5 0.00119 0.00000 -0.00118
Br6 0.00191 0.00000 0.00333
Br7 0.00071 0.00000 -0.00096
Br8 -0.00020 0.00000 0.00158
Br9 -0.00015 0.00000 -0.00062

K5 moved by -0.01473 0.00283 -0.00001; energy -68807.545089
K1 -0.00301 0.00003 -0.00133
K2 -0.00227 -0.00001 -0.00107
K3 -0.00060 -0.00001 0.00189
K4 0.00007 0.00000 0.00041
K5 0.02707 -0.00622 -0.00376
Mn1 0.00062 0.00000 0.00199
Mn2 0.00497 0.00012 -0.00019
Mn3 -0.00247 0.00003 -0.00094
Mn4 -0.00175 0.00000 0.00376
Mn5 0.00588 0.00011 -0.00304
Se1 -0.00471 0.00006 -0.00183
Se2 0.00035 0.00001 0.00036
Se3 -0.00317 0.00000 -0.00046
Br1 0.00191 -0.00001 -0.00009
Br2 -0.00044 0.00000 -0.00070
Br3 -0.01048 0.00177 -0.00402
Br4 0.00021 0.00000 -0.00154
Br5 -0.00691 0.00125 0.00304
Br6 -0.00004 0.00000 0.00062
Br7 0.00118 0.00000 -0.00015
Br8 0.00110 0.00000 -0.00112
Br9 -0.00752 0.00285 0.00815

K5 moved by 0.01473 -0.00283 0.00001; energy -68807.545091
K1 0.00305 -0.00003 0.00016
K2 0.00210 0.00001 0.00168
K3 0.00082 0.00001 -0.00112
K4 0.00015 0.00000 0.00054
K5 -0.02699 0.00604 0.00283
Mn1 0.00008 0.00000 0.00229
Mn2 -0.00590 -0.00013 0.00062
Mn3 0.00106 -0.00003 -0.00033
Mn4 0.00223 -0.00001 -0.00368
Mn5 -0.00623 -0.00013 0.00139
Se1 0.00469 -0.00005 0.00213
Se2 -0.00084 -0.00001 -0.00135
Se3 0.00215 0.00000 0.00171
Br1 -0.00256 0.00000 -0.00011
Br2 0.00134 0.00000 0.00039
Br3 0.01025 -0.00163 0.00422
Br4 -0.00028 0.00000 -0.00101
Br5 0.00739 -0.00136 -0.00221
Br6 0.00054 0.00000 -0.00203
Br7 -0.00132 0.00001 0.00053
Br8 -0.00023 0.00000 0.00018
Br9 0.00848 -0.00270 -0.00683

K5 moved by 0.00430 0.00000 -0.01437; energy -68807.545008
K1 0.00033 0.00000 0.00286
K2 -0.00054 0.00000 -0.00034
K3 0.00186 0.00000 -0.00250
K4 -0.00007 0.00000 -0.00151
K5 -0.01100 0.00000 0.03748
Mn1 -0.00141 0.00000 -0.00229
Mn2 -0.00442 0.00000 -0.00605
Mn3 -0.00172 0.00000 -0.00360
Mn4 0.00357 -0.00001 -0.00393
Mn5 -0.00290 -0.00001 -0.00628
Se1 0.00010 0.00000 -0.00244
Se2 0.00092 0.00000 0.00238
Se3 0.00090 0.00000 0.00465
Br1 -0.00169 0.00000 -0.00111
Br2 0.00049 0.00000 0.00251
Br3 -0.00306 0.00000 -0.00383
Br4 -0.00037 0.00000 0.00070
Br5 0.00714 0.00000 -0.00417
Br6 0.00104 0.00000 0.00108
Br7 -0.00039 0.00000 0.00044
Br8 -0.00066 0.00000 0.00095
Br9 0.01189 0.00000 -0.01502

K5 moved by -0.00430 0.00000 0.01437; energy -68807.544989
K1 -0.00032 0.00000 -0.00405
K2 0.00038 0.00000 0.00097
K3 -0.00166 0.00000 0.00329
K4 0.00030 0.00000 0.00246
K5 0.01127 0.00000 -0.03910
Mn1 0.00210 0.00000 0.00657
Mn2 0.00355 0.00000 0.00654
Mn3 0.00031 0.00000 0.00233
Mn4 -0.00306 -0.00001 0.00403
Mn5 0.00251 -0.00001 0.00459
Se1 -0.00020 0.00000 0.00264
Se2 -0.00141 0.00000 -0.00338
Se3 -0.00192 0.00000 -0.00337
Br1 0.00104 0.00000 0.00089
Br2 0.00042 0.00000 -0.00284
Br3 0.00301 0.00000 0.00431
Br4 0.00031 0.00000 -0.00325
Br5 -0.00652 0.00000 0.00501
Br6 -0.00053 0.00000 -0.00249
Br7 0.00024 0.00000 -0.00006
Br8 0.00153 0.00000 -0.00190
Br9 -0.01136 0.00000 0.01679

Mn1 moved by -0.01473 0.00283 -0.00001; energy -68807.544720
K1 0.00024 0.00000 -0.00216
K2 -0.00190 0.00002 0.00358
K3 -0.00204 0.00001 0.00570
K4 -0.00532 0.00000 0.00050
K5 0.00037 0.00000 -0.00226
Mn1 0.07717 -0.00524 0.01888
Mn2 -0.00519 0.00002 0.00045
Mn3 0.00492 -0.00005 -0.00573
Mn4 -0.00585 0.00009 -0.00088
Mn5 0.01236 0.00013 -0.00067
Se1 0.00257 0.00009 0.00371
Se2 -0.03708 0.00025 -0.02480
Se3 -0.01270 0.00004 -0.00695
Br1 0.00122 0.00000 0.00025
Br2 0.00366 0.00001 -0.00111
Br3 -0.00259 0.00003 -0.00021
Br4 -0.02466 0.00489 0.01171
Br5 0.00149 0.00010 0.00385
Br6 -0.00821 -0.00042 -0.00343
Br7 -0.00339 0.00000 0.00060
Br8 0.00315 0.00002 -0.00148
Br9 0.00178 0.00000 0.00043

Mn1 moved by 0.01473 -0.00283 0.00001; energy -68807.544735
K1 -0.00023 0.00000 0.00098
K2 0.00172 -0.00002 -0.00294
K3 0.00224 -0.00001 -0.00493
K4 0.00552 0.00000 0.00044
K5 -0.00017 0.00000 0.00118
Mn1 -0.07555 0.00585 -0.01320
Mn2 0.00430 -0.00003 0.00001
Mn3 -0.00632 0.00005 0.00445
Mn4 0.00631 -0.00010 0.00099
Mn5 -0.01270 -0.00015 -0.00101
Se1 -0.00273 -0.00009 -0.00359
Se2 0.03529 -0.00033 0.02223
Se3 0.01203 -0.00002 0.00878
Br1 -0.00186 0.00000 -0.00048
Br2 -0.00277 -0.00001 0.00080
Br3 0.00257 -0.00003 0.00067
Br4 0.02482 -0.00553 -0.01484
Br5 -0.00118 -0.00010 -0.00278
Br6 0.00858 0.00050 0.00219
Br7 0.00323 0.00000 -0.00021
Br8 -0.00227 -0.00002 0.00052
Br9 -0.00085 0.00000 0.00072

Mn1 moved by 0.00430 0.00000 -0.01437; energy -68807.544755
K1 -0.00040 0.00000 -0.00459
K2 0.00239 0.00000 -0.00321
K3 0.00369 0.00000 -0.00497
K4 0.00150 0.00000 0.00702
K5 -0.00012 0.00000 -0.00450
Mn1 -0.00656 0.00000 0.07149
Mn2 -0.00207 0.00000 -0.00265
Mn3 -0.00421 0.00000 -0.00780
Mn4 -0.00476 -0.00001 -0.00274
Mn5 -0.00379 -0.00001 -0.01030
Se1 0.00089 0.00000 0.00364
Se2 -0.01213 0.00000 -0.01864
Se3 -0.00388 0.00000 -0.01237
Br1 -0.00031 0.00000 0.00217
Br2 0.00018 0.00000 0.00003
Br3 -0.00010 0.00000 0.00357
Br4 0.02303 0.00000 -0.01952
Br5 0.00065 0.00000 0.00434
Br6 0.00322 0.00000 -0.00568
Br7 0.00027 0.00000 0.00359
Br8 0.00196 0.00000 -0.00207
Br9 0.00052 0.00000 0.00319

Mn1 moved by -0.00430 0.00000 0.01437; energy -68807.544811
K1 0.00042 0.00000 0.00341
K2 -0.00258 0.00000 0.00385
K3 -0.00344 0.00000 0.00573
K4 -0.00129 0.00000 -0.00608
K5 0.00032 0.00000 0.00343
Mn1 0.00687 0.00000 -0.06787
Mn2 0.00119 0.00000 0.00312
Mn3 0.00278 0.00000 0.00654
Mn4 0.00523 -0.00001 0.00286
Mn5 0.00351 -0.00001 0.00873
Se1 -0.00105 0.00000 -0.00354
Se2 0.01122 0.00000 0.01757
Se3 0.00340 0.00000 0.01407
Br1 -0.00033 0.00000 -0.00239
Br2 0.00072 0.00000 -0.00035
Br3 0.00008 0.00000 -0.00312
Br4 -0.02255 0.00000 0.01693
Br5 -0.00034 0.00000 -0.00326
Br6 -0.00304 0.00000 0.00449
Br7 -0.00041 0.00000 -0.00320
Br8 -0.00110 0.00000 0.00112
Br9 0.00040 0.00000 -0.00205

Mn2 moved by -0.01473 0.00283 -0.00001; energy -68807.544545
K1 -0.00432 -0.00004 0.00249
K2 -0.00040 0.00000 -0.00034
K3 -0.00687 0.00008 0.00327
K4 0.00439 0.00006 0.00051
K5 0.00555 0.00013 -0.00299
Mn1 -0.00437 0.00002 -0.00093
Mn2 0.10016 -0.01473 -0.03281
Mn3 -0.01043 -0.00002 -0.00238
Mn4 -0.00043 0.00000 0.00110
Mn5 0.00075 -0.00001 -0.00251
Se1 -0.03511 0.01387 0.02228
Se2 0.00481 -0.00001 0.00640
Se3 -0.00010 0.00000 0.00118
Br1 -0.00001 0.00000 -0.00119
Br2 -0.02048 0.00026 0.02702
Br3 -0.00045 -0.00001 0.00283
Br4 0.00277 0.00000 -0.00213
Br5 -0.00048 0.00000 -0.00028
Br6 0.00034 0.00000 0.00151
Br7 0.00472 0.00003 -0.00111
Br8 0.00079 -0.00001 -0.00164
Br9 -0.04082 0.00036 -0.02030

Mn2 moved by 0.01473 -0.00283 0.00001; energy -68807.544542
K1 0.00435 0.00005 -0.00370
K2 0.00023 0.00000 0.00097
K3 0.00705 -0.00008 -0.00248
K4 -0.00420 -0.00006 0.00042
K5 -0.00532 -0.00013 0.00194
Mn1 0.00512 -0.00003 0.00525
Mn2 -0.09876 0.01605 0.03464
Mn3 0.00903 0.00001 0.00106
Mn4 0.00093 -0.00001 -0.00100
Mn5 -0.00108 -0.00001 0.00085
Se1 0.03503 -0.01504 -0.02278
Se2 -0.00536 0.00001 -0.00748
Se3 -0.00093 0.00000 0.00007
Br1 -0.00063 0.00000 0.00096
Br2 0.02120 -0.00033 -0.02644
Br3 0.00044 0.00001 -0.00236
Br4 -0.00285 0.00000 -0.00043
Br5 0.00079 0.00001 0.00133
Br6 0.00016 -0.00001 -0.00293
Br7 -0.00487 -0.00003 0.00152
Br8 0.00008 0.00001 0.00070
Br9 0.03961 -0.00044 0.01989

Mn2 moved by 0.00430 0.00000 -0.01437; energy -68807.544474
K1 0.00329 0.00000 -0.00374
K2 -0.00047 0.00000 -0.00089
K3 0.00482 0.00000 0.00645
K4 -0.00467 0.00000 -0.00406
K5 -0.00191 0.00000 -0.00625
Mn1 0.00195 0.00000 0.00022
Mn2 -0.06150 0.00000 0.09512
Mn3 0.00400 0.00000 0.01002
Mn4 0.00138 -0.00001 -0.00385
Mn5 -0.00025 -0.00001 -0.00332
Se1 0.02994 0.00000 -0.03090
Se2 0.00157 0.00000 -0.00541
Se3 -0.00031 0.00000 0.00250
Br1 -0.00016 0.00000 0.00188
Br2 0.03188 0.00000 -0.05315
Br3 -0.00002 0.00000 0.00164
Br4 -0.00190 0.00000 -0.00035
Br5 -0.00026 0.00000 0.00366
Br6 0.00064 0.00000 -0.00002
Br7 -0.00173 0.00000 -0.00185
Br8 -0.00068 0.00000 0.00233
Br9 -0.00564 0.00000 -0.01005

Mn2 moved by -0.00430 0.00000 0.01437; energy -68807.544463
K1 -0.00323 0.00000 0.00255
K2 0.00030 0.00000 0.00152
K3 -0.00462 0.00000 -0.00572
K4 0.00491 0.00000 0.00504
K5 0.00206 0.00000 0.00514
Mn1 -0.00125 0.00000 0.00407
Mn2 0.06258 0.00000 -0.09869
Mn3 -0.00543 0.00000 -0.01134
Mn4 -0.00089 -0.00001 0.00395
Mn5 -0.00010 -0.00001 0.00166
Se1 -0.02969 0.00000 0.03132
Se2 -0.00210 0.00000 0.00442
Se3 -0.00071 0.00000 -0.00124
Br1 -0.00049 0.00000 -0.00211
Br2 -0.03337 0.00000 0.05645
Br3 0.00001 0.00000 -0.00118
Br4 0.00183 0.00000 -0.00220
Br5 0.00058 0.00000 -0.00259
Br6 -0.00014 0.00000 -0.00139
Br7 0.00159 0.00000 0.00225
Br8 0.00155 0.00000 -0.00328
Br9 0.00661 0.00000 0.01136

Mn3 moved by -0.01473 0.00283 -0.00001; energy -68807.544762
K1 0.00662 0.00015 0.00103
K2 -0.00034 0.00000 0.00080
K3 -0.00610 0.00002 -0.00094
K4 -0.00170 -0.00008 0.00409
K5 -0.00166 0.00003 -0.00211
Mn1 0.00591 -0.00006 0.00024
Mn2 -0.01019 -0.00002 0.00212
Mn3 0.07037 -0.01522 -0.01598
Mn4 0.00080 -0.00001 -0.00025
Mn5 0.00009 -0.00002 -0.00118
Se1 -0.02467 0.00061 -0.02210
Se2 -0.01140 0.01425 0.00873
Se3 -0.00034 0.00000 0.00186
Br1 -0.00121 0.00000 -0.00113
Br2 0.00276 0.00000 -0.00208
Br3 0.00035 0.00000 0.00031
Br4 -0.00225 -0.00006 0.00254
Br5 -0.00005 0.00001 0.00202
Br6 -0.00010 -0.00013 -0.00177
Br7 -0.03358 0.00043 0.02332
Br8 0.00053 0.00000 -0.00080
Br9 0.00617 0.00007 0.00126

Mn3 moved by 0.01473 -0.00283 0.00001; energy -68807.544739
K1 -0.00661 -0.00015 -0.00219
K2 0.00018 0.00000 -0.00018
K3 0.00634 -0.00002 0.00168
K4 0.00193 0.00007 -0.00308
K5 0.00186 -0.00003 0.00104
Mn1 -0.00532 0.00005 0.00406
Mn2 0.00927 0.00001 -0.00173
Mn3 -0.07251 0.01487 0.01799
Mn4 -0.00031 0.00000 0.00035
Mn5 -0.00045 0.00000 -0.00048
Se1 0.02353 -0.00067 0.02091
Se2 0.01120 -0.01392 -0.01002
Se3 -0.00068 -0.00001 -0.00062
Br1 0.00056 0.00000 0.00090
Br2 -0.00187 0.00000 0.00176
Br3 -0.00036 0.00000 0.00016
Br4 0.00219 0.00005 -0.00516
Br5 0.00036 -0.00001 -0.00096
Br6 0.00061 0.00013 0.00038
Br7 0.03496 -0.00034 -0.02460
Br8 0.00035 0.00000 -0.00015
Br9 -0.00523 -0.00007 -0.00008

Mn3 moved by 0.00430 0.00000 -0.01437; energy -68807.544394
K1 -0.00245 0.00000 -0.00749
K2 0.00073 0.00000 -0.00190
K3 0.00242 0.00000 0.00641
K4 0.00630 0.00000 -0.00316
K5 0.00032 0.00000 -0.00313
Mn1 -0.00625 0.00000 -0.00596
Mn2 0.00073 0.00000 0.00984
Mn3 -0.03898 0.00000 0.11486
Mn4 -0.00144 -0.00001 -0.00325
Mn5 -0.00132 -0.00001 -0.00461
Se1 -0.01583 0.00000 -0.02623
Se2 0.01262 0.00000 -0.05054
Se3 0.00142 0.00000 0.00327
Br1 0.00032 0.00000 0.00292
Br2 -0.00068 0.00000 -0.00444
Br3 -0.00042 0.00000 0.00264
Br4 0.00444 0.00000 -0.00256
Br5 0.00067 0.00000 0.00294
Br6 0.00088 0.00000 0.00254
Br7 0.03665 0.00000 -0.03371
Br8 -0.00006 0.00000 0.00095
Br9 -0.00005 0.00000 0.00059

Mn3 moved by -0.00430 0.00000 0.01437; energy -68807.544389
K1 0.00245 0.00000 0.00625
K2 -0.00089 0.00000 0.00253
K3 -0.00221 0.00000 -0.00564
K4 -0.00614 0.00000 0.00418
K5 -0.00012 0.00000 0.00206
Mn1 0.00695 0.00000 0.01024
Mn2 -0.00158 0.00000 -0.00939
Mn3 0.03606 0.00000 -0.11508
Mn4 0.00192 -0.00001 0.00335
Mn5 0.00097 -0.00001 0.00295
Se1 0.01510 0.00000 0.02611
Se2 -0.01325 0.00000 0.05026
Se3 -0.00243 0.00000 -0.00201
Br1 -0.00097 0.00000 -0.00314
Br2 0.00158 0.00000 0.00412
Br3 0.00041 0.00000 -0.00217
Br4 -0.00452 0.00000 0.00000
Br5 -0.00035 0.00000 -0.00188
Br6 -0.00038 0.00000 -0.00395
Br7 -0.03452 0.00000 0.03254
Br8 0.00094 0.00000 -0.00190
Br9 0.00098 0.00000 0.00057

Mn4 moved by -0.01473 0.00283 -0.00001; energy -68807.544663
K1 0.00334 -0.00001 -0.00408
K2 -0.00908 0.00002 0.00178
K3 0.00055 0.00000 -0.00041
K4 -0.00333 0.00003 0.00427
K5 -0.00189 0.00000 0.00227
Mn1 -0.00573 0.00009 -0.00479
Mn2 -0.00113 0.00000 0.00118
Mn3 -0.00015 0.00000 -0.00219
Mn4 0.08547 -0.00307 0.01508
Mn5 -0.01071 0.00008 0.00328
Se1 -0.00061 -0.00001 0.00001
Se2 0.00157 0.00000 0.00078
Se3 -0.03138 -0.00008 -0.01588
Br1 -0.02198 0.00012 -0.01257
Br2 0.00048 0.00000 -0.00191
Br3 0.00496 0.00001 -0.00241
Br4 -0.00038 0.00005 0.00214
Br5 -0.00632 0.00042 0.00368
Br6 0.00729 0.00011 -0.00071
Br7 -0.00009 0.00000 0.00244
Br8 -0.01144 0.00223 0.00852
Br9 0.00056 0.00000 -0.00048

Mn4 moved by 0.01473 -0.00283 0.00001; energy -68807.544675
K1 -0.00333 0.00001 0.00290
K2 0.00894 -0.00002 -0.00116
K3 -0.00034 0.00000 0.00118
K4 0.00354 -0.00003 -0.00331
K5 0.00210 0.00000 -0.00333
Mn1 0.00641 -0.00009 0.00909
Mn2 0.00023 -0.00001 -0.00073
Mn3 -0.00126 0.00000 0.00092
Mn4 -0.08401 0.00329 -0.01463
Mn5 0.01031 -0.00009 -0.00493
Se1 0.00044 0.00001 0.00010
Se2 -0.00205 0.00000 -0.00177
Se3 0.02833 -0.00001 0.01575
Br1 0.02240 -0.00007 0.01352
Br2 0.00043 0.00000 0.00159
Br3 -0.00497 -0.00001 0.00286
Br4 0.00032 -0.00005 -0.00468
Br5 0.00665 -0.00028 -0.00250
Br6 -0.00680 -0.00010 -0.00067
Br7 -0.00006 0.00000 -0.00206
Br8 0.01234 -0.00256 -0.00977
Br9 0.00037 0.00001 0.00163

Mn4 moved by 0.00430 0.00000 -0.01437; energy -68807.544855
K1 -0.00165 0.00000 -0.00470
K2 0.00190 0.00000 0.00630
K3 -0.00032 0.00000 -0.00131
K4 0.00391 0.00000 -0.00514
K5 0.00430 0.00000 -0.00424
Mn1 0.00121 0.00000 0.00111
Mn2 0.00078 0.00000 -0.00365
Mn3 -0.00115 0.00000 -0.00356
Mn4 -0.01042 0.00000 0.05853
Mn5 0.00699 -0.00001 0.01170
Se1 -0.00016 0.00000 0.00392
Se2 -0.00050 0.00000 0.00215
Se3 -0.00728 0.00000 -0.01137
Br1 -0.00872 0.00000 -0.01757
Br2 -0.00014 0.00000 0.00365
Br3 -0.00109 0.00000 -0.00262
Br4 0.00041 0.00000 -0.00152
Br5 0.00079 0.00000 -0.01435
Br6 -0.00080 0.00000 -0.00084
Br7 -0.00016 0.00000 0.00192
Br8 0.01178 0.00000 -0.02124
Br9 0.00030 0.00000 0.00282

Mn4 moved by -0.00430 0.00000 0.01437; energy -68807.544854
K1 0.00169 0.00000 0.00352
K2 -0.00208 0.00000 -0.00567
K3 0.00052 0.00000 0.00208
K4 -0.00367 0.00000 0.00609
K5 -0.00413 0.00000 0.00318
Mn1 -0.00051 0.00000 0.00320
Mn2 -0.00168 0.00000 0.00410
Mn3 -0.00024 0.00000 0.00230
Mn4 0.01022 0.00000 -0.05872
Mn5 -0.00732 -0.00001 -0.01340
Se1 -0.00001 0.00000 -0.00382
Se2 0.00001 0.00000 -0.00316
Se3 0.00640 0.00000 0.01279
Br1 0.00841 0.00000 0.01745
Br2 0.00104 0.00000 -0.00397
Br3 0.00108 0.00000 0.00309
Br4 -0.00048 0.00000 -0.00104
Br5 -0.00088 0.00000 0.01595
Br6 0.00129 0.00000 -0.00057
Br7 0.00001 0.00000 -0.00153
Br8 -0.01030 0.00000 0.01979
Br9 0.00064 0.00000 -0.00167

Mn5 moved by -0.01473 0.00283 -0.00001; energy -68807.544726
K1 -0.00192 0.00001 -0.00276
K2 -0.00760 0.00012 0.00117
K3 -0.00021 0.00000 0.00120
K4 -0.00256 0.00002 0.00003
K5 0.00614 0.00012 -0.00152
Mn1 0.01292 0.00014 0.00215
Mn2 0.00046 -0.00001 0.00042
Mn3 -0.00043 -0.00001 -0.00173
Mn4 -0.01025 0.00007 0.00423
Mn5 0.07456 -0.01837 -0.04997
Se1 -0.00022 0.00000 0.00180
Se2 -0.00079 0.00004 0.00233
Se3 -0.03255 0.01732 0.02299
Br1 0.00474 0.00004 0.00028
Br2 0.00067 0.00000 -0.00059
Br3 -0.02818 0.00030 0.03073
Br4 -0.00135 -0.00009 -0.00294
Br5 -0.00263 0.00012 -0.00121
Br6 -0.01370 0.00025 -0.00389
Br7 -0.00008 0.00000 0.00043
Br8 0.00367 -0.00007 -0.00236
Br9 -0.00068 -0.00001 -0.00080

Mn5 moved by 0.01473 -0.00283 0.00001; energy -68807.544727
K1 0.00194 -0.00001 0.00159
K2 0.00740 -0.00011 -0.00052
K3 0.00041 0.00000 -0.00043
K4 0.00278 -0.00001 0.00091
K5 -0.00597 -0.00012 0.00041
Mn1 -0.01214 -0.00014 0.00215
Mn2 -0.00137 0.00000 0.00003
Mn3 -0.00096 0.00001 0.00046
Mn4 0.01076 -0.00010 -0.00417
Mn5 -0.07348 0.01954 0.04758
Se1 0.00006 -0.00001 -0.00169
Se2 0.00030 -0.00004 -0.00332
Se3 0.03115 -0.01841 -0.02215
Br1 -0.00539 -0.00004 -0.00052
Br2 0.00023 0.00000 0.00027
Br3 0.02742 -0.00038 -0.02886
Br4 0.00127 0.00009 0.00038
Br5 0.00333 -0.00011 0.00265
Br6 0.01347 -0.00026 0.00188
Br7 -0.00007 0.00000 -0.00005
Br8 -0.00279 0.00007 0.00142
Br9 0.00163 0.00001 0.00195

Mn5 moved by 0.00430 0.00000 -0.01437; energy -68807.544438
K1 0.00027 0.00000 -0.00224
K2 0.00393 0.00000 0.00715
K3 0.00102 0.00000 -0.00213
K4 -0.00081 0.00000 -0.00074
K5 -0.00382 0.00000 -0.00631
Mn1 -0.00317 0.00000 -0.00734
Mn2 -0.00235 0.00000 -0.00281
Mn3 -0.00112 0.00000 -0.00419
Mn4 0.00729 -0.00001 0.01257
Mn5 -0.06839 0.00000 0.09934
Se1 0.00126 0.00000 0.00269
Se2 0.00129 0.00000 0.00289
Se3 0.03052 0.00000 -0.04148
Br1 -0.00197 0.00000 -0.00241
Br2 0.00043 0.00000 0.00193
Br3 0.03527 0.00000 -0.04628
Br4 -0.00031 0.00000 0.00080
Br5 0.00055 0.00000 -0.00927
Br6 0.00048 0.00000 -0.00637
Br7 -0.00060 0.00000 0.00230
Br8 -0.00134 0.00000 -0.00210
Br9 0.00157 0.00000 0.00400

Mn5 moved by -0.00430 0.00000 0.01437; energy -68807.544399
K1 -0.00025 0.00000 0.00105
K2 -0.00409 0.00000 -0.00655
K3 -0.00080 0.00000 0.00289
K4 0.00104 0.00000 0.00170
K5 0.00404 0.00000 0.00528
Mn1 0.00380 0.00000 0.01159
Mn2 0.00145 0.00000 0.00326
Mn3 -0.00029 0.00000 0.00292
Mn4 -0.00685 -0.00001 -0.01247
Mn5 0.07018 0.00000 -0.10388
Se1 -0.00143 0.00000 -0.00257
Se2 -0.00177 0.00000 -0.00389
Se3 -0.03096 0.00000 0.04283
Br1 0.00133 0.00000 0.00219
Br2 0.00047 0.00000 -0.00225
Br3 -0.03794 0.00000 0.04955
Br4 0.00025 0.00000 -0.00335
Br5 -0.00015 0.00000 0.01039
Br6 -0.00008 0.00000 0.00493
Br7 0.00046 0.00000 -0.00191
Br8 0.00222 0.00000 0.00115
Br9 -0.00064 0.00000 -0.00286

Se1 moved by -0.01473 0.00283 -0.00001; energy -68807.544573
K1 -0.00593 0.00084 0.00168
K2 0.00032 0.00000 0.00059
K3 0.00451 -0.00001 -0.00033
K4 -0.00234 0.00001 -0.00064
K5 -0.00466 0.00005 -0.00189
Mn1 0.00300 0.00009 0.00393
Mn2 -0.03557 0.01504 0.02058
Mn3 -0.02434 0.00067 -0.02306
Mn4 -0.00028 -0.00002 -0.00018
Mn5 -0.00031 0.00000 0.00051
Se1 0.09492 -0.01834 0.00641
Se2 -0.00129 0.00058 -0.00658
Se3 -0.00095 0.00001 -0.00009
Br1 -0.00009 0.00001 0.00125
Br2 -0.00148 0.00044 0.00474
Br3 -0.00018 -0.00001 -0.00122
Br4 -0.00144 0.00003 -0.00146
Br5 0.00089 0.00006 -0.00016
Br6 -0.00005 0.00005 -0.00205
Br7 -0.01360 -0.00031 -0.00009
Br8 0.00046 0.00000 0.00005
Br9 -0.01159 0.00079 -0.00201

Se1 moved by 0.01473 -0.00283 0.00001; energy -68807.544567
K1 0.00611 -0.00093 -0.00304
K2 -0.00049 0.00000 0.00003
K3 -0.00430 0.00001 0.00109
K4 0.00256 -0.00001 0.00160
K5 0.00474 -0.00006 0.00062
Mn1 -0.00230 -0.00010 0.00036
Mn2 0.03457 -0.01387 -0.01951
Mn3 0.02385 -0.00060 0.02313
Mn4 0.00077 0.00001 0.00028
Mn5 -0.00004 -0.00001 -0.00217
Se1 -0.09602 0.01713 -0.00791
Se2 0.00077 -0.00059 0.00559
Se3 -0.00006 -0.00001 0.00135
Br1 -0.00056 -0.00001 -0.00148
Br2 0.00238 -0.00043 -0.00504
Br3 0.00017 0.00001 0.00169
Br4 0.00137 -0.00003 -0.00110
Br5 -0.00058 -0.00006 0.00123
Br6 0.00055 -0.00005 0.00063
Br7 0.01371 0.00033 0.00049
Br8 0.00041 0.00000 -0.00100
Br9 0.01238 -0.00075 0.00313

Se1 moved by 0.00430 0.00000 -0.01437; energy -68807.544782
K1 0.00321 0.00000 -0.00488
K2 -0.00072 0.00000 0.00163
K3 -0.00147 0.00000 -0.00158
K4 -0.00003 0.00000 0.00356
K5 -0.00050 0.00000 -0.00333
Mn1 0.00314 0.00000 0.00629
Mn2 0.03155 0.00000 -0.03034
Mn3 -0.01430 0.00000 -0.02623
Mn4 0.00035 -0.00001 0.00398
Mn5 0.00157 -0.00001 0.00192
Se1 -0.02119 0.00000 0.06548
Se2 -0.00696 0.00000 -0.00656
Se3 -0.00223 0.00000 -0.00197
Br1 0.00007 0.00000 -0.00235
Br2 0.00432 0.00000 -0.00339
Br3 -0.00032 0.00000 -0.00074
Br4 -0.00083 0.00000 -0.00181
Br5 -0.00029 0.00000 -0.00315
Br6 -0.00015 0.00000 -0.00290
Br7 0.00331 0.00000 0.00454
Br8 0.00116 0.00000 -0.00230
Br9 0.00031 0.00000 0.00411

Se1 moved by -0.00430 0.00000 0.01437; energy -68807.544786
K1 -0.00297 0.00000 0.00356
K2 0.00055 0.00000 -0.00100
K3 0.00168 0.00000 0.00236
K4 0.00025 0.00000 -0.00261
K5 0.00061 0.00000 0.00216
Mn1 -0.00242 0.00000 -0.00198
Mn2 -0.03292 0.00000 0.03043
Mn3 0.01354 0.00000 0.02518
Mn4 0.00014 -0.00001 -0.00386
Mn5 -0.00190 -0.00001 -0.00357
Se1 0.02069 0.00000 -0.06510
Se2 0.00650 0.00000 0.00557
Se3 0.00120 0.00000 0.00321
Br1 -0.00071 0.00000 0.00211
Br2 -0.00346 0.00000 0.00310
Br3 0.00029 0.00000 0.00120
Br4 0.00076 0.00000 -0.00075
Br5 0.00060 0.00000 0.00418
Br6 0.00065 0.00000 0.00148
Br7 -0.00348 0.00000 -0.00411
Br8 -0.00028 0.00000 0.00134
Br9 0.00068 0.00000 -0.00292

Se2 moved by -0.01473 0.00283 -0.00001; energy -68807.544785
K1 -0.00176 -0.00001 -0.00037
K2 -0.00057 0.00000 0.00037
K3 0.00384 0.00000 -0.00125
K4 -0.00604 0.00105 0.00226
K5 0.00069 0.00001 0.00084
Mn1 -0.03519 0.00033 -0.01988
Mn2 0.00466 -0.00001 0.00366
Mn3 -0.01217 0.01392 0.00932
Mn4 0.00206 -0.00001 0.00033
Mn5 -0.00072 0.00003 0.00058
Se1 -0.00108 0.00059 -0.00717
Se2 0.06620 -0.01854 0.01681
Se3 -0.00172 0.00002 -0.00173
Br1 -0.00011 0.00000 -0.00012
Br2 -0.00772 -0.00008 -0.00062
Br3 0.00012 -0.00002 -0.00053
Br4 -0.01078 0.00123 -0.00356
Br5 -0.00024 0.00000 -0.00091
Br6 0.00341 0.00102 -0.00253
Br7 -0.00067 0.00041 0.00425
Br8 -0.00055 0.00001 0.00054
Br9 -0.00166 0.00001 -0.00031

Se2 moved by 0.01473 -0.00283 0.00001; energy -68807.544774
K1 0.00177 0.00001 -0.00083
K2 0.00040 0.00001 0.00025
K3 -0.00362 0.00000 0.00204
K4 0.00605 -0.00096 -0.00112
K5 -0.00049 -0.00001 -0.00192
Mn1 0.03718 -0.00024 0.02576
Mn2 -0.00552 0.00000 -0.00314
Mn3 0.01043 -0.01425 -0.01037
Mn4 -0.00157 0.00000 -0.00024
Mn5 0.00037 -0.00005 -0.00224
Se1 0.00098 -0.00058 0.00725
Se2 -0.06746 0.01874 -0.01990
Se3 0.00070 -0.00002 0.00298
Br1 -0.00054 0.00000 -0.00010
Br2 0.00844 0.00007 0.00029
Br3 -0.00014 0.00002 0.00100
Br4 0.01087 -0.00129 0.00107
Br5 0.00056 0.00000 0.00197
Br6 -0.00290 -0.00103 0.00110
Br7 0.00050 -0.00042 -0.00385
Br8 0.00142 -0.00001 -0.00149
Br9 0.00259 -0.00001 0.00146

Se2 moved by 0.00430 0.00000 -0.01437; energy -68807.544664
K1 0.00016 0.00000 0.00329
K2 -0.00110 0.00000 0.00277
K3 -0.00171 0.00000 -0.00213
K4 0.00369 0.00000 -0.00547
K5 0.00076 0.00000 0.00219
Mn1 -0.01176 0.00000 -0.01610
Mn2 0.00484 0.00000 -0.00366
Mn3 0.01182 0.00000 -0.05153
Mn4 0.00096 -0.00001 0.00299
Mn5 0.00273 -0.00001 0.00297
Se1 -0.00573 0.00000 -0.00571
Se2 -0.00210 0.00000 0.08817
Se3 -0.00285 0.00000 -0.00085
Br1 -0.00040 0.00000 -0.00236
Br2 0.00033 0.00000 0.00397
Br3 -0.00013 0.00000 -0.00226
Br4 -0.00193 0.00000 0.00342
Br5 -0.00008 0.00000 -0.00199
Br6 -0.00211 0.00000 -0.01172
Br7 0.00408 0.00000 -0.00462
Br8 0.00118 0.00000 -0.00161
Br9 -0.00064 0.00000 0.00022

Se2 moved by -0.00430 0.00000 0.01437; energy -68807.544654
K1 -0.00014 0.00000 -0.00447
K2 0.00093 0.00000 -0.00215
K3 0.00192 0.00000 0.00289
K4 -0.00368 0.00000 0.00650
K5 -0.00056 0.00000 -0.00327
Mn1 0.01294 0.00000 0.02052
Mn2 -0.00573 0.00000 0.00410
Mn3 -0.01314 0.00000 0.04953
Mn4 -0.00046 -0.00001 -0.00290
Mn5 -0.00309 -0.00001 -0.00464
Se1 0.00553 0.00000 0.00577
Se2 0.00126 0.00000 -0.08869
Se3 0.00184 0.00000 0.00209
Br1 -0.00025 0.00000 0.00214
Br2 0.00060 0.00000 -0.00429
Br3 0.00012 0.00000 0.00273
Br4 0.00179 0.00000 -0.00600
Br5 0.00039 0.00000 0.00306
Br6 0.00266 0.00000 0.01049
Br7 -0.00418 0.00000 0.00494
Br8 -0.00031 0.00000 0.00066
Br9 0.00157 0.00000 0.00094

Se3 moved by -0.01473 0.00283 -0.00001; energy -68807.544570
K1 0.00077 0.00001 0.00152
K2 0.00491 0.00000 -0.00126
K3 -0.00045 -0.00001 0.00089
K4 0.00334 0.00001 -0.00074
K5 -0.00256 0.00000 0.00012
Mn1 -0.01220 0.00001 -0.00564
Mn2 -0.00004 -0.00001 0.00056
Mn3 -0.00053 0.00000 0.00139
Mn4 -0.02862 0.00001 -0.01524
Mn5 -0.03183 0.01840 0.02134
Se1 -0.00053 0.00000 -0.00184
Se2 -0.00144 0.00002 -0.00326
Se3 0.09475 -0.02265 0.01439
Br1 -0.00314 0.00003 -0.00195
Br2 0.00037 0.00000 0.00029
Br3 -0.00149 0.00037 0.00453
Br4 0.00308 0.00111 -0.00385
Br5 0.00154 0.00109 -0.00981
Br6 -0.01622 0.00090 -0.00357
Br7 -0.00003 0.00000 -0.00090
Br8 -0.01059 0.00069 0.00245
Br9 0.00091 0.00000 0.00057

Se3 moved by 0.01473 -0.00283 0.00001; energy -68807.544547
K1 -0.00075 -0.00001 -0.00271
K2 -0.00509 0.00000 0.00186
K3 0.00067 0.00000 -0.00013
K4 -0.00312 -0.00001 0.00171
K5 0.00277 0.00000 -0.00118
Mn1 0.01253 -0.00004 0.00924
Mn2 -0.00086 0.00000 -0.00011
Mn3 -0.00087 0.00000 -0.00266
Mn4 0.03109 0.00008 0.01669
Mn5 0.03187 -0.01732 -0.02255
Se1 0.00036 -0.00001 0.00196
Se2 0.00097 -0.00002 0.00227
Se3 -0.09763 0.02146 -0.01433
Br1 0.00250 -0.00003 0.00174
Br2 0.00053 0.00000 -0.00062
Br3 0.00149 -0.00036 -0.00407
Br4 -0.00317 -0.00109 0.00139
Br5 -0.00133 -0.00112 0.01093
Br6 0.01648 -0.00084 0.00210
Br7 -0.00011 0.00001 0.00130
Br8 0.01164 -0.00072 -0.00342
Br9 0.00002 0.00000 0.00058

Se3 moved by 0.00430 0.00000 -0.01437; energy -68807.544667
K1 0.00073 0.00000 0.00144
K2 -0.00133 0.00000 -0.00188
K3 -0.00085 0.00000 0.00250
K4 0.00013 0.00000 0.00018
K5 -0.00019 0.00000 0.00296
Mn1 -0.00398 0.00000 -0.01140
Mn2 -0.00003 0.00000 0.00216
Mn3 0.00046 0.00000 0.00178
Mn4 -0.00647 -0.00001 -0.01204
Mn5 0.03088 -0.00001 -0.04287
Se1 -0.00066 0.00000 -0.00219
Se2 -0.00219 0.00000 -0.00185
Se3 -0.01406 0.00000 0.08281
Br1 -0.00118 0.00000 0.00058
Br2 0.00080 0.00000 -0.00108
Br3 0.00392 0.00000 -0.00229
Br4 -0.00110 0.00000 -0.01263
Br5 -0.00629 0.00000 -0.00925
Br6 -0.00136 0.00000 0.00380
Br7 -0.00027 0.00000 -0.00152
Br8 0.00267 0.00000 0.00189
Br9 0.00037 0.00000 -0.00112

Se3 moved by -0.00430 0.00000 0.01437; energy -68807.544691
K1 -0.00071 0.00000 -0.00262
K2 0.00117 0.00000 0.00250
K3 0.00105 0.00000 -0.00172
K4 0.00010 0.00000 0.00076
K5 0.00038 0.00000 -0.00404
Mn1 0.00413 0.00000 0.01529
Mn2 -0.00087 0.00000 -0.00171
Mn3 -0.00185 0.00000 -0.00304
Mn4 0.00690 -0.00001 0.01202
Mn5 -0.03181 -0.00001 0.04107
Se1 0.00049 0.00000 0.00230
Se2 0.00170 0.00000 0.00085
Se3 0.01423 0.00000 -0.08089
Br1 0.00053 0.00000 -0.00082
Br2 0.00010 0.00000 0.00076
Br3 -0.00398 0.00000 0.00279
Br4 0.00100 0.00000 0.00986
Br5 0.00672 0.00000 0.01041
Br6 0.00188 0.00000 -0.00516
Br7 0.00012 0.00000 0.00190
Br8 -0.00184 0.00000 -0.00280
Br9 0.00057 0.00000 0.00228

Br1 moved by -0.01473 0.00283 -0.00001; energy -68807.544903
K1 -0.00345 0.00134 0.00320
K2 -0.00885 0.00198 0.00530
K3 0.00041 0.00000 0.00085
K4 -0.00056 -0.00001 0.00065
K5 0.00233 -0.00001 -0.00128
Mn1 0.00189 -0.00001 0.00263
Mn2 -0.00015 -0.00001 0.00048
Mn3 -0.00159 0.00000 -0.00023
Mn4 -0.02250 0.00005 -0.01601
Mn5 0.00489 0.00003 -0.00099
Se1 0.00016 0.00001 0.00052
Se2 -0.00003 0.00000 -0.00052
Se3 -0.00332 0.00003 -0.00109
Br1 0.05291 -0.00584 0.01109
Br2 0.00044 0.00000 -0.00055
Br3 -0.00725 -0.00002 0.00155
Br4 -0.00016 0.00000 -0.00173
Br5 -0.01717 0.00136 0.00096
Br6 -0.00159 0.00003 0.00038
Br7 0.00042 0.00001 -0.00102
Br8 0.00325 0.00102 -0.00463
Br9 -0.00008 0.00000 0.00043

Br1 moved by 0.01473 -0.00283 0.00001; energy -68807.544898
K1 0.00351 -0.00130 -0.00437
K2 0.00898 -0.00215 -0.00497
K3 -0.00020 0.00000 -0.00008
K4 0.00080 0.00001 0.00030
K5 -0.00214 0.00000 0.00019
Mn1 -0.00119 0.00000 0.00167
Mn2 -0.00076 0.00000 -0.00004
Mn3 0.00019 0.00000 -0.00103
Mn4 0.02188 -0.00013 0.01487
Mn5 -0.00524 -0.00004 -0.00064
Se1 -0.00032 -0.00001 -0.00042
Se2 -0.00046 0.00000 -0.00049
Se3 0.00232 -0.00003 0.00234
Br1 -0.05261 0.00594 -0.00982
Br2 0.00047 0.00000 0.00023
Br3 0.00737 0.00002 -0.00110
Br4 0.00009 0.00000 -0.00083
Br5 0.01712 -0.00127 0.00010
Br6 0.00210 -0.00003 -0.00180
Br7 -0.00058 -0.00001 0.00140
Br8 -0.00236 -0.00101 0.00373
Br9 0.00102 0.00000 0.00074

Br1 moved by 0.00430 0.00000 -0.01437; energy -68807.544990
K1 0.00201 0.00000 -0.00945
K2 0.00961 0.00000 -0.00978
K3 0.00072 0.00000 0.00144
K4 -0.00084 0.00000 0.00285
K5 -0.00054 0.00000 -0.00131
Mn1 0.00025 0.00000 0.00438
Mn2 -0.00159 0.00000 0.00183
Mn3 -0.00143 0.00000 0.00197
Mn4 -0.00621 -0.00001 -0.01685
Mn5 -0.00127 -0.00001 -0.00298
Se1 0.00117 0.00000 -0.00191
Se2 -0.00032 0.00000 -0.00274
Se3 -0.00148 0.00000 0.00130
Br1 -0.00546 0.00000 0.04119
Br2 0.00085 0.00000 -0.00190
Br3 0.00108 0.00000 0.00166
Br4 0.00010 0.00000 -0.00224
Br5 0.00399 0.00000 0.00569
Br6 0.00146 0.00000 -0.00172
Br7 -0.00016 0.00000 -0.00252
Br8 -0.00246 0.00000 -0.00953
Br9 0.00051 0.00000 0.00059

Br1 moved by -0.00430 0.00000 0.01437; energy -68807.544989
K1 -0.00212 0.00000 0.00877
K2 -0.00941 0.00000 0.01025
K3 -0.00051 0.00000 -0.00068
K4 0.00106 0.00000 -0.00191
K5 0.00074 0.00000 0.00025
Mn1 0.00044 0.00000 -0.00012
Mn2 0.00070 0.00000 -0.00139
Mn3 0.00003 0.00000 -0.00326
Mn4 0.00625 -0.00001 0.01677
Mn5 0.00091 -0.00001 0.00129
Se1 -0.00135 0.00000 0.00203
Se2 -0.00017 0.00000 0.00176
Se3 0.00048 0.00000 -0.00003
Br1 0.00502 0.00000 -0.04143
Br2 0.00005 0.00000 0.00159
Br3 -0.00111 0.00000 -0.00119
Br4 -0.00017 0.00000 -0.00030
Br5 -0.00359 0.00000 -0.00468
Br6 -0.00095 0.00000 0.00032
Br7 0.00002 0.00000 0.00294
Br8 0.00325 0.00000 0.00844
Br9 0.00043 0.00000 0.00055

Br2 moved by -0.01473 0.00283 -0.00001; energy -68807.544929
K1 0.00089 0.00000 -0.00114
K2 -0.00009 0.00000 0.00047
K3 -0.00286 0.00073 -0.00118
K4 -0.01118 0.00252 -0.00912
K5 -0.00079 0.00000 -0.00077
Mn1 0.00357 0.00001 0.00281
Mn2 -0.02120 0.00033 0.02687
Mn3 0.00163 0.00000 -0.00110
Mn4 0.00026 0.00000 -0.00054
Mn5 0.00005 -0.00001 -0.00079
Se1 -0.00202 0.00043 0.00346
Se2 -0.00825 -0.00007 -0.00304
Se3 -0.00059 0.00000 0.00096
Br1 -0.00034 0.00000 0.00029
Br2 0.04894 -0.00343 -0.01512
Br3 -0.00005 0.00000 -0.00007
Br4 -0.00939 -0.00016 0.00211
Br5 0.00029 0.00000 0.00096
Br6 -0.00051 -0.00001 -0.00100
Br7 -0.00191 0.00001 0.00013
Br8 0.00077 -0.00003 0.00003
Br9 0.00278 -0.00035 -0.00425

Br2 moved by 0.01473 -0.00283 0.00001; energy -68807.544942
K1 -0.00087 0.00000 -0.00005
K2 -0.00008 0.00000 0.00015
K3 0.00284 -0.00065 0.00180
K4 0.01155 -0.00271 0.01040
K5 0.00099 0.00000 -0.00031
Mn1 -0.00285 -0.00001 0.00144
Mn2 0.02048 -0.00026 -0.02742
Mn3 -0.00300 0.00000 -0.00016
Mn4 0.00021 -0.00001 0.00064
Mn5 -0.00039 -0.00001 -0.00088
Se1 0.00184 -0.00044 -0.00336
Se2 0.00790 0.00008 0.00207
Se3 -0.00042 0.00000 0.00030
Br1 -0.00031 0.00000 -0.00051
Br2 -0.04809 0.00348 0.01548
Br3 0.00003 0.00000 0.00054
Br4 0.00907 0.00015 -0.00457
Br5 0.00003 0.00000 0.00010
Br6 0.00100 0.00001 -0.00040
Br7 0.00174 -0.00001 0.00025
Br8 0.00012 0.00003 -0.00099
Br9 -0.00178 0.00034 0.00545

Br2 moved by 0.00430 0.00000 -0.01437; energy -68807.544632
K1 -0.00111 0.00000 0.00103
K2 0.00067 0.00000 0.00135
K3 -0.00203 0.00000 -0.00479
K4 -0.00347 0.00000 -0.00504
K5 -0.00017 0.00000 0.00204
Mn1 -0.00152 0.00000 0.00186
Mn2 0.03296 0.00000 -0.05650
Mn3 -0.00325 0.00000 -0.00535
Mn4 -0.00146 -0.00001 0.00351
Mn5 -0.00066 -0.00001 0.00112
Se1 0.00526 0.00000 -0.00277
Se2 0.00165 0.00000 0.00424
Se3 -0.00005 0.00000 -0.00026
Br1 -0.00069 0.00000 -0.00208
Br2 -0.02986 0.00000 0.08484
Br3 0.00021 0.00000 -0.00153
Br4 0.00567 0.00000 -0.00252
Br5 0.00071 0.00000 -0.00154
Br6 -0.00030 0.00000 -0.00103
Br7 0.00053 0.00000 0.00137
Br8 0.00159 0.00000 -0.00558
Br9 -0.00469 0.00000 -0.01240

Br2 moved by -0.00430 0.00000 0.01437; energy -68807.544645
K1 0.00113 0.00000 -0.00223
K2 -0.00085 0.00000 -0.00073
K3 0.00221 0.00000 0.00558
K4 0.00381 0.00000 0.00600
K5 0.00037 0.00000 -0.00313
Mn1 0.00222 0.00000 0.00244
Mn2 -0.03148 0.00000 0.05335
Mn3 0.00185 0.00000 0.00406
Mn4 0.00197 -0.00001 -0.00343
Mn5 0.00032 -0.00001 -0.00278
Se1 -0.00540 0.00000 0.00285
Se2 -0.00217 0.00000 -0.00525
Se3 -0.00098 0.00000 0.00151
Br1 0.00005 0.00000 0.00187
Br2 0.02848 0.00000 -0.08137
Br3 -0.00023 0.00000 0.00200
Br4 -0.00582 0.00000 -0.00005
Br5 -0.00041 0.00000 0.00261
Br6 0.00080 0.00000 -0.00039
Br7 -0.00067 0.00000 -0.00097
Br8 -0.00072 0.00000 0.00477
Br9 0.00551 0.00000 0.01327

Br3 moved by -0.01473 0.00283 -0.00001; energy -68807.544856
K1 0.00139 0.00000 -0.00082
K2 -0.00826 0.00205 -0.00539
K3 0.00008 0.00000 -0.00013
K4 0.00037 0.00000 0.00066
K5 -0.01016 0.00163 -0.00662
Mn1 -0.00223 0.00002 0.00127
Mn2 -0.00089 -0.00001 0.00008
Mn3 -0.00034 0.00000 -0.00096
Mn4 0.00523 0.00000 0.00045
Mn5 -0.02760 0.00038 0.02758
Se1 -0.00026 -0.00001 -0.00031
Se2 -0.00012 -0.00002 -0.00058
Se3 -0.00201 0.00036 0.00422
Br1 -0.00771 -0.00002 -0.00118
Br2 0.00041 0.00000 0.00005
Br3 0.05919 -0.00396 -0.01489
Br4 0.00029 0.00002 -0.00066
Br5 -0.01121 -0.00015 0.00058
Br6 0.00355 -0.00024 -0.00348
Br7 -0.00029 0.00000 0.00073
Br8 -0.00121 0.00000 -0.00047
Br9 0.00177 -0.00007 -0.00014

Br3 moved by 0.01473 -0.00283 0.00001; energy -68807.544851
K1 -0.00137 0.00000 -0.00038
K2 0.00780 -0.00188 0.00574
K3 0.00013 0.00000 0.00090
K4 -0.00015 0.00000 0.00029
K5 0.01056 -0.00177 0.00582
Mn1 0.00293 -0.00003 0.00300
Mn2 0.00000 0.00000 0.00037
Mn3 -0.00105 0.00000 -0.00032
Mn4 -0.00470 -0.00001 -0.00030
Mn5 0.02800 -0.00030 -0.03072
Se1 0.00009 0.00001 0.00043
Se2 -0.00037 0.00002 -0.00040
Se3 0.00097 -0.00037 -0.00298
Br1 0.00691 0.00002 0.00094
Br2 0.00049 0.00000 -0.00038
Br3 -0.06004 0.00385 0.01682
Br4 -0.00036 -0.00002 -0.00189
Br5 0.01179 0.00017 0.00048
Br6 -0.00300 0.00023 0.00214
Br7 0.00013 0.00000 -0.00033
Br8 0.00208 0.00000 -0.00049
Br9 -0.00085 0.00007 0.00125

Br3 moved by 0.00430 0.00000 -0.01437; energy -68807.544674
K1 -0.00095 0.00000 -0.00069
K2 -0.00555 0.00000 -0.00673
K3 -0.00071 0.00000 0.00224
K4 0.00097 0.00000 0.00149
K5 -0.00087 0.00000 -0.00399
Mn1 0.00067 0.00000 0.00560
Mn2 0.00220 0.00000 0.00243
Mn3 -0.00073 0.00000 0.00188
Mn4 -0.00377 -0.00001 -0.00369
Mn5 0.03840 -0.00001 -0.04995
Se1 -0.00145 0.00000 -0.00123
Se2 -0.00102 0.00000 -0.00319
Se3 0.00415 0.00000 -0.00172
Br1 0.00310 0.00000 0.00200
Br2 0.00017 0.00000 -0.00207
Br3 -0.03429 0.00000 0.07689
Br4 0.00028 0.00000 -0.00280
Br5 0.00380 0.00000 0.00418
Br6 -0.00345 0.00000 -0.01205
Br7 0.00052 0.00000 -0.00093
Br8 0.00120 0.00000 0.00002
Br9 -0.00265 0.00000 -0.00771

Br3 moved by -0.00430 0.00000 0.01437; energy -68807.544698
K1 0.00098 0.00000 -0.00048
K2 0.00533 0.00000 0.00743
K3 0.00093 0.00000 -0.00148
K4 -0.00074 0.00000 -0.00055
K5 0.00111 0.00000 0.00293
Mn1 0.00003 0.00000 -0.00134
Mn2 -0.00312 0.00000 -0.00199
Mn3 -0.00067 0.00000 -0.00316
Mn4 0.00426 -0.00001 0.00377
Mn5 -0.03607 -0.00001 0.04550
Se1 0.00129 0.00000 0.00134
Se2 0.00054 0.00000 0.00220
Se3 -0.00512 0.00000 0.00295
Br1 -0.00375 0.00000 -0.00225
Br2 0.00074 0.00000 0.00176
Br3 0.03160 0.00000 -0.07363
Br4 -0.00035 0.00000 0.00025
Br5 -0.00352 0.00000 -0.00311
Br6 0.00387 0.00000 0.01037
Br7 -0.00067 0.00000 0.00132
Br8 -0.00032 0.00000 -0.00096
Br9 0.00367 0.00000 0.00909

Br4 moved by -0.01473 0.00283 -0.00001; energy -68807.544953
K1 -0.00027 0.00000 -0.00067
K2 0.00027 0.00000 -0.00031
K3 -0.00048 0.00079 0.00105
K4 0.00224 -0.00001 0.00067
K5 0.00034 0.00000 -0.00081
Mn1 -0.02452 0.00553 0.01839
Mn2 0.00236 -0.00001 -0.00083
Mn3 -0.00295 -0.00006 0.00327
Mn4 -0.00009 0.00004 0.00040
Mn5 -0.00149 -0.00009 -0.00150
Se1 -0.00148 0.00003 -0.00119
Se2 -0.01114 0.00129 -0.00567
Se3 0.00260 0.00110 0.00044
Br1 -0.00045 0.00000 -0.00001
Br2 -0.00865 -0.00015 0.00292
Br3 0.00032 0.00002 0.00066
Br4 0.04529 -0.00842 -0.02139
Br5 0.00008 0.00008 0.00063
Br6 -0.00364 -0.00009 0.00429
Br7 0.00180 -0.00010 -0.00101
Br8 0.00031 0.00000 -0.00062
Br9 -0.00044 0.00003 0.00128

Br4 moved by 0.01473 -0.00283 0.00001; energy -68807.544954
K1 0.00028 0.00000 -0.00051
K2 -0.00044 0.00000 0.00094
K3 0.00071 -0.00084 -0.00033
K4 -0.00203 0.00001 0.00027
K5 -0.00014 0.00000 -0.00026
Mn1 0.02496 -0.00489 -0.01350
Mn2 -0.00326 0.00000 0.00131
Mn3 0.00148 0.00005 -0.00458
Mn4 0.00061 -0.00005 -0.00030
Mn5 0.00113 0.00008 -0.00015
Se1 0.00133 -0.00003 0.00129
Se2 0.01050 -0.00123 0.00461
Se3 -0.00364 -0.00110 0.00074
Br1 -0.00020 0.00000 -0.00021
Br2 0.00981 0.00016 -0.00334
Br3 -0.00033 -0.00002 -0.00019
Br4 -0.04506 0.00778 0.01842
Br5 0.00023 -0.00008 0.00042
Br6 0.00405 0.00008 -0.00560
Br7 -0.00194 0.00010 0.00143
Br8 0.00056 0.00000 -0.00032
Br9 0.00138 -0.00002 -0.00013

Br4 moved by 0.00430 0.00000 -0.01437; energy -68807.544935
K1 0.00087 0.00000 0.00125
K2 -0.00069 0.00000 0.00112
K3 0.00277 0.00000 -0.00528
K4 -0.00109 0.00000 -0.00144
K5 -0.00023 0.00000 0.00144
Mn1 0.02022 0.00000 -0.01683
Mn2 -0.00211 0.00000 0.00121
Mn3 0.00372 0.00000 -0.00196
Mn4 0.00367 -0.00001 0.00071
Mn5 -0.00142 -0.00001 0.00098
Se1 0.00015 0.00000 -0.00015
Se2 0.00070 0.00000 0.00506
Se3 -0.00395 0.00000 -0.01125
Br1 -0.00072 0.00000 -0.00124
Br2 0.00646 0.00000 -0.00133
Br3 0.00050 0.00000 -0.00124
Br4 -0.03248 0.00000 0.04207
Br5 -0.00066 0.00000 -0.00162
Br6 0.00653 0.00000 -0.00509
Br7 -0.00347 0.00000 -0.00583
Br8 -0.00015 0.00000 0.00019
Br9 0.00137 0.00000 -0.00078

Br4 moved by -0.00430 0.00000 0.01437; energy -68807.544898
K1 -0.00085 0.00000 -0.00242
K2 0.00052 0.00000 -0.00049
K3 -0.00237 0.00000 0.00573
K4 0.00130 0.00000 0.00239
K5 0.00043 0.00000 -0.00251
Mn1 -0.02014 0.00000 0.02119
Mn2 0.00118 0.00000 -0.00077
Mn3 -0.00508 0.00000 0.00064
Mn4 -0.00318 -0.00001 -0.00060
Mn5 0.00106 -0.00001 -0.00260
Se1 -0.00031 0.00000 0.00028
Se2 -0.00109 0.00000 -0.00600
Se3 0.00298 0.00000 0.01269
Br1 0.00007 0.00000 0.00101
Br2 -0.00545 0.00000 0.00101
Br3 -0.00051 0.00000 0.00170
Br4 0.03279 0.00000 -0.04460
Br5 0.00098 0.00000 0.00268
Br6 -0.00618 0.00000 0.00379
Br7 0.00324 0.00000 0.00606
Br8 0.00102 0.00000 -0.00114
Br9 -0.00042 0.00000 0.00193

Br5 moved by -0.01473 0.00283 -0.00001; energy -68807.544948
K1 -0.00219 0.00003 -0.00037
K2 0.00304 0.00000 0.00004
K3 0.00023 0.00000 0.00037
K4 0.00085 0.00000 -0.00036
K5 -0.00713 0.00136 0.00443
Mn1 0.00168 0.00010 0.00304
Mn2 -0.00109 -0.00001 -0.00040
Mn3 -0.00091 0.00001 -0.00018
Mn4 -0.00621 0.00028 -0.00115
Mn5 -0.00336 0.00010 -0.00157
Se1 0.00065 0.00006 -0.00019
Se2 -0.00064 0.00001 -0.00086
Se3 0.00097 0.00112 -0.00562
Br1 -0.01729 0.00127 -0.00134
Br2 0.00059 0.00000 0.00045
Br3 -0.01166 -0.00017 0.00055
Br4 -0.00011 0.00008 -0.00214
Br5 0.04655 -0.00423 0.00053
Br6 -0.00140 0.00006 -0.00154
Br7 -0.00027 0.00000 -0.00062
Br8 -0.00289 -0.00013 0.00520
Br9 0.00059 0.00004 0.00169

Br5 moved by 0.01473 -0.00283 0.00001; energy -68807.544954
K1 0.00231 -0.00003 -0.00071
K2 -0.00319 0.00000 0.00060
K3 -0.00002 0.00000 0.00039
K4 -0.00063 0.00000 0.00131
K5 0.00716 -0.00125 -0.00529
Mn1 -0.00099 -0.00010 0.00122
Mn2 0.00018 0.00000 0.00084
Mn3 -0.00049 -0.00001 -0.00110
Mn4 0.00674 -0.00042 0.00104
Mn5 0.00262 -0.00013 -0.00047
Se1 -0.00082 -0.00006 0.00029
Se2 0.00016 0.00000 -0.00014
Se3 -0.00189 -0.00109 0.00689
Br1 0.01700 -0.00136 0.00114
Br2 0.00032 0.00000 -0.00077
Br3 0.01134 0.00015 -0.00007
Br4 0.00004 -0.00008 -0.00041
Br5 -0.04600 0.00432 0.00082
Br6 0.00191 -0.00006 0.00013
Br7 0.00012 0.00000 0.00101
Br8 0.00379 0.00014 -0.00622
Br9 0.00035 -0.00004 -0.00053

Br5 moved by 0.00430 0.00000 -0.01437; energy -68807.544967
K1 0.00136 0.00000 -0.00152
K2 -0.00099 0.00000 -0.00121
K3 -0.00045 0.00000 0.00193
K4 -0.00028 0.00000 0.00237
K5 0.00460 0.00000 -0.00567
Mn1 0.00318 0.00000 0.00663
Mn2 -0.00105 0.00000 0.00328
Mn3 0.00081 0.00000 0.00207
Mn4 0.00537 -0.00001 -0.01415
Mn5 -0.00129 -0.00001 -0.01112
Se1 -0.00097 0.00000 -0.00372
Se2 -0.00152 0.00000 -0.00333
Se3 -0.01109 0.00000 -0.01044
Br1 0.00506 0.00000 0.00556
Br2 0.00083 0.00000 -0.00228
Br3 0.00341 0.00000 0.00378
Br4 0.00009 0.00000 -0.00314
Br5 -0.01352 0.00000 0.04158
Br6 -0.00153 0.00000 -0.00108
Br7 -0.00029 0.00000 -0.00068
Br8 0.00710 0.00000 -0.00758
Br9 0.00117 0.00000 -0.00130

Br5 moved by -0.00430 0.00000 0.01437; energy -68807.544984
K1 -0.00131 0.00000 0.00039
K2 0.00083 0.00000 0.00182
K3 0.00067 0.00000 -0.00117
K4 0.00050 0.00000 -0.00143
K5 -0.00470 0.00000 0.00482
Mn1 -0.00250 0.00000 -0.00238
Mn2 0.00015 0.00000 -0.00286
Mn3 -0.00222 0.00000 -0.00336
Mn4 -0.00446 0.00000 0.01371
Mn5 0.00071 -0.00001 0.00935
Se1 0.00081 0.00000 0.00387
Se2 0.00105 0.00000 0.00235
Se3 0.00997 0.00000 0.01162
Br1 -0.00578 0.00000 -0.00577
Br2 0.00007 0.00000 0.00197
Br3 -0.00339 0.00000 -0.00336
Br4 -0.00016 0.00000 0.00060
Br5 0.01387 0.00000 -0.03985
Br6 0.00204 0.00000 -0.00031
Br7 0.00014 0.00000 0.00107
Br8 -0.00605 0.00000 0.00643
Br9 -0.00024 0.00000 0.00247

Br6 moved by -0.01473 0.00283 -0.00001; energy -68807.544962
K1 0.00035 0.00000 -0.00053
K2 -0.00231 0.00106 0.00099
K3 0.00052 0.00000 -0.00029
K4 -0.00565 -0.00008 -0.00302
K5 -0.00019 0.00000 0.00018
Mn1 -0.00795 -0.00051 0.00270
Mn2 -0.00037 0.00000 0.00066
Mn3 -0.00105 -0.00013 -0.00010
Mn4 0.00730 0.00010 0.00107
Mn5 -0.01337 0.00026 -0.00428
Se1 -0.00038 0.00005 -0.00044
Se2 0.00293 0.00103 -0.00196
Se3 -0.01674 0.00084 -0.00589
Br1 -0.00217 0.00003 0.00058
Br2 -0.00030 -0.00001 -0.00096
Br3 0.00326 -0.00023 -0.00258
Br4 -0.00384 -0.00008 0.00403
Br5 -0.00151 0.00006 -0.00179
Br6 0.04477 -0.00253 0.00969
Br7 0.00046 0.00002 0.00014
Br8 -0.00405 0.00011 0.00150
Br9 0.00028 0.00001 0.00028

Br6 moved by 0.01473 -0.00283 0.00001; energy -68807.544965
K1 -0.00034 0.00000 -0.00067
K2 0.00208 -0.00099 -0.00027
K3 -0.00030 0.00000 0.00106
K4 0.00549 0.00007 0.00369
K5 0.00039 0.00000 -0.00126
Mn1 0.00885 0.00041 0.00132
Mn2 -0.00055 -0.00001 -0.00020
Mn3 -0.00034 0.00013 -0.00119
Mn4 -0.00678 -0.00011 -0.00100
Mn5 0.01381 -0.00024 0.00330
Se1 0.00022 -0.00005 0.00057
Se2 -0.00338 -0.00102 0.00105
Se3 0.01596 -0.00089 0.00722
Br1 0.00152 -0.00003 -0.00079
Br2 0.00121 0.00001 0.00062
Br3 -0.00329 0.00024 0.00297
Br4 0.00385 0.00008 -0.00669
Br5 0.00181 -0.00006 0.00287
Br6 -0.04515 0.00258 -0.01132
Br7 -0.00062 -0.00002 0.00025
Br8 0.00489 -0.00010 -0.00243
Br9 0.00066 0.00000 0.00087

Br6 moved by 0.00430 0.00000 -0.01437; energy -68807.544997
K1 -0.00036 0.00000 0.00149
K2 0.00313 0.00000 -0.00697
K3 -0.00058 0.00000 0.00155
K4 -0.00298 0.00000 -0.00399
K5 0.00147 0.00000 0.00143
Mn1 0.00021 0.00000 -0.00410
Mn2 0.00169 0.00000 0.00143
Mn3 -0.00165 0.00000 0.00213
Mn4 -0.00181 -0.00001 -0.00038
Mn5 0.00105 -0.00001 -0.00618
Se1 -0.00130 0.00000 -0.00238
Se2 -0.00295 0.00000 -0.01178
Se3 0.00145 0.00000 0.00618
Br1 0.00127 0.00000 -0.00102
Br2 0.00038 0.00000 -0.00033
Br3 -0.00366 0.00000 -0.01085
Br4 0.00600 0.00000 -0.00590
Br5 -0.00018 0.00000 0.00057
Br6 -0.00279 0.00000 0.04185
Br7 0.00055 0.00000 -0.00140
Br8 0.00135 0.00000 -0.00011
Br9 -0.00031 0.00000 -0.00125

Br6 moved by -0.00430 0.00000 0.01437; energy -68807.544974
K1 0.00038 0.00000 -0.00267
K2 -0.00354 0.00000 0.00797
K3 0.00079 0.00000 -0.00078
K4 0.00316 0.00000 0.00494
K5 -0.00128 0.00000 -0.00250
Mn1 0.00078 0.00000 0.00812
Mn2 -0.00259 0.00000 -0.00099
Mn3 0.00024 0.00000 -0.00342
Mn4 0.00233 -0.00001 0.00051
Mn5 -0.00126 -0.00001 0.00460
Se1 0.00113 0.00000 0.00249
Se2 0.00241 0.00000 0.01060
Se3 -0.00257 0.00000 -0.00496
Br1 -0.00193 0.00000 0.00079
Br2 0.00053 0.00000 0.00002
Br3 0.00373 0.00000 0.01160
Br4 -0.00590 0.00000 0.00322
Br5 0.00049 0.00000 0.00047
Br6 0.00305 0.00000 -0.04339
Br7 -0.00070 0.00000 0.00179
Br8 -0.00048 0.00000 -0.00084
Br9 0.00125 0.00000 0.00241

Br7 moved by -0.01473 0.00283 -0.00001; energy -68807.544785
K1 -0.00845 0.00147 -0.00653
K2 -0.00017 0.00000 -0.00026
K3 -0.00413 0.00107 -0.00184
K4 0.00116 0.00000 -0.00002
K5 0.00135 0.00000 -0.00048
Mn1 -0.00296 0.00000 0.00150
Mn2 0.00433 0.00003 -0.00006
Mn3 -0.03574 0.00034 0.02638
Mn4 0.00023 -0.00001 -0.00004
Mn5 -0.00018 -0.00001 -0.00137
Se1 -0.01386 -0.00033 -0.00054
Se2 -0.00082 0.00042 0.00356
Se3 -0.00047 -0.00001 0.00044
Br1 0.00018 0.00001 -0.00004
Br2 -0.00137 0.00001 -0.00009
Br3 -0.00022 0.00000 0.00077
Br4 0.00183 -0.00010 -0.00416
Br5 -0.00004 0.00000 0.00025
Br6 0.00079 0.00002 0.00009
Br7 0.06939 -0.00283 -0.01869
Br8 0.00029 0.00000 -0.00029
Br9 -0.01113 -0.00011 0.00140

Br7 moved by 0.01473 -0.00283 0.00001; energy -68807.544790
K1 0.00835 -0.00136 0.00512
K2 0.00001 0.00000 0.00088
K3 0.00460 -0.00118 0.00281
K4 -0.00094 0.00000 0.00097
K5 -0.00116 0.00000 -0.00058
Mn1 0.00367 -0.00001 0.00278
Mn2 -0.00527 -0.00003 0.00047
Mn3 0.03280 -0.00043 -0.02600
Mn4 0.00025 0.00000 0.00013
Mn5 -0.00017 -0.00001 -0.00029
Se1 0.01345 0.00031 0.00066
Se2 0.00035 -0.00041 -0.00456
Se3 -0.00055 0.00001 0.00082
Br1 -0.00082 -0.00001 -0.00016
Br2 0.00228 -0.00001 -0.00022
Br3 0.00020 0.00000 -0.00031
Br4 -0.00192 0.00010 0.00160
Br5 0.00036 0.00001 0.00081
Br6 -0.00029 -0.00002 -0.00150
Br7 -0.06816 0.00292 0.01750
Br8 0.00058 0.00000 -0.00065
Br9 0.01236 0.00012 -0.00031

Br7 moved by 0.00430 0.00000 -0.01437; energy -68807.544872
K1 -0.00085 0.00000 -0.00484
K2 -0.00087 0.00000 0.00203
K3 -0.00311 0.00000 -0.00482
K4 -0.00141 0.00000 0.00141
K5 -0.00060 0.00000 -0.00041
Mn1 0.00170 0.00000 0.00585
Mn2 -0.00313 0.00000 -0.00213
Mn3 0.03152 0.00000 -0.03364
Mn4 0.00245 -0.00001 0.00246
Mn5 0.00006 -0.00001 0.00151
Se1 0.00365 0.00000 0.00448
Se2 0.00386 0.00000 -0.00526
Se3 -0.00159 0.00000 -0.00136
Br1 -0.00166 0.00000 -0.00323
Br2 0.00092 0.00000 0.00097
Br3 0.00058 0.00000 -0.00089
Br4 -0.00174 0.00000 -0.00667
Br5 -0.00058 0.00000 -0.00050
Br6 0.00004 0.00000 -0.00255
Br7 -0.03668 0.00000 0.04775
Br8 0.00060 0.00000 -0.00168
Br9 0.00684 0.00000 0.00151

Br7 moved by -0.00430 0.00000 0.01437; energy -68807.544867
K1 0.00077 0.00000 0.00359
K2 0.00070 0.00000 -0.00140
K3 0.00335 0.00000 0.00555
K4 0.00163 0.00000 -0.00045
K5 0.00079 0.00000 -0.00068
Mn1 -0.00101 0.00000 -0.00155
Mn2 0.00223 0.00000 0.00258
Mn3 -0.03529 0.00000 0.03392
Mn4 -0.00194 -0.00001 -0.00235
Mn5 -0.00041 -0.00001 -0.00317
Se1 -0.00375 0.00000 -0.00435
Se2 -0.00439 0.00000 0.00430
Se3 0.00057 0.00000 0.00260
Br1 0.00099 0.00000 0.00298
Br2 -0.00002 0.00000 -0.00130
Br3 -0.00059 0.00000 0.00136
Br4 0.00173 0.00000 0.00424
Br5 0.00089 0.00000 0.00157
Br6 0.00046 0.00000 0.00114
Br7 0.03886 0.00000 -0.04901
Br8 0.00027 0.00000 0.00072
Br9 -0.00585 0.00000 -0.00031

Br8 moved by -0.01473 0.00283 -0.00001; energy -68807.545061
K1 -0.00046 0.00000 -0.00096
K2 -0.00508 0.00007 -0.00229
K3 -0.00020 0.00000 0.00034
K4 -0.00084 0.00043 0.00071
K5 0.00076 0.00000 -0.00146
Mn1 0.00305 0.00001 0.00452
Mn2 -0.00010 -0.00001 -0.00081
Mn3 -0.00061 0.00000 -0.00111
Mn4 -0.01168 0.00256 0.00798
Mn5 0.00304 -0.00008 -0.00169
Se1 -0.00006 0.00000 0.00080
Se2 -0.00123 0.00001 -0.00004
Se3 -0.01168 0.00072 -0.00038
Br1 0.00246 0.00101 -0.00224
Br2 0.00077 -0.00004 0.00112
Br3 -0.00165 0.00000 0.00052
Br4 -0.00016 0.00000 -0.00192
Br5 -0.00319 -0.00014 0.00630
Br6 -0.00420 0.00010 -0.00110
Br7 -0.00022 0.00000 0.00031
Br8 0.03080 -0.00468 -0.00988
Br9 0.00050 0.00000 0.00124

Br8 moved by 0.01473 -0.00283 0.00001; energy -68807.545074
K1 0.00047 0.00000 -0.00021
K2 0.00529 -0.00005 0.00316
K3 0.00041 0.00000 0.00043
K4 0.00110 -0.00047 0.00017
K5 -0.00057 0.00000 0.00039
Mn1 -0.00237 -0.00002 -0.00023
Mn2 -0.00080 0.00000 0.00126
Mn3 -0.00079 0.00000 -0.00015
Mn4 0.01209 -0.00224 -0.00751
Mn5 -0.00343 0.00006 0.00002
Se1 -0.00011 0.00000 -0.00069
Se2 0.00075 -0.00001 -0.00097
Se3 0.01054 -0.00069 0.00165
Br1 -0.00315 -0.00102 0.00195
Br2 0.00012 0.00003 -0.00143
Br3 0.00164 0.00000 -0.00005
Br4 0.00010 0.00000 -0.00064
Br5 0.00349 0.00013 -0.00517
Br6 0.00474 -0.00010 -0.00031
Br7 0.00007 0.00000 0.00007
Br8 -0.03003 0.00437 0.00833
Br9 0.00044 0.00000 -0.00008

Br8 moved by 0.00430 0.00000 -0.01437; energy -68807.544952
K1 -0.00021 0.00000 0.00173
K2 -0.00260 0.00000 -0.00439
K3 0.00094 0.00000 0.00118
K4 0.00095 0.00000 -0.00151
K5 -0.00073 0.00000 0.00098
Mn1 -0.00143 0.00000 -0.00046
Mn2 -0.00171 0.00000 0.00300
Mn3 -0.00105 0.00000 0.00084
Mn4 0.01233 -0.00001 -0.01981
Mn5 -0.00297 -0.00001 -0.00275
Se1 0.00042 0.00000 -0.00184
Se2 0.00104 0.00000 -0.00147
Se3 0.00563 0.00000 0.00413
Br1 -0.00517 0.00000 -0.00965
Br2 0.00086 0.00000 -0.00563
Br3 0.00048 0.00000 0.00063
Br4 -0.00014 0.00000 -0.00047
Br5 0.00663 0.00000 -0.00638
Br6 0.00348 0.00000 0.00036
Br7 0.00015 0.00000 -0.00100
Br8 -0.01712 0.00000 0.04353
Br9 0.00021 0.00000 -0.00105

Br8 moved by -0.00430 0.00000 0.01437; energy -68807.544932
K1 0.00022 0.00000 -0.00289
K2 0.00247 0.00000 0.00498
K3 -0.00072 0.00000 -0.00041
K4 -0.00058 0.00000 0.00224
K5 0.00093 0.00000 -0.00204
Mn1 0.00211 0.00000 0.00470
Mn2 0.00079 0.00000 -0.00253
Mn3 -0.00036 0.00000 -0.00211
Mn4 -0.01249 -0.00001 0.02039
Mn5 0.00261 -0.00001 0.00110
Se1 -0.00058 0.00000 0.00194
Se2 -0.00151 0.00000 0.00048
Se3 -0.00659 0.00000 -0.00287
Br1 0.00461 0.00000 0.00954
Br2 0.00005 0.00000 0.00517
Br3 -0.00050 0.00000 -0.00018
Br4 0.00007 0.00000 -0.00208
Br5 -0.00647 0.00000 0.00764
Br6 -0.00296 0.00000 -0.00175
Br7 -0.00029 0.00000 0.00137
Br8 0.01848 0.00000 -0.04491
Br9 0.00072 0.00000 0.00219

Br9 moved by -0.01473 0.00283 -0.00001; energy -68807.544808
K1 0.00240 -0.00001 -0.00116
K2 0.00037 0.00000 0.00089
K3 -0.00264 0.00126 0.00198
K4 0.00024 0.00000 0.00115
K5 -0.00792 0.00270 0.00888
Mn1 0.00166 0.00000 0.00259
Mn2 -0.03958 0.00044 -0.01732
Mn3 0.00501 0.00007 0.00052
Mn4 0.00034 -0.00001 -0.00010
Mn5 -0.00133 -0.00002 -0.00005
Se1 -0.01200 0.00075 -0.00369
Se2 -0.00237 0.00001 -0.00225
Se3 -0.00006 0.00000 0.00066
Br1 -0.00087 0.00000 -0.00024
Br2 0.00271 -0.00034 -0.00475
Br3 0.00131 -0.00008 -0.00260
Br4 -0.00095 0.00002 -0.00063
Br5 0.00027 0.00004 0.00129
Br6 0.00006 0.00000 -0.00156
Br7 -0.01197 -0.00012 0.00323
Br8 0.00047 0.00000 -0.00072
Br9 0.06483 -0.00474 0.01386

Br9 moved by 0.01473 -0.00283 0.00001; energy -68807.544812
K1 -0.00237 0.00001 0.00000
K2 -0.00054 0.00000 -0.00027
K3 0.00279 -0.00118 -0.00109
K4 -0.00001 0.00000 -0.00020
K5 0.00809 -0.00285 -0.01014
Mn1 -0.00097 0.00000 0.00168
Mn2 0.04086 -0.00035 0.01936
Mn3 -0.00640 -0.00007 -0.00183
Mn4 0.00015 0.00000 0.00020
Mn5 0.00098 0.00000 -0.00163
Se1 0.01197 -0.00079 0.00386
Se2 0.00187 -0.00001 0.00128
Se3 -0.00095 0.00000 0.00060
Br1 0.00022 0.00000 0.00001
Br2 -0.00185 0.00035 0.00436
Br3 -0.00131 0.00007 0.00311
Br4 0.00088 -0.00002 -0.00192
Br5 0.00003 -0.00004 -0.00022
Br6 0.00044 0.00000 0.00016
Br7 0.01152 0.00011 -0.00276
Br8 0.00040 0.00000 -0.00023
Br9 -0.06583 0.00477 -0.01434

Br9 moved by 0.00430 0.00000 -0.01437; energy -68807.544895
K1 -0.00039 0.00000 -0.00179
K2 0.00077 0.00000 0.00118
K3 0.00457 0.00000 -0.00888
K4 0.00134 0.00000 0.00186
K5 0.00996 0.00000 -0.01734
Mn1 -0.00017 0.00000 0.00460
Mn2 -0.00826 0.00000 -0.01104
Mn3 -0.00170 0.00000 -0.00076
Mn4 -0.00082 -0.00001 0.00203
Mn5 -0.00118 -0.00001 0.00197
Se1 0.00086 0.00000 0.00392
Se2 -0.00049 0.00000 -0.00062
Se3 -0.00064 0.00000 -0.00109
Br1 -0.00031 0.00000 -0.00010
Br2 -0.00486 0.00000 -0.01293
Br3 -0.00109 0.00000 -0.00764
Br4 0.00092 0.00000 -0.00262
Br5 0.00121 0.00000 -0.00125
Br6 0.00002 0.00000 -0.00237
Br7 0.00416 0.00000 0.00047
Br8 0.00107 0.00000 -0.00183
Br9 -0.00498 0.00000 0.05421

Br9 moved by -0.00430 0.00000 0.01437; energy -68807.544909
K1 0.00041 0.00000 0.00058
K2 -0.00093 0.00000 -0.00055
K3 -0.00466 0.00000 0.01003
K4 -0.00112 0.00000 -0.00090
K5 -0.00935 0.00000 0.01566
Mn1 0.00088 0.00000 -0.00029
Mn2 0.00742 0.00000 0.01140
Mn3 0.00032 0.00000 -0.00048
Mn4 0.00130 -0.00001 -0.00193
Mn5 0.00083 -0.00001 -0.00362
Se1 -0.00112 0.00000 -0.00382
Se2 -0.00001 0.00000 -0.00041
Se3 -0.00038 0.00000 0.00233
Br1 -0.00033 0.00000 -0.00012
Br2 0.00591 0.00000 0.01291
Br3 0.00102 0.00000 0.00790
Br4 -0.00099 0.00000 0.00006
Br5 -0.00089 0.00000 0.00231
Br6 0.00048 0.00000 0.00095
Br7 -0.00436 0.00000 -0.00010
Br8 -0.00020 0.00000 0.00088
Br9 0.00576 0.00000 -0.05280
```

The force constants are Φ(iα, jβ) = −ΔF(jβ)/Δu(iα), with the forces at rest taken off. In the first cell the force on K1 changes by -0.01914 eV/Å along its shift, so its spring that way is 0.01914/0.015 = 1.276 eV/Å² from this one sense. The two senses are averaged, and symmetry supplies the other atoms.

An exact Φ is symmetric, and each row sums to zero over the atoms, since moving the whole crystal costs nothing. The raw one is asymmetric by 0.00012 eV/Å² in root mean square and 0.0022 at most, and its sums miss zero by up to 0.0016. Both faults were taken out. That repair, weighted by the masses and applied to a mode's eigenvector, measures the mode's noise, which is taken as no less than the root-mean-square asymmetry divided by the mode's mean mass, weighted by the squared displacements. For the lowest mode its size is 2.16e-06 eV/Å²/amu, which is worth 521.47 × √2.16e-06 = 0.8 cm⁻¹. A mode whose frequency is under its own noise can't be told from zero.

Each site's own block of Φ gives the springs that hold it when all other atoms stand still, and the frequencies at which it would rattle alone:

| Site | Atoms | Principal springs (eV/Å²) | Lone frequencies (cm⁻¹) |
| --- | --- | --- | --- |
| K1 | 1 | 1.27 1.33 2.00 | 94 96 118 |
| K2 | 1 | 1.77 1.87 2.43 | 111 114 130 |
| K3 | 1 | 1.39 1.44 1.71 | 98 100 109 |
| K4 | 1 | 1.32 1.44 2.56 | 96 100 133 |
| K5 | 1 | 1.77 2.17 2.66 | 111 123 136 |
| Mn1 | 1 | 1.96 4.09 6.26 | 99 142 176 |
| Mn2 | 1 | 4.08 5.45 8.73 | 142 164 208 |
| Mn3 | 1 | 4.43 5.32 8.07 | 148 162 200 |
| Mn4 | 1 | 1.13 3.85 6.28 | 75 138 176 |
| Mn5 | 1 | 2.20 6.71 8.91 | 104 182 210 |
| Se1 | 1 | 4.57 6.28 6.60 | 125 147 151 |
| Se2 | 1 | 3.94 6.60 7.12 | 116 151 157 |
| Se3 | 1 | 5.25 7.27 7.80 | 134 158 164 |
| Br1 | 1 | 2.09 2.58 4.08 | 84 94 118 |
| Br2 | 1 | 1.22 2.87 5.89 | 64 99 142 |
| Br3 | 1 | 1.38 3.32 5.64 | 69 106 139 |
| Br4 | 1 | 1.47 2.87 4.21 | 71 99 120 |
| Br5 | 1 | 1.51 2.83 3.14 | 72 98 103 |
| Br6 | 1 | 0.90 2.40 3.83 | 55 90 114 |
| Br7 | 1 | 1.02 2.35 5.32 | 59 89 135 |
| Br8 | 1 | 1.60 1.73 3.22 | 74 77 105 |
| Br9 | 1 | 1.68 3.24 5.20 | 76 105 133 |

### The modes

Dividing Φ by the square roots of the two masses gives the dynamical matrix, whose eigenvalues are the squared frequencies. Three are the crystal's rigid translations, which leaves 63 optical modes. The matrix was first split by the point group's representations, so that each mode has a label however close two frequencies lie. By symmetry the optical modes are 42A′ + 21A″, allowed in both Raman and infrared spectra.

For the highest mode the eigenvalue is 0.2262 eV/Å²/amu, and 521.47 × √0.2262 = 248.0 cm⁻¹. These are transverse frequencies, without the field of a long polar wave. The number of atoms that take part is the inverse of the sum of the squares of their shares of the kinetic energy.

| Mode | cm⁻¹ | THz | Symmetry | Allowed in | Atoms taking part | Kinetic energy and motion |
| --- | --- | --- | --- | --- | --- | --- |
| 1 | 26.2 | 0.78 | A′ | Raman and infrared | 15.0 | Br 52%, Se 21%, Mn 21% |
| 2 | 33.4 | 1.00 | A″ | Raman and infrared | 8.5 | Br 59% |
| 3 | 36.5 | 1.10 | A′ | Raman and infrared | 8.4 | Br 53%, Mn 24%, Se 16% |
| 4 | 39.6 | 1.19 | A″ | Raman and infrared | 6.8 | Br 63%, Mn 27% |
| 5 | 42.9 | 1.29 | A″ | Raman and infrared | 9.4 | Br 54%, Mn 32% |
| 6 | 43.0 | 1.29 | A′ | Raman and infrared | 9.4 | Br 48%, K 20%, Mn 17% |
| 7 | 46.1 | 1.38 | A″ | Raman and infrared | 3.1 | Br 78% |
| 8 | 48.5 | 1.45 | A″ | Raman and infrared | 4.8 | Br 69%, Mn 17% |
| 9 | 48.9 | 1.47 | A′ | Raman and infrared | 8.0 | Br 58%, Mn 26% |
| 10 | 51.5 | 1.54 | A′ | Raman and infrared | 14.9 | Br 37%, Mn 24%, Se 23% |
| 11 | 52.9 | 1.59 | A″ | Raman and infrared | 8.6 | Br 48%, Mn 24%, Se 23% |
| 12 | 57.1 | 1.71 | A′ | Raman and infrared | 16.5 | Br 53%, Mn 20% |
| 13 | 58.3 | 1.75 | A′ | Raman and infrared | 13.5 | Br 57%, K 21% |
| 14 | 62.2 | 1.87 | A″ | Raman and infrared | 5.4 | Br 60%, Se 19%, Mn 15% |
| 15 | 63.7 | 1.91 | A′ | Raman and infrared | 15.3 | Br 48%, Mn 23%, K 21% |
| 16 | 64.4 | 1.93 | A″ | Raman and infrared | 6.1 | Br 64%, K 17% |
| 17 | 67.4 | 2.02 | A′ | Raman and infrared | 9.6 | Br 65% |
| 18 | 68.6 | 2.06 | A″ | Raman and infrared | 8.1 | Br 48%, Se 27%, Mn 23% |
| 19 | 70.4 | 2.11 | A″ | Raman and infrared | 7.9 | Br 33%, Mn 33%, Se 28% |
| 20 | 72.4 | 2.17 | A′ | Raman and infrared | 9.9 | Br 64%, Mn 19% |
| 21 | 77.7 | 2.33 | A′ | Raman and infrared | 12.4 | Br 44%, K 28% |
| 22 | 80.0 | 2.40 | A′ | Raman and infrared | 8.1 | Br 61%, K 21% |
| 23 | 82.1 | 2.46 | A″ | Raman and infrared | 6.7 | Br 73%, Mn 15% |
| 24 | 83.3 | 2.50 | A′ | Raman and infrared | 15.7 | Br 58%, K 21%, Mn 15% |
| 25 | 88.7 | 2.66 | A′ | Raman and infrared | 12.1 | Br 42%, K 40% |
| 26 | 92.4 | 2.77 | A′ | Raman and infrared | 8.3 | Br 59%, K 28% |
| 27 | 95.9 | 2.88 | A″ | Raman and infrared | 2.8 | Br 50%, Mn 43%; stretches Mn–Br |
| 28 | 98.0 | 2.94 | A′ | Raman and infrared | 6.6 | K 57%, Br 36% |
| 29 | 99.4 | 2.98 | A′ | Raman and infrared | 9.8 | Br 52%, K 39% |
| 30 | 100.9 | 3.03 | A″ | Raman and infrared | 3.1 | K 89% |
| 31 | 104.9 | 3.14 | A′ | Raman and infrared | 5.5 | Br 70%, K 20% |
| 32 | 106.7 | 3.20 | A″ | Raman and infrared | 4.0 | K 75%, Br 22% |
| 33 | 108.4 | 3.25 | A′ | Raman and infrared | 12.3 | Br 38%, K 30%, Se 16% |
| 34 | 109.3 | 3.28 | A′ | Raman and infrared | 7.4 | K 47%, Br 39% |
| 35 | 112.3 | 3.37 | A′ | Raman and infrared | 9.7 | Br 43%, K 39% |
| 36 | 113.0 | 3.39 | A″ | Raman and infrared | 2.0 | K 74%, Br 24% |
| 37 | 116.7 | 3.50 | A′ | Raman and infrared | 9.5 | Br 53%, K 30% |
| 38 | 120.8 | 3.62 | A′ | Raman and infrared | 5.0 | K 69%, Br 22% |
| 39 | 121.8 | 3.65 | A′ | Raman and infrared | 7.6 | Br 42%, K 36% |
| 40 | 125.8 | 3.77 | A″ | Raman and infrared | 2.0 | K 75%, Br 24% |
| 41 | 127.5 | 3.82 | A′ | Raman and infrared | 8.7 | K 44%, Br 37% |
| 42 | 131.1 | 3.93 | A′ | Raman and infrared | 8.2 | K 47%, Br 44% |
| 43 | 132.2 | 3.96 | A″ | Raman and infrared | 2.2 | Br 50%, Mn 47%; stretches Mn–Br |
| 44 | 135.0 | 4.05 | A″ | Raman and infrared | 1.8 | K 79%, Br 21% |
| 45 | 135.4 | 4.06 | A′ | Raman and infrared | 9.3 | Br 37%, Se 30%, K 27% |
| 46 | 138.3 | 4.15 | A′ | Raman and infrared | 6.9 | K 40%, Br 31%, Se 27% |
| 47 | 141.8 | 4.25 | A′ | Raman and infrared | 6.7 | K 46%, Br 37% |
| 48 | 146.4 | 4.39 | A′ | Raman and infrared | 8.5 | Br 50%, Se 29%, K 16% |
| 49 | 149.1 | 4.47 | A′ | Raman and infrared | 11.9 | Br 43%, Se 27%, K 24% |
| 50 | 154.2 | 4.62 | A′ | Raman and infrared | 9.5 | Se 35%, Br 33%, K 19% |
| 51 | 156.5 | 4.69 | A′ | Raman and infrared | 9.5 | Br 42%, Mn 28%, Se 20%; stretches Mn–Br |
| 52 | 168.1 | 5.04 | A′ | Raman and infrared | 8.7 | Mn 37%, Br 27%, K 26%; stretches Mn–Br |
| 53 | 174.6 | 5.23 | A′ | Raman and infrared | 5.6 | Mn 62%, Br 25%; stretches Mn–Br |
| 54 | 181.8 | 5.45 | A′ | Raman and infrared | 4.1 | Mn 56%, Br 31%; stretches Mn–Br |
| 55 | 191.7 | 5.75 | A′ | Raman and infrared | 3.3 | Mn 50%, Se 33%; stretches Mn–Se |
| 56 | 206.8 | 6.20 | A′ | Raman and infrared | 2.7 | Mn 60%, Se 28%; stretches Mn–Se |
| 57 | 212.3 | 6.36 | A′ | Raman and infrared | 3.0 | Mn 56%, Se 39%; stretches Mn–Se |
| 58 | 212.7 | 6.38 | A″ | Raman and infrared | 2.5 | Mn 54%, Se 46%; stretches Mn–Se |
| 59 | 213.7 | 6.41 | A″ | Raman and infrared | 2.5 | Mn 56%, Se 44%; stretches Mn–Se |
| 60 | 232.2 | 6.96 | A′ | Raman and infrared | 3.0 | Mn 72%; stretches Mn–Br and Mn–Se |
| 61 | 237.4 | 7.12 | A″ | Raman and infrared | 2.0 | Mn 56%, Se 44%; stretches Mn–Se |
| 62 | 242.4 | 7.27 | A′ | Raman and infrared | 3.3 | Mn 73%, Br 16%; stretches Mn–Br and Mn–Se |
| 63 | 248.0 | 7.43 | A′ | Raman and infrared | 3.8 | Mn 73%; stretches Mn–Br and Mn–Se |

The eigenvectors of the lowest and highest modes follow, weighted by mass and of unit length, with one partner of any degenerate set:

| Atom | 26 cm⁻¹ (A′) | 33 cm⁻¹ (A″) | 37 cm⁻¹ (A′) | 242 cm⁻¹ (A′) | 248 cm⁻¹ (A′) |
| --- | --- | --- | --- | --- | --- |
| K1 | -0.095 0.000 0.038 | 0.000 0.048 0.000 | -0.045 0.000 -0.031 | 0.033 0.000 -0.038 | 0.005 0.000 0.020 |
| K2 | 0.146 0.000 0.062 | 0.000 -0.173 0.000 | 0.000 0.000 -0.117 | 0.031 0.000 0.015 | 0.034 0.000 0.066 |
| K3 | -0.131 0.000 -0.035 | 0.000 0.134 0.000 | -0.122 0.000 0.053 | 0.055 0.000 0.025 | -0.014 0.000 -0.066 |
| K4 | -0.078 0.000 0.030 | 0.000 0.285 0.000 | 0.099 0.000 -0.056 | -0.031 0.000 -0.024 | 0.008 0.000 -0.005 |
| K5 | 0.041 0.000 0.014 | 0.000 -0.083 0.000 | -0.130 0.000 -0.051 | -0.064 0.000 -0.041 | -0.028 0.000 0.000 |
| Mn1 | -0.089 0.000 -0.001 | 0.000 0.081 0.000 | 0.227 0.000 0.023 | 0.003 0.000 -0.028 | -0.119 0.000 -0.088 |
| Mn2 | -0.220 0.000 0.017 | 0.000 0.195 0.000 | -0.258 0.000 -0.275 | -0.540 0.000 0.463 | 0.209 0.000 -0.272 |
| Mn3 | -0.182 0.000 0.059 | 0.000 0.142 0.000 | -0.177 0.000 -0.052 | 0.026 0.000 0.206 | 0.027 0.000 -0.271 |
| Mn4 | 0.177 0.000 0.049 | 0.000 -0.207 0.000 | 0.049 0.000 0.071 | 0.067 0.000 0.000 | 0.133 0.000 0.146 |
| Mn5 | 0.259 0.000 -0.123 | 0.000 -0.188 0.000 | 0.010 0.000 0.090 | -0.290 0.000 0.308 | -0.428 0.000 0.540 |
| Se1 | -0.221 0.000 0.072 | 0.000 0.226 0.000 | -0.176 0.000 -0.103 | 0.162 0.000 -0.184 | -0.039 0.000 0.123 |
| Se2 | -0.196 0.000 0.071 | 0.000 0.159 0.000 | 0.273 0.000 0.028 | 0.002 0.000 -0.114 | 0.049 0.000 0.178 |
| Se3 | 0.299 0.000 -0.157 | 0.000 -0.220 0.000 | 0.055 0.000 0.190 | 0.100 0.000 -0.111 | 0.123 0.000 -0.217 |
| Br1 | 0.196 0.000 0.104 | 0.000 -0.191 0.000 | 0.078 0.000 -0.010 | -0.029 0.000 0.007 | -0.056 0.000 -0.061 |
| Br2 | -0.215 0.000 0.035 | 0.000 0.537 0.000 | 0.137 0.000 -0.124 | 0.161 0.000 -0.275 | -0.080 0.000 0.158 |
| Br3 | 0.309 0.000 -0.138 | 0.000 -0.253 0.000 | -0.127 0.000 -0.026 | 0.124 0.000 -0.148 | 0.184 0.000 -0.251 |
| Br4 | -0.201 0.000 -0.113 | 0.000 0.073 0.000 | 0.418 0.000 0.257 | -0.020 0.000 0.025 | 0.004 0.000 0.025 |
| Br5 | 0.187 0.000 -0.008 | 0.000 -0.202 0.000 | 0.010 0.000 0.173 | 0.005 0.000 0.004 | 0.001 0.000 -0.057 |
| Br6 | 0.140 0.000 -0.016 | 0.000 -0.271 0.000 | 0.154 0.000 -0.049 | 0.024 0.000 0.006 | 0.033 0.000 -0.020 |
| Br7 | -0.238 0.000 0.040 | 0.000 0.194 0.000 | -0.165 0.000 0.044 | -0.013 0.000 -0.028 | -0.041 0.000 0.064 |
| Br8 | 0.281 0.000 0.097 | 0.000 -0.218 0.000 | -0.024 0.000 -0.010 | -0.026 0.000 0.023 | -0.021 0.000 -0.020 |
| Br9 | -0.215 0.000 -0.064 | 0.000 -0.002 0.000 | -0.369 0.000 -0.110 | 0.102 0.000 0.053 | -0.012 0.000 0.022 |

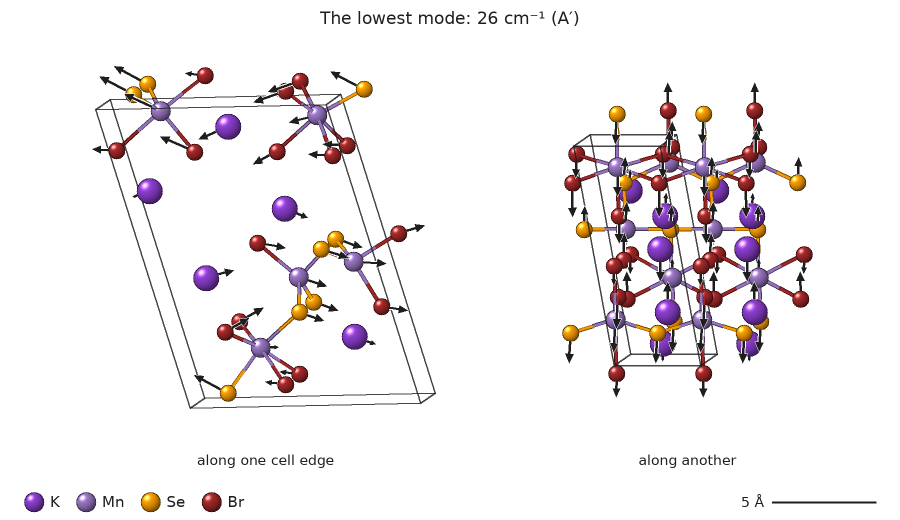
The lowest mode of polymorph F1 of K5Mn5Se3Br9, at 26 cm⁻¹ (A′). Its kinetic energy and motion: Br 52%, Se 21%, Mn 21%. The arrows give the atoms' displacements, much enlarged and seen along two edges of the cell. Those under 15% of the largest are left out.

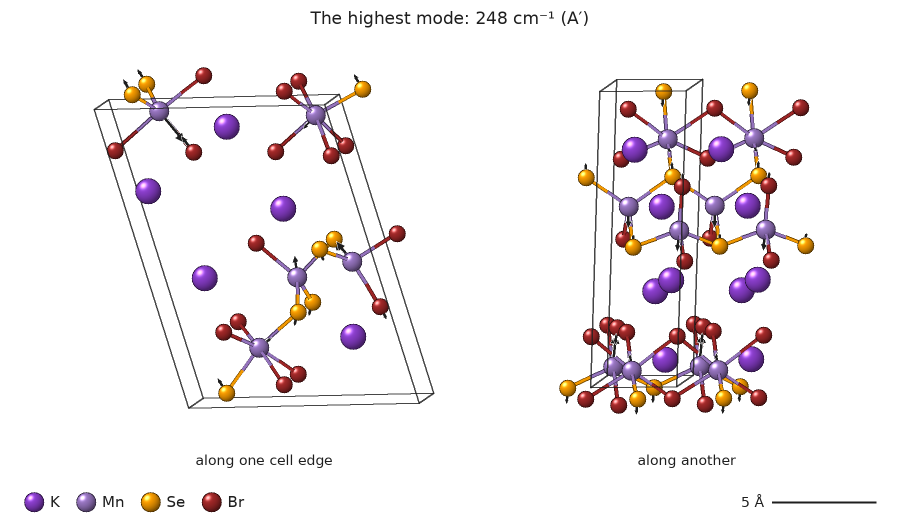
The highest mode of polymorph F1 of K5Mn5Se3Br9, at 248 cm⁻¹ (A′). Its kinetic energy and motion: Mn 73%; stretches Mn–Br and Mn–Se. The arrows give the atoms' displacements, much enlarged and seen along two edges of the cell. Those under 15% of the largest are left out.

### Convergence and error bars

To test the settings, a mode was frozen in, by 0.03 Å for the atom that moves most, in both senses. The table has its normal coordinate Q in Å √amu, and the returned forces projected on it, in eV/(Å √amu). The frequency is 521.47 times the root of (F₋ − F₊)/2Q.

| Mode | k-mesh | Cutoff (eV) | Q | F₊ | F₋ | cm⁻¹ |
| --- | --- | --- | --- | --- | --- | --- |
| 96 cm⁻¹ (A″) | 6×3×2 | 500 | 0.34266 | -0.011662 | 0.011662 | 96.20 |
| 96 cm⁻¹ (A″) | 8×4×3 | 500 | 0.34266 | -0.011663 | 0.011663 | 96.21 |
| 96 cm⁻¹ (A″) | 6×3×2 | 650 | 0.34266 | -0.011715 | 0.011715 | 96.42 |
| 248 cm⁻¹ (A′) | 6×3×2 | 500 | 0.32257 | -0.074985 | 0.071112 | 248.16 |
| 248 cm⁻¹ (A′) | 8×4×3 | 500 | 0.32257 | -0.075005 | 0.071083 | 248.15 |
| 248 cm⁻¹ (A′) | 6×3×2 | 650 | 0.32257 | -0.075019 | 0.071036 | 248.12 |

So the mode at 96 cm⁻¹ (A″) moves by 0.00 for the finer mesh, 0.22 for the higher cutoff, 0.29 for freezing the mode in place of single atoms and 0.00 for the noise in the force constants, which add in quadrature to ±0.4 cm⁻¹.

So the mode at 248 cm⁻¹ (A′) moves by 0.01 for the finer mesh, 0.04 for the higher cutoff, 0.15 for freezing the mode in place of single atoms and 0.01 for the noise in the force constants, which add in quadrature to ±0.2 cm⁻¹.

The error bars are numerical, and rounded up. They leave out the functional's own error, which is usually the larger, and all effects of temperature.

### Against the learned potential

The search for structures calculated the same modes in its learned interatomic potential, which is neither PET-MAD nor PET-OMat, and returned the frequencies in the last column.

| Place | DFT (cm⁻¹) | Potential (cm⁻¹) |
| --- | --- | --- |
| 1 | 26 | 27 |
| 2 | 33 | 33 |
| 3 | 37 | 36 |
| 4 | 40 | 40 |
| 5 | 43 | 43 |
| 6 | 43 | 43 |
| 7 | 46 | 46 |
| 8 | 49 | 48 |
| 9 | 49 | 49 |
| 10 | 52 | 53 |
| 11 | 53 | 54 |
| 12 | 57 | 57 |
| 13 | 58 | 58 |
| 14 | 62 | 63 |
| 15 | 64 | 64 |
| 16 | 64 | 64 |
| 17 | 67 | 67 |
| 18 | 69 | 70 |
| 19 | 70 | 72 |
| 20 | 72 | 73 |
| 21 | 78 | 78 |
| 22 | 80 | 80 |
| 23 | 82 | 83 |
| 24 | 83 | 84 |
| 25 | 89 | 90 |
| 26 | 92 | 92 |
| 27 | 96 | 96 |
| 28 | 98 | 98 |
| 29 | 99 | 99 |
| 30 | 101 | 100 |
| 31 | 105 | 106 |
| 32 | 107 | 106 |
| 33 | 108 | 109 |
| 34 | 109 | 110 |
| 35 | 112 | 113 |
| 36 | 113 | 113 |
| 37 | 117 | 117 |
| 38 | 121 | 120 |
| 39 | 122 | 122 |
| 40 | 126 | 125 |
| 41 | 128 | 128 |
| 42 | 131 | 131 |
| 43 | 132 | 134 |
| 44 | 135 | 135 |
| 45 | 135 | 136 |
| 46 | 138 | 139 |
| 47 | 142 | 143 |
| 48 | 146 | 148 |
| 49 | 149 | 151 |
| 50 | 154 | 156 |
| 51 | 156 | 159 |
| 52 | 168 | 170 |
| 53 | 175 | 177 |
| 54 | 182 | 186 |
| 55 | 192 | 191 |
| 56 | 207 | 207 |
| 57 | 212 | 211 |
| 58 | 213 | 215 |
| 59 | 214 | 216 |
| 60 | 232 | 235 |
| 61 | 237 | 239 |
| 62 | 242 | 245 |
| 63 | 248 | 251 |

Paired in order of frequency, the learned potential's 63 optical modes differ from DFT's by 1 cm⁻¹ in root mean square, and by 4 at most. Above 100 cm⁻¹ the potential is 0.7% higher at the median. Its lowest is 27 cm⁻¹ and its highest 251. Each method is on its own relaxed cell.

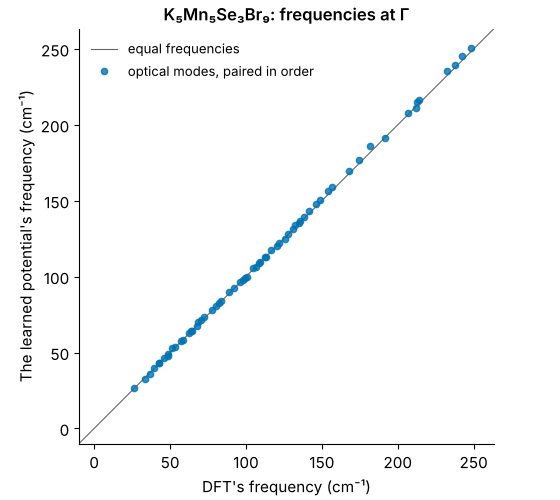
The optical frequencies at Γ of polymorph F1 of K5Mn5Se3Br9, in the learned potential against DFT, paired in order of frequency and not by symmetry. An imaginary frequency is drawn as negative.


```
Our DFT code, r²SCAN+rVV10+U with spin, the search for a lower electronic state: 22 atoms (Cm at rest), 4×2×2 k-points, 500 eV, 29 s on one NVIDIA H100 GPU
Our DFT code, r²SCAN+rVV10+U with spin, a relaxation of the cell and the atoms: 22 atoms (Cm at rest), 6×3×2 k-points, 500 eV, 13 s on one NVIDIA H100 GPU
Our DFT code, r²SCAN+rVV10+U with spin, the forces and stress at rest: 22 atoms (Cm at rest), 6×3×2 k-points, 500 eV, 5 s on one NVIDIA H100 GPU
Our DFT code, r²SCAN+rVV10+U with spin, the forces of a displaced cell: 22 atoms (Cm at rest), 6×3×2 k-points, 500 eV, 5 s (median of 88 runs) on one NVIDIA H100 GPU
Our DFT code, r²SCAN+rVV10+U with spin, the forces of a frozen mode: 22 atoms (Cm at rest), 6×3×2 k-points, 500 eV, 5 s (median of 4 runs) on one NVIDIA H100 GPU
Our DFT code, r²SCAN+rVV10+U with spin, the forces of a frozen mode: 22 atoms (Cm at rest), 8×4×3 k-points, 500 eV, 6 s (median of 4 runs) on one NVIDIA H100 GPU
Our DFT code, r²SCAN+rVV10+U with spin, the forces of a frozen mode: 22 atoms (Cm at rest), 6×3×2 k-points, 650 eV, 5 s (median of 4 runs) on one NVIDIA H100 GPU
```

### Limits

Only Γ was calculated, so these modes say nothing of distortions that enlarge the cell. They are harmonic, at 0 K.

## Permittivity and Born charges: polymorph F1 of K5Mn5Se3Br9

The state of this polymorph that was run is F1-1.

### The electrons' response

A steady field polarises the electrons while the nuclei stay where they are. Density-functional perturbation theory gives that response, local fields included, here in HSE06 in our DFT code, starting from a mesh of 5×2×2 k-points. The cell is the one that was relaxed for the vibrations, in r²SCAN+rVV10 with a Hubbard U of 2.82 eV on Mn, and the axes are its Cartesian ones. The gap in this run is 3.13 eV. Our DFT code warns that this mesh is coarse for a field, which can put ε∞ off by several percent.

It printed the following, with the sites numbered from 0 in the order K1, K2, K3, K4, K5, Mn1, Mn2, Mn3, Mn4, Mn5, Se1, Se2, Se3, Br1, Br2, Br3, Br4, Br5, Br6, Br7, Br8, Br9.

```
  ε∞ (high-frequency dielectric tensor):
        3.325524     0.000000     0.171707
        0.000000     3.496444     0.000000
        0.171707     0.000000     3.298621
  Born effective charges Z* (e; rows j = field, columns β = displacement):
    site 0:
         0.94819    0.00000    0.08769
         0.00000    1.17624   -0.00000
        -0.00545   -0.00000    1.66499
    site 1:
         1.55881    0.00000   -0.11977
        -0.00000    1.16419   -0.00000
        -0.12107   -0.00000    0.92237
    site 2:
         1.51569    0.00000   -0.14005
        -0.00000    1.25911   -0.00000
        -0.15062   -0.00000    1.01712
    site 3:
         1.31380    0.00000   -0.16873
        -0.00000    1.16203   -0.00000
        -0.04548   -0.00000    1.15064
    site 4:
         0.87579    0.00000    0.12253
         0.00000    1.16192   -0.00000
         0.03326   -0.00000    1.63434
    site 5:
         1.87036    0.00000    0.62039
         0.00000    2.53847   -0.00000
         0.62669   -0.00000    2.34260
    site 6:
         1.97195   -0.00000   -0.03200
        -0.00000    2.16009   -0.00000
         0.22905   -0.00000    1.46529
    site 7:
         1.57105   -0.00000    0.29281
         0.00000    2.03866   -0.00000
         0.09635   -0.00000    1.72686
    site 8:
         2.48739    0.00000    0.25595
         0.00000    2.63163   -0.00000
         0.35143   -0.00000    1.82607
    site 9:
         1.73682   -0.00000    0.15358
         0.00000    2.08575   -0.00000
         0.17296   -0.00000    1.80080
    site 10:
        -1.55981    0.00000   -0.35240
        -0.00000   -2.35123    0.00000
        -0.25408    0.00000   -1.57552
    site 11:
        -1.45310    0.00000   -0.54552
        -0.00000   -2.28551    0.00000
        -0.49384    0.00000   -1.74895
    site 12:
        -1.70742   -0.00000   -0.62626
        -0.00000   -1.98122    0.00000
        -0.67996    0.00000   -1.46397
    site 13:
        -1.32614   -0.00000   -0.21687
         0.00000   -0.96423    0.00000
        -0.20994    0.00000   -1.25726
    site 14:
        -1.18564    0.00000    0.23353
         0.00000   -0.87236    0.00000
         0.10656    0.00000   -1.18983
    site 15:
        -1.15603   -0.00000    0.11843
         0.00000   -0.87305    0.00000
         0.15733    0.00000   -1.23387
    site 16:
        -0.98828    0.00000    0.17286
        -0.00000   -1.78331    0.00000
         0.15243    0.00000   -1.00313
    site 17:
        -1.10961    0.00000   -0.17640
        -0.00000   -1.44969    0.00000
        -0.05231    0.00000   -1.48689
    site 18:
        -1.41934    0.00000   -0.12082
         0.00000   -1.35872    0.00000
        -0.15367    0.00000   -1.28938
    site 19:
        -1.36705    0.00000    0.12583
         0.00000   -0.87749    0.00000
         0.15571    0.00000   -1.14962
    site 20:
        -1.20146    0.00000    0.45508
         0.00000   -1.64623    0.00000
         0.32454    0.00000   -0.95793
    site 21:
        -1.37598    0.00000   -0.13987
        -0.00000   -0.93505    0.00000
        -0.23988    0.00000   -1.19474
  Z* charge neutrality: 2.545e-4 e pre-enforcement
```

The principal values of the electronic permittivity ε∞ are 3.140, 3.484 and 3.496, with a mean of 3.374. Their square roots, 1.772, 1.867 and 1.870, are the refractive indices well below the gap and above the vibrations.

The log of the vibrations tells of the spins and the U.

With spin, this code has no perturbation theory for an electric field in r²SCAN, so that is in the hybrid HSE06, without a U, on the same structure and in the same spin order.

### Born charges

A Born charge Z*(αβ) is the dipole along α that appears for each Å that the atom moves along β, which is also the force along β in a field along α. The charges have to sum to zero over the cell. Our DFT code's raw ones missed that by 0.00025 e, which it took off itself. The printed tensors come to the following in e, for one atom of each site:

| Site | Atoms | Mean | Principal values of the symmetric part |
| --- | --- | --- | --- |
| K1 | 1 | 1.263 | 0.95 1.18 1.67 |
| K2 | 1 | 1.215 | 0.90 1.16 1.58 |
| K3 | 1 | 1.264 | 0.98 1.26 1.55 |
| K4 | 1 | 1.209 | 1.10 1.16 1.37 |
| K5 | 1 | 1.224 | 0.87 1.16 1.64 |
| Mn1 | 1 | 2.250 | 1.44 2.54 2.77 |
| Mn2 | 1 | 1.866 | 1.45 1.99 2.16 |
| Mn3 | 1 | 1.779 | 1.44 1.86 2.04 |
| Mn4 | 1 | 2.315 | 1.71 2.61 2.63 |
| Mn5 | 1 | 1.874 | 1.60 1.94 2.09 |
| Se1 | 1 | -1.829 | -2.35 -1.87 -1.26 |
| Se2 | 1 | -1.829 | -2.29 -2.14 -1.06 |
| Se3 | 1 | -1.718 | -2.25 -1.98 -0.92 |
| Br1 | 1 | -1.183 | -1.51 -1.08 -0.96 |
| Br2 | 1 | -1.083 | -1.36 -1.02 -0.87 |
| Br3 | 1 | -1.088 | -1.34 -1.05 -0.87 |
| Br4 | 1 | -1.258 | -1.78 -1.16 -0.83 |
| Br5 | 1 | -1.349 | -1.52 -1.45 -1.08 |
| Br6 | 1 | -1.356 | -1.51 -1.36 -1.20 |
| Br7 | 1 | -1.131 | -1.44 -1.08 -0.88 |
| Br8 | 1 | -1.269 | -1.65 -1.49 -0.67 |
| Br9 | 1 | -1.169 | -1.50 -1.07 -0.94 |

The mean Born charges are +1.24 on K (nominally +1), +2.02 on Mn (nominally +2), -1.79 on Se (nominally -2) and -1.21 on Br (nominally -1). A Born charge differs from the ion's own charge because electrons shift along the bonds as their lengths change. The nominal charges are only those assumed for the formula, and needn't be the ions' own.

### The lattice's part

In a slow field the ions move too, along the modes that were calculated for the vibrations at Γ. A mode with the mass-weighted eigenvector e has the dipole p(α) = Σ Z*(αβ) e(β)/√m, summed over the atoms, and adds 4π(e²/4πε₀) p(α) p(β)/(V ω²) to the permittivity, where e²/4πε₀ = 14.400 eV Å.

For the mode that adds most, at 96 cm⁻¹ (A″), |p|² is 0.16390 e²/amu, ω² is 0.03383 eV/Å²/amu and V is 658.51 Å³. So it adds 4π × 14.400 × 0.16390/(658.51 × 0.03383) = 1.331 to the trace, or 0.444 to the mean. All the real modes that carry a dipole follow.

| cm⁻¹ | Symmetry | Dipole p (e/√amu) | Δε xx | yy | zz | yz | xz | xy | Mean |
| --- | --- | --- | --- | --- | --- | --- | --- | --- | --- |
| 26.2 | A′ | -0.0322 0.0000 0.0262 | 0.114 | 0.000 | 0.075 | 0.000 | -0.092 | 0.000 | 0.063 |
| 33.4 | A″ | 0.0000 0.0606 0.0000 | 0.000 | 0.246 | 0.000 | 0.000 | 0.000 | 0.000 | 0.082 |
| 36.5 | A′ | -0.0921 0.0000 -0.0906 | 0.475 | 0.000 | 0.459 | 0.000 | 0.467 | 0.000 | 0.311 |
| 39.6 | A″ | 0.0000 -0.0516 0.0000 | 0.000 | 0.126 | 0.000 | 0.000 | 0.000 | 0.000 | 0.042 |
| 42.9 | A″ | 0.0000 -0.1455 0.0000 | 0.000 | 0.860 | 0.000 | 0.000 | 0.000 | 0.000 | 0.287 |
| 43.0 | A′ | -0.0290 0.0000 -0.0143 | 0.034 | 0.000 | 0.008 | 0.000 | 0.017 | 0.000 | 0.014 |
| 46.1 | A″ | 0.0000 -0.0354 0.0000 | 0.000 | 0.044 | 0.000 | 0.000 | 0.000 | 0.000 | 0.015 |
| 48.5 | A″ | 0.0000 0.1356 0.0000 | 0.000 | 0.583 | 0.000 | 0.000 | 0.000 | 0.000 | 0.194 |
| 48.9 | A′ | 0.0841 0.0000 0.0232 | 0.221 | 0.000 | 0.017 | 0.000 | 0.061 | 0.000 | 0.079 |
| 51.5 | A′ | 0.0099 0.0000 0.0703 | 0.003 | 0.000 | 0.139 | 0.000 | 0.020 | 0.000 | 0.047 |
| 52.9 | A″ | 0.0000 -0.0236 0.0000 | 0.000 | 0.015 | 0.000 | 0.000 | 0.000 | 0.000 | 0.005 |
| 57.1 | A′ | 0.0097 0.0000 0.0095 | 0.002 | 0.000 | 0.002 | 0.000 | 0.002 | 0.000 | 0.001 |
| 58.3 | A′ | 0.0253 0.0000 0.0661 | 0.014 | 0.000 | 0.096 | 0.000 | 0.037 | 0.000 | 0.037 |
| 62.2 | A″ | 0.0000 0.0743 0.0000 | 0.000 | 0.107 | 0.000 | 0.000 | 0.000 | 0.000 | 0.036 |
| 63.7 | A′ | -0.0859 0.0000 -0.0561 | 0.136 | 0.000 | 0.058 | 0.000 | 0.089 | 0.000 | 0.065 |
| 64.4 | A″ | 0.0000 0.0284 0.0000 | 0.000 | 0.015 | 0.000 | 0.000 | 0.000 | 0.000 | 0.005 |
| 67.4 | A′ | -0.0507 0.0000 -0.0327 | 0.042 | 0.000 | 0.018 | 0.000 | 0.027 | 0.000 | 0.020 |
| 68.6 | A″ | 0.0000 0.0795 0.0000 | 0.000 | 0.100 | 0.000 | 0.000 | 0.000 | 0.000 | 0.033 |
| 70.4 | A″ | 0.0000 0.0092 0.0000 | 0.000 | 0.001 | 0.000 | 0.000 | 0.000 | 0.000 | 0.000 |
| 72.4 | A′ | 0.0500 0.0000 0.0385 | 0.036 | 0.000 | 0.021 | 0.000 | 0.027 | 0.000 | 0.019 |
| 77.7 | A′ | 0.1393 0.0000 -0.0486 | 0.240 | 0.000 | 0.029 | 0.000 | -0.084 | 0.000 | 0.090 |
| 80.0 | A′ | -0.0031 0.0000 -0.0016 | 0.000 | 0.000 | 0.000 | 0.000 | 0.000 | 0.000 | 0.000 |
| 82.1 | A″ | 0.0000 0.0167 0.0000 | 0.000 | 0.003 | 0.000 | 0.000 | 0.000 | 0.000 | 0.001 |
| 83.3 | A′ | -0.0574 0.0000 -0.0302 | 0.035 | 0.000 | 0.010 | 0.000 | 0.019 | 0.000 | 0.015 |
| 88.7 | A′ | 0.0402 0.0000 0.0427 | 0.015 | 0.000 | 0.017 | 0.000 | 0.016 | 0.000 | 0.011 |
| 92.4 | A′ | -0.1618 0.0000 0.2209 | 0.229 | 0.000 | 0.428 | 0.000 | -0.313 | 0.000 | 0.219 |
| 95.9 | A″ | 0.0000 0.4048 0.0000 | 0.000 | 1.331 | 0.000 | 0.000 | 0.000 | 0.000 | 0.444 |
| 98.0 | A′ | -0.0739 0.0000 0.1749 | 0.042 | 0.000 | 0.238 | 0.000 | -0.101 | 0.000 | 0.093 |
| 99.4 | A′ | 0.0723 0.0000 -0.0484 | 0.040 | 0.000 | 0.018 | 0.000 | -0.026 | 0.000 | 0.019 |
| 100.9 | A″ | 0.0000 -0.0081 0.0000 | 0.000 | 0.000 | 0.000 | 0.000 | 0.000 | 0.000 | 0.000 |
| 104.9 | A′ | 0.1536 0.0000 0.0775 | 0.160 | 0.000 | 0.041 | 0.000 | 0.081 | 0.000 | 0.067 |
| 106.7 | A″ | 0.0000 -0.0797 0.0000 | 0.000 | 0.042 | 0.000 | 0.000 | 0.000 | 0.000 | 0.014 |
| 108.4 | A′ | -0.2523 0.0000 0.1420 | 0.405 | 0.000 | 0.128 | 0.000 | -0.228 | 0.000 | 0.178 |
| 109.3 | A′ | 0.0034 0.0000 -0.1084 | 0.000 | 0.000 | 0.073 | 0.000 | -0.002 | 0.000 | 0.024 |
| 112.3 | A′ | 0.3086 0.0000 0.1942 | 0.564 | 0.000 | 0.223 | 0.000 | 0.355 | 0.000 | 0.263 |
| 113.0 | A″ | 0.0000 0.2617 0.0000 | 0.000 | 0.401 | 0.000 | 0.000 | 0.000 | 0.000 | 0.134 |
| 116.7 | A′ | -0.0253 0.0000 0.1214 | 0.004 | 0.000 | 0.081 | 0.000 | -0.017 | 0.000 | 0.028 |
| 120.8 | A′ | -0.0790 0.0000 -0.1752 | 0.032 | 0.000 | 0.157 | 0.000 | 0.071 | 0.000 | 0.063 |
| 121.8 | A′ | -0.0618 0.0000 -0.0799 | 0.019 | 0.000 | 0.032 | 0.000 | 0.025 | 0.000 | 0.017 |
| 125.8 | A″ | 0.0000 0.1889 0.0000 | 0.000 | 0.169 | 0.000 | 0.000 | 0.000 | 0.000 | 0.056 |
| 127.5 | A′ | 0.1709 0.0000 0.0009 | 0.134 | 0.000 | 0.000 | 0.000 | 0.001 | 0.000 | 0.045 |
| 131.1 | A′ | 0.1130 0.0000 0.1704 | 0.055 | 0.000 | 0.126 | 0.000 | 0.084 | 0.000 | 0.061 |
| 132.2 | A″ | 0.0000 -0.3734 0.0000 | 0.000 | 0.596 | 0.000 | 0.000 | 0.000 | 0.000 | 0.199 |
| 135.0 | A″ | 0.0000 -0.3666 0.0000 | 0.000 | 0.551 | 0.000 | 0.000 | 0.000 | 0.000 | 0.184 |
| 135.4 | A′ | 0.0918 0.0000 -0.2141 | 0.034 | 0.000 | 0.187 | 0.000 | -0.080 | 0.000 | 0.074 |
| 138.3 | A′ | -0.1292 0.0000 -0.3487 | 0.065 | 0.000 | 0.475 | 0.000 | 0.176 | 0.000 | 0.180 |
| 141.8 | A′ | -0.3184 0.0000 0.1834 | 0.377 | 0.000 | 0.125 | 0.000 | -0.217 | 0.000 | 0.167 |
| 146.4 | A′ | -0.0205 0.0000 0.0104 | 0.001 | 0.000 | 0.000 | 0.000 | -0.001 | 0.000 | 0.001 |
| 149.1 | A′ | -0.1170 0.0000 -0.1764 | 0.046 | 0.000 | 0.105 | 0.000 | 0.069 | 0.000 | 0.050 |
| 154.2 | A′ | 0.0820 0.0000 -0.0852 | 0.021 | 0.000 | 0.023 | 0.000 | -0.022 | 0.000 | 0.015 |
| 156.5 | A′ | 0.0933 0.0000 0.2422 | 0.027 | 0.000 | 0.179 | 0.000 | 0.069 | 0.000 | 0.069 |
| 168.1 | A′ | 0.0523 0.0000 -0.0716 | 0.007 | 0.000 | 0.014 | 0.000 | -0.010 | 0.000 | 0.007 |
| 174.6 | A′ | 0.0461 0.0000 0.0059 | 0.005 | 0.000 | 0.000 | 0.000 | 0.001 | 0.000 | 0.002 |
| 181.8 | A′ | 0.2840 0.0000 0.1515 | 0.182 | 0.000 | 0.052 | 0.000 | 0.097 | 0.000 | 0.078 |
| 191.7 | A′ | -0.2484 0.0000 -0.0301 | 0.125 | 0.000 | 0.002 | 0.000 | 0.015 | 0.000 | 0.042 |
| 206.8 | A′ | -0.3024 0.0000 -0.1796 | 0.160 | 0.000 | 0.056 | 0.000 | 0.095 | 0.000 | 0.072 |
| 212.3 | A′ | -0.2529 0.0000 -0.3080 | 0.106 | 0.000 | 0.157 | 0.000 | 0.129 | 0.000 | 0.088 |
| 212.7 | A″ | 0.0000 -0.2192 0.0000 | 0.000 | 0.079 | 0.000 | 0.000 | 0.000 | 0.000 | 0.026 |
| 213.7 | A″ | 0.0000 0.4974 0.0000 | 0.000 | 0.405 | 0.000 | 0.000 | 0.000 | 0.000 | 0.135 |
| 232.2 | A′ | 0.0654 0.0000 -0.1573 | 0.006 | 0.000 | 0.034 | 0.000 | -0.014 | 0.000 | 0.013 |
| 237.4 | A″ | 0.0000 0.3443 0.0000 | 0.000 | 0.157 | 0.000 | 0.000 | 0.000 | 0.000 | 0.052 |
| 242.4 | A′ | -0.2444 0.0000 0.2713 | 0.076 | 0.000 | 0.094 | 0.000 | -0.084 | 0.000 | 0.057 |
| 248.0 | A′ | -0.0419 0.0000 0.0115 | 0.002 | 0.000 | 0.000 | 0.000 | -0.001 | 0.000 | 0.001 |

With ε∞, the static permittivity is:

```
7.620  0.000  0.929
0.000  9.328  0.000
0.929  0.000  7.296
```

Its principal values are 6.52, 8.40 and 9.33, with a mean of 8.08, of which the lattice gives 58%. It is the value at fixed cell shape, harmonic and at 0 K.

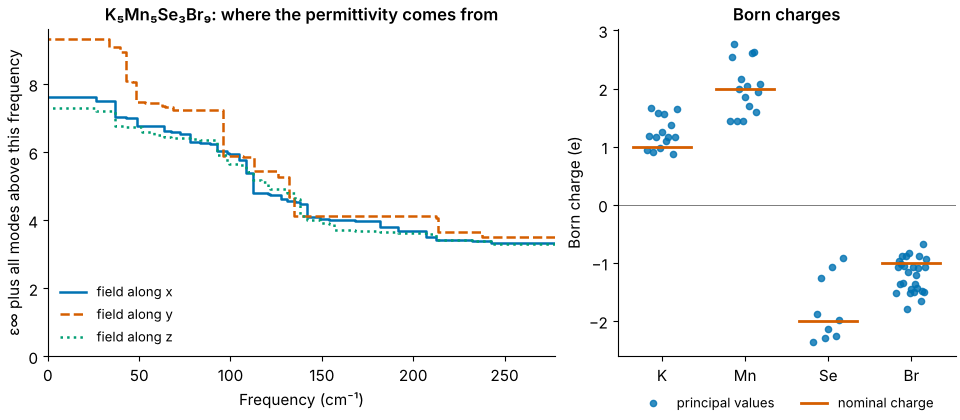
Left: the diagonal entries of the permittivity of polymorph F1 of K5Mn5Se3Br9, as ε∞ plus what each real polar mode adds, summed from the highest mode down, so that they reach the static values at zero frequency. Right: the three principal values of the Born charge of each site, by element.

### Longitudinal modes

A long longitudinal wave of polarisation carries its own field, which stiffens it. For a wave along the unit vector q, the dynamical matrix gains 4π(e²/4πε₀) (q·p)(q·p)′/(V q·ε∞·q) between any two polar modes. The table has the polar modes' frequencies in cm⁻¹, in order, without that field and for waves along each axis. A row needn't be one mode throughout, since the field mixes them.

| No field | q along x | q along y | q along z |
| --- | --- | --- | --- |
| 26.2 | 26.3 | 26.2 | 26.3 |
| 33.4 | 33.4 | 33.8 | 33.4 |
| 36.5 | 37.6 | 36.5 | 37.7 |
| 39.6 | 39.6 | 39.8 | 39.6 |
| 42.9 | 42.9 | 43.0 | 42.9 |
| 43.0 | 43.1 | 44.4 | 43.0 |
| 46.1 | 46.1 | 46.2 | 46.1 |
| 48.5 | 48.5 | 48.9 | 48.5 |
| 48.9 | 49.6 | 50.8 | 48.9 |
| 51.5 | 51.5 | 51.5 | 52.0 |
| 52.9 | 52.9 | 53.1 | 52.9 |
| 57.1 | 57.1 | 57.1 | 57.1 |
| 58.3 | 58.4 | 58.3 | 58.7 |
| 62.2 | 62.2 | 62.7 | 62.2 |
| 63.7 | 64.2 | 63.7 | 63.9 |
| 64.4 | 64.4 | 64.4 | 64.4 |
| 67.4 | 67.6 | 67.4 | 67.5 |
| 68.6 | 68.6 | 69.0 | 68.6 |
| 70.4 | 70.4 | 70.4 | 70.4 |
| 72.4 | 72.5 | 72.4 | 72.5 |
| 77.7 | 78.8 | 77.7 | 77.9 |
| 80.0 | 80.0 | 80.0 | 80.0 |
| 82.1 | 82.1 | 82.1 | 82.1 |
| 83.3 | 83.5 | 83.3 | 83.4 |
| 88.7 | 88.7 | 88.7 | 88.7 |
| 92.4 | 93.5 | 92.4 | 94.1 |
| 95.9 | 95.9 | 98.0 | 95.9 |
| 98.0 | 98.2 | 99.4 | 99.2 |
| 99.4 | 99.6 | 100.9 | 100.0 |
| 100.9 | 100.9 | 102.3 | 100.9 |
| 104.9 | 105.4 | 104.9 | 105.1 |
| 106.7 | 106.7 | 107.1 | 106.7 |
| 108.4 | 109.3 | 108.4 | 108.8 |
| 109.3 | 109.8 | 109.3 | 109.9 |
| 112.3 | 113.0 | 112.3 | 113.0 |
| 113.0 | 116.7 | 116.3 | 114.1 |
| 116.7 | 118.5 | 116.7 | 117.5 |
| 120.8 | 121.3 | 120.8 | 121.6 |
| 121.8 | 122.5 | 121.8 | 123.0 |
| 125.8 | 125.8 | 126.6 | 125.8 |
| 127.5 | 129.1 | 127.5 | 127.5 |
| 131.1 | 132.1 | 131.1 | 131.8 |
| 132.2 | 132.2 | 133.6 | 132.2 |
| 135.0 | 135.0 | 135.4 | 135.0 |
| 135.4 | 135.8 | 138.3 | 136.1 |
| 138.3 | 138.8 | 141.8 | 141.0 |
| 141.8 | 146.4 | 146.4 | 146.4 |
| 146.4 | 147.6 | 149.1 | 146.6 |
| 149.1 | 152.1 | 154.2 | 152.1 |
| 154.2 | 155.1 | 156.5 | 154.5 |
| 156.5 | 158.6 | 156.8 | 166.2 |
| 168.1 | 168.3 | 168.1 | 170.3 |
| 174.6 | 174.7 | 174.6 | 174.6 |
| 181.8 | 185.3 | 181.8 | 184.3 |
| 191.7 | 195.7 | 191.7 | 191.8 |
| 206.8 | 209.7 | 206.8 | 207.8 |
| 212.3 | 212.7 | 212.3 | 212.7 |
| 212.7 | 213.7 | 212.9 | 213.7 |
| 213.7 | 222.5 | 226.2 | 219.7 |
| 232.2 | 232.6 | 232.2 | 233.8 |
| 237.4 | 237.4 | 242.4 | 237.4 |
| 242.4 | 247.4 | 248.0 | 248.0 |
| 248.0 | 249.4 | 251.2 | 249.7 |

The Lyddane–Sachs–Teller relation checks the bookkeeping: the product of the squared frequencies with the field, over that without it, has to equal ε(0)/ε∞ along q. Along x the product is 2.291, and 7.620/3.326 = 2.291. Along y the product is 2.668, and 9.328/3.496 = 2.668. Along z the product is 2.212, and 7.296/3.299 = 2.212.

Over all directions the highest polar vibration reaches 252 cm⁻¹, against 248 without the field.

### Error bars

The response was calculated again on the same structure on a mesh of 4×2×1, to see how much rests on the k-points. That run printed:

```
  ε∞ (high-frequency dielectric tensor):
        3.321081     0.000000     0.173792
        0.000000     3.474301     0.000000
        0.173792     0.000000     3.272621
  Born effective charges Z* (e; rows j = field, columns β = displacement):
    site 0:
         0.94839    0.00000    0.08794
         0.00000    1.17631   -0.00000
        -0.00564   -0.00000    1.66389
    site 1:
         1.55870    0.00000   -0.11991
        -0.00000    1.16424   -0.00000
        -0.12048   -0.00000    0.92260
    site 2:
         1.51544   -0.00000   -0.14026
        -0.00000    1.25916   -0.00000
        -0.14985   -0.00000    1.01746
    site 3:
         1.31385    0.00000   -0.16919
        -0.00000    1.16215   -0.00000
        -0.04544   -0.00000    1.15171
    site 4:
         0.87583    0.00000    0.12278
         0.00000    1.16204   -0.00000
         0.03284   -0.00000    1.63309
    site 5:
         1.87066    0.00000    0.61993
         0.00000    2.53912   -0.00000
         0.62682   -0.00000    2.34679
    site 6:
         1.97260   -0.00000   -0.03248
        -0.00000    2.16002   -0.00000
         0.22707   -0.00000    1.46597
    site 7:
         1.57086    0.00000    0.29238
         0.00000    2.03871   -0.00000
         0.09503   -0.00000    1.72731
    site 8:
         2.48757    0.00000    0.25570
         0.00000    2.63220   -0.00000
         0.35115   -0.00000    1.82676
    site 9:
         1.73689    0.00000    0.15319
         0.00000    2.08576   -0.00000
         0.17189   -0.00000    1.80153
    site 10:
        -1.55993    0.00000   -0.35219
        -0.00000   -2.35154    0.00000
        -0.25288    0.00000   -1.57444
    site 11:
        -1.45232   -0.00000   -0.54494
        -0.00000   -2.28614    0.00000
        -0.49441    0.00000   -1.75216
    site 12:
        -1.70776   -0.00000   -0.62601
        -0.00000   -1.98135    0.00000
        -0.68022    0.00000   -1.46625
    site 13:
        -1.32608    0.00000   -0.21736
         0.00000   -0.96406    0.00000
        -0.20981    0.00000   -1.25649
    site 14:
        -1.18605   -0.00000    0.23388
         0.00000   -0.87234    0.00000
         0.10731    0.00000   -1.19038
    site 15:
        -1.15617   -0.00000    0.11836
         0.00000   -0.87315    0.00000
         0.15702    0.00000   -1.23417
    site 16:
        -0.98839    0.00000    0.17311
        -0.00000   -1.78344    0.00000
         0.15318    0.00000   -1.00419
    site 17:
        -1.10941    0.00000   -0.17638
        -0.00000   -1.44980    0.00000
        -0.05246    0.00000   -1.48660
    site 18:
        -1.41948    0.00000   -0.12020
         0.00000   -1.35894    0.00000
        -0.15270    0.00000   -1.29090
    site 19:
        -1.36761   -0.00000    0.12581
         0.00000   -0.87753    0.00000
         0.15611    0.00000   -1.14919
    site 20:
        -1.20146    0.00000    0.45576
         0.00000   -1.64623    0.00000
         0.32428    0.00000   -0.95863
    site 21:
        -1.37613    0.00000   -0.13991
        -0.00000   -0.93519    0.00000
        -0.23882    0.00000   -1.19368
  Z* charge neutrality: 2.510e-4 e pre-enforcement
```

Its mean ε∞ is 3.3560, and its Born charges differ from the first run's by at most 0.005 e. Our DFT code warns that this run's mesh is coarse for a field.

The mean of ε∞ is 3.37 ± 0.02. Worked out again, it changes by 0.018 with the field's response from the other k-mesh.

The mean static permittivity is 8.08 ± 0.04. Worked out again, it changes by 0.036 with every frequency raised by 0.37%, as the tests moved the first frozen mode, with its noise added in quadrature; by 0.016 with the field's response from the other k-mesh. In quadrature those give 0.040.

By our DFT code's own warning the response is unsettled on its k-mesh, so the true error from the mesh may be several times these bars.

The error bars are numerical, and rounded up. They leave out the functional's own error, which is usually the larger, and all effects of temperature.


```
Our DFT code, HSE06 with spin, ε∞ and the Born charges: 22 atoms (Cm at rest), 4×2×1 k-points, 500 eV, 111 s on one NVIDIA H100 GPU
Our DFT code, HSE06 with spin, ε∞ and the Born charges on the finer mesh: 22 atoms (Cm at rest), 5×2×2 k-points, 500 eV, 3.7 min on one NVIDIA H100 GPU
```

### Limits

The static value is harmonic, at 0 K and fixed cell shape, and leaves out any conduction by ions or electrons.

## Piezoelectricity, polarisation and second harmonics: polymorph F1 of K5Mn5Se3Br9

The state of this polymorph that was run is F1-1.

### Strained cells

The point group m has no inversion centre, so a strain can polarise the crystal. The relaxed cell was strained in each of the six ways, in both senses, with the atoms held at their fractional places. Each cell gave its polarisation as a Berry phase, its stress and its forces, in r²SCAN+rVV10 with a Hubbard U of 2.82 eV on Mn in our DFT code, on a mesh of 7×3×2 k-points. Shears are engineering strains, and a positive stress is a tension. The phases are along the cell's three vectors, in cycles, and only their changes mean anything. For each cell our DFT code printed the axis, the mesh, and the electronic, ionic and total phases, and returned the stress in GPa, as xx, yy, zz, yz, xz and xy, and the forces in eV/Å:

```
strain xx +1%
b1 7×3×2 -0.39604554 121.92973783 121.53369228
b2 7×3×2 -0.79209290 124.85947565 124.06738275
b3 7×3×2 0.06480828 114.82774114 114.89254941
stress 0.5495 0.1892 0.2243 0.0000 0.0218 0.0000
K1 -0.00416 0.00000 0.00522
K2 -0.00494 0.00000 0.01343
K3 0.00099 0.00000 -0.00850
K4 0.01382 0.00000 -0.00971
K5 -0.00263 0.00000 -0.00214
Mn1 -0.01810 0.00000 -0.02446
Mn2 -0.03971 0.00000 -0.02542
Mn3 0.00980 0.00000 -0.05225
Mn4 -0.01708 0.00000 0.00529
Mn5 -0.02155 0.00000 0.00734
Se1 0.00320 0.00000 0.04076
Se2 0.04522 0.00000 0.03397
Se3 0.00055 0.00000 0.02750
Br1 -0.03733 0.00000 -0.03503
Br2 0.02911 0.00000 -0.01402
Br3 0.04962 0.00000 -0.04218
Br4 -0.03824 0.00000 0.00709
Br5 0.00636 0.00000 -0.02015
Br6 0.04294 0.00000 -0.00255
Br7 -0.06179 0.00000 0.03258
Br8 -0.02010 0.00000 0.02388
Br9 0.06398 0.00000 0.03935

strain xx -1%
b1 7×3×2 -0.39414211 121.92973783 121.53559572
b2 7×3×2 -0.78828594 124.85947565 124.07118972
b3 7×3×2 0.06663495 114.82774114 114.89437609
stress -0.5791 -0.1940 -0.2400 0.0000 -0.0292 0.0000
K1 0.00509 0.00000 -0.00704
K2 0.00636 0.00000 -0.01277
K3 -0.00095 0.00000 0.00943
K4 -0.01557 0.00000 0.01054
K5 0.00230 0.00000 0.00141
Mn1 0.02102 0.00000 0.03061
Mn2 0.04412 0.00000 0.02839
Mn3 -0.01293 0.00000 0.05650
Mn4 0.02085 0.00000 -0.00389
Mn5 0.02318 0.00000 -0.01066
Se1 -0.00735 0.00000 -0.04122
Se2 -0.04593 0.00000 -0.03913
Se3 -0.00715 0.00000 -0.02761
Br1 0.03821 0.00000 0.03720
Br2 -0.02709 0.00000 0.01296
Br3 -0.05088 0.00000 0.04412
Br4 0.03768 0.00000 -0.00896
Br5 -0.00413 0.00000 0.02155
Br6 -0.04444 0.00000 0.00087
Br7 0.06370 0.00000 -0.03425
Br8 0.02032 0.00000 -0.02574
Br9 -0.06640 0.00000 -0.04232

strain yy +1%
b1 7×3×2 -0.39394879 121.92973783 121.53578904
b2 7×3×2 -0.78789929 124.85947565 124.07157636
b3 7×3×2 0.06562873 114.82774114 114.89336986
stress 0.1870 0.5715 0.2029 0.0000 -0.0198 0.0000
K1 0.00110 0.00000 0.00364
K2 0.00349 0.00000 0.00380
K3 -0.00142 0.00000 0.00197
K4 -0.01109 0.00000 -0.01044
K5 -0.00866 0.00000 0.00078
Mn1 0.03278 0.00001 -0.02199
Mn2 0.05522 0.00000 -0.03578
Mn3 -0.01204 0.00000 0.06392
Mn4 0.01353 0.00000 -0.01372
Mn5 0.05665 -0.00001 -0.06675
Se1 -0.06373 0.00000 0.05147
Se2 0.02565 0.00000 -0.06108
Se3 -0.06252 0.00000 0.07024
Br1 -0.01417 0.00000 -0.01544
Br2 0.01677 0.00000 0.00347
Br3 0.00038 0.00000 -0.00328
Br4 -0.04291 0.00000 0.02086
Br5 -0.00329 0.00000 -0.01405
Br6 0.01276 0.00000 0.00663
Br7 -0.00191 0.00000 -0.00122
Br8 -0.01464 0.00000 0.02684
Br9 0.01806 0.00000 -0.00987

strain yy -1%
b1 7×3×2 -0.39621624 121.92973783 121.53352159
b2 7×3×2 -0.79243425 124.85947565 124.06704140
b3 7×3×2 0.06581376 114.82774114 114.89355489
stress -0.1962 -0.6039 -0.2160 0.0000 0.0275 0.0000
K1 -0.00134 0.00000 -0.00520
K2 -0.00408 0.00000 -0.00391
K3 0.00168 0.00000 -0.00104
K4 0.01198 0.00000 0.01235
K5 0.00974 0.00000 -0.00190
Mn1 -0.03517 0.00000 0.02789
Mn2 -0.06255 0.00000 0.04040
Mn3 0.01236 -0.00001 -0.07215
Mn4 -0.01423 0.00000 0.01486
Mn5 -0.06250 0.00001 0.07106
Se1 0.06896 0.00000 -0.05447
Se2 -0.02675 0.00000 0.06623
Se3 0.06699 0.00000 -0.07439
Br1 0.01274 0.00000 0.01492
Br2 -0.01591 0.00000 -0.00507
Br3 0.00013 0.00000 0.00335
Br4 0.04579 0.00000 -0.02551
Br5 0.00311 0.00000 0.01588
Br6 -0.01240 0.00000 -0.00774
Br7 0.00126 0.00000 0.00224
Br8 0.01725 0.00000 -0.02974
Br9 -0.01706 0.00000 0.01196

strain zz +1%
b1 7×3×2 -0.39511859 121.92973783 121.53461924
b2 7×3×2 -0.79023901 124.85947565 124.06923664
b3 7×3×2 0.06747041 114.82774114 114.89521155
stress 0.2246 0.2060 0.5274 0.0000 0.0109 0.0000
K1 0.00760 0.00000 -0.00533
K2 -0.00423 0.00000 -0.00111
K3 0.00136 0.00000 -0.00284
K4 -0.00248 0.00000 -0.00455
K5 -0.00904 0.00000 0.01452
Mn1 -0.00524 0.00000 -0.00773
Mn2 -0.04950 0.00000 0.03010
Mn3 -0.01243 0.00000 -0.01112
Mn4 0.01079 0.00000 0.01098
Mn5 -0.01613 0.00000 0.02178
Se1 0.02169 0.00000 0.05570
Se2 0.03705 0.00000 -0.01672
Se3 -0.01017 0.00000 0.02040
Br1 -0.02646 0.00000 -0.03235
Br2 0.03812 0.00000 -0.09168
Br3 0.04114 0.00000 -0.06741
Br4 -0.01890 0.00000 0.02133
Br5 -0.01129 0.00000 -0.04834
Br6 0.01424 0.00000 0.00534
Br7 -0.03381 0.00000 0.04385
Br8 -0.00519 0.00000 0.04090
Br9 0.03289 0.00000 0.02428

strain zz -1%
b1 7×3×2 -0.39506464 121.92973783 121.53467319
b2 7×3×2 -0.79013110 124.85947565 124.06934455
b3 7×3×2 0.06397177 114.82774114 114.89171291
stress -0.2396 -0.2128 -0.5519 0.0000 -0.0126 0.0000
K1 -0.00776 0.00000 0.00529
K2 0.00386 0.00000 0.00256
K3 -0.00105 0.00000 0.00340
K4 0.00289 0.00000 0.00511
K5 0.00908 0.00000 -0.01724
Mn1 0.00575 0.00000 0.00985
Mn2 0.05365 0.00000 -0.03593
Mn3 0.01155 0.00000 0.01222
Mn4 -0.01141 0.00000 -0.01198
Mn5 0.01921 0.00000 -0.02681
Se1 -0.02472 0.00000 -0.05539
Se2 -0.03879 0.00000 0.01381
Se3 0.01011 0.00000 -0.01491
Br1 0.02763 0.00000 0.03211
Br2 -0.04059 0.00000 0.09774
Br3 -0.04407 0.00000 0.07069
Br4 0.01885 0.00000 -0.02283
Br5 0.01195 0.00000 0.05106
Br6 -0.01435 0.00000 -0.00881
Br7 0.03491 0.00000 -0.04486
Br8 0.00600 0.00000 -0.04177
Br9 -0.03271 0.00000 -0.02330

strain yz +2%
b1 7×3×2 -0.39775450 121.92973776 121.53198325
b2 7×3×2 -0.79017893 124.85947565 124.06929672
b3 7×3×2 0.06570756 114.82774114 114.89344870
stress -0.0069 -0.0137 -0.0142 0.3913 0.0032 -0.0563
K1 -0.00098 0.00773 -0.00025
K2 -0.00099 0.02194 0.00095
K3 0.00000 -0.00962 0.00045
K4 0.00153 -0.03288 0.00116
K5 0.00195 0.00656 -0.00147
Mn1 -0.00072 -0.03771 0.00175
Mn2 -0.00245 -0.08411 0.00071
Mn3 0.00084 0.11790 -0.00616
Mn4 -0.00063 -0.02530 0.00021
Mn5 -0.00312 -0.12847 0.00099
Se1 0.00068 0.10651 -0.00029
Se2 -0.00106 -0.12245 0.00444
Se3 0.00143 0.13560 -0.00132
Br1 -0.00028 -0.02269 -0.00051
Br2 -0.00028 0.01631 -0.00150
Br3 0.00030 -0.01055 -0.00022
Br4 0.00022 0.04726 -0.00233
Br5 0.00124 -0.01512 0.00281
Br6 0.00109 0.00658 0.00034
Br7 0.00011 0.00525 0.00101
Br8 0.00091 0.03766 -0.00271
Br9 0.00023 -0.02039 0.00193

strain yz -2%
b1 7×3×2 -0.39242240 121.92973776 121.53731535
b2 7×3×2 -0.79017902 124.85947565 124.06929664
b3 7×3×2 0.06570742 114.82774114 114.89344856
stress -0.0069 -0.0137 -0.0142 -0.3913 0.0032 0.0563
K1 -0.00098 -0.00773 -0.00025
K2 -0.00099 -0.02194 0.00095
K3 0.00000 0.00962 0.00045
K4 0.00153 0.03288 0.00116
K5 0.00195 -0.00655 -0.00147
Mn1 -0.00072 0.03771 0.00175
Mn2 -0.00245 0.08411 0.00071
Mn3 0.00084 -0.11791 -0.00616
Mn4 -0.00063 0.02529 0.00021
Mn5 -0.00312 0.12847 0.00099
Se1 0.00068 -0.10651 -0.00029
Se2 -0.00106 0.12245 0.00444
Se3 0.00143 -0.13560 -0.00132
Br1 -0.00028 0.02269 -0.00051
Br2 -0.00028 -0.01631 -0.00150
Br3 0.00030 0.01055 -0.00022
Br4 0.00022 -0.04726 -0.00233
Br5 0.00124 0.01512 0.00281
Br6 0.00109 -0.00658 0.00034
Br7 0.00011 -0.00525 0.00101
Br8 0.00091 -0.03766 -0.00271
Br9 0.00023 0.02040 0.00193

strain xz +2%
b1 7×3×2 -0.39633678 121.92973783 121.53340105
b2 7×3×2 -0.79267541 124.85947565 124.06680024
b3 7×3×2 0.06368971 114.82774114 114.89143084
stress 0.0323 -0.0520 0.0029 0.0000 0.3950 0.0000
K1 0.01320 0.00000 0.00766
K2 0.02002 0.00000 0.00209
K3 -0.00603 0.00000 -0.00972
K4 -0.00686 0.00000 -0.00825
K5 -0.00636 0.00000 -0.01217
Mn1 -0.08870 0.00000 0.00602
Mn2 -0.03737 0.00000 -0.08582
Mn3 -0.10836 0.00000 -0.02697
Mn4 -0.04222 0.00000 0.03368
Mn5 0.02838 0.00000 -0.05003
Se1 0.07264 0.00000 0.02901
Se2 0.06951 0.00000 0.07537
Se3 0.06914 0.00000 -0.02780
Br1 -0.05300 0.00000 -0.04027
Br2 -0.03871 0.00000 0.08260
Br3 -0.07776 0.00000 0.08505
Br4 0.01700 0.00000 -0.01826
Br5 0.00478 0.00000 -0.02330
Br6 0.00465 0.00000 -0.00650
Br7 0.06722 0.00000 -0.06126
Br8 0.03978 0.00000 -0.00653
Br9 0.05902 0.00000 0.05536

strain xz -2%
b1 7×3×2 -0.39390822 121.92973783 121.53582961
b2 7×3×2 -0.78781832 124.85947565 124.07165733
b3 7×3×2 0.06766283 114.82774114 114.89540397
stress -0.0698 0.0423 -0.0439 0.0000 -0.3968 0.0000
K1 -0.01167 0.00000 -0.00951
K2 -0.01886 0.00000 -0.00097
K3 0.00621 0.00000 0.01079
K4 0.00452 0.00000 0.00925
K5 0.00539 0.00000 0.00973
Mn1 0.09471 0.00000 0.00080
Mn2 0.04902 0.00000 0.08216
Mn3 0.10697 0.00000 0.04130
Mn4 0.04216 0.00000 -0.03801
Mn5 -0.01964 0.00000 0.03914
Se1 -0.07893 0.00000 -0.03526
Se2 -0.07872 0.00000 -0.08360
Se3 -0.07123 0.00000 0.02924
Br1 0.05677 0.00000 0.04672
Br2 0.03423 0.00000 -0.07351
Br3 0.06930 0.00000 -0.07380
Br4 -0.01616 0.00000 0.01412
Br5 -0.00414 0.00000 0.02796
Br6 -0.00676 0.00000 0.00527
Br7 -0.05846 0.00000 0.05340
Br8 -0.03953 0.00000 0.00242
Br9 -0.06519 0.00000 -0.05765

strain xy +2%
b1 7×3×2 -0.38008695 121.92973776 121.54965081
b2 7×3×2 -0.79019587 124.85947565 124.06927978
b3 7×3×2 0.06571607 114.82774114 114.89345720
stress -0.0104 -0.0096 -0.0072 -0.0562 0.0020 0.3467
K1 0.00058 0.00853 -0.00223
K2 -0.00057 0.00961 -0.00191
K3 0.00000 -0.00006 0.00094
K4 0.00006 -0.02209 0.00266
K5 0.00042 -0.02488 0.00069
Mn1 -0.00140 0.05653 0.00359
Mn2 -0.00344 0.11425 0.00280
Mn3 -0.00128 -0.04209 -0.00078
Mn4 -0.00046 0.00899 0.00048
Mn5 -0.00106 0.11161 0.00156
Se1 0.00311 -0.12662 -0.00163
Se2 0.00034 0.05753 -0.00179
Se3 0.00159 -0.12231 -0.00101
Br1 -0.00014 -0.01495 0.00104
Br2 0.00049 0.03189 -0.00124
Br3 0.00062 0.00383 0.00003
Br4 0.00348 -0.06929 -0.00238
Br5 -0.00150 -0.00119 0.00004
Br6 -0.00166 0.01032 -0.00138
Br7 -0.00107 -0.00674 0.00047
Br8 0.00217 -0.02273 -0.00105
Br9 -0.00029 0.03984 0.00110

strain xy -2%
b1 7×3×2 -0.41010718 121.92973776 121.51963058
b2 7×3×2 -0.79019632 124.85947565 124.06927934
b3 7×3×2 0.06571605 114.82774114 114.89345718
stress -0.0104 -0.0096 -0.0072 0.0562 0.0020 -0.3467
K1 0.00059 -0.00853 -0.00223
K2 -0.00056 -0.00961 -0.00191
K3 0.00000 0.00006 0.00094
K4 0.00005 0.02209 0.00265
K5 0.00041 0.02488 0.00069
Mn1 -0.00141 -0.05653 0.00359
Mn2 -0.00344 -0.11425 0.00279
Mn3 -0.00128 0.04209 -0.00078
Mn4 -0.00046 -0.00899 0.00048
Mn5 -0.00106 -0.11161 0.00156
Se1 0.00311 0.12662 -0.00163
Se2 0.00033 -0.05753 -0.00179
Se3 0.00159 0.12231 -0.00101
Br1 -0.00014 0.01495 0.00103
Br2 0.00049 -0.03189 -0.00123
Br3 0.00062 -0.00383 0.00002
Br4 0.00348 0.06928 -0.00238
Br5 -0.00150 0.00119 0.00004
Br6 -0.00166 -0.01032 -0.00138
Br7 -0.00107 0.00674 0.00048
Br8 0.00218 0.02273 -0.00105
Br9 -0.00029 -0.03984 0.00110
```

A change of one cycle is a polarisation of one electron's charge times that vector over the volume. For the strain xy the phases change by 0.03002, 0.00000, 0.00000 over 4%. Multiplying by the unstrained vectors, dividing by 658.51 Å³ and by the strain, and taking 1 e/Å² as 16.022 C/m² gives 0.000, -0.076, 0.000 C/m² along x, y and z. Here and below a 3×6 matrix has the polarisation along x, y and z as rows and the strains xx, yy, zz, yz, xz and xy as columns. With the atoms held, and averaged over the symmetry, the piezoelectric tensor e in C/m² is:

```
 0.041  -0.061   0.020   0.000   0.022   0.000
 0.000   0.000   0.000   0.014   0.000  -0.076
 0.032   0.003  -0.062   0.000   0.035   0.000
```

Real atoms don't stay put. The strain's forces on them, Λ, shift them by Φ⁻¹Λ, where Φ is the force constants, and the Born charges turn those shifts into a polarisation. The shifts, in Å for a strain of 1, are the following for one atom of each site, along x, y and z:

| Site | xx | yy | zz | yz | xz | xy |
| --- | --- | --- | --- | --- | --- | --- |
| K1 | -1.94 0.00 -0.04 | -0.27 0.00 0.39 | 0.95 0.00 0.19 | 0.00 0.63 0.00 | 0.87 0.00 -0.11 | 0.00 -0.02 0.00 |
| K2 | -0.69 0.00 1.06 | -0.33 0.00 0.05 | -0.21 0.00 -0.55 | 0.00 0.53 0.00 | -0.08 0.00 0.44 | 0.00 -0.01 0.00 |
| K3 | -0.23 0.00 -0.18 | 0.69 0.00 -0.38 | -0.43 0.00 0.61 | 0.00 -0.41 0.00 | -0.22 0.00 0.40 | 0.00 0.44 0.00 |
| K4 | 2.40 0.00 -0.41 | 0.15 0.00 -0.76 | -0.18 0.00 -0.45 | 0.00 -1.22 0.00 | 0.10 0.00 0.04 | 0.00 0.16 0.00 |
| K5 | 0.29 0.00 -0.10 | -0.48 0.00 -0.57 | -0.16 0.00 0.05 | 0.00 -0.42 0.00 | -0.29 0.00 -0.12 | 0.00 -0.14 0.00 |
| Mn1 | 0.82 0.00 -0.28 | 0.97 0.00 -0.17 | 0.66 0.00 0.45 | 0.00 -0.73 0.00 | -0.70 0.00 0.23 | 0.00 0.57 0.00 |
| Mn2 | -0.78 0.00 0.12 | 1.26 0.00 -0.02 | -0.92 0.00 -1.37 | 0.00 0.01 0.00 | 0.34 0.00 0.17 | 0.00 1.10 0.00 |
| Mn3 | -0.01 0.00 -0.13 | 0.92 0.00 1.00 | -0.98 0.00 1.26 | 0.00 1.08 0.00 | -0.05 0.00 -0.50 | 0.00 -0.10 0.00 |
| Mn4 | -1.04 0.00 -0.63 | -0.56 0.00 -0.45 | -0.34 0.00 -0.02 | 0.00 -0.61 0.00 | -0.78 0.00 -0.49 | 0.00 -0.67 0.00 |
| Mn5 | -0.11 0.00 -0.66 | -0.50 0.00 -0.54 | -0.13 0.00 -0.76 | 0.00 -0.48 0.00 | -0.22 0.00 -0.07 | 0.00 0.00 0.00 |
| Se1 | -0.49 0.00 1.43 | -0.12 0.00 1.62 | 0.35 0.00 1.12 | 0.00 0.87 0.00 | 0.92 0.00 0.11 | 0.00 -0.02 0.00 |
| Se2 | 1.71 0.00 0.49 | 1.46 0.00 -0.68 | 1.17 0.00 0.87 | 0.00 -0.08 0.00 | 0.72 0.00 0.12 | 0.00 0.32 0.00 |
| Se3 | 0.00 0.00 -0.10 | -1.65 0.00 1.21 | -0.05 0.00 0.04 | 0.00 0.52 0.00 | 0.11 0.00 -0.62 | 0.00 -0.89 0.00 |
| Br1 | -1.73 0.00 -0.77 | -0.97 0.00 -0.47 | -0.68 0.00 -0.54 | 0.00 -0.22 0.00 | -1.61 0.00 -0.73 | 0.00 -0.73 0.00 |
| Br2 | 1.34 0.00 0.72 | 0.80 0.00 0.01 | 0.90 0.00 -2.29 | 0.00 -0.18 0.00 | 0.05 0.00 0.90 | 0.00 1.53 0.00 |
| Br3 | 1.13 0.00 -0.59 | -0.55 0.00 -0.28 | 0.65 0.00 -1.63 | 0.00 -0.30 0.00 | -1.06 0.00 0.90 | 0.00 -0.02 0.00 |
| Br4 | -0.11 0.00 -0.56 | -0.11 0.00 0.62 | 1.05 0.00 1.64 | 0.00 0.35 0.00 | -0.22 0.00 -0.21 | 0.00 -0.91 0.00 |
| Br5 | -0.52 0.00 -0.43 | -0.69 0.00 -0.46 | -0.55 0.00 -1.49 | 0.00 -0.63 0.00 | -0.98 0.00 -0.73 | 0.00 -0.54 0.00 |
| Br6 | 1.58 0.00 0.17 | -0.34 0.00 -0.17 | 0.01 0.00 -0.03 | 0.00 0.81 0.00 | -0.02 0.00 0.35 | 0.00 0.21 0.00 |
| Br7 | -1.54 0.00 -0.21 | 0.35 0.00 -0.03 | -0.75 0.00 2.64 | 0.00 0.46 0.00 | 0.99 0.00 -1.04 | 0.00 -0.13 0.00 |
| Br8 | -0.79 0.00 0.35 | -1.39 0.00 0.37 | 0.08 0.00 0.87 | 0.00 0.81 0.00 | 0.91 0.00 -0.05 | 0.00 -1.35 0.00 |
| Br9 | 0.72 0.00 0.75 | 1.33 0.00 -0.29 | -0.44 0.00 -0.58 | 0.00 -0.79 0.00 | 1.23 0.00 1.01 | 0.00 1.19 0.00 |

They add this to e, in C/m²:

```
-0.133   0.140  -0.125   0.000  -0.114   0.000
 0.000   0.000   0.000  -0.180   0.000   0.150
-0.147  -0.080  -0.018   0.000  -0.035   0.000
```

So the whole tensor is:

```
-0.092   0.079  -0.105   0.000  -0.093   0.000
 0.000   0.000   0.000  -0.166   0.000   0.074
-0.115  -0.076  -0.079   0.000   0.000   0.000
```

Its largest entry has a size of 0.17 ± 0.01 C/m². Worked out again, it changes by 0.001 with every frequency raised by 0.37%, as the tests moved the first frozen mode, with its noise added in quadrature.

The same shifts lower the elastic constants by ΛᵀΦ⁻¹Λ/V, from a mean of 56.4 GPa for C₁₁, C₂₂ and C₃₃ with the atoms held to 38.9. At zero field, in GPa, they are:

```
38.7  14.0  13.4   0.0   0.9   0.0
14.0  42.5  15.2   0.0   0.2   0.0
13.4  15.2  35.5   0.0   2.8   0.0
 0.0   0.0   0.0  12.9   0.0   1.4
 0.9   0.2   2.8   0.0   9.1   0.0
 0.0   0.0   0.0   1.4   0.0  11.4
```

The response to a stress is d = e C⁻¹, in pC/N:

```
 -2.52    3.77   -2.89    0.00   -9.16    0.00
  0.00    0.00    0.00  -13.77    0.00    8.18
 -2.36   -0.62   -1.13    0.00    0.59    0.00
```

Over all directions, the largest longitudinal coefficient, the charge on two faces for a force across them, is 7.8 ± 0.2 pC/N, along (0.43, -0.78, -0.45). Worked out again, it changes by 0.13 with every frequency raised by 0.37%, as the tests moved the first frozen mode, with its noise added in quadrature. The strained cells' mesh, cutoff and step weren't tested, and aren't in these error bars. In Kelvin's form, which doubles the shear constants, the lowest eigenvalue of the elastic constants is 16.6 GPa.

The log of the vibrations tells of the spins and the U.

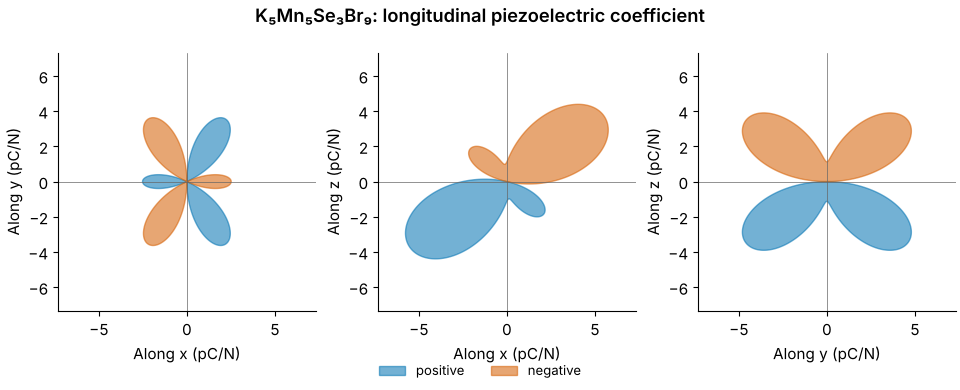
The longitudinal piezoelectric coefficient of polymorph F1 of K5Mn5Se3Br9 in the three Cartesian planes. The distance from the centre is its size along that direction, and the colour its sign. A plane that looks empty has almost none.

### Polarisation

The point group m is polar. A polarisation has a meaning only against a non-polar reference, and the nearest centrosymmetric arrangement that was found in this cell needs an atom to move by 2.46 Å, so none is given.

### Second harmonics

The second-harmonic coefficients weren't calculated, since third-order perturbation theory was used only without spin.

The error bars are numerical, and rounded up. They leave out the functional's own error, which is usually the larger, and all effects of temperature.


These are this log's own runs. The modes and the unstrained crystal's tensors are from those of the earlier logs, whose wall times name their builds.

```
Our DFT code, r²SCAN+rVV10+U with spin, the stress and forces of a strained cell: 22 atoms (Cm at rest), 7×3×2 k-points, 500 eV, 28 s (median of 12 runs) on one NVIDIA H100 GPU
```

### Limits

All values are at 0 K, for a single domain.

## Infrared spectrum and reflectivity: polymorph F1 of K5Mn5Se3Br9

The state of this polymorph that was run is F1-1.

### The lines

A vibration absorbs infrared light if it moves charge. Its dipole p is the sum over the atoms of the Born charge times the mass-weighted eigenvector over the root of the mass. The modes are from r²SCAN+rVV10 with a Hubbard U of 2.82 eV on Mn and the Born charges from HSE06, both in our DFT code. A line's strength, averaged over directions, is 974.88 |p|² in km/mol of cells, with p in e/√amu. For the strongest, at 214 cm⁻¹ (A″), that is 974.88 × 0.24745 = 241.2 km/mol, and the cell holds one formula unit.

The log of the vibrations tells of the spins and the U.

| cm⁻¹ | µm | Symmetry | Strength (km/mol per formula unit) | Share of all (%) | Share along x, y, z (%) | Kinetic energy and motion |
| --- | --- | --- | --- | --- | --- | --- |
| 26.2 | 382.3 | A′ (⊥ b) | 1.68 | 0.1 | 60 0 40 | Br 52%, Se 21%, Mn 21% |
| 33.4 | 299.1 | A″ (∥ b) | 3.58 | 0.1 | 0 100 0 | Br 59% |
| 36.5 | 273.6 | A′ (⊥ b) | 16.3 | 0.6 | 51 0 49 | Br 53%, Mn 24%, Se 16% |
| 39.6 | 252.2 | A″ (∥ b) | 2.59 | 0.1 | 0 100 0 | Br 63%, Mn 27% |
| 42.9 | 233.1 | A″ (∥ b) | 20.6 | 0.8 | 0 100 0 | Br 54%, Mn 32% |
| 43.0 | 232.5 | A′ (⊥ b) | 1.02 | 0.0 | 80 0 20 | Br 48%, K 20%, Mn 17% |
| 46.1 | 216.8 | A″ (∥ b) | 1.22 | 0.0 | 0 100 0 | Br 78% |
| 48.5 | 206.1 | A″ (∥ b) | 17.9 | 0.7 | 0 100 0 | Br 69%, Mn 17% |
| 48.9 | 204.6 | A′ (⊥ b) | 7.43 | 0.3 | 93 0 7 | Br 58%, Mn 26% |
| 51.5 | 194.1 | A′ (⊥ b) | 4.91 | 0.2 | 2 0 98 | Br 37%, Mn 24%, Se 23% |
| 52.9 | 188.9 | A″ (∥ b) | 0.543 | 0.0 | 0 100 0 | Br 48%, Mn 24%, Se 23% |
| 57.1 | 175.0 | A′ (⊥ b) | 0.180 | 0.0 | 51 0 49 | Br 53%, Mn 20% |
| 58.3 | 171.4 | A′ (⊥ b) | 4.88 | 0.2 | 13 0 87 | Br 57%, K 21% |
| 62.2 | 160.7 | A″ (∥ b) | 5.39 | 0.2 | 0 100 0 | Br 60%, Se 19%, Mn 15% |
| 63.7 | 157.1 | A′ (⊥ b) | 10.3 | 0.4 | 70 0 30 | Br 48%, Mn 23%, K 21% |
| 64.4 | 155.4 | A″ (∥ b) | 0.787 | 0.0 | 0 100 0 | Br 64%, K 17% |
| 67.4 | 148.3 | A′ (⊥ b) | 3.55 | 0.1 | 71 0 29 | Br 65% |
| 68.6 | 145.8 | A″ (∥ b) | 6.16 | 0.2 | 0 100 0 | Br 48%, Se 27%, Mn 23% |
| 70.4 | 142.1 | A″ (∥ b) | 0.0826 | 0.0 | 0 100 0 | Br 33%, Mn 33%, Se 28% |
| 72.4 | 138.1 | A′ (⊥ b) | 3.88 | 0.1 | 63 0 37 | Br 64%, Mn 19% |
| 77.7 | 128.7 | A′ (⊥ b) | 21.2 | 0.8 | 89 0 11 | Br 44%, K 28% |
| 80.0 | 125.1 | A′ (⊥ b) | 0.0121 | 0.0 | 79 0 21 | Br 61%, K 21% |
| 82.1 | 121.8 | A″ (∥ b) | 0.272 | 0.0 | 0 100 0 | Br 73%, Mn 15% |
| 83.3 | 120.0 | A′ (⊥ b) | 4.10 | 0.2 | 78 0 22 | Br 58%, K 21%, Mn 15% |
| 88.7 | 112.8 | A′ (⊥ b) | 3.35 | 0.1 | 47 0 53 | Br 42%, K 40% |
| 92.4 | 108.3 | A′ (⊥ b) | 73.1 | 2.8 | 35 0 65 | Br 59%, K 28% |
| 95.9 | 104.3 | A″ (∥ b) | 160 | 6.1 | 0 100 0 | Br 50%, Mn 43%; stretches Mn–Br |
| 98.0 | 102.0 | A′ (⊥ b) | 35.1 | 1.3 | 15 0 85 | K 57%, Br 36% |
| 99.4 | 100.6 | A′ (⊥ b) | 7.38 | 0.3 | 69 0 31 | Br 52%, K 39% |
| 100.9 | 99.1 | A″ (∥ b) | 0.0646 | 0.0 | 0 100 0 | K 89% |
| 104.9 | 95.3 | A′ (⊥ b) | 28.9 | 1.1 | 80 0 20 | Br 70%, K 20% |
| 106.7 | 93.7 | A″ (∥ b) | 6.19 | 0.2 | 0 100 0 | K 75%, Br 22% |
| 108.4 | 92.3 | A′ (⊥ b) | 81.7 | 3.1 | 76 0 24 | Br 38%, K 30%, Se 16% |
| 109.3 | 91.5 | A′ (⊥ b) | 11.5 | 0.4 | 0 0 100 | K 47%, Br 39% |
| 112.3 | 89.0 | A′ (⊥ b) | 130 | 4.9 | 72 0 28 | Br 43%, K 39% |
| 113.0 | 88.5 | A″ (∥ b) | 66.8 | 2.5 | 0 100 0 | K 74%, Br 24% |
| 116.7 | 85.7 | A′ (⊥ b) | 15.0 | 0.6 | 4 0 96 | Br 53%, K 30% |
| 120.8 | 82.8 | A′ (⊥ b) | 36.0 | 1.4 | 17 0 83 | K 69%, Br 22% |
| 121.8 | 82.1 | A′ (⊥ b) | 9.94 | 0.4 | 37 0 63 | Br 42%, K 36% |
| 125.8 | 79.5 | A″ (∥ b) | 34.8 | 1.3 | 0 100 0 | K 75%, Br 24% |
| 127.5 | 78.4 | A′ (⊥ b) | 28.5 | 1.1 | 100 0 0 | K 44%, Br 37% |
| 131.1 | 76.3 | A′ (⊥ b) | 40.7 | 1.6 | 31 0 69 | K 47%, Br 44% |
| 132.2 | 75.7 | A″ (∥ b) | 136 | 5.2 | 0 100 0 | Br 50%, Mn 47%; stretches Mn–Br |
| 135.0 | 74.1 | A″ (∥ b) | 131 | 5.0 | 0 100 0 | K 79%, Br 21% |
| 135.4 | 73.9 | A′ (⊥ b) | 52.9 | 2.0 | 16 0 84 | Br 37%, Se 30%, K 27% |
| 138.3 | 72.3 | A′ (⊥ b) | 135 | 5.1 | 12 0 88 | K 40%, Br 31%, Se 27% |
| 141.8 | 70.5 | A′ (⊥ b) | 132 | 5.0 | 75 0 25 | K 46%, Br 37% |
| 146.4 | 68.3 | A′ (⊥ b) | 0.517 | 0.0 | 79 0 21 | Br 50%, Se 29%, K 16% |
| 149.1 | 67.1 | A′ (⊥ b) | 43.7 | 1.7 | 31 0 69 | Br 43%, Se 27%, K 24% |
| 154.2 | 64.9 | A′ (⊥ b) | 13.6 | 0.5 | 48 0 52 | Se 35%, Br 33%, K 19% |
| 156.5 | 63.9 | A′ (⊥ b) | 65.7 | 2.5 | 13 0 87 | Br 42%, Mn 28%, Se 20%; stretches Mn–Br |
| 168.1 | 59.5 | A′ (⊥ b) | 7.66 | 0.3 | 35 0 65 | Mn 37%, Br 27%, K 26%; stretches Mn–Br |
| 174.6 | 57.3 | A′ (⊥ b) | 2.10 | 0.1 | 98 0 2 | Mn 62%, Br 25%; stretches Mn–Br |
| 181.8 | 55.0 | A′ (⊥ b) | 101 | 3.8 | 78 0 22 | Mn 56%, Br 31%; stretches Mn–Br |
| 191.7 | 52.2 | A′ (⊥ b) | 61.1 | 2.3 | 99 0 1 | Mn 50%, Se 33%; stretches Mn–Se |
| 206.8 | 48.3 | A′ (⊥ b) | 121 | 4.6 | 74 0 26 | Mn 60%, Se 28%; stretches Mn–Se |
| 212.3 | 47.1 | A′ (⊥ b) | 155 | 5.9 | 40 0 60 | Mn 56%, Se 39%; stretches Mn–Se |
| 212.7 | 47.0 | A″ (∥ b) | 46.8 | 1.8 | 0 100 0 | Mn 54%, Se 46%; stretches Mn–Se |
| 213.7 | 46.8 | A″ (∥ b) | 241 | 9.2 | 0 100 0 | Mn 56%, Se 44%; stretches Mn–Se |
| 232.2 | 43.1 | A′ (⊥ b) | 28.3 | 1.1 | 15 0 85 | Mn 72%; stretches Mn–Br and Mn–Se |
| 237.4 | 42.1 | A″ (∥ b) | 116 | 4.4 | 0 100 0 | Mn 56%, Se 44%; stretches Mn–Se |
| 242.4 | 41.3 | A′ (⊥ b) | 130 | 4.9 | 45 0 55 | Mn 73%, Br 16%; stretches Mn–Br and Mn–Se |
| 248.0 | 40.3 | A′ (⊥ b) | 1.84 | 0.1 | 93 0 7 | Mn 73%; stretches Mn–Br and Mn–Se |

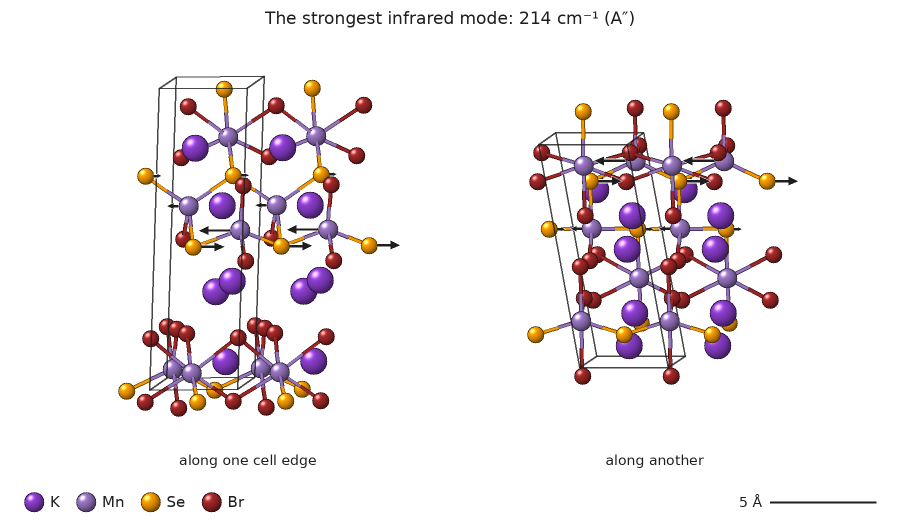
The strongest infrared mode of polymorph F1 of K5Mn5Se3Br9, at 214 cm⁻¹ (A″). Its kinetic energy and motion: Mn 56%, Se 44%; stretches Mn–Se. The arrows give the atoms' displacements, much enlarged and seen along two edges of the cell. Those under 15% of the largest are left out.

### The spectrum

A line's oscillator tensor is S(αβ) = 4π(e²/4πε₀) p(α) p(β)/V, with e²/4πε₀ = 14.400 eV Å and V = 658.51 Å³, times 521.47² to put it in cm⁻². With ε∞, from the permittivity's run, in the last row:

| cm⁻¹ | S xx | yy | zz | yz | xz | xy |
| --- | --- | --- | --- | --- | --- | --- |
| 26.2 | 78 | 0 | 51 | 0 | -63 | 0 |
| 33.4 | 0 | 275 | 0 | 0 | 0 | 0 |
| 36.5 | 634 | 0 | 613 | 0 | 623 | 0 |
| 39.6 | 0 | 199 | 0 | 0 | 0 | 0 |
| 42.9 | 0 | 1582 | 0 | 0 | 0 | 0 |
| 43.0 | 63 | 0 | 15 | 0 | 31 | 0 |
| 46.1 | 0 | 94 | 0 | 0 | 0 | 0 |
| 48.5 | 0 | 1373 | 0 | 0 | 0 | 0 |
| 48.9 | 529 | 0 | 40 | 0 | 146 | 0 |
| 51.5 | 7 | 0 | 369 | 0 | 52 | 0 |
| 52.9 | 0 | 42 | 0 | 0 | 0 | 0 |
| 57.1 | 7 | 0 | 7 | 0 | 7 | 0 |
| 58.3 | 48 | 0 | 326 | 0 | 125 | 0 |
| 62.2 | 0 | 413 | 0 | 0 | 0 | 0 |
| 63.7 | 551 | 0 | 235 | 0 | 360 | 0 |
| 64.4 | 0 | 60 | 0 | 0 | 0 | 0 |
| 67.4 | 192 | 0 | 80 | 0 | 124 | 0 |
| 68.6 | 0 | 472 | 0 | 0 | 0 | 0 |
| 70.4 | 0 | 6 | 0 | 0 | 0 | 0 |
| 72.4 | 187 | 0 | 111 | 0 | 144 | 0 |
| 77.7 | 1451 | 0 | 177 | 0 | -506 | 0 |
| 80.0 | 1 | 0 | 0 | 0 | 0 | 0 |
| 82.1 | 0 | 21 | 0 | 0 | 0 | 0 |
| 83.3 | 246 | 0 | 68 | 0 | 130 | 0 |
| 88.7 | 121 | 0 | 136 | 0 | 128 | 0 |
| 92.4 | 1957 | 0 | 3647 | 0 | -2671 | 0 |
| 95.9 | 0 | 12247 | 0 | 0 | 0 | 0 |
| 98.0 | 408 | 0 | 2286 | 0 | -965 | 0 |
| 99.4 | 391 | 0 | 175 | 0 | -261 | 0 |
| 100.9 | 0 | 5 | 0 | 0 | 0 | 0 |
| 104.9 | 1762 | 0 | 449 | 0 | 890 | 0 |
| 106.7 | 0 | 475 | 0 | 0 | 0 | 0 |
| 108.4 | 4757 | 0 | 1508 | 0 | -2678 | 0 |
| 109.3 | 1 | 0 | 878 | 0 | -28 | 0 |
| 112.3 | 7118 | 0 | 2818 | 0 | 4479 | 0 |
| 113.0 | 0 | 5116 | 0 | 0 | 0 | 0 |
| 116.7 | 48 | 0 | 1101 | 0 | -230 | 0 |
| 120.8 | 467 | 0 | 2294 | 0 | 1034 | 0 |
| 121.8 | 285 | 0 | 477 | 0 | 369 | 0 |
| 125.8 | 0 | 2665 | 0 | 0 | 0 | 0 |
| 127.5 | 2182 | 0 | 0 | 0 | 11 | 0 |
| 131.1 | 953 | 0 | 2170 | 0 | 1438 | 0 |
| 132.2 | 0 | 10420 | 0 | 0 | 0 | 0 |
| 135.0 | 0 | 10045 | 0 | 0 | 0 | 0 |
| 135.4 | 630 | 0 | 3426 | 0 | -1469 | 0 |
| 138.3 | 1247 | 0 | 9088 | 0 | 3367 | 0 |
| 141.8 | 7573 | 0 | 2514 | 0 | -4364 | 0 |
| 146.4 | 32 | 0 | 8 | 0 | -16 | 0 |
| 149.1 | 1024 | 0 | 2324 | 0 | 1542 | 0 |
| 154.2 | 502 | 0 | 543 | 0 | -522 | 0 |
| 156.5 | 650 | 0 | 4384 | 0 | 1688 | 0 |
| 168.1 | 204 | 0 | 383 | 0 | -280 | 0 |
| 174.6 | 159 | 0 | 3 | 0 | 20 | 0 |
| 181.8 | 6026 | 0 | 1714 | 0 | 3214 | 0 |
| 191.7 | 4612 | 0 | 68 | 0 | 558 | 0 |
| 206.8 | 6831 | 0 | 2411 | 0 | 4058 | 0 |
| 212.3 | 4780 | 0 | 7090 | 0 | 5822 | 0 |
| 212.7 | 0 | 3589 | 0 | 0 | 0 | 0 |
| 213.7 | 0 | 18491 | 0 | 0 | 0 | 0 |
| 232.2 | 320 | 0 | 1849 | 0 | -769 | 0 |
| 237.4 | 0 | 8856 | 0 | 0 | 0 | 0 |
| 242.4 | 4462 | 0 | 5498 | 0 | -4953 | 0 |
| 248.0 | 131 | 0 | 10 | 0 | -36 | 0 |
| ε∞ | 3.326 | 3.496 | 3.299 | 0.000 | 0.172 | 0.000 |

Each line is a damped oscillator, which adds S/(ω₀² − ω² − iγω) to ε∞. A harmonic calculation gives no γ, so for drawing and tabulating the curves it is set to 3 cm⁻¹ plus 2% of ω₀, which is a setting and not a result. The peaks' heights rest on that, and their areas don't. With the complex index N = √ε, the reflectivity at normal incidence is |(N − 1)/(N + 1)|² and the absorption coefficient is 4πω Im N, with ω in cm⁻¹. Where a line is strong enough for its longitudinal frequency to lie well above it compared with the damping, the real part of the permittivity along its polarisation is negative over much of the range between the two, so light of that polarisation is strongly reflected there (a reststrahlen band), with a peak reflectivity that depends on the assumed damping. The permittivity has off-diagonal entries, which mix the polarisations, so these curves from its diagonal are approximate.

| cm⁻¹ | ε xx (real, imaginary) | ε yy (real, imaginary) | ε zz (real, imaginary) | Reflectivity along x, y, z (%) | Mean absorption (cm⁻¹) |
| --- | --- | --- | --- | --- | --- |
| 4 | 7.63, 0.02 | 9.35, 0.02 | 7.31, 0.01 | 22.0 25.7 21.2 | 0.151 |
| 8 | 7.68, 0.03 | 9.42, 0.05 | 7.35, 0.03 | 22.1 25.9 21.3 | 0.636 |
| 12 | 7.77, 0.06 | 9.54, 0.08 | 7.42, 0.05 | 22.3 26.1 21.4 | 1.57 |
| 16 | 7.90, 0.09 | 9.72, 0.12 | 7.53, 0.07 | 22.6 26.5 21.7 | 3.24 |
| 20 | 8.14, 0.16 | 10.00, 0.18 | 7.72, 0.13 | 23.1 27.0 22.2 | 6.70 |
| 24 | 8.57, 0.51 | 10.44, 0.28 | 8.06, 0.37 | 24.1 27.8 23.0 | 19.6 |
| 28 | 8.13, 0.68 | 11.17, 0.54 | 7.88, 0.52 | 23.2 29.1 22.6 | 34.3 |
| 32 | 9.15, 0.86 | 12.34, 1.97 | 8.76, 0.78 | 25.4 31.4 24.6 | 74.1 |
| 36 | 8.97, 4.54 | 11.67, 2.00 | 8.49, 4.32 | 28.4 30.4 27.4 | 263 |
| 40 | 6.29, 1.38 | 13.94, 4.95 | 5.76, 1.18 | 19.2 35.1 17.5 | 196 |
| 44 | 7.36, 1.08 | 6.61, 8.88 | 6.83, 0.60 | 21.6 34.0 20.1 | 333 |
| 48 | 8.01, 2.64 | 6.66, 8.47 | 7.73, 0.91 | 24.4 33.2 22.4 | 414 |
| 52 | 6.32, 1.12 | 3.74, 2.61 | 6.88, 2.07 | 19.0 15.4 21.4 | 272 |
| 56 | 7.43, 0.69 | 6.01, 1.14 | 7.33, 1.18 | 21.6 18.2 21.6 | 135 |
| 60 | 8.24, 1.03 | 7.70, 1.44 | 6.73, 1.35 | 23.6 22.6 20.2 | 175 |
| 64 | 7.75, 2.56 | 7.19, 1.86 | 6.93, 1.36 | 23.8 21.8 20.8 | 283 |
| 68 | 7.57, 1.58 | 7.84, 2.16 | 7.19, 0.84 | 22.4 23.5 21.1 | 235 |
| 72 | 8.60, 1.67 | 7.70, 1.03 | 7.80, 0.85 | 24.7 22.4 22.5 | 187 |
| 76 | 9.57, 3.29 | 8.96, 0.77 | 8.37, 0.90 | 27.9 25.0 23.8 | 257 |
| 80 | 6.51, 2.80 | 10.25, 0.93 | 8.82, 0.97 | 21.6 27.6 24.8 | 283 |
| 84 | 7.78, 1.88 | 11.88, 1.38 | 10.03, 1.33 | 23.2 30.5 27.3 | 262 |
| 88 | 9.53, 2.19 | 14.57, 2.61 | 12.03, 2.91 | 26.8 34.7 31.4 | 409 |
| 92 | 9.34, 5.40 | 19.43, 7.80 | 10.54, 9.27 | 30.0 41.9 36.4 | 1172 |
| 96 | 8.44, 3.28 | 7.11, 26.40 | 7.21, 6.10 | 25.9 54.7 28.8 | 1927 |
| 100 | 9.92, 3.85 | -2.28, 7.57 | 4.86, 4.93 | 29.0 45.3 24.0 | 1623 |
| 104 | 12.59, 7.00 | 3.18, 3.63 | 7.59, 3.69 | 35.4 18.5 25.0 | 1094 |
| 108 | 10.16, 13.44 | 6.34, 4.06 | 8.57, 6.61 | 41.7 23.6 31.0 | 1656 |
| 112 | 2.16, 15.72 | 7.52, 8.99 | 5.62, 7.90 | 47.5 34.4 31.8 | 2578 |
| 116 | -2.25, 5.90 | 2.41, 5.16 | 4.84, 5.44 | 43.9 24.9 25.4 | 2165 |
| 120 | 1.40, 3.54 | 6.15, 3.28 | 5.27, 6.07 | 19.7 21.8 27.3 | 1465 |
| 124 | 3.31, 3.26 | 9.72, 5.79 | 4.37, 3.82 | 17.2 31.0 20.3 | 1328 |
| 128 | 3.36, 4.99 | 10.51, 9.02 | 7.68, 3.94 | 23.7 36.0 25.5 | 1681 |
| 132 | 3.39, 3.94 | 7.78, 21.14 | 8.71, 7.43 | 19.9 50.3 32.4 | 2674 |
| 136 | 5.16, 4.71 | -9.48, 16.95 | 7.65, 13.24 | 23.7 64.2 41.3 | 3823 |
| 140 | 4.90, 8.87 | -8.10, 5.12 | -2.65, 12.78 | 34.0 72.0 51.0 | 4335 |
| 144 | -2.48, 6.92 | -4.51, 2.20 | -3.12, 5.96 | 45.6 71.3 48.4 | 3992 |
| 148 | -0.83, 3.37 | -2.41, 1.24 | -0.44, 4.92 | 32.1 65.4 32.9 | 2917 |
| 152 | 0.06, 2.25 | -1.06, 0.82 | -0.11, 4.23 | 20.3 51.3 29.2 | 2301 |
| 156 | 0.62, 1.97 | -0.10, 0.60 | -0.69, 6.01 | 13.9 22.8 36.6 | 2144 |
| 160 | 1.19, 1.09 | 0.63, 0.48 | -2.46, 2.79 | 5.0 3.0 49.7 | 1677 |
| 164 | 2.18, 0.83 | 1.22, 0.40 | -0.91, 1.34 | 5.2 1.0 37.3 | 1083 |
| 168 | 2.97, 0.94 | 1.73, 0.35 | 0.04, 1.13 | 8.2 2.2 16.4 | 802 |
| 172 | 3.81, 1.09 | 2.17, 0.33 | 0.70, 0.78 | 11.4 3.9 4.6 | 581 |
| 176 | 4.87, 1.82 | 2.59, 0.32 | 1.50, 0.80 | 16.0 5.6 3.2 | 606 |
| 180 | 5.36, 4.49 | 3.00, 0.33 | 1.98, 1.48 | 23.3 7.3 7.5 | 1126 |
| 184 | 1.71, 4.34 | 3.42, 0.36 | 1.17, 1.33 | 22.7 9.0 6.6 | 1433 |
| 188 | 2.79, 3.07 | 3.88, 0.42 | 1.66, 0.69 | 16.1 10.8 3.1 | 938 |
| 192 | 1.81, 4.43 | 4.41, 0.52 | 2.24, 0.59 | 22.9 12.8 4.7 | 1238 |
| 196 | 1.33, 2.33 | 5.07, 0.71 | 2.82, 0.62 | 13.0 15.1 7.0 | 956 |
| 200 | 2.87, 2.01 | 5.97, 1.09 | 3.54, 0.92 | 11.6 18.1 10.2 | 860 |
| 204 | 4.12, 3.81 | 7.31, 1.95 | 4.33, 1.92 | 19.9 22.2 14.8 | 1428 |
| 208 | 1.30, 5.79 | 9.26, 4.47 | 3.84, 3.57 | 29.2 28.7 18.9 | 2679 |
| 212 | -0.46, 4.83 | 7.87, 12.21 | 1.82, 5.28 | 32.8 39.8 26.2 | 4287 |
| 216 | -1.37, 2.33 | -3.44, 9.93 | -0.40, 2.64 | 38.8 50.8 26.5 | 4801 |
| 220 | -0.37, 1.09 | -2.71, 3.69 | 0.51, 1.19 | 26.4 48.5 9.4 | 3138 |
| 224 | 0.44, 0.70 | -0.72, 1.94 | 1.35, 0.84 | 6.8 30.3 3.3 | 1847 |
| 228 | 1.07, 0.62 | 0.80, 1.58 | 2.04, 1.00 | 2.0 10.0 5.4 | 1268 |
| 232 | 1.52, 0.75 | 2.10, 2.19 | 2.10, 1.63 | 3.0 11.5 8.5 | 1466 |
| 236 | 1.96, 0.95 | 1.88, 4.64 | 2.09, 1.49 | 5.0 23.6 7.8 | 2046 |
| 240 | 2.19, 1.93 | -1.53, 3.62 | 2.36, 2.45 | 10.2 38.4 12.9 | 2994 |
| 244 | 0.52, 2.19 | -1.12, 1.46 | 0.31, 2.68 | 16.0 40.6 20.2 | 3311 |
| 248 | 0.38, 0.96 | -0.34, 0.75 | 0.16, 1.10 | 9.5 30.0 13.9 | 2103 |
| 252 | 0.76, 0.47 | 0.21, 0.47 | 0.65, 0.53 | 2.0 11.6 3.2 | 1010 |
| 256 | 1.07, 0.28 | 0.60, 0.33 | 1.01, 0.32 | 0.5 2.5 0.6 | 530 |
| 260 | 1.31, 0.19 | 0.89, 0.24 | 1.27, 0.22 | 0.6 0.5 0.6 | 336 |
| 264 | 1.48, 0.15 | 1.12, 0.19 | 1.47, 0.16 | 1.0 0.3 1.0 | 240 |
| 268 | 1.63, 0.12 | 1.31, 0.16 | 1.62, 0.13 | 1.5 0.6 1.5 | 184 |
| 272 | 1.74, 0.10 | 1.47, 0.13 | 1.74, 0.10 | 1.9 1.0 1.9 | 148 |
| 276 | 1.84, 0.08 | 1.61, 0.11 | 1.85, 0.09 | 2.3 1.4 2.3 | 123 |
| 280 | 1.93, 0.07 | 1.73, 0.10 | 1.94, 0.07 | 2.7 1.9 2.7 | 104 |
| 284 | 2.01, 0.06 | 1.83, 0.09 | 2.01, 0.06 | 3.0 2.3 3.0 | 90.4 |
| 288 | 2.08, 0.06 | 1.92, 0.08 | 2.08, 0.06 | 3.3 2.6 3.3 | 79.6 |
| 292 | 2.14, 0.05 | 2.00, 0.07 | 2.14, 0.05 | 3.5 3.0 3.6 | 70.9 |

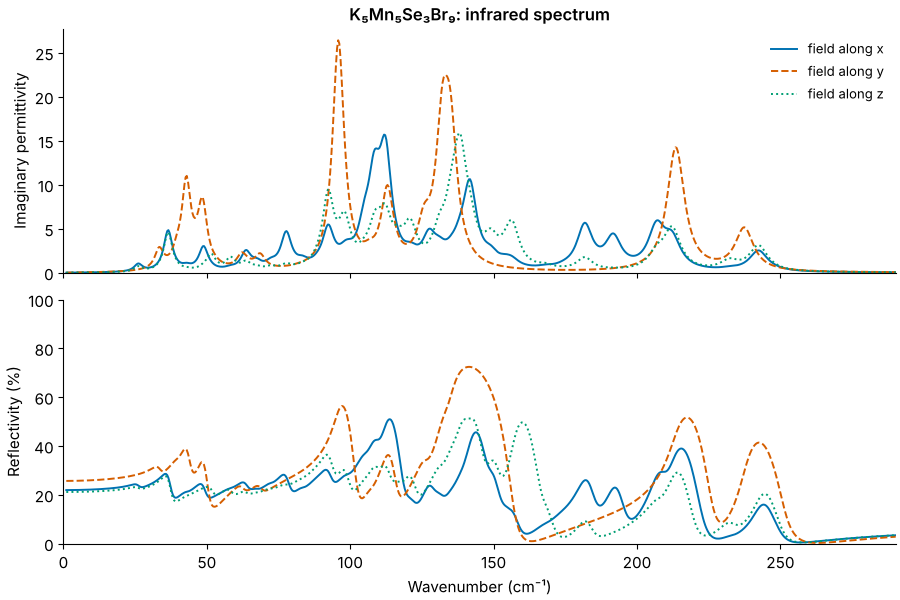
The imaginary permittivity (top) and the reflectivity at normal incidence (bottom) of polymorph F1 of K5Mn5Se3Br9, for light polarised along each Cartesian axis. Each line has an assumed width of 3 cm⁻¹ plus 2% of its frequency.

Without damping, the widest bands of negative permittivity are 213–222 cm⁻¹ along x; 135–157 cm⁻¹ along y; 157–166 cm⁻¹ along z.

### Error bars

The whole strength is 2628 ± 1 km/mol per formula unit. Worked out again, it changes by 0.9 with the field's response from the other k-mesh.

The error bars are numerical, and rounded up. They leave out the functional's own error, which is usually the larger, and all effects of temperature.

### Limits

Widths are assumed. Overtones, combinations, free carriers and the shifts that a powder's grains cause are left out.

## Raman spectrum: polymorph F1 of K5Mn5Se3Br9

The state of this polymorph that was run is F1-1.

### The Raman tensors

A vibration scatters light if it changes the polarisability. The modes are from r²SCAN+rVV10 with a Hubbard U of 2.82 eV on Mn. Each allowed mode was frozen in, by 0.03 Å for the atom that moves most and in both senses, and ε∞ was calculated for both in HSE06, in our DFT code, on a mesh of 4×2×1 k-points. The slope of the polarisability is V/4π times that of ε∞, and was averaged over the symmetry. This took the place of third-order perturbation theory, which was used only without spin.

The log of the vibrations tells of the spins and the U.

Our DFT code returned these values of ε∞, as xx, yy, zz, yz, xz and xy, with the normal coordinate Q in Å √amu:

| cm⁻¹ | Symmetry | Q | At +Q | At −Q |
| --- | --- | --- | --- | --- |
| 26.2 | A′ | 0.7753 | 3.321376 3.475531 3.272118 0.000000 0.174752 0.000000 | 3.320882 3.473084 3.273131 0.000000 0.172790 0.000000 |
| 33.4 | A″ | 0.4990 | 3.321067 3.474292 3.272620 0.001243 0.173794 0.001724 | 3.321075 3.474295 3.272621 0.000333 0.173796 0.003042 |
| 36.5 | A′ | 0.5460 | 3.320393 3.474438 3.272425 0.000000 0.171953 0.000000 | 3.321941 3.474149 3.272991 0.000000 0.175738 0.000000 |
| 39.6 | A″ | 0.5039 | 3.321065 3.474251 3.272607 0.000468 0.173795 0.002507 | 3.321056 3.474248 3.272607 0.001108 0.173794 0.002259 |
| 42.9 | A″ | 0.5617 | 3.321084 3.474264 3.272615 -0.002090 0.173786 0.002157 | 3.321072 3.474275 3.272617 0.003667 0.173789 0.002609 |
| 43.0 | A′ | 0.5561 | 3.319792 3.475670 3.272608 0.000000 0.174249 0.000000 | 3.322403 3.472968 3.272766 0.000000 0.173324 0.000000 |
| 46.1 | A″ | 0.3599 | 3.321066 3.474316 3.272615 0.000300 0.173795 0.003259 | 3.321060 3.474314 3.272615 0.001277 0.173794 0.001507 |
| 48.5 | A″ | 0.4147 | 3.321089 3.474306 3.272626 0.001976 0.173793 0.002696 | 3.321090 3.474299 3.272625 -0.000400 0.173792 0.002070 |
| 48.9 | A′ | 0.5293 | 3.322344 3.474410 3.272456 0.000000 0.172752 0.000000 | 3.319813 3.474182 3.272844 0.000000 0.174811 0.000000 |
| 51.5 | A′ | 0.6787 | 3.322954 3.476544 3.274069 0.000000 0.175765 0.000000 | 3.319417 3.472156 3.271549 0.000000 0.171885 0.000000 |
| 52.9 | A″ | 0.6089 | 3.321101 3.474400 3.272619 0.002376 0.173797 0.002414 | 3.321092 3.474396 3.272619 -0.000800 0.173796 0.002353 |
| 57.1 | A′ | 0.7758 | 3.321712 3.472894 3.268334 0.000000 0.173156 0.000000 | 3.320666 3.475846 3.277129 0.000000 0.174444 0.000000 |
| 58.3 | A′ | 0.6479 | 3.320494 3.472778 3.271265 0.000000 0.173838 0.000000 | 3.322004 3.475912 3.274099 0.000000 0.173722 0.000000 |
| 62.2 | A″ | 0.4731 | 3.321090 3.474358 3.272622 0.002566 0.173795 0.001293 | 3.321100 3.474360 3.272621 -0.000989 0.173796 0.003474 |
| 63.7 | A′ | 0.6565 | 3.321025 3.474595 3.275287 0.000000 0.173991 0.000000 | 3.321193 3.473994 3.269990 0.000000 0.173623 0.000000 |
| 64.4 | A″ | 0.4688 | 3.321098 3.474330 3.272620 0.000122 0.173787 0.001445 | 3.321080 3.474335 3.272621 0.001455 0.173787 0.003321 |
| 67.4 | A′ | 0.5541 | 3.323887 3.475887 3.269715 0.000000 0.172727 0.000000 | 3.318464 3.472817 3.275669 0.000000 0.174873 0.000000 |
| 68.6 | A″ | 0.5461 | 3.321097 3.474440 3.272700 0.000084 0.173806 0.001663 | 3.321129 3.474452 3.272699 0.001493 0.173809 0.003104 |
| 70.4 | A″ | 0.5149 | 3.321158 3.474520 3.272724 0.000219 0.173824 0.002230 | 3.321177 3.474522 3.272724 0.001358 0.173824 0.002537 |
| 72.4 | A′ | 0.5633 | 3.319749 3.474120 3.271731 0.000000 0.173255 0.000000 | 3.322925 3.474646 3.273718 0.000000 0.174441 0.000000 |
| 77.7 | A′ | 0.6090 | 3.323260 3.474566 3.272652 0.000000 0.173602 0.000000 | 3.319020 3.474176 3.272882 0.000000 0.174059 0.000000 |
| 80.0 | A′ | 0.4909 | 3.317760 3.474493 3.274623 0.000000 0.174774 0.000000 | 3.324627 3.474240 3.270769 0.000000 0.172857 0.000000 |
| 82.1 | A″ | 0.5280 | 3.321131 3.474367 3.272654 0.000406 0.173811 0.003739 | 3.321112 3.474357 3.272654 0.001171 0.173808 0.001027 |
| 83.3 | A′ | 0.6202 | 3.319871 3.474542 3.272149 0.000000 0.174625 0.000000 | 3.322617 3.474240 3.273311 0.000000 0.172949 0.000000 |
| 88.7 | A′ | 0.4839 | 3.321317 3.474441 3.272850 0.000000 0.174421 0.000000 | 3.321050 3.474273 3.272585 0.000000 0.173225 0.000000 |
| 92.4 | A′ | 0.4839 | 3.320767 3.475777 3.273715 0.000000 0.173186 0.000000 | 3.321485 3.472937 3.271622 0.000000 0.174460 0.000000 |
| 95.9 | A″ | 0.3427 | 3.321040 3.474049 3.272578 0.001118 0.173807 0.003287 | 3.321036 3.474045 3.272578 0.000458 0.173805 0.001479 |
| 98.0 | A′ | 0.3588 | 3.322091 3.475240 3.272877 0.000000 0.173554 0.000000 | 3.320060 3.473360 3.272354 0.000000 0.174050 0.000000 |
| 99.4 | A′ | 0.4422 | 3.313930 3.474275 3.270704 0.000000 0.175859 0.000000 | 3.328263 3.474330 3.274534 0.000000 0.171787 0.000000 |
| 100.9 | A″ | 0.2702 | 3.321064 3.474243 3.272611 0.000821 0.173790 0.002644 | 3.321070 3.474243 3.272611 0.000755 0.173790 0.002122 |
| 104.9 | A′ | 0.4458 | 3.321668 3.474898 3.271448 0.000000 0.174388 0.000000 | 3.320551 3.473754 3.273814 0.000000 0.173164 0.000000 |
| 106.7 | A″ | 0.2962 | 3.321059 3.474227 3.272607 0.000371 0.173792 0.002510 | 3.321060 3.474227 3.272607 0.001205 0.173792 0.002256 |
| 108.4 | A′ | 0.4772 | 3.318650 3.474075 3.273501 0.000000 0.174553 0.000000 | 3.323644 3.474700 3.271864 0.000000 0.173125 0.000000 |
| 109.3 | A′ | 0.3959 | 3.321649 3.474937 3.273718 0.000000 0.174188 0.000000 | 3.320388 3.473656 3.271453 0.000000 0.173371 0.000000 |
| 112.3 | A′ | 0.4116 | 3.319239 3.474773 3.275029 0.000000 0.174244 0.000000 | 3.322934 3.473900 3.270254 0.000000 0.173394 0.000000 |
| 113.0 | A″ | 0.2295 | 3.321071 3.474266 3.272612 0.000387 0.173797 0.002343 | 3.321070 3.474263 3.272612 0.001189 0.173797 0.002424 |
| 116.7 | A′ | 0.4006 | 3.319456 3.473808 3.270917 0.000000 0.173808 0.000000 | 3.322864 3.474907 3.274401 0.000000 0.173798 0.000000 |
| 120.8 | A′ | 0.3093 | 3.321949 3.473134 3.274324 0.000000 0.173534 0.000000 | 3.320191 3.475465 3.270859 0.000000 0.174060 0.000000 |
| 121.8 | A′ | 0.3414 | 3.323628 3.472770 3.275677 0.000000 0.173774 0.000000 | 3.318638 3.475914 3.269647 0.000000 0.173885 0.000000 |
| 125.8 | A″ | 0.2273 | 3.321079 3.474263 3.272612 0.000939 0.173788 0.002684 | 3.321075 3.474264 3.272612 0.000637 0.173787 0.002082 |
| 127.5 | A′ | 0.3916 | 3.323899 3.475057 3.273702 0.000000 0.173035 0.000000 | 3.318279 3.473591 3.271469 0.000000 0.174544 0.000000 |
| 131.1 | A′ | 0.4078 | 3.325198 3.473712 3.269494 0.000000 0.173400 0.000000 | 3.316986 3.474941 3.275725 0.000000 0.174217 0.000000 |
| 132.2 | A″ | 0.3247 | 3.321050 3.474108 3.272613 0.000755 0.173813 0.001771 | 3.321060 3.474105 3.272613 0.000821 0.173814 0.002994 |
| 135.0 | A″ | 0.2189 | 3.321072 3.474270 3.272619 0.000847 0.173790 0.002399 | 3.321068 3.474271 3.272620 0.000729 0.173790 0.002367 |
| 135.4 | A′ | 0.4327 | 3.323779 3.475529 3.274785 0.000000 0.172786 0.000000 | 3.318619 3.473319 3.270536 0.000000 0.174857 0.000000 |
| 138.3 | A′ | 0.3416 | 3.318936 3.475310 3.271367 0.000000 0.175127 0.000000 | 3.323293 3.473394 3.273885 0.000000 0.172422 0.000000 |
| 141.8 | A′ | 0.3192 | 3.322298 3.474463 3.274026 0.000000 0.173693 0.000000 | 3.319811 3.474191 3.271236 0.000000 0.173926 0.000000 |
| 146.4 | A′ | 0.5791 | 3.318649 3.472260 3.265914 0.000000 0.174100 0.000000 | 3.323892 3.476906 3.279896 0.000000 0.173549 0.000000 |
| 149.1 | A′ | 0.5029 | 3.320641 3.472345 3.270109 0.000000 0.172744 0.000000 | 3.321818 3.476678 3.275337 0.000000 0.174928 0.000000 |
| 154.2 | A′ | 0.5142 | 3.320471 3.472830 3.265019 0.000000 0.174435 0.000000 | 3.322078 3.476219 3.280779 0.000000 0.173343 0.000000 |
| 156.5 | A′ | 0.4638 | 3.321884 3.475363 3.273195 0.000000 0.173396 0.000000 | 3.320806 3.473638 3.272470 0.000000 0.174416 0.000000 |
| 168.1 | A′ | 0.4466 | 3.318334 3.473834 3.270472 0.000000 0.175866 0.000000 | 3.324257 3.475198 3.275334 0.000000 0.171848 0.000000 |
| 174.6 | A′ | 0.3722 | 3.323372 3.474286 3.275882 0.000000 0.173747 0.000000 | 3.319161 3.474706 3.269796 0.000000 0.173938 0.000000 |
| 181.8 | A′ | 0.3452 | 3.323282 3.474743 3.275498 0.000000 0.175294 0.000000 | 3.319200 3.474023 3.270035 0.000000 0.172382 0.000000 |
| 191.7 | A′ | 0.3394 | 3.325063 3.473562 3.273017 0.000000 0.173871 0.000000 | 3.317614 3.475279 3.272463 0.000000 0.173868 0.000000 |
| 206.8 | A′ | 0.3026 | 3.322615 3.473269 3.271957 0.000000 0.172912 0.000000 | 3.319886 3.475498 3.273423 0.000000 0.174724 0.000000 |
| 212.3 | A′ | 0.3173 | 3.320006 3.473064 3.270530 0.000000 0.172501 0.000000 | 3.322415 3.475743 3.275207 0.000000 0.175314 0.000000 |
| 212.7 | A″ | 0.3226 | 3.321112 3.474443 3.272717 -0.001100 0.173840 0.002354 | 3.321104 3.474441 3.272716 0.002677 0.173839 0.002412 |
| 213.7 | A″ | 0.3150 | 3.321157 3.474487 3.272586 0.001814 0.173783 0.004969 | 3.321154 3.474484 3.272587 -0.000238 0.173784 -0.000203 |
| 232.2 | A′ | 0.2981 | 3.320164 3.473826 3.273716 0.000000 0.174302 0.000000 | 3.322445 3.475195 3.271927 0.000000 0.173378 0.000000 |
| 237.4 | A″ | 0.2975 | 3.321124 3.474515 3.272652 0.000097 0.173775 0.003352 | 3.321123 3.474509 3.272651 0.001479 0.173772 0.001414 |
| 242.4 | A′ | 0.3127 | 3.320767 3.473449 3.274093 0.000000 0.173962 0.000000 | 3.321797 3.475659 3.271576 0.000000 0.173648 0.000000 |
| 248.0 | A′ | 0.3226 | 3.322061 3.475032 3.273379 0.000000 0.173660 0.000000 | 3.320574 3.474197 3.272512 0.000000 0.174027 0.000000 |

The mean of a mode's two senses misses the relaxed cell's ε∞ by up to 0.026, mostly because these runs sample the k-points differently. What the two senses share cancels in their difference.

So the Raman tensors, in Å²/√amu, are as follows, with one for each partner of a degenerate mode.

| cm⁻¹ | Symmetry | xx | yy | zz | yz | xz | xy |
| --- | --- | --- | --- | --- | --- | --- | --- |
| 26.2 | A′ | 0.017 | 0.083 | -0.034 | 0.000 | 0.066 | 0.000 |
| 33.4 | A″ | 0.000 | 0.000 | 0.000 | 0.048 | 0.000 | -0.069 |
| 36.5 | A′ | -0.074 | 0.014 | -0.027 | 0.000 | -0.182 | 0.000 |
| 39.6 | A″ | 0.000 | 0.000 | 0.000 | -0.033 | 0.000 | 0.013 |
| 42.9 | A″ | 0.000 | 0.000 | 0.000 | -0.269 | 0.000 | -0.021 |
| 43.0 | A′ | -0.123 | 0.127 | -0.007 | 0.000 | 0.044 | 0.000 |
| 46.1 | A″ | 0.000 | 0.000 | 0.000 | -0.071 | 0.000 | 0.128 |
| 48.5 | A″ | 0.000 | 0.000 | 0.000 | 0.150 | 0.000 | 0.040 |
| 48.9 | A′ | 0.125 | 0.011 | -0.019 | 0.000 | -0.102 | 0.000 |
| 51.5 | A′ | 0.137 | 0.169 | 0.097 | 0.000 | 0.150 | 0.000 |
| 52.9 | A″ | 0.000 | 0.000 | 0.000 | 0.137 | 0.000 | 0.003 |
| 57.1 | A′ | 0.035 | -0.100 | -0.297 | 0.000 | -0.043 | 0.000 |
| 58.3 | A′ | -0.061 | -0.127 | -0.115 | 0.000 | 0.005 | 0.000 |
| 62.2 | A″ | 0.000 | 0.000 | 0.000 | 0.197 | 0.000 | -0.121 |
| 63.7 | A′ | -0.007 | 0.024 | 0.211 | 0.000 | 0.015 | 0.000 |
| 64.4 | A″ | 0.000 | 0.000 | 0.000 | -0.074 | 0.000 | -0.105 |
| 67.4 | A′ | 0.256 | 0.145 | -0.282 | 0.000 | -0.102 | 0.000 |
| 68.6 | A″ | 0.000 | 0.000 | 0.000 | -0.068 | 0.000 | -0.069 |
| 70.4 | A″ | 0.000 | 0.000 | 0.000 | -0.058 | 0.000 | -0.016 |
| 72.4 | A′ | -0.148 | -0.024 | -0.092 | 0.000 | -0.055 | 0.000 |
| 77.7 | A′ | 0.182 | 0.017 | -0.010 | 0.000 | -0.020 | 0.000 |
| 80.0 | A′ | -0.366 | 0.014 | 0.206 | 0.000 | 0.102 | 0.000 |
| 82.1 | A″ | 0.000 | 0.000 | 0.000 | -0.038 | 0.000 | 0.135 |
| 83.3 | A′ | -0.116 | 0.013 | -0.049 | 0.000 | 0.071 | 0.000 |
| 88.7 | A′ | 0.014 | 0.009 | 0.014 | 0.000 | 0.065 | 0.000 |
| 92.4 | A′ | -0.039 | 0.154 | 0.113 | 0.000 | -0.069 | 0.000 |
| 95.9 | A″ | 0.000 | 0.000 | 0.000 | 0.050 | 0.000 | 0.138 |
| 98.0 | A′ | 0.148 | 0.137 | 0.038 | 0.000 | -0.036 | 0.000 |
| 99.4 | A′ | -0.849 | -0.003 | -0.227 | 0.000 | 0.241 | 0.000 |
| 100.9 | A″ | 0.000 | 0.000 | 0.000 | 0.006 | 0.000 | 0.051 |
| 104.9 | A′ | 0.066 | 0.067 | -0.139 | 0.000 | 0.072 | 0.000 |
| 106.7 | A″ | 0.000 | 0.000 | 0.000 | -0.074 | 0.000 | 0.022 |
| 108.4 | A′ | -0.274 | -0.034 | 0.090 | 0.000 | 0.078 | 0.000 |
| 109.3 | A′ | 0.083 | 0.085 | 0.150 | 0.000 | 0.054 | 0.000 |
| 112.3 | A′ | -0.235 | 0.056 | 0.304 | 0.000 | 0.054 | 0.000 |
| 113.0 | A″ | 0.000 | 0.000 | 0.000 | -0.092 | 0.000 | -0.009 |
| 116.7 | A′ | -0.223 | -0.072 | -0.228 | 0.000 | 0.001 | 0.000 |
| 120.8 | A′ | 0.149 | -0.197 | 0.294 | 0.000 | -0.045 | 0.000 |
| 121.8 | A′ | 0.383 | -0.241 | 0.463 | 0.000 | -0.009 | 0.000 |
| 125.8 | A″ | 0.000 | 0.000 | 0.000 | 0.035 | 0.000 | 0.069 |
| 127.5 | A′ | 0.376 | 0.098 | 0.149 | 0.000 | -0.101 | 0.000 |
| 131.1 | A′ | 0.528 | -0.079 | -0.400 | 0.000 | -0.052 | 0.000 |
| 132.2 | A″ | 0.000 | 0.000 | 0.000 | -0.005 | 0.000 | -0.099 |
| 135.0 | A″ | 0.000 | 0.000 | 0.000 | 0.014 | 0.000 | 0.004 |
| 135.4 | A′ | 0.312 | 0.134 | 0.257 | 0.000 | -0.125 | 0.000 |
| 138.3 | A′ | -0.334 | 0.147 | -0.193 | 0.000 | 0.207 | 0.000 |
| 141.8 | A′ | 0.204 | 0.022 | 0.229 | 0.000 | -0.019 | 0.000 |
| 146.4 | A′ | -0.237 | -0.210 | -0.633 | 0.000 | 0.025 | 0.000 |
| 149.1 | A′ | -0.061 | -0.226 | -0.272 | 0.000 | -0.114 | 0.000 |
| 154.2 | A′ | -0.082 | -0.173 | -0.803 | 0.000 | 0.056 | 0.000 |
| 156.5 | A′ | 0.061 | 0.097 | 0.041 | 0.000 | -0.058 | 0.000 |
| 168.1 | A′ | -0.347 | -0.080 | -0.285 | 0.000 | 0.236 | 0.000 |
| 174.6 | A′ | 0.296 | -0.030 | 0.428 | 0.000 | -0.013 | 0.000 |
| 181.8 | A′ | 0.310 | 0.055 | 0.415 | 0.000 | 0.221 | 0.000 |
| 191.7 | A′ | 0.575 | -0.133 | 0.043 | 0.000 | 0.000 | 0.000 |
| 206.8 | A′ | 0.236 | -0.193 | -0.127 | 0.000 | -0.157 | 0.000 |
| 212.3 | A′ | -0.199 | -0.221 | -0.386 | 0.000 | -0.232 | 0.000 |
| 212.7 | A″ | 0.000 | 0.000 | 0.000 | -0.307 | 0.000 | -0.005 |
| 213.7 | A″ | 0.000 | 0.000 | 0.000 | 0.171 | 0.000 | 0.430 |
| 232.2 | A′ | -0.200 | -0.120 | 0.157 | 0.000 | 0.081 | 0.000 |
| 237.4 | A″ | 0.000 | 0.000 | 0.000 | -0.122 | 0.000 | 0.171 |
| 242.4 | A′ | -0.086 | -0.185 | 0.211 | 0.000 | 0.026 | 0.000 |
| 248.0 | A′ | 0.121 | 0.068 | 0.070 | 0.000 | -0.030 | 0.000 |

### The lines of a powder

A powder sees only a tensor's mean a and its anisotropy γ, summed in squares over any partners. The activity, here for each primitive cell, is 45a² + 7γ², and the depolarisation ratio is 3γ²/(45a² + 4γ²), which is 0.75 unless the mode keeps the whole symmetry. For the strongest line, at 99 cm⁻¹ (A′), a² = 0.1295 and γ² = 0.7513 Å⁴/amu, so 45a² + 7γ² = 11.09. A line's area is the activity times (ν₀ − ν)⁴ (n + 1)/ν, where ν₀ is the laser's 18,797 cm⁻¹ and n is the mode's occupation, here 1.637 at 300 K. These modes include polar ones. Light that is sent straight back makes a wave along its own path, whose field mixes those modes and moves some of their scattering to other frequencies. So the waves were found for 300 directions, and each one's scattering was shared among the modes that it is made of, with a weight of 1/(1 + (Δ/15 cm⁻¹)⁴) for its distance Δ from each. That usually lowers a polar line's activity, and mixing can raise it. The depolarisation ratios are those of the plain tensors. For this line the activity that is seen becomes 9.09. As the share of the light that is sent straight back, this line's is 26.1 × 10⁻⁹ per cm and steradian.

| cm⁻¹ | Symmetry | a² | γ² | Activity (Å⁴/amu) | Activity seen | Depolarisation | Area (strongest = 100) | Kinetic energy and motion |
| --- | --- | --- | --- | --- | --- | --- | --- | --- |
| 26.2 | A′ | 0.0005 | 0.0235 | 0.186 | 0.182 | 0.61 | 24.8 | Br 52%, Se 21%, Mn 21% |
| 33.4 | A″ | 0 | 0.0212 | 0.149 | 0.134 | 0.75 | 11.4 | Br 59% |
| 36.5 | A′ | 0.0009 | 0.105 | 0.772 | 0.852 | 0.69 | 61.0 | Br 53%, Mn 24%, Se 16% |
| 39.6 | A″ | 0 | 0.0038 | 0.0267 | 0.0259 | 0.75 | 1.6 | Br 63%, Mn 27% |
| 42.9 | A″ | 0 | 0.218 | 1.52 | 1.10 | 0.75 | 58.2 | Br 54%, Mn 32% |
| 43.0 | A′ | 0 | 0.0528 | 0.370 | 0.512 | 0.75 | 26.8 | Br 48%, K 20%, Mn 17% |
| 46.1 | A″ | 0 | 0.0640 | 0.448 | 0.467 | 0.75 | 21.4 | Br 78% |
| 48.5 | A″ | 0 | 0.0723 | 0.506 | 0.679 | 0.75 | 28.3 | Br 69%, Mn 17% |
| 48.9 | A′ | 0.0015 | 0.0486 | 0.409 | 0.523 | 0.55 | 21.5 | Br 58%, Mn 26% |
| 51.5 | A′ | 0.0181 | 0.0712 | 1.31 | 1.21 | 0.19 | 44.9 | Br 37%, Mn 24%, Se 23% |
| 52.9 | A″ | 0 | 0.0561 | 0.392 | 0.376 | 0.75 | 13.3 | Br 48%, Mn 24%, Se 23% |
| 57.1 | A′ | 0.0145 | 0.0895 | 1.28 | 1.26 | 0.27 | 38.4 | Br 53%, Mn 20% |
| 58.3 | A′ | 0.0102 | 0.0037 | 0.483 | 0.474 | 0.02 | 13.9 | Br 57%, K 21% |
| 62.2 | A″ | 0 | 0.160 | 1.12 | 1.17 | 0.75 | 30.4 | Br 60%, Se 19%, Mn 15% |
| 63.7 | A′ | 0.0058 | 0.0425 | 0.559 | 0.669 | 0.30 | 16.7 | Br 48%, Mn 23%, K 21% |
| 64.4 | A″ | 0 | 0.0496 | 0.347 | 0.389 | 0.75 | 9.5 | Br 64%, K 17% |
| 67.4 | A′ | 0.0016 | 0.273 | 1.98 | 1.90 | 0.70 | 42.6 | Br 65% |
| 68.6 | A″ | 0 | 0.0281 | 0.196 | 0.203 | 0.75 | 4.4 | Br 48%, Se 27%, Mn 23% |
| 70.4 | A″ | 0 | 0.0108 | 0.0757 | 0.0763 | 0.75 | 1.6 | Br 33%, Mn 33%, Se 28% |
| 72.4 | A′ | 0.0078 | 0.0206 | 0.494 | 0.510 | 0.14 | 10.0 | Br 64%, Mn 19% |
| 77.7 | A′ | 0.0040 | 0.0337 | 0.415 | 0.445 | 0.32 | 7.7 | Br 44%, K 28% |
| 80.0 | A′ | 0.0024 | 0.286 | 2.11 | 2.11 | 0.68 | 34.5 | Br 61%, K 21% |
| 82.1 | A″ | 0 | 0.0587 | 0.411 | 0.399 | 0.75 | 6.2 | Br 73%, Mn 15% |
| 83.3 | A′ | 0.0026 | 0.0275 | 0.308 | 0.314 | 0.36 | 4.8 | Br 58%, K 21%, Mn 15% |
| 88.7 | A′ | 0.0002 | 0.0126 | 0.0954 | 0.101 | 0.66 | 1.4 | Br 42%, K 40% |
| 92.4 | A′ | 0.0058 | 0.0452 | 0.577 | 0.619 | 0.31 | 7.8 | Br 59%, K 28% |
| 95.9 | A″ | 0 | 0.0650 | 0.455 | 1.12 | 0.75 | 13.1 | Br 50%, Mn 43%; stretches Mn–Br |
| 98.0 | A′ | 0.0117 | 0.0150 | 0.629 | 1.53 | 0.08 | 17.2 | K 57%, Br 36% |
| 99.4 | A′ | 0.129 | 0.751 | 11.1 | 9.09 | 0.26 | 100.0 | Br 52%, K 39% |
| 100.9 | A″ | 0 | 0.0078 | 0.0547 | 0.213 | 0.75 | 2.3 | K 89% |
| 104.9 | A′ | 0 | 0.0578 | 0.405 | 0.503 | 0.75 | 5.0 | Br 70%, K 20% |
| 106.7 | A″ | 0 | 0.0178 | 0.125 | 0.175 | 0.75 | 1.7 | K 75%, Br 22% |
| 108.4 | A′ | 0.0053 | 0.121 | 1.09 | 1.12 | 0.50 | 10.5 | Br 38%, K 30%, Se 16% |
| 109.3 | A′ | 0.0112 | 0.0131 | 0.598 | 0.674 | 0.07 | 6.3 | K 47%, Br 39% |
| 112.3 | A′ | 0.0017 | 0.227 | 1.67 | 1.31 | 0.69 | 11.6 | Br 43%, K 39% |
| 113.0 | A″ | 0 | 0.0254 | 0.178 | 0.636 | 0.75 | 5.6 | K 74%, Br 24% |
| 116.7 | A′ | 0.0304 | 0.0236 | 1.53 | 1.19 | 0.05 | 9.8 | Br 53%, K 30% |
| 120.8 | A′ | 0.0067 | 0.197 | 1.68 | 1.98 | 0.54 | 15.4 | K 69%, Br 22% |
| 121.8 | A′ | 0.0406 | 0.446 | 4.95 | 4.69 | 0.37 | 35.9 | Br 42%, K 36% |
| 125.8 | A″ | 0 | 0.0181 | 0.127 | 0.492 | 0.75 | 3.6 | K 75%, Br 24% |
| 127.5 | A′ | 0.0432 | 0.0962 | 2.62 | 2.28 | 0.12 | 16.1 | K 44%, Br 37% |
| 131.1 | A′ | 0.0003 | 0.675 | 4.73 | 3.92 | 0.75 | 26.4 | K 47%, Br 44% |
| 132.2 | A″ | 0 | 0.0293 | 0.205 | 0.781 | 0.75 | 5.2 | Br 50%, Mn 47%; stretches Mn–Br |
| 135.0 | A″ | 0 | 0.0006 | 0.0045 | 0.897 | 0.75 | 5.7 | K 79%, Br 21% |
| 135.4 | A′ | 0.0550 | 0.0723 | 2.98 | 2.67 | 0.08 | 17.0 | Br 37%, Se 30%, K 27% |
| 138.3 | A′ | 0.0161 | 0.313 | 2.91 | 2.20 | 0.48 | 13.5 | K 40%, Br 31%, Se 27% |
| 141.8 | A′ | 0.0231 | 0.0393 | 1.31 | 1.72 | 0.10 | 10.1 | K 46%, Br 37% |
| 146.4 | A′ | 0.130 | 0.170 | 7.02 | 6.86 | 0.08 | 38.2 | Br 50%, Se 29%, K 16% |
| 149.1 | A′ | 0.0348 | 0.0757 | 2.10 | 2.16 | 0.12 | 11.7 | Br 43%, Se 27%, K 24% |
| 154.2 | A′ | 0.124 | 0.472 | 8.90 | 5.78 | 0.19 | 29.4 | Se 35%, Br 33%, K 19% |
| 156.5 | A′ | 0.0044 | 0.0124 | 0.286 | 1.63 | 0.15 | 8.1 | Br 42%, Mn 28%, Se 20%; stretches Mn–Br |
| 168.1 | A′ | 0.0564 | 0.226 | 4.12 | 4.27 | 0.20 | 18.7 | Mn 37%, Br 27%, K 26%; stretches Mn–Br |
| 174.6 | A′ | 0.0537 | 0.167 | 3.59 | 3.32 | 0.16 | 13.7 | Mn 62%, Br 25%; stretches Mn–Br |
| 181.8 | A′ | 0.0675 | 0.249 | 4.78 | 4.81 | 0.19 | 18.5 | Mn 56%, Br 31%; stretches Mn–Br |
| 191.7 | A′ | 0.0262 | 0.407 | 4.03 | 3.29 | 0.44 | 11.6 | Mn 50%, Se 33%; stretches Mn–Se |
| 206.8 | A′ | 0.0008 | 0.234 | 1.67 | 1.45 | 0.72 | 4.5 | Mn 60%, Se 28%; stretches Mn–Se |
| 212.3 | A′ | 0.0722 | 0.193 | 4.60 | 4.46 | 0.14 | 13.3 | Mn 56%, Se 39%; stretches Mn–Se |
| 212.7 | A″ | 0 | 0.282 | 1.98 | 2.67 | 0.75 | 8.0 | Mn 54%, Se 46%; stretches Mn–Se |
| 213.7 | A″ | 0 | 0.642 | 4.50 | 3.21 | 0.75 | 9.5 | Mn 56%, Se 44%; stretches Mn–Se |
| 232.2 | A′ | 0.0030 | 0.125 | 1.01 | 1.30 | 0.59 | 3.4 | Mn 72%; stretches Mn–Br and Mn–Se |
| 237.4 | A″ | 0 | 0.132 | 0.923 | 1.13 | 0.75 | 2.8 | Mn 56%, Se 44%; stretches Mn–Se |
| 242.4 | A′ | 0.0004 | 0.130 | 0.925 | 0.880 | 0.72 | 2.1 | Mn 73%, Br 16%; stretches Mn–Br and Mn–Se |
| 248.0 | A′ | 0.0075 | 0.0053 | 0.373 | 0.397 | 0.04 | 0.9 | Mn 73%; stretches Mn–Br and Mn–Se |

The Raman tensors are static ones, which hold for a laser well below the crystal's electronic transitions. On its k-mesh, r²SCAN+rVV10+U gives 2.74 eV for both the gap and the smallest direct gap. The HSE06 run for the field gives a gap of 3.13 eV on its own mesh. The laser's 2.33 eV is 0.41 eV below the smallest calculated gap, where the approach to resonance can already strengthen some lines more than others.

These gaps are only a guide to where absorption starts, since semilocal functionals tend to make gaps too small, a k-mesh can miss the band edges, and excitons are left out. The modes' frequencies and symmetries don't depend on the laser, but the strengths are those of scattering far from resonance, and a spectrum measured with this laser may have different ones.

A band gap doesn't give the energies of any transitions within the d shell of Mn, which can lie below it. One near the laser's energy could change the lines' strengths.

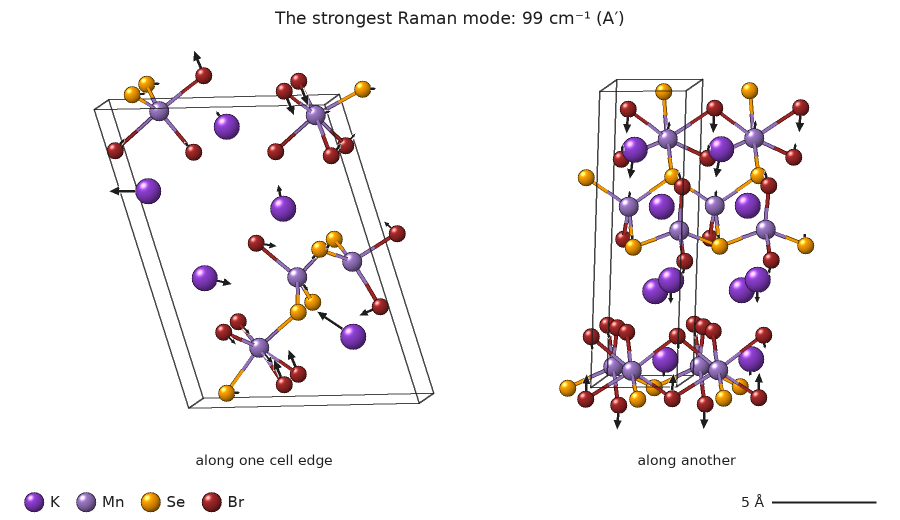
The strongest Raman mode of polymorph F1 of K5Mn5Se3Br9, at 99 cm⁻¹ (A′). Its kinetic energy and motion: Br 52%, K 39%. The arrows give the atoms' displacements, much enlarged and seen along two edges of the cell. Those under 15% of the largest are left out.

With each line a Lorentzian of 6 cm⁻¹, an assumed width, the spectrum's peaks are as follows, in % of the tallest.

| cm⁻¹ | Height |
| --- | --- |
| 26 | 28.7 |
| 37 | 71.6 |
| 43 | 98.8 |
| 49 | 93.0 |
| 57 | 72.1 |
| 63 | 70.0 |
| 80 | 45.0 |
| 99 | 100.0 |
| 108 | 34.8 |
| 112 | 33.5 |
| 122 | 52.1 |
| 131 | 44.8 |
| 146 | 45.3 |
| 154 | 36.1 |
| 168 | 20.3 |
| 174 | 17.4 |
| 182 | 18.6 |
| 192 | 12.0 |
| 213 | 24.1 |
| 232 | 4.3 |
| 237 | 4.1 |

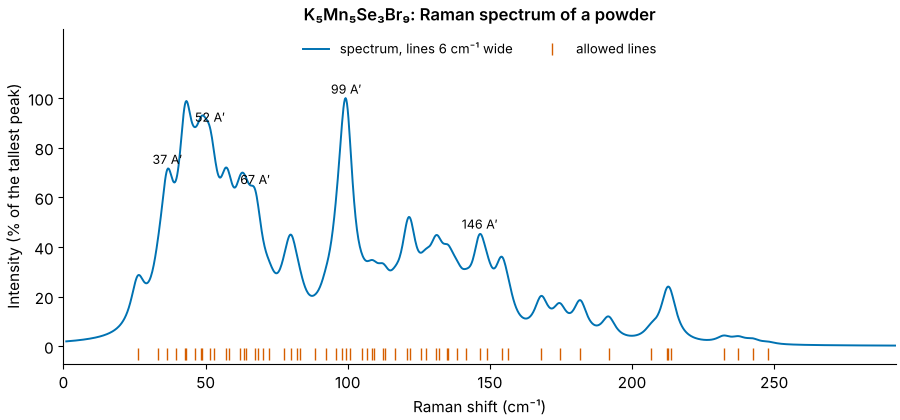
The Stokes Raman spectrum of a powder of polymorph F1 of K5Mn5Se3Br9, for a laser at 532 nm and 300 K, with resonance left out, with an assumed width of 6 cm⁻¹. The ticks mark every real line that symmetry allows.

### Error bars

Strong modes were repeated from a mesh of 5×2×2, which returned:

| cm⁻¹ | Symmetry | Q | At +Q | At −Q |
| --- | --- | --- | --- | --- |
| 99.4 | A′ | 0.4422 | 3.318351 3.496440 3.296642 0.000000 0.173810 0.000000 | 3.332729 3.496451 3.300601 0.000000 0.169666 0.000000 |
| 131.1 | A′ | 0.4078 | 3.329650 3.495829 3.295337 0.000000 0.171328 0.000000 | 3.321421 3.497110 3.301898 0.000000 0.172119 0.000000 |

For the mode at 99 cm⁻¹ (A′), the tensor above, which is averaged over the symmetry, has a summed square of 0.8893 Å⁴/amu. Times (8πQ/V)², with V = 658.51 Å³, that is 0.0002533 for the change in ε∞. The repeat gives 0.0002567, which differs by 2%, rounded up. For the mode at 131 cm⁻¹ (A′), the tensor above, which is averaged over the symmetry, has a summed square of 0.4505 Å⁴/amu. Times (8πQ/V)², with V = 658.51 Å³, that is 0.0001091 for the change in ε∞. The repeat gives 0.0001137, which differs by 5%, rounded up. The areas are uncertain by about as much.

The error bars are numerical, and rounded up. They leave out the functional's own error, which is usually the larger, and all effects of temperature.


```
Our DFT code, HSE06 with spin, ε∞ of a frozen mode: 22 atoms (Cm at rest), 4×2×1 k-points, 500 eV, 104 s (median of 126 runs) on one NVIDIA H100 GPU
Our DFT code, HSE06 with spin, ε∞ of a frozen mode, from a finer mesh: 22 atoms (Cm at rest), 5×2×2 k-points, 500 eV, 3.6 min (median of 4 runs) on one NVIDIA H100 GPU
```

### Limits

The polarisability is the static one. Widths are assumed, and overtones and longitudinal lines are left out.

## The vibrations under pressure: polymorph F1 of K5Mn5Se3Br9

The state of this polymorph that was run is F1-1.

The modes are from r²SCAN+rVV10 with a Hubbard U of 2.82 eV on Mn, in our DFT code. The log of the vibrations tells of the spins and the U.

Pressure shortens bonds and usually raises their frequencies, and a mode that falls instead may point to a coming distortion. The elastic constants and the atoms' shifts under strain, from strained cells, gave the cell and the atoms for a small pressure of each sign. Each of those cells then had its force constants calculated as the relaxed one had, by displacements of 0.015 Å in r²SCAN+rVV10 with a Hubbard U of 2.82 eV on Mn, in our DFT code.

### The squeezed cell

Its vectors, as rows in Å, are:

```
  0.0000   -4.1655    0.0000
-10.8486    2.0828   -0.0181
  4.2979    0.0000  -14.3906
```

It returned this stress in GPa, positive in tension:

```
-0.2721   0.0000   0.0013
 0.0000  -0.2712   0.0000
 0.0013   0.0000  -0.2726
```

So its pressure is +0.2724 GPa from the relaxed cell's -0.0005, at a volume -1.20% from it. The largest force left on an atom is 2.2 meV/Å. Its displaced cells returned these forces in eV/Å, with the shifts in Å:

```
at rest
K1 0.00007 0.00000 -0.00035
K2 -0.00008 0.00000 0.00049
K3 -0.00005 0.00000 0.00044
K4 0.00058 0.00000 -0.00032
K5 -0.00030 0.00000 -0.00098
Mn1 0.00067 0.00000 0.00205
Mn2 0.00013 -0.00001 0.00053
Mn3 -0.00052 0.00000 -0.00049
Mn4 0.00021 0.00000 0.00009
Mn5 -0.00013 0.00000 -0.00084
Se1 -0.00042 0.00000 0.00058
Se2 -0.00027 0.00000 -0.00095
Se3 -0.00057 0.00000 0.00038
Br1 -0.00065 0.00000 -0.00051
Br2 0.00069 0.00000 -0.00051
Br3 0.00011 0.00000 0.00004
Br4 -0.00078 0.00000 -0.00091
Br5 0.00019 0.00000 0.00032
Br6 0.00036 0.00000 -0.00076
Br7 -0.00046 0.00000 0.00034
Br8 -0.00017 0.00000 0.00067
Br9 0.00137 0.00000 0.00067

K1 moved by -0.01473 0.00283 -0.00002
K1 0.01989 -0.00403 -0.00028
K2 -0.00085 -0.00002 0.00210
K3 -0.00202 -0.00001 -0.00083
K4 0.00069 0.00000 0.00018
K5 -0.00336 0.00003 -0.00156
Mn1 0.00091 0.00000 0.00171
Mn2 -0.00422 -0.00006 0.00265
Mn3 0.00613 0.00016 -0.00103
Mn4 0.00356 0.00000 -0.00066
Mn5 -0.00208 0.00000 -0.00115
Se1 -0.00700 0.00102 0.00244
Se2 -0.00205 -0.00001 -0.00135
Se3 0.00020 0.00001 0.00136
Br1 -0.00410 0.00142 0.00084
Br2 0.00156 0.00000 -0.00138
Br3 0.00150 0.00000 -0.00054
Br4 -0.00106 0.00000 -0.00010
Br5 -0.00232 0.00002 0.00072
Br6 0.00070 0.00000 -0.00104
Br7 -0.00918 0.00146 -0.00337
Br8 -0.00064 0.00000 0.00031
Br9 0.00373 0.00000 0.00097

K1 moved by 0.01473 -0.00283 0.00002
K1 -0.01949 0.00410 -0.00075
K2 0.00067 0.00002 -0.00113
K3 0.00193 0.00001 0.00172
K4 0.00047 0.00000 -0.00082
K5 0.00275 -0.00003 -0.00041
Mn1 0.00043 0.00000 0.00240
Mn2 0.00446 0.00004 -0.00155
Mn3 -0.00716 -0.00016 0.00004
Mn4 -0.00311 0.00001 0.00083
Mn5 0.00183 -0.00001 -0.00054
Se1 0.00597 -0.00093 -0.00109
Se2 0.00151 0.00001 -0.00056
Se3 -0.00134 -0.00001 -0.00059
Br1 0.00277 -0.00147 -0.00187
Br2 -0.00019 0.00000 0.00036
Br3 -0.00127 0.00000 0.00064
Br4 -0.00050 0.00000 -0.00172
Br5 0.00259 -0.00002 -0.00018
Br6 0.00002 0.00000 -0.00048
Br7 0.00839 -0.00157 0.00429
Br8 0.00030 0.00000 0.00103
Br9 -0.00101 0.00001 0.00036

K1 moved by 0.00429 0.00000 -0.01437
K1 -0.00546 0.00000 0.03026
K2 0.00258 0.00000 -0.00223
K3 -0.00065 0.00000 -0.00054
K4 0.00122 0.00000 -0.00263
K5 -0.00013 0.00000 0.00242
Mn1 -0.00093 0.00000 -0.00230
Mn2 0.00440 -0.00001 -0.00236
Mn3 -0.00086 0.00000 -0.00682
Mn4 -0.00415 0.00000 -0.00487
Mn5 -0.00167 0.00000 -0.00304
Se1 0.00402 0.00000 -0.00358
Se2 0.00046 0.00000 0.00312
Se3 0.00126 0.00000 0.00274
Br1 0.00439 0.00000 -0.01003
Br2 -0.00010 0.00000 0.00121
Br3 -0.00051 0.00000 0.00005
Br4 -0.00077 0.00000 0.00067
Br5 0.00083 0.00000 -0.00093
Br6 0.00031 0.00000 0.00143
Br7 -0.00394 0.00000 -0.00478
Br8 -0.00041 0.00000 0.00298
Br9 0.00013 0.00000 -0.00076

K1 moved by -0.00429 0.00000 0.01437
K1 0.00567 0.00000 -0.03061
K2 -0.00272 0.00000 0.00319
K3 0.00056 0.00000 0.00140
K4 -0.00006 0.00000 0.00198
K5 -0.00046 0.00000 -0.00438
Mn1 0.00228 0.00000 0.00640
Mn2 -0.00418 -0.00001 0.00344
Mn3 -0.00016 0.00000 0.00589
Mn4 0.00456 0.00000 0.00503
Mn5 0.00142 0.00000 0.00136
Se1 -0.00509 0.00000 0.00491
Se2 -0.00099 0.00000 -0.00504
Se3 -0.00240 0.00000 -0.00197
Br1 -0.00554 0.00000 0.00846
Br2 0.00147 0.00000 -0.00222
Br3 0.00073 0.00000 0.00003
Br4 -0.00080 0.00000 -0.00248
Br5 -0.00049 0.00000 0.00153
Br6 0.00040 0.00000 -0.00294
Br7 0.00312 0.00000 0.00552
Br8 0.00007 0.00000 -0.00163
Br9 0.00261 0.00000 0.00210

K2 moved by -0.01473 0.00283 -0.00002
K1 -0.00069 -0.00002 0.00213
K2 0.03748 -0.00559 0.00033
K3 -0.00003 0.00000 0.00036
K4 0.00213 0.00005 -0.00193
K5 -0.00248 -0.00001 -0.00211
Mn1 -0.00115 0.00001 0.00409
Mn2 -0.00018 -0.00001 0.00005
Mn3 -0.00078 0.00000 0.00026
Mn4 -0.00885 0.00002 -0.00056
Mn5 -0.00768 0.00011 0.00100
Se1 -0.00001 0.00000 0.00004
Se2 -0.00076 0.00000 -0.00214
Se3 0.00445 0.00000 0.00060
Br1 -0.01024 0.00228 0.00722
Br2 0.00068 0.00000 0.00028
Br3 -0.00813 0.00198 -0.00821
Br4 -0.00044 0.00000 -0.00143
Br5 0.00328 0.00000 0.00032
Br6 -0.00197 0.00110 0.00236
Br7 -0.00055 0.00000 -0.00049
Br8 -0.00592 0.00005 -0.00386
Br9 0.00182 0.00000 0.00169

K2 moved by 0.01473 -0.00283 0.00002
K1 0.00084 0.00002 -0.00283
K2 -0.03728 0.00566 0.00039
K3 -0.00007 0.00000 0.00051
K4 -0.00096 -0.00004 0.00129
K5 0.00189 0.00001 0.00015
Mn1 0.00246 -0.00001 0.00001
Mn2 0.00044 -0.00001 0.00101
Mn3 -0.00026 0.00000 -0.00124
Mn4 0.00924 -0.00001 0.00075
Mn5 0.00746 -0.00013 -0.00268
Se1 -0.00083 0.00000 0.00112
Se2 0.00023 0.00001 0.00023
Se3 -0.00560 0.00000 0.00019
Br1 0.00864 -0.00210 -0.00793
Br2 0.00069 0.00000 -0.00130
Br3 0.00867 -0.00216 0.00859
Br4 -0.00112 0.00000 -0.00039
Br5 -0.00290 0.00000 0.00031
Br6 0.00274 -0.00117 -0.00397
Br7 -0.00036 0.00000 0.00117
Br8 0.00519 -0.00006 0.00495
Br9 0.00091 0.00000 -0.00034

K2 moved by 0.00429 0.00000 -0.01437
K1 0.00186 0.00000 -0.00331
K2 -0.01099 0.00000 0.02753
K3 -0.00003 0.00000 -0.00052
K4 -0.00124 0.00000 -0.00253
K5 -0.00101 0.00000 -0.00172
Mn1 0.00442 0.00000 -0.00118
Mn2 -0.00043 -0.00001 -0.00074
Mn3 0.00005 0.00000 -0.00279
Mn4 0.00428 0.00000 0.00672
Mn5 0.00289 0.00000 0.00578
Se1 -0.00027 0.00000 0.00215
Se2 -0.00007 0.00000 0.00189
Se3 -0.00357 0.00000 -0.00234
Br1 0.00743 0.00000 -0.01141
Br2 0.00085 0.00000 0.00035
Br3 -0.00327 0.00000 -0.00658
Br4 -0.00149 0.00000 -0.00013
Br5 -0.00099 0.00000 -0.00128
Br6 0.00226 0.00000 -0.00978
Br7 -0.00099 0.00000 0.00213
Br8 -0.00147 0.00000 -0.00365
Br9 0.00179 0.00000 0.00141

K2 moved by -0.00429 0.00000 0.01437
K1 -0.00174 0.00000 0.00262
K2 0.01095 0.00000 -0.02628
K3 -0.00006 0.00000 0.00140
K4 0.00238 0.00000 0.00188
K5 0.00041 0.00000 -0.00026
Mn1 -0.00307 0.00000 0.00528
Mn2 0.00068 -0.00001 0.00180
Mn3 -0.00109 0.00000 0.00181
Mn4 -0.00384 0.00000 -0.00654
Mn5 -0.00314 0.00000 -0.00742
Se1 -0.00056 0.00000 -0.00099
Se2 -0.00047 0.00000 -0.00380
Se3 0.00241 0.00000 0.00309
Br1 -0.00911 0.00000 0.01058
Br2 0.00053 0.00000 -0.00136
Br3 0.00354 0.00000 0.00659
Br4 -0.00007 0.00000 -0.00169
Br5 0.00137 0.00000 0.00192
Br6 -0.00127 0.00000 0.00786
Br7 0.00008 0.00000 -0.00146
Br8 0.00113 0.00000 0.00502
Br9 0.00094 0.00000 -0.00006

K3 moved by -0.01473 0.00283 -0.00002
K1 -0.00190 -0.00001 -0.00157
K2 -0.00006 0.00000 0.00052
K3 0.02373 -0.00424 -0.00157
K4 -0.00180 -0.00001 -0.00173
K5 -0.00101 -0.00001 0.00061
Mn1 -0.00149 0.00001 0.00510
Mn2 -0.00690 0.00007 0.00325
Mn3 -0.00677 0.00002 0.00000
Mn4 0.00066 0.00000 -0.00021
Mn5 -0.00044 0.00000 0.00000
Se1 0.00396 -0.00001 0.00029
Se2 0.00349 0.00000 -0.00170
Se3 -0.00114 -0.00001 -0.00075
Br1 -0.00034 0.00000 0.00022
Br2 -0.00240 0.00071 -0.00372
Br3 0.00009 0.00000 -0.00081
Br4 -0.00147 0.00093 0.00191
Br5 0.00032 0.00000 -0.00021
Br6 0.00076 0.00000 -0.00133
Br7 -0.00528 0.00125 -0.00469
Br8 -0.00047 0.00000 0.00144
Br9 -0.00154 0.00129 0.00495

K3 moved by 0.01473 -0.00283 0.00002
K1 0.00204 0.00001 0.00085
K2 -0.00010 0.00000 0.00047
K3 -0.02386 0.00424 0.00258
K4 0.00297 0.00001 0.00110
K5 0.00041 0.00001 -0.00258
Mn1 0.00285 -0.00001 -0.00097
Mn2 0.00718 -0.00009 -0.00222
Mn3 0.00571 -0.00002 -0.00099
Mn4 -0.00024 0.00000 0.00039
Mn5 0.00018 0.00000 -0.00168
Se1 -0.00481 0.00001 0.00089
Se2 -0.00400 0.00000 -0.00023
Se3 0.00000 0.00001 0.00153
Br1 -0.00095 0.00000 -0.00124
Br2 0.00403 -0.00079 0.00287
Br3 0.00014 0.00000 0.00089
Br4 -0.00010 -0.00087 -0.00366
Br5 0.00006 0.00000 0.00085
Br6 -0.00006 0.00000 -0.00019
Br7 0.00409 -0.00113 0.00514
Br8 0.00014 0.00000 -0.00009
Br9 0.00432 -0.00137 -0.00372

K3 moved by 0.00429 0.00000 -0.01437
K1 -0.00059 0.00000 -0.00134
K2 -0.00016 0.00000 -0.00050
K3 -0.00909 0.00000 0.02566
K4 0.00028 0.00000 -0.00042
K5 0.00141 0.00000 -0.00393
Mn1 0.00648 0.00000 -0.00264
Mn2 0.00498 -0.00001 0.00673
Mn3 0.00002 0.00000 0.00503
Mn4 -0.00069 0.00000 -0.00176
Mn5 0.00076 0.00000 -0.00337
Se1 -0.00239 0.00000 -0.00151
Se2 -0.00293 0.00000 -0.00374
Se3 0.00009 0.00000 0.00297
Br1 -0.00028 0.00000 0.00048
Br2 -0.00010 0.00000 -0.00532
Br3 -0.00039 0.00000 0.00200
Br4 0.00034 0.00000 -0.00736
Br5 0.00014 0.00000 0.00202
Br6 -0.00042 0.00000 0.00039
Br7 -0.00164 0.00000 -0.00426
Br8 -0.00013 0.00000 0.00124
Br9 0.00432 0.00000 -0.01037

K3 moved by -0.00429 0.00000 0.01437
K1 0.00074 0.00000 0.00064
K2 0.00000 0.00000 0.00148
K3 0.00893 0.00000 -0.02479
K4 0.00088 0.00000 -0.00023
K5 -0.00199 0.00000 0.00195
Mn1 -0.00519 0.00000 0.00679
Mn2 -0.00472 -0.00001 -0.00564
Mn3 -0.00104 0.00000 -0.00604
Mn4 0.00112 0.00000 0.00194
Mn5 -0.00102 0.00000 0.00168
Se1 0.00154 0.00000 0.00267
Se2 0.00242 0.00000 0.00184
Se3 -0.00123 0.00000 -0.00221
Br1 -0.00101 0.00000 -0.00150
Br2 0.00147 0.00000 0.00427
Br3 0.00062 0.00000 -0.00191
Br4 -0.00213 0.00000 0.00591
Br5 0.00023 0.00000 -0.00138
Br6 0.00114 0.00000 -0.00190
Br7 0.00072 0.00000 0.00498
Br8 -0.00021 0.00000 0.00011
Br9 -0.00128 0.00000 0.01130

K4 moved by -0.01473 0.00283 -0.00002
K1 0.00018 0.00000 0.00033
K2 0.00145 0.00005 -0.00091
K3 -0.00243 -0.00001 -0.00059
K4 0.03112 -0.00441 0.00889
K5 -0.00033 0.00000 -0.00118
Mn1 -0.00478 0.00000 0.00189
Mn2 0.00449 0.00006 -0.00304
Mn3 -0.00237 -0.00007 0.00526
Mn4 -0.00321 0.00003 0.00298
Mn5 -0.00279 0.00001 -0.00257
Se1 -0.00284 0.00001 -0.00031
Se2 -0.00656 0.00103 0.00120
Se3 0.00266 0.00001 0.00135
Br1 -0.00133 -0.00001 -0.00168
Br2 -0.01118 0.00282 -0.00830
Br3 0.00037 0.00000 0.00099
Br4 0.00134 -0.00001 -0.00149
Br5 0.00092 0.00000 0.00014
Br6 -0.00542 -0.00007 -0.00572
Br7 0.00059 0.00000 -0.00089
Br8 -0.00138 0.00058 0.00168
Br9 0.00149 0.00000 0.00197

K4 moved by 0.01473 -0.00283 0.00002
K1 -0.00003 0.00000 -0.00104
K2 -0.00163 -0.00004 0.00189
K3 0.00234 0.00001 0.00145
K4 -0.03046 0.00426 -0.00936
K5 -0.00026 0.00000 -0.00078
Mn1 0.00614 0.00000 0.00221
Mn2 -0.00424 -0.00007 0.00412
Mn3 0.00136 0.00008 -0.00629
Mn4 0.00364 -0.00003 -0.00281
Mn5 0.00253 -0.00002 0.00089
Se1 0.00201 -0.00001 0.00147
Se2 0.00627 -0.00113 -0.00330
Se3 -0.00380 -0.00001 -0.00059
Br1 0.00004 0.00001 0.00067
Br2 0.01239 -0.00263 0.00694
Br3 -0.00015 0.00000 -0.00091
Br4 -0.00290 0.00001 -0.00032
Br5 -0.00054 0.00000 0.00051
Br6 0.00653 0.00009 0.00453
Br7 -0.00150 0.00000 0.00157
Br8 0.00101 -0.00053 -0.00023
Br9 0.00124 0.00000 -0.00063

K4 moved by 0.00429 0.00000 -0.01437
K1 0.00053 0.00000 -0.00271
K2 -0.00208 0.00000 -0.00176
K3 -0.00073 0.00000 0.00023
K4 0.00046 0.00000 0.02539
K5 -0.00035 0.00000 -0.00292
Mn1 0.00229 0.00000 0.00868
Mn2 -0.00111 -0.00001 -0.00302
Mn3 0.00356 0.00000 -0.00484
Mn4 0.00494 0.00000 -0.00532
Mn5 0.00024 0.00000 -0.00168
Se1 -0.00081 0.00000 0.00361
Se2 0.00366 0.00000 -0.00729
Se3 -0.00272 0.00000 -0.00053
Br1 -0.00028 0.00000 0.00227
Br2 -0.00587 0.00000 -0.00696
Br3 0.00022 0.00000 0.00083
Br4 -0.00120 0.00000 -0.00260
Br5 -0.00083 0.00000 0.00203
Br6 -0.00147 0.00000 -0.00487
Br7 -0.00124 0.00000 0.00149
Br8 0.00082 0.00000 -0.00189
Br9 0.00199 0.00000 0.00186

K4 moved by -0.00429 0.00000 0.01437
K1 -0.00038 0.00000 0.00201
K2 0.00195 0.00000 0.00277
K3 0.00064 0.00000 0.00065
K4 0.00069 0.00000 -0.02617
K5 -0.00024 0.00000 0.00096
Mn1 -0.00096 0.00000 -0.00459
Mn2 0.00132 -0.00001 0.00407
Mn3 -0.00450 0.00000 0.00383
Mn4 -0.00456 0.00000 0.00553
Mn5 -0.00050 0.00000 -0.00001
Se1 -0.00003 0.00000 -0.00243
Se2 -0.00396 0.00000 0.00526
Se3 0.00160 0.00000 0.00131
Br1 -0.00101 0.00000 -0.00329
Br2 0.00715 0.00000 0.00594
Br3 0.00001 0.00000 -0.00075
Br4 -0.00037 0.00000 0.00079
Br5 0.00122 0.00000 -0.00138
Br6 0.00221 0.00000 0.00334
Br7 0.00033 0.00000 -0.00082
Br8 -0.00134 0.00000 0.00350
Br9 0.00075 0.00000 -0.00052

K5 moved by -0.01473 0.00283 -0.00002
K1 -0.00297 0.00003 -0.00108
K2 -0.00227 -0.00001 -0.00090
K3 -0.00075 -0.00001 0.00196
K4 0.00054 0.00000 -0.00039
K5 0.02810 -0.00654 -0.00421
Mn1 0.00094 0.00000 0.00190
Mn2 0.00554 0.00012 0.00006
Mn3 -0.00230 0.00003 -0.00080
Mn4 -0.00181 0.00000 0.00383
Mn5 0.00597 0.00013 -0.00306
Se1 -0.00545 0.00005 -0.00179
Se2 0.00034 0.00001 -0.00008
Se3 -0.00324 0.00000 -0.00070
Br1 0.00158 -0.00001 -0.00049
Br2 -0.00020 0.00000 -0.00105
Br3 -0.01078 0.00185 -0.00458
Br4 -0.00054 0.00000 -0.00117
Br5 -0.00730 0.00134 0.00327
Br6 0.00007 0.00000 0.00057
Br7 0.00080 0.00000 -0.00001
Br8 0.00050 0.00000 0.00003
Br9 -0.00676 0.00298 0.00869

K5 moved by 0.01473 -0.00283 0.00002
K1 0.00314 -0.00003 0.00039
K2 0.00211 0.00001 0.00187
K3 0.00067 0.00001 -0.00108
K4 0.00062 0.00000 -0.00025
K5 -0.02882 0.00636 0.00239
Mn1 0.00040 0.00000 0.00221
Mn2 -0.00532 -0.00014 0.00099
Mn3 0.00125 -0.00003 -0.00018
Mn4 0.00222 0.00001 -0.00367
Mn5 -0.00623 -0.00013 0.00139
Se1 0.00477 -0.00005 0.00314
Se2 -0.00087 -0.00001 -0.00182
Se3 0.00211 0.00000 0.00147
Br1 -0.00287 0.00000 -0.00051
Br2 0.00158 0.00000 0.00004
Br3 0.01079 -0.00171 0.00438
Br4 -0.00103 0.00000 -0.00064
Br5 0.00785 -0.00147 -0.00286
Br6 0.00064 0.00000 -0.00208
Br7 -0.00170 0.00000 0.00068
Br8 -0.00083 0.00000 0.00132
Br9 0.00952 -0.00283 -0.00717

K5 moved by 0.00429 0.00000 -0.01437
K1 0.00039 0.00000 0.00309
K2 -0.00054 0.00000 -0.00016
K3 0.00172 0.00000 -0.00247
K4 0.00040 0.00000 -0.00229
K5 -0.01185 0.00000 0.03869
Mn1 -0.00110 0.00000 -0.00236
Mn2 -0.00387 -0.00001 -0.00580
Mn3 -0.00151 0.00000 -0.00345
Mn4 0.00358 0.00000 -0.00389
Mn5 -0.00289 0.00000 -0.00637
Se1 -0.00058 0.00000 -0.00224
Se2 0.00090 0.00000 0.00192
Se3 0.00083 0.00000 0.00442
Br1 -0.00200 0.00000 -0.00150
Br2 0.00072 0.00000 0.00216
Br3 -0.00314 0.00000 -0.00409
Br4 -0.00111 0.00000 0.00107
Br5 0.00770 0.00000 -0.00474
Br6 0.00114 0.00000 0.00101
Br7 -0.00078 0.00000 0.00060
Br8 -0.00126 0.00000 0.00210
Br9 0.01326 0.00000 -0.01567

K5 moved by -0.00429 0.00000 0.01437
K1 -0.00025 0.00000 -0.00380
K2 0.00039 0.00000 0.00116
K3 -0.00182 0.00000 0.00336
K4 0.00076 0.00000 0.00165
K5 0.01131 0.00000 -0.04121
Mn1 0.00242 0.00000 0.00647
Mn2 0.00416 -0.00001 0.00691
Mn3 0.00046 0.00000 0.00247
Mn4 -0.00313 0.00000 0.00407
Mn5 0.00260 0.00000 0.00466
Se1 -0.00017 0.00000 0.00349
Se2 -0.00142 0.00000 -0.00383
Se3 -0.00197 0.00000 -0.00362
Br1 0.00071 0.00000 0.00048
Br2 0.00066 0.00000 -0.00318
Br3 0.00333 0.00000 0.00418
Br4 -0.00045 0.00000 -0.00288
Br5 -0.00700 0.00000 0.00516
Br6 -0.00042 0.00000 -0.00253
Br7 -0.00013 0.00000 0.00008
Br8 0.00093 0.00000 -0.00075
Br9 -0.01095 0.00000 0.01765

Mn1 moved by -0.01473 0.00283 -0.00002
K1 0.00031 0.00000 -0.00193
K2 -0.00189 0.00001 0.00379
K3 -0.00222 0.00001 0.00576
K4 -0.00489 0.00000 -0.00028
K5 -0.00002 0.00000 -0.00271
Mn1 0.07879 -0.00547 0.01872
Mn2 -0.00473 0.00002 0.00068
Mn3 0.00523 -0.00005 -0.00554
Mn4 -0.00596 0.00010 -0.00084
Mn5 0.01242 0.00014 -0.00076
Se1 0.00222 0.00009 0.00428
Se2 -0.03745 0.00022 -0.02561
Se3 -0.01302 0.00002 -0.00753
Br1 0.00090 0.00000 -0.00016
Br2 0.00391 0.00001 -0.00147
Br3 -0.00247 0.00003 -0.00040
Br4 -0.02574 0.00506 0.01249
Br5 0.00154 0.00010 0.00367
Br6 -0.00845 -0.00031 -0.00303
Br7 -0.00375 0.00000 0.00071
Br8 0.00257 0.00002 -0.00037
Br9 0.00268 0.00000 0.00052

Mn1 moved by 0.01473 -0.00283 0.00002
K1 -0.00017 0.00000 0.00122
K2 0.00172 -0.00001 -0.00280
K3 0.00213 -0.00001 -0.00489
K4 0.00602 0.00000 -0.00037
K5 -0.00057 0.00000 0.00075
Mn1 -0.07656 0.00608 -0.01321
Mn2 0.00500 -0.00003 0.00039
Mn3 -0.00626 0.00005 0.00456
Mn4 0.00635 -0.00009 0.00102
Mn5 -0.01268 -0.00015 -0.00094
Se1 -0.00305 -0.00010 -0.00312
Se2 0.03559 -0.00030 0.02211
Se3 0.01225 0.00001 0.00889
Br1 -0.00219 0.00000 -0.00086
Br2 -0.00254 -0.00001 0.00046
Br3 0.00269 -0.00003 0.00048
Br4 0.02440 -0.00571 -0.01489
Br5 -0.00116 -0.00010 -0.00301
Br6 0.00903 0.00041 0.00169
Br7 0.00283 0.00000 -0.00002
Br8 -0.00289 -0.00002 0.00171
Br9 0.00004 0.00000 0.00082

Mn1 moved by 0.00429 0.00000 -0.01437
K1 -0.00033 0.00000 -0.00434
K2 0.00243 0.00000 -0.00309
K3 0.00358 0.00000 -0.00495
K4 0.00200 0.00000 0.00625
K5 -0.00052 0.00000 -0.00494
Mn1 -0.00672 0.00000 0.07244
Mn2 -0.00152 -0.00001 -0.00241
Mn3 -0.00408 0.00000 -0.00771
Mn4 -0.00471 0.00000 -0.00274
Mn5 -0.00385 0.00000 -0.01041
Se1 0.00053 0.00000 0.00418
Se2 -0.01244 0.00000 -0.01918
Se3 -0.00421 0.00000 -0.01262
Br1 -0.00065 0.00000 0.00178
Br2 0.00044 0.00000 -0.00033
Br3 0.00003 0.00000 0.00339
Br4 0.02282 0.00000 -0.01939
Br5 0.00068 0.00000 0.00411
Br6 0.00389 0.00000 -0.00616
Br7 -0.00013 0.00000 0.00375
Br8 0.00135 0.00000 -0.00091
Br9 0.00142 0.00000 0.00329

Mn1 moved by -0.00429 0.00000 0.01437
K1 0.00047 0.00000 0.00364
K2 -0.00261 0.00000 0.00410
K3 -0.00363 0.00000 0.00581
K4 -0.00085 0.00000 -0.00690
K5 -0.00007 0.00000 0.00298
Mn1 0.00766 0.00001 -0.06899
Mn2 0.00179 -0.00001 0.00349
Mn3 0.00300 0.00000 0.00674
Mn4 0.00511 0.00000 0.00294
Mn5 0.00367 0.00000 0.00882
Se1 -0.00136 0.00000 -0.00304
Se2 0.01148 0.00000 0.01720
Se3 0.00361 0.00000 0.01383
Br1 -0.00063 0.00000 -0.00280
Br2 0.00094 0.00000 -0.00069
Br3 0.00020 0.00000 -0.00332
Br4 -0.02382 0.00000 0.01754
Br5 -0.00030 0.00000 -0.00345
Br6 -0.00352 0.00000 0.00488
Br7 -0.00078 0.00000 -0.00307
Br8 -0.00169 0.00000 0.00225
Br9 0.00131 0.00000 -0.00196

Mn2 moved by -0.01473 0.00283 -0.00002
K1 -0.00427 -0.00005 0.00273
K2 -0.00039 0.00000 -0.00017
K3 -0.00710 0.00009 0.00333
K4 0.00492 0.00006 -0.00029
K5 0.00515 0.00013 -0.00347
Mn1 -0.00417 0.00002 -0.00108
Mn2 0.10106 -0.01490 -0.03365
Mn3 -0.01031 -0.00001 -0.00209
Mn4 -0.00049 0.00001 0.00115
Mn5 0.00079 -0.00001 -0.00254
Se1 -0.03537 0.01406 0.02350
Se2 0.00492 -0.00001 0.00606
Se3 -0.00015 0.00000 0.00094
Br1 -0.00034 0.00000 -0.00159
Br2 -0.02051 0.00025 0.02710
Br3 -0.00034 -0.00001 0.00266
Br4 0.00207 -0.00001 -0.00177
Br5 -0.00044 0.00000 -0.00048
Br6 0.00046 0.00001 0.00150
Br7 0.00434 0.00003 -0.00100
Br8 0.00018 -0.00001 -0.00052
Br9 -0.04002 0.00035 -0.02035

Mn2 moved by 0.01473 -0.00283 0.00002
K1 0.00442 0.00005 -0.00346
K2 0.00022 0.00000 0.00116
K3 0.00698 -0.00008 -0.00243
K4 -0.00380 -0.00007 -0.00038
K5 -0.00571 -0.00013 0.00153
Mn1 0.00555 -0.00003 0.00522
Mn2 -0.09847 0.01623 0.03611
Mn3 0.00927 0.00000 0.00106
Mn4 0.00091 0.00000 -0.00097
Mn5 -0.00103 0.00000 0.00086
Se1 0.03461 -0.01524 -0.02297
Se2 -0.00552 0.00000 -0.00806
Se3 -0.00100 0.00000 -0.00018
Br1 -0.00095 0.00000 0.00057
Br2 0.02169 -0.00032 -0.02721
Br3 0.00056 0.00001 -0.00258
Br4 -0.00365 0.00000 -0.00005
Br5 0.00082 0.00001 0.00112
Br6 0.00025 -0.00001 -0.00303
Br7 -0.00525 -0.00003 0.00170
Br8 -0.00051 0.00001 0.00187
Br9 0.04060 -0.00043 0.02011

Mn2 moved by 0.00429 0.00000 -0.01437
K1 0.00341 0.00000 -0.00354
K2 -0.00046 0.00000 -0.00073
K3 0.00466 0.00000 0.00656
K4 -0.00417 0.00000 -0.00491
K5 -0.00234 0.00000 -0.00676
Mn1 0.00223 0.00000 0.00007
Mn2 -0.06217 0.00000 0.09675
Mn3 0.00419 0.00000 0.01035
Mn4 0.00135 0.00000 -0.00387
Mn5 -0.00022 0.00000 -0.00337
Se1 0.03025 0.00000 -0.03125
Se2 0.00165 0.00000 -0.00590
Se3 -0.00035 0.00000 0.00229
Br1 -0.00049 0.00000 0.00151
Br2 0.03272 0.00000 -0.05393
Br3 0.00010 0.00000 0.00145
Br4 -0.00263 0.00000 0.00000
Br5 -0.00023 0.00000 0.00348
Br6 0.00073 0.00000 -0.00006
Br7 -0.00209 0.00000 -0.00175
Br8 -0.00128 0.00000 0.00350
Br9 -0.00486 0.00000 -0.00991

Mn2 moved by -0.00429 0.00000 0.01437
K1 -0.00322 0.00000 0.00283
K2 0.00030 0.00000 0.00172
K3 -0.00476 0.00000 -0.00572
K4 0.00534 0.00000 0.00430
K5 0.00170 0.00000 0.00476
Mn1 -0.00090 0.00000 0.00405
Mn2 0.06441 0.00000 -0.09970
Mn3 -0.00525 0.00000 -0.01138
Mn4 -0.00093 0.00000 0.00405
Mn5 -0.00005 0.00000 0.00169
Se1 -0.03063 0.00000 0.03270
Se2 -0.00221 0.00000 0.00400
Se3 -0.00078 0.00000 -0.00152
Br1 -0.00081 0.00000 -0.00253
Br2 -0.03377 0.00000 0.05654
Br3 0.00014 0.00000 -0.00137
Br4 0.00107 0.00000 -0.00183
Br5 0.00061 0.00000 -0.00282
Br6 -0.00002 0.00000 -0.00146
Br7 0.00119 0.00000 0.00244
Br8 0.00095 0.00000 -0.00216
Br9 0.00763 0.00000 0.01141

Mn3 moved by -0.01473 0.00283 -0.00002
K1 0.00671 0.00016 0.00127
K2 -0.00034 0.00000 0.00099
K3 -0.00626 0.00002 -0.00089
K4 -0.00128 -0.00008 0.00327
K5 -0.00207 0.00003 -0.00252
Mn1 0.00636 -0.00005 0.00013
Mn2 -0.00968 -0.00001 0.00243
Mn3 0.07171 -0.01546 -0.01637
Mn4 0.00076 0.00000 -0.00022
Mn5 0.00014 -0.00001 -0.00118
Se1 -0.02544 0.00058 -0.02225
Se2 -0.01139 0.01451 0.00888
Se3 -0.00039 0.00000 0.00163
Br1 -0.00154 0.00000 -0.00153
Br2 0.00298 0.00000 -0.00241
Br3 0.00047 0.00000 0.00011
Br4 -0.00304 -0.00006 0.00293
Br5 -0.00001 0.00001 0.00182
Br6 -0.00002 -0.00013 -0.00187
Br7 -0.03467 0.00042 0.02406
Br8 -0.00008 0.00000 0.00034
Br9 0.00708 0.00007 0.00137

Mn3 moved by 0.01473 -0.00283 0.00002
K1 -0.00657 -0.00016 -0.00195
K2 0.00018 0.00000 -0.00001
K3 0.00621 -0.00002 0.00174
K4 0.00244 0.00008 -0.00386
K5 0.00147 -0.00003 0.00056
Mn1 -0.00513 0.00004 0.00399
Mn2 0.00992 0.00000 -0.00143
Mn3 -0.07354 0.01510 0.01873
Mn4 -0.00034 0.00000 0.00040
Mn5 -0.00041 0.00001 -0.00050
Se1 0.02363 -0.00065 0.02209
Se2 0.01116 -0.01416 -0.01108
Se3 -0.00074 -0.00001 -0.00088
Br1 0.00025 0.00000 0.00051
Br2 -0.00162 0.00000 0.00140
Br3 -0.00024 0.00000 -0.00002
Br4 0.00149 0.00005 -0.00482
Br5 0.00039 -0.00001 -0.00118
Br6 0.00075 0.00013 0.00038
Br7 0.03531 -0.00033 -0.02507
Br8 -0.00026 0.00000 0.00101
Br9 -0.00434 -0.00007 0.00000

Mn3 moved by 0.00429 0.00000 -0.01437
K1 -0.00237 0.00000 -0.00736
K2 0.00073 0.00000 -0.00174
K3 0.00225 0.00000 0.00650
K4 0.00673 0.00000 -0.00398
K5 -0.00008 0.00000 -0.00358
Mn1 -0.00592 0.00000 -0.00608
Mn2 0.00145 -0.00001 0.01037
Mn3 -0.03977 0.00000 0.11678
Mn4 -0.00146 0.00000 -0.00324
Mn5 -0.00126 0.00000 -0.00463
Se1 -0.01662 0.00000 -0.02622
Se2 0.01321 0.00000 -0.05187
Se3 0.00134 0.00000 0.00303
Br1 0.00000 0.00000 0.00254
Br2 -0.00046 0.00000 -0.00475
Br3 -0.00031 0.00000 0.00244
Br4 0.00366 0.00000 -0.00216
Br5 0.00070 0.00000 0.00273
Br6 0.00098 0.00000 0.00248
Br7 0.03707 0.00000 -0.03404
Br8 -0.00068 0.00000 0.00212
Br9 0.00082 0.00000 0.00066

Mn3 moved by -0.00429 0.00000 0.01437
K1 0.00251 0.00000 0.00659
K2 -0.00089 0.00000 0.00272
K3 -0.00234 0.00000 -0.00562
K4 -0.00564 0.00000 0.00340
K5 -0.00051 0.00000 0.00162
Mn1 0.00725 0.00000 0.01019
Mn2 -0.00114 -0.00001 -0.00931
Mn3 0.03721 0.00000 -0.11669
Mn4 0.00187 0.00000 0.00342
Mn5 0.00101 0.00000 0.00296
Se1 0.01521 0.00000 0.02713
Se2 -0.01390 0.00000 0.05070
Se3 -0.00249 0.00000 -0.00226
Br1 -0.00129 0.00000 -0.00355
Br2 0.00184 0.00000 0.00374
Br3 0.00053 0.00000 -0.00236
Br4 -0.00524 0.00000 0.00033
Br5 -0.00032 0.00000 -0.00209
Br6 -0.00027 0.00000 -0.00399
Br7 -0.03567 0.00000 0.03315
Br8 0.00035 0.00000 -0.00077
Br9 0.00191 0.00000 0.00069

Mn4 moved by -0.01473 0.00283 -0.00002
K1 0.00341 0.00000 -0.00383
K2 -0.00911 0.00002 0.00196
K3 0.00041 0.00000 -0.00036
K4 -0.00285 0.00003 0.00352
K5 -0.00231 0.00000 0.00185
Mn1 -0.00549 0.00009 -0.00481
Mn2 -0.00057 0.00000 0.00149
Mn3 0.00003 0.00000 -0.00204
Mn4 0.08680 -0.00328 0.01549
Mn5 -0.01074 0.00009 0.00329
Se1 -0.00096 -0.00001 0.00052
Se2 0.00156 0.00000 0.00029
Se3 -0.03203 -0.00010 -0.01674
Br1 -0.02278 0.00010 -0.01349
Br2 0.00072 0.00000 -0.00229
Br3 0.00510 0.00001 -0.00262
Br4 -0.00109 0.00005 0.00252
Br5 -0.00633 0.00054 0.00381
Br6 0.00738 0.00011 -0.00077
Br7 -0.00047 0.00000 0.00260
Br8 -0.01210 0.00237 0.01000
Br9 0.00145 0.00000 -0.00040

Mn4 moved by 0.01473 -0.00283 0.00002
K1 -0.00327 0.00001 0.00313
K2 0.00898 -0.00002 -0.00098
K3 -0.00049 0.00000 0.00123
K4 0.00400 -0.00003 -0.00416
K5 0.00172 0.00000 -0.00380
Mn1 0.00681 -0.00009 0.00893
Mn2 0.00083 -0.00001 -0.00042
Mn3 -0.00108 0.00000 0.00106
Mn4 -0.08537 0.00349 -0.01497
Mn5 0.01043 -0.00009 -0.00496
Se1 0.00013 0.00001 0.00064
Se2 -0.00208 0.00000 -0.00220
Se3 0.02884 0.00002 0.01609
Br1 0.02257 -0.00005 0.01367
Br2 0.00066 0.00000 0.00126
Br3 -0.00487 -0.00001 0.00268
Br4 -0.00047 -0.00005 -0.00432
Br5 0.00673 -0.00039 -0.00304
Br6 -0.00667 -0.00010 -0.00071
Br7 -0.00044 0.00000 -0.00192
Br8 0.01179 -0.00271 -0.00896
Br9 0.00128 0.00001 0.00174

Mn4 moved by 0.00429 0.00000 -0.01437
K1 -0.00161 0.00000 -0.00450
K2 0.00190 0.00000 0.00651
K3 -0.00047 0.00000 -0.00127
K4 0.00442 0.00000 -0.00603
K5 0.00394 0.00000 -0.00469
Mn1 0.00156 0.00000 0.00096
Mn2 0.00137 -0.00001 -0.00340
Mn3 -0.00097 0.00000 -0.00345
Mn4 -0.01048 0.00000 0.05982
Mn5 0.00709 0.00000 0.01178
Se1 -0.00049 0.00000 0.00450
Se2 -0.00053 0.00000 0.00175
Se3 -0.00773 0.00000 -0.01172
Br1 -0.00944 0.00000 -0.01813
Br2 0.00009 0.00000 0.00333
Br3 -0.00093 0.00000 -0.00281
Br4 -0.00036 0.00000 -0.00114
Br5 0.00114 0.00000 -0.01513
Br6 -0.00069 0.00000 -0.00089
Br7 -0.00054 0.00000 0.00207
Br8 0.01156 0.00000 -0.02050
Br9 0.00119 0.00000 0.00294

Mn4 moved by -0.00429 0.00000 0.01437
K1 0.00177 0.00000 0.00380
K2 -0.00208 0.00000 -0.00552
K3 0.00038 0.00000 0.00215
K4 -0.00324 0.00000 0.00538
K5 -0.00456 0.00000 0.00274
Mn1 -0.00022 0.00000 0.00318
Mn2 -0.00112 -0.00001 0.00446
Mn3 -0.00006 0.00000 0.00248
Mn4 0.01021 0.00001 -0.05995
Mn5 -0.00733 0.00000 -0.01350
Se1 -0.00034 0.00000 -0.00335
Se2 0.00000 0.00000 -0.00367
Se3 0.00673 0.00000 0.01265
Br1 0.00849 0.00000 0.01721
Br2 0.00128 0.00000 -0.00434
Br3 0.00117 0.00000 0.00290
Br4 -0.00119 0.00000 -0.00068
Br5 -0.00117 0.00000 0.01632
Br6 0.00139 0.00000 -0.00063
Br7 -0.00037 0.00000 -0.00139
Br8 -0.01128 0.00000 0.02133
Br9 0.00155 0.00000 -0.00159

Mn5 moved by -0.01473 0.00283 -0.00002
K1 -0.00187 0.00001 -0.00252
K2 -0.00767 0.00012 0.00135
K3 -0.00036 0.00000 0.00125
K4 -0.00209 0.00002 -0.00074
K5 0.00578 0.00013 -0.00200
Mn1 0.01326 0.00014 0.00194
Mn2 0.00103 -0.00001 0.00071
Mn3 -0.00024 -0.00001 -0.00158
Mn4 -0.01037 0.00009 0.00432
Mn5 0.07548 -0.01857 -0.05070
Se1 -0.00056 0.00000 0.00235
Se2 -0.00079 0.00004 0.00190
Se3 -0.03273 0.01752 0.02331
Br1 0.00443 0.00004 -0.00012
Br2 0.00091 0.00000 -0.00095
Br3 -0.02850 0.00028 0.03114
Br4 -0.00211 -0.00009 -0.00257
Br5 -0.00285 0.00011 -0.00177
Br6 -0.01356 0.00024 -0.00396
Br7 -0.00045 0.00000 0.00057
Br8 0.00306 -0.00007 -0.00122
Br9 0.00020 -0.00001 -0.00072

Mn5 moved by 0.01473 -0.00283 0.00002
K1 0.00203 -0.00001 0.00182
K2 0.00747 -0.00011 -0.00033
K3 0.00026 0.00000 -0.00038
K4 0.00324 -0.00002 0.00010
K5 -0.00640 -0.00013 0.00000
Mn1 -0.01184 -0.00014 0.00218
Mn2 -0.00079 0.00000 0.00035
Mn3 -0.00079 0.00001 0.00060
Mn4 0.01080 -0.00009 -0.00418
Mn5 -0.07428 0.01975 0.04825
Se1 -0.00027 -0.00001 -0.00120
Se2 0.00025 -0.00004 -0.00380
Se3 0.03120 -0.01861 -0.02296
Br1 -0.00573 -0.00004 -0.00092
Br2 0.00048 0.00000 -0.00006
Br3 0.02797 -0.00037 -0.02963
Br4 0.00054 0.00009 0.00074
Br5 0.00363 -0.00010 0.00280
Br6 0.01355 -0.00025 0.00185
Br7 -0.00046 0.00000 0.00011
Br8 -0.00338 0.00007 0.00258
Br9 0.00254 0.00001 0.00207

Mn5 moved by 0.00429 0.00000 -0.01437
K1 0.00035 0.00000 -0.00201
K2 0.00391 0.00000 0.00737
K3 0.00087 0.00000 -0.00208
K4 -0.00033 0.00000 -0.00153
K5 -0.00422 0.00000 -0.00684
Mn1 -0.00292 0.00000 -0.00751
Mn2 -0.00179 -0.00001 -0.00255
Mn3 -0.00093 0.00000 -0.00407
Mn4 0.00728 0.00000 0.01269
Mn5 -0.06934 0.00000 0.10087
Se1 0.00092 0.00000 0.00323
Se2 0.00128 0.00000 0.00246
Se3 0.03107 0.00000 -0.04253
Br1 -0.00230 0.00000 -0.00282
Br2 0.00066 0.00000 0.00158
Br3 0.03609 0.00000 -0.04710
Br4 -0.00105 0.00000 0.00116
Br5 0.00037 0.00000 -0.00960
Br6 0.00053 0.00000 -0.00635
Br7 -0.00099 0.00000 0.00246
Br8 -0.00194 0.00000 -0.00095
Br9 0.00247 0.00000 0.00411

Mn5 moved by -0.00429 0.00000 0.01437
K1 -0.00020 0.00000 0.00130
K2 -0.00406 0.00000 -0.00641
K3 -0.00095 0.00000 0.00295
K4 0.00149 0.00000 0.00090
K5 0.00365 0.00000 0.00491
Mn1 0.00419 0.00000 0.01159
Mn2 0.00205 -0.00001 0.00361
Mn3 -0.00012 0.00000 0.00309
Mn4 -0.00690 0.00000 -0.01252
Mn5 0.07123 0.00000 -0.10547
Se1 -0.00176 0.00000 -0.00207
Se2 -0.00180 0.00000 -0.00438
Se3 -0.03161 0.00000 0.04338
Br1 0.00102 0.00000 0.00181
Br2 0.00071 0.00000 -0.00260
Br3 -0.03856 0.00000 0.05001
Br4 -0.00051 0.00000 -0.00298
Br5 0.00010 0.00000 0.01031
Br6 0.00008 0.00000 0.00481
Br7 0.00008 0.00000 -0.00178
Br8 0.00161 0.00000 0.00229
Br9 0.00026 0.00000 -0.00278

Se1 moved by -0.01473 0.00283 -0.00002
K1 -0.00633 0.00093 0.00228
K2 0.00033 0.00000 0.00077
K3 0.00434 -0.00001 -0.00027
K4 -0.00185 0.00001 -0.00143
K5 -0.00547 0.00004 -0.00283
Mn1 0.00331 0.00009 0.00382
Mn2 -0.03490 0.01524 0.02155
Mn3 -0.02459 0.00065 -0.02350
Mn4 -0.00033 -0.00001 -0.00014
Mn5 -0.00027 0.00000 0.00050
Se1 0.09606 -0.01862 0.00712
Se2 -0.00125 0.00060 -0.00706
Se3 -0.00101 0.00001 -0.00033
Br1 -0.00041 0.00001 0.00086
Br2 -0.00121 0.00043 0.00431
Br3 -0.00006 -0.00001 -0.00141
Br4 -0.00218 0.00003 -0.00110
Br5 0.00092 0.00007 -0.00036
Br6 0.00004 0.00005 -0.00209
Br7 -0.01410 -0.00031 0.00004
Br8 -0.00013 0.00000 0.00120
Br9 -0.01090 0.00080 -0.00193

Se1 moved by 0.01473 -0.00283 0.00002
K1 0.00665 -0.00102 -0.00317
K2 -0.00049 0.00000 0.00022
K3 -0.00443 0.00001 0.00114
K4 0.00300 -0.00001 0.00080
K5 0.00474 -0.00005 0.00066
Mn1 -0.00197 -0.00009 0.00029
Mn2 0.03508 -0.01406 -0.01985
Mn3 0.02448 -0.00058 0.02388
Mn4 0.00076 0.00001 0.00032
Mn5 0.00001 -0.00001 -0.00218
Se1 -0.09785 0.01741 -0.00758
Se2 0.00069 -0.00060 0.00515
Se3 -0.00013 -0.00001 0.00110
Br1 -0.00089 -0.00002 -0.00189
Br2 0.00258 -0.00042 -0.00531
Br3 0.00029 0.00001 0.00149
Br4 0.00062 -0.00003 -0.00071
Br5 -0.00054 -0.00006 0.00102
Br6 0.00067 -0.00005 0.00057
Br7 0.01346 0.00033 0.00066
Br8 -0.00020 0.00000 0.00015
Br9 0.01347 -0.00077 0.00324

Se1 moved by 0.00429 0.00000 -0.01437
K1 0.00381 0.00000 -0.00495
K2 -0.00073 0.00000 0.00183
K3 -0.00161 0.00000 -0.00153
K4 0.00041 0.00000 0.00276
K5 -0.00126 0.00000 -0.00411
Mn1 0.00351 0.00000 0.00624
Mn2 0.03280 -0.00001 -0.03087
Mn3 -0.01462 0.00000 -0.02661
Mn4 0.00030 0.00000 0.00407
Mn5 0.00165 0.00000 0.00194
Se1 -0.02178 0.00000 0.06814
Se2 -0.00711 0.00000 -0.00723
Se3 -0.00232 0.00000 -0.00224
Br1 -0.00025 0.00000 -0.00276
Br2 0.00450 0.00000 -0.00370
Br3 -0.00020 0.00000 -0.00093
Br4 -0.00160 0.00000 -0.00144
Br5 -0.00027 0.00000 -0.00341
Br6 -0.00005 0.00000 -0.00299
Br7 0.00294 0.00000 0.00471
Br8 0.00056 0.00000 -0.00117
Br9 0.00130 0.00000 0.00423

Se1 moved by -0.00429 0.00000 0.01437
K1 -0.00343 0.00000 0.00410
K2 0.00056 0.00000 -0.00084
K3 0.00152 0.00000 0.00241
K4 0.00074 0.00000 -0.00340
K5 0.00056 0.00000 0.00204
Mn1 -0.00216 0.00000 -0.00211
Mn2 -0.03304 -0.00001 0.03159
Mn3 0.01424 0.00000 0.02586
Mn4 0.00012 0.00000 -0.00387
Mn5 -0.00189 0.00000 -0.00361
Se1 0.02062 0.00000 -0.06674
Se2 0.00661 0.00000 0.00533
Se3 0.00116 0.00000 0.00299
Br1 -0.00104 0.00000 0.00173
Br2 -0.00316 0.00000 0.00271
Br3 0.00042 0.00000 0.00101
Br4 0.00003 0.00000 -0.00038
Br5 0.00064 0.00000 0.00403
Br6 0.00076 0.00000 0.00146
Br7 -0.00388 0.00000 -0.00398
Br8 -0.00089 0.00000 0.00251
Br9 0.00149 0.00000 -0.00284

Se2 moved by -0.01473 0.00283 -0.00002
K1 -0.00171 -0.00001 -0.00015
K2 -0.00058 0.00000 0.00055
K3 0.00371 0.00000 -0.00118
K4 -0.00595 0.00113 0.00176
K5 0.00031 0.00001 0.00039
Mn1 -0.03520 0.00030 -0.02034
Mn2 0.00537 -0.00001 0.00410
Mn3 -0.01197 0.01416 0.01006
Mn4 0.00203 0.00000 0.00036
Mn5 -0.00064 0.00004 0.00058
Se1 -0.00135 0.00061 -0.00677
Se2 0.06721 -0.01886 0.01591
Se3 -0.00181 0.00002 -0.00199
Br1 -0.00042 0.00000 -0.00051
Br2 -0.00780 -0.00008 -0.00091
Br3 0.00024 -0.00002 -0.00072
Br4 -0.01170 0.00124 -0.00322
Br5 -0.00022 0.00001 -0.00112
Br6 0.00351 0.00104 -0.00267
Br7 -0.00109 0.00041 0.00440
Br8 -0.00116 0.00002 0.00171
Br9 -0.00079 0.00001 -0.00023

Se2 moved by 0.01473 -0.00283 0.00002
K1 0.00185 0.00001 -0.00058
K2 0.00041 0.00001 0.00043
K3 -0.00379 0.00000 0.00208
K4 0.00688 -0.00103 -0.00220
K5 -0.00090 -0.00001 -0.00236
Mn1 0.03784 -0.00021 0.02607
Mn2 -0.00508 0.00000 -0.00296
Mn3 0.01058 -0.01451 -0.01082
Mn4 -0.00161 0.00001 -0.00019
Mn5 0.00039 -0.00004 -0.00227
Se1 0.00058 -0.00060 0.00789
Se2 -0.06852 0.01907 -0.01992
Se3 0.00066 -0.00002 0.00275
Br1 -0.00087 0.00000 -0.00050
Br2 0.00898 0.00008 -0.00011
Br3 -0.00001 0.00002 0.00081
Br4 0.01030 -0.00129 0.00147
Br5 0.00060 0.00000 0.00177
Br6 -0.00279 -0.00104 0.00114
Br7 0.00016 -0.00042 -0.00371
Br8 0.00082 -0.00001 -0.00036
Br9 0.00351 -0.00001 0.00157

Se2 moved by 0.00429 0.00000 -0.01437
K1 0.00020 0.00000 0.00355
K2 -0.00109 0.00000 0.00297
K3 -0.00185 0.00000 -0.00210
K4 0.00454 0.00000 -0.00647
K5 0.00037 0.00000 0.00174
Mn1 -0.01169 0.00000 -0.01626
Mn2 0.00550 -0.00001 -0.00339
Mn3 0.01263 0.00000 -0.05228
Mn4 0.00089 0.00000 0.00308
Mn5 0.00279 0.00000 0.00299
Se1 -0.00610 0.00000 -0.00537
Se2 -0.00291 0.00000 0.08919
Se3 -0.00291 0.00000 -0.00110
Br1 -0.00072 0.00000 -0.00277
Br2 0.00058 0.00000 0.00366
Br3 -0.00001 0.00000 -0.00246
Br4 -0.00265 0.00000 0.00380
Br5 -0.00004 0.00000 -0.00222
Br6 -0.00208 0.00000 -0.01198
Br7 0.00369 0.00000 -0.00443
Br8 0.00059 0.00000 -0.00048
Br9 0.00024 0.00000 0.00032

Se2 moved by -0.00429 0.00000 0.01437
K1 -0.00005 0.00000 -0.00425
K2 0.00093 0.00000 -0.00199
K3 0.00176 0.00000 0.00295
K4 -0.00361 0.00000 0.00592
K5 -0.00097 0.00000 -0.00371
Mn1 0.01351 0.00000 0.02051
Mn2 -0.00524 -0.00001 0.00445
Mn3 -0.01358 0.00000 0.05056
Mn4 -0.00046 0.00000 -0.00290
Mn5 -0.00306 0.00000 -0.00468
Se1 0.00523 0.00000 0.00647
Se2 0.00200 0.00000 -0.09060
Se3 0.00177 0.00000 0.00186
Br1 -0.00058 0.00000 0.00176
Br2 0.00083 0.00000 -0.00467
Br3 0.00023 0.00000 0.00254
Br4 0.00101 0.00000 -0.00565
Br5 0.00042 0.00000 0.00287
Br6 0.00284 0.00000 0.01065
Br7 -0.00454 0.00000 0.00505
Br8 -0.00093 0.00000 0.00183
Br9 0.00249 0.00000 0.00103

Se3 moved by -0.01473 0.00283 -0.00002
K1 0.00084 0.00001 0.00175
K2 0.00494 0.00000 -0.00108
K3 -0.00061 0.00000 0.00095
K4 0.00381 0.00001 -0.00156
K5 -0.00297 0.00000 -0.00034
Mn1 -0.01216 -0.00001 -0.00610
Mn2 0.00055 -0.00001 0.00088
Mn3 -0.00035 0.00001 0.00153
Mn4 -0.02922 -0.00001 -0.01575
Mn5 -0.03189 0.01862 0.02189
Se1 -0.00085 0.00000 -0.00134
Se2 -0.00149 0.00002 -0.00372
Se3 0.09602 -0.02285 0.01473
Br1 -0.00347 0.00003 -0.00235
Br2 0.00061 0.00000 -0.00005
Br3 -0.00140 0.00037 0.00434
Br4 0.00236 0.00112 -0.00359
Br5 0.00154 0.00110 -0.01011
Br6 -0.01627 0.00090 -0.00364
Br7 -0.00042 -0.00001 -0.00075
Br8 -0.01139 0.00070 0.00362
Br9 0.00182 0.00000 0.00068

Se3 moved by 0.01473 -0.00283 0.00002
K1 -0.00070 -0.00001 -0.00246
K2 -0.00512 0.00000 0.00205
K3 0.00053 0.00001 -0.00008
K4 -0.00266 -0.00001 0.00094
K5 0.00239 0.00000 -0.00162
Mn1 0.01311 -0.00002 0.00951
Mn2 -0.00030 -0.00001 0.00018
Mn3 -0.00070 0.00000 -0.00251
Mn4 0.03165 0.00012 0.01731
Mn5 0.03204 -0.01752 -0.02312
Se1 0.00002 -0.00001 0.00250
Se2 0.00098 -0.00002 0.00181
Se3 -0.09903 0.02166 -0.01517
Br1 0.00219 -0.00003 0.00135
Br2 0.00076 0.00000 -0.00097
Br3 0.00164 -0.00036 -0.00426
Br4 -0.00394 -0.00111 0.00186
Br5 -0.00126 -0.00112 0.01081
Br6 0.01674 -0.00084 0.00206
Br7 -0.00049 0.00001 0.00144
Br8 0.01124 -0.00073 -0.00230
Br9 0.00091 0.00000 0.00067

Se3 moved by 0.00429 0.00000 -0.01437
K1 0.00080 0.00000 0.00167
K2 -0.00134 0.00000 -0.00171
K3 -0.00100 0.00000 0.00255
K4 0.00059 0.00000 -0.00060
K5 -0.00058 0.00000 0.00253
Mn1 -0.00391 0.00000 -0.01148
Mn2 0.00055 -0.00001 0.00249
Mn3 0.00065 0.00000 0.00194
Mn4 -0.00693 0.00000 -0.01213
Mn5 0.03153 0.00000 -0.04367
Se1 -0.00098 0.00000 -0.00168
Se2 -0.00222 0.00000 -0.00232
Se3 -0.01395 0.00000 0.08380
Br1 -0.00149 0.00000 0.00019
Br2 0.00103 0.00000 -0.00142
Br3 0.00404 0.00000 -0.00249
Br4 -0.00195 0.00000 -0.01252
Br5 -0.00631 0.00000 -0.00954
Br6 -0.00127 0.00000 0.00373
Br7 -0.00065 0.00000 -0.00139
Br8 0.00213 0.00000 0.00306
Br9 0.00127 0.00000 -0.00103

Se3 moved by -0.00429 0.00000 0.01437
K1 -0.00065 0.00000 -0.00237
K2 0.00118 0.00000 0.00269
K3 0.00090 0.00000 -0.00167
K4 0.00058 0.00000 -0.00005
K5 -0.00001 0.00000 -0.00450
Mn1 0.00470 0.00000 0.01521
Mn2 -0.00029 -0.00001 -0.00143
Mn3 -0.00169 0.00000 -0.00291
Mn4 0.00730 0.00000 0.01218
Mn5 -0.03239 0.00000 0.04187
Se1 0.00015 0.00000 0.00284
Se2 0.00168 0.00000 0.00041
Se3 0.01401 0.00000 -0.08239
Br1 0.00019 0.00000 -0.00122
Br2 0.00035 0.00000 0.00041
Br3 -0.00386 0.00000 0.00261
Br4 0.00035 0.00000 0.01048
Br5 0.00681 0.00000 0.01029
Br6 0.00200 0.00000 -0.00520
Br7 -0.00027 0.00000 0.00206
Br8 -0.00251 0.00000 -0.00167
Br9 0.00146 0.00000 0.00237

Br1 moved by -0.01473 0.00283 -0.00002
K1 -0.00334 0.00147 0.00370
K2 -0.00936 0.00210 0.00598
K3 0.00026 0.00000 0.00090
K4 -0.00010 -0.00001 -0.00015
K5 0.00193 -0.00001 -0.00171
Mn1 0.00221 0.00000 0.00251
Mn2 0.00043 -0.00001 0.00079
Mn3 -0.00142 0.00000 -0.00009
Mn4 -0.02302 0.00004 -0.01654
Mn5 0.00495 0.00004 -0.00101
Se1 -0.00017 0.00001 0.00105
Se2 -0.00004 0.00000 -0.00097
Se3 -0.00339 0.00003 -0.00133
Br1 0.05421 -0.00610 0.01054
Br2 0.00067 0.00000 -0.00090
Br3 -0.00744 -0.00002 0.00138
Br4 -0.00091 0.00000 -0.00136
Br5 -0.01747 0.00139 0.00075
Br6 -0.00148 0.00003 0.00033
Br7 0.00004 0.00001 -0.00090
Br8 0.00261 0.00103 -0.00353
Br9 0.00083 0.00000 0.00053

Br1 moved by 0.01473 -0.00283 0.00002
K1 0.00353 -0.00142 -0.00440
K2 0.00951 -0.00228 -0.00530
K3 -0.00035 0.00000 -0.00003
K4 0.00127 0.00001 -0.00050
K5 -0.00253 0.00000 -0.00027
Mn1 -0.00088 0.00000 0.00161
Mn2 -0.00018 0.00000 0.00027
Mn3 0.00037 0.00000 -0.00088
Mn4 0.02232 -0.00011 0.01545
Mn5 -0.00521 -0.00004 -0.00064
Se1 -0.00065 -0.00002 0.00010
Se2 -0.00049 0.00000 -0.00095
Se3 0.00227 -0.00003 0.00209
Br1 -0.05455 0.00621 -0.01002
Br2 0.00070 0.00000 -0.00012
Br3 0.00782 0.00002 -0.00132
Br4 -0.00065 0.00000 -0.00046
Br5 0.01747 -0.00130 -0.00010
Br6 0.00220 -0.00003 -0.00186
Br7 -0.00096 -0.00001 0.00157
Br8 -0.00292 -0.00101 0.00492
Br9 0.00191 0.00000 0.00083

Br1 moved by 0.00429 0.00000 -0.01437
K1 0.00235 0.00000 -0.01012
K2 0.01027 0.00000 -0.01002
K3 0.00057 0.00000 0.00150
K4 -0.00037 0.00000 0.00206
K5 -0.00093 0.00000 -0.00175
Mn1 0.00055 0.00000 0.00430
Mn2 -0.00101 -0.00001 0.00216
Mn3 -0.00126 0.00000 0.00213
Mn4 -0.00662 0.00000 -0.01697
Mn5 -0.00122 0.00000 -0.00300
Se1 0.00085 0.00000 -0.00140
Se2 -0.00033 0.00000 -0.00321
Se3 -0.00154 0.00000 0.00106
Br1 -0.00643 0.00000 0.04237
Br2 0.00109 0.00000 -0.00225
Br3 0.00124 0.00000 0.00149
Br4 -0.00064 0.00000 -0.00188
Br5 0.00407 0.00000 0.00548
Br6 0.00157 0.00000 -0.00178
Br7 -0.00054 0.00000 -0.00241
Br8 -0.00305 0.00000 -0.00847
Br9 0.00141 0.00000 0.00069

Br1 moved by -0.00429 0.00000 0.01437
K1 -0.00233 0.00000 0.00995
K2 -0.01004 0.00000 0.01085
K3 -0.00067 0.00000 -0.00063
K4 0.00153 0.00000 -0.00271
K5 0.00034 0.00000 -0.00019
Mn1 0.00077 0.00000 -0.00022
Mn2 0.00127 -0.00001 -0.00110
Mn3 0.00022 0.00000 -0.00313
Mn4 0.00659 0.00000 0.01697
Mn5 0.00095 0.00000 0.00129
Se1 -0.00170 0.00000 0.00257
Se2 -0.00019 0.00000 0.00132
Se3 0.00042 0.00000 -0.00027
Br1 0.00535 0.00000 -0.04343
Br2 0.00029 0.00000 0.00124
Br3 -0.00103 0.00000 -0.00141
Br4 -0.00092 0.00000 0.00007
Br5 -0.00360 0.00000 -0.00489
Br6 -0.00085 0.00000 0.00027
Br7 -0.00036 0.00000 0.00313
Br8 0.00264 0.00000 0.00967
Br9 0.00132 0.00000 0.00065

Br2 moved by -0.01473 0.00283 -0.00002
K1 0.00095 0.00000 -0.00089
K2 -0.00008 0.00000 0.00065
K3 -0.00338 0.00079 -0.00141
K4 -0.01113 0.00263 -0.01036
K5 -0.00118 0.00000 -0.00122
Mn1 0.00390 0.00001 0.00275
Mn2 -0.02088 0.00032 0.02768
Mn3 0.00179 0.00000 -0.00098
Mn4 0.00023 0.00001 -0.00050
Mn5 0.00009 0.00000 -0.00080
Se1 -0.00232 0.00042 0.00392
Se2 -0.00858 -0.00007 -0.00357
Se3 -0.00064 0.00000 0.00071
Br1 -0.00066 0.00000 -0.00011
Br2 0.05106 -0.00355 -0.01518
Br3 0.00008 0.00000 -0.00026
Br4 -0.01076 -0.00017 0.00262
Br5 0.00033 0.00000 0.00075
Br6 -0.00041 -0.00001 -0.00104
Br7 -0.00226 0.00002 0.00028
Br8 0.00019 -0.00004 0.00118
Br9 0.00367 -0.00035 -0.00420

Br2 moved by 0.01473 -0.00283 0.00002
K1 -0.00080 0.00000 0.00019
K2 -0.00008 0.00000 0.00033
K3 0.00305 -0.00071 0.00213
K4 0.01244 -0.00282 0.01006
K5 0.00059 0.00000 -0.00076
Mn1 -0.00255 -0.00001 0.00134
Mn2 0.02132 -0.00025 -0.02763
Mn3 -0.00281 0.00000 0.00002
Mn4 0.00018 0.00000 0.00068
Mn5 -0.00034 0.00000 -0.00089
Se1 0.00147 -0.00044 -0.00278
Se2 0.00819 0.00008 0.00168
Se3 -0.00049 0.00000 0.00007
Br1 -0.00063 0.00000 -0.00091
Br2 -0.04974 0.00361 0.01486
Br3 0.00015 0.00000 0.00035
Br4 0.00892 0.00016 -0.00433
Br5 0.00006 0.00000 -0.00010
Br6 0.00111 0.00001 -0.00046
Br7 0.00134 -0.00001 0.00040
Br8 -0.00051 0.00004 0.00015
Br9 -0.00087 0.00035 0.00559

Br2 moved by 0.00429 0.00000 -0.01437
K1 -0.00103 0.00000 0.00126
K2 0.00068 0.00000 0.00153
K3 -0.00233 0.00000 -0.00479
K4 -0.00336 0.00000 -0.00601
K5 -0.00057 0.00000 0.00159
Mn1 -0.00121 0.00000 0.00176
Mn2 0.03410 -0.00001 -0.05665
Mn3 -0.00304 0.00000 -0.00515
Mn4 -0.00152 0.00000 0.00357
Mn5 -0.00062 0.00000 0.00111
Se1 0.00485 0.00000 -0.00222
Se2 0.00176 0.00000 0.00385
Se3 -0.00010 0.00000 -0.00049
Br1 -0.00102 0.00000 -0.00248
Br2 -0.02998 0.00000 0.08568
Br3 0.00034 0.00000 -0.00173
Br4 0.00528 0.00000 -0.00217
Br5 0.00075 0.00000 -0.00174
Br6 -0.00018 0.00000 -0.00107
Br7 0.00013 0.00000 0.00150
Br8 0.00095 0.00000 -0.00472
Br9 -0.00386 0.00000 -0.01261

Br2 moved by -0.00429 0.00000 0.01437
K1 0.00118 0.00000 -0.00197
K2 -0.00085 0.00000 -0.00054
K3 0.00221 0.00000 0.00569
K4 0.00463 0.00000 0.00538
K5 -0.00002 0.00000 -0.00356
Mn1 0.00255 0.00000 0.00237
Mn2 -0.03142 -0.00001 0.05411
Mn3 0.00200 0.00000 0.00416
Mn4 0.00197 0.00000 -0.00340
Mn5 0.00037 0.00000 -0.00279
Se1 -0.00565 0.00000 0.00335
Se2 -0.00233 0.00000 -0.00577
Se3 -0.00105 0.00000 0.00125
Br1 -0.00027 0.00000 0.00147
Br2 0.02904 0.00000 -0.08291
Br3 -0.00011 0.00000 0.00182
Br4 -0.00693 0.00000 0.00034
Br5 -0.00038 0.00000 0.00239
Br6 0.00089 0.00000 -0.00045
Br7 -0.00102 0.00000 -0.00082
Br8 -0.00128 0.00000 0.00621
Br9 0.00648 0.00000 0.01367

Br3 moved by -0.01473 0.00283 -0.00002
K1 0.00146 0.00000 -0.00059
K2 -0.00863 0.00216 -0.00566
K3 -0.00007 0.00000 -0.00008
K4 0.00084 0.00000 -0.00013
K5 -0.01098 0.00170 -0.00738
Mn1 -0.00191 0.00002 0.00120
Mn2 -0.00031 -0.00001 0.00038
Mn3 -0.00016 0.00000 -0.00082
Mn4 0.00521 0.00001 0.00052
Mn5 -0.02798 0.00037 0.02813
Se1 -0.00060 -0.00001 0.00021
Se2 -0.00014 -0.00002 -0.00104
Se3 -0.00210 0.00036 0.00396
Br1 -0.00835 -0.00003 -0.00163
Br2 0.00065 0.00000 -0.00029
Br3 0.06090 -0.00412 -0.01472
Br4 -0.00045 0.00002 -0.00029
Br5 -0.01122 -0.00015 0.00035
Br6 0.00363 -0.00023 -0.00353
Br7 -0.00067 0.00000 0.00087
Br8 -0.00180 0.00000 0.00067
Br9 0.00269 -0.00008 -0.00013

Br3 moved by 0.01473 -0.00283 0.00002
K1 -0.00131 0.00000 -0.00014
K2 0.00818 -0.00198 0.00636
K3 -0.00002 0.00000 0.00096
K4 0.00031 0.00000 -0.00050
K5 0.01059 -0.00186 0.00571
Mn1 0.00325 -0.00003 0.00290
Mn2 0.00058 0.00000 0.00068
Mn3 -0.00087 0.00000 -0.00017
Mn4 -0.00475 0.00000 -0.00030
Mn5 0.02849 -0.00028 -0.03131
Se1 -0.00024 0.00001 0.00095
Se2 -0.00039 0.00002 -0.00086
Se3 0.00094 -0.00037 -0.00321
Br1 0.00690 0.00002 0.00059
Br2 0.00073 0.00000 -0.00073
Br3 -0.06150 0.00401 0.01630
Br4 -0.00112 -0.00002 -0.00152
Br5 0.01187 0.00017 0.00029
Br6 -0.00287 0.00023 0.00208
Br7 -0.00025 0.00000 -0.00019
Br8 0.00147 0.00000 0.00067
Br9 0.00003 0.00008 0.00143

Br3 moved by 0.00429 0.00000 -0.01437
K1 -0.00090 0.00000 -0.00044
K2 -0.00584 0.00000 -0.00675
K3 -0.00086 0.00000 0.00229
K4 0.00142 0.00000 0.00068
K5 -0.00149 0.00000 -0.00451
Mn1 0.00098 0.00000 0.00552
Mn2 0.00280 -0.00001 0.00274
Mn3 -0.00056 0.00000 0.00202
Mn4 -0.00382 0.00000 -0.00367
Mn5 0.03920 0.00000 -0.05061
Se1 -0.00177 0.00000 -0.00070
Se2 -0.00104 0.00000 -0.00365
Se3 0.00410 0.00000 -0.00196
Br1 0.00289 0.00000 0.00165
Br2 0.00040 0.00000 -0.00243
Br3 -0.03435 0.00000 0.07811
Br4 -0.00047 0.00000 -0.00243
Br5 0.00387 0.00000 0.00394
Br6 -0.00336 0.00000 -0.01218
Br7 0.00013 0.00000 -0.00077
Br8 0.00059 0.00000 0.00116
Br9 -0.00190 0.00000 -0.00803

Br3 moved by -0.00429 0.00000 0.01437
K1 0.00106 0.00000 -0.00025
K2 0.00562 0.00000 0.00781
K3 0.00078 0.00000 -0.00142
K4 -0.00027 0.00000 -0.00133
K5 0.00094 0.00000 0.00255
Mn1 0.00035 0.00000 -0.00143
Mn2 -0.00257 -0.00001 -0.00169
Mn3 -0.00047 0.00000 -0.00300
Mn4 0.00424 0.00000 0.00382
Mn5 -0.03674 0.00000 0.04612
Se1 0.00094 0.00000 0.00186
Se2 0.00052 0.00000 0.00175
Se3 -0.00519 0.00000 0.00271
Br1 -0.00418 0.00000 -0.00269
Br2 0.00098 0.00000 0.00143
Br3 0.03187 0.00000 -0.07522
Br4 -0.00109 0.00000 0.00062
Br5 -0.00352 0.00000 -0.00329
Br6 0.00398 0.00000 0.01039
Br7 -0.00104 0.00000 0.00145
Br8 -0.00092 0.00000 0.00019
Br9 0.00472 0.00000 0.00961

Br4 moved by -0.01473 0.00283 -0.00002
K1 -0.00021 0.00000 -0.00042
K2 0.00026 0.00000 -0.00014
K3 -0.00071 0.00087 0.00146
K4 0.00269 -0.00001 -0.00012
K5 -0.00005 0.00000 -0.00124
Mn1 -0.02454 0.00571 0.01875
Mn2 0.00298 -0.00001 -0.00050
Mn3 -0.00282 -0.00006 0.00337
Mn4 -0.00008 0.00005 0.00042
Mn5 -0.00146 -0.00009 -0.00150
Se1 -0.00181 0.00003 -0.00068
Se2 -0.01134 0.00129 -0.00613
Se3 0.00256 0.00111 0.00009
Br1 -0.00078 0.00000 -0.00040
Br2 -0.00901 -0.00016 0.00276
Br3 0.00045 0.00002 0.00045
Br4 0.04584 -0.00870 -0.02193
Br5 0.00010 0.00009 0.00040
Br6 -0.00365 -0.00009 0.00436
Br7 0.00142 -0.00010 -0.00091
Br8 -0.00030 0.00000 0.00056
Br9 0.00045 0.00003 0.00137

Br4 moved by 0.01473 -0.00283 0.00002
K1 0.00035 0.00000 -0.00028
K2 -0.00042 0.00000 0.00112
K3 0.00065 -0.00093 -0.00064
K4 -0.00155 0.00001 -0.00053
K5 -0.00054 0.00000 -0.00071
Mn1 0.02562 -0.00506 -0.01402
Mn2 -0.00273 0.00000 0.00159
Mn3 0.00171 0.00005 -0.00439
Mn4 0.00052 -0.00004 -0.00025
Mn5 0.00119 0.00008 -0.00017
Se1 0.00099 -0.00003 0.00183
Se2 0.01065 -0.00123 0.00417
Se3 -0.00373 -0.00112 0.00060
Br1 -0.00051 0.00000 -0.00061
Br2 0.01067 0.00017 -0.00388
Br3 -0.00022 -0.00002 -0.00038
Br4 -0.04712 0.00805 0.01969
Br5 0.00028 -0.00008 0.00023
Br6 0.00427 0.00008 -0.00578
Br7 -0.00232 0.00010 0.00162
Br8 -0.00004 0.00000 0.00080
Br9 0.00228 -0.00003 -0.00003

Br4 moved by 0.00429 0.00000 -0.01437
K1 0.00094 0.00000 0.00148
K2 -0.00069 0.00000 0.00131
K3 0.00298 0.00000 -0.00586
K4 -0.00061 0.00000 -0.00224
K5 -0.00063 0.00000 0.00100
Mn1 0.02105 0.00000 -0.01716
Mn2 -0.00156 -0.00001 0.00150
Mn3 0.00394 0.00000 -0.00176
Mn4 0.00364 0.00000 0.00076
Mn5 -0.00136 0.00000 0.00096
Se1 -0.00020 0.00000 0.00037
Se2 0.00069 0.00000 0.00462
Se3 -0.00410 0.00000 -0.01174
Br1 -0.00104 0.00000 -0.00165
Br2 0.00700 0.00000 -0.00171
Br3 0.00062 0.00000 -0.00143
Br4 -0.03451 0.00000 0.04396
Br5 -0.00063 0.00000 -0.00183
Br6 0.00680 0.00000 -0.00531
Br7 -0.00385 0.00000 -0.00591
Br8 -0.00075 0.00000 0.00133
Br9 0.00227 0.00000 -0.00068

Br4 moved by -0.00429 0.00000 0.01437
K1 -0.00079 0.00000 -0.00218
K2 0.00053 0.00000 -0.00032
K3 -0.00287 0.00000 0.00639
K4 0.00176 0.00000 0.00160
K5 0.00003 0.00000 -0.00296
Mn1 -0.02034 0.00000 0.02134
Mn2 0.00179 -0.00001 -0.00044
Mn3 -0.00494 0.00000 0.00073
Mn4 -0.00321 0.00000 -0.00057
Mn5 0.00110 0.00000 -0.00260
Se1 -0.00063 0.00000 0.00081
Se2 -0.00113 0.00000 -0.00647
Se3 0.00301 0.00000 0.01270
Br1 -0.00025 0.00000 0.00063
Br2 -0.00552 0.00000 0.00071
Br3 -0.00039 0.00000 0.00150
Br4 0.03333 0.00000 -0.04573
Br5 0.00101 0.00000 0.00248
Br6 -0.00624 0.00000 0.00391
Br7 0.00286 0.00000 0.00642
Br8 0.00041 0.00000 0.00001
Br9 0.00047 0.00000 0.00202

Br5 moved by -0.01473 0.00283 -0.00002
K1 -0.00232 0.00003 -0.00035
K2 0.00302 0.00000 0.00022
K3 0.00008 0.00000 0.00043
K4 0.00131 0.00000 -0.00115
K5 -0.00797 0.00147 0.00439
Mn1 0.00201 0.00010 0.00296
Mn2 -0.00051 -0.00001 -0.00008
Mn3 -0.00072 0.00001 -0.00003
Mn4 -0.00629 0.00040 -0.00081
Mn5 -0.00357 0.00010 -0.00188
Se1 0.00032 0.00006 0.00032
Se2 -0.00067 0.00001 -0.00132
Se3 0.00087 0.00112 -0.00593
Br1 -0.01793 0.00130 -0.00178
Br2 0.00082 0.00000 0.00011
Br3 -0.01159 -0.00017 0.00039
Br4 -0.00087 0.00008 -0.00178
Br5 0.04799 -0.00448 0.00018
Br6 -0.00130 0.00006 -0.00160
Br7 -0.00065 0.00000 -0.00047
Br8 -0.00352 -0.00013 0.00638
Br9 0.00149 0.00004 0.00179

Br5 moved by 0.01473 -0.00283 0.00002
K1 0.00258 -0.00002 -0.00024
K2 -0.00317 0.00000 0.00078
K3 -0.00017 0.00000 0.00044
K4 -0.00015 0.00000 0.00051
K5 0.00720 -0.00135 -0.00613
Mn1 -0.00069 -0.00010 0.00114
Mn2 0.00075 0.00000 0.00114
Mn3 -0.00031 -0.00001 -0.00096
Mn4 0.00675 -0.00053 0.00078
Mn5 0.00291 -0.00012 -0.00019
Se1 -0.00115 -0.00007 0.00083
Se2 0.00014 0.00000 -0.00059
Se3 -0.00192 -0.00110 0.00672
Br1 0.01701 -0.00139 0.00078
Br2 0.00056 0.00000 -0.00113
Br3 0.01150 0.00015 -0.00030
Br4 -0.00070 -0.00008 -0.00003
Br5 -0.04737 0.00457 0.00075
Br6 0.00203 -0.00006 0.00007
Br7 -0.00026 0.00000 0.00116
Br8 0.00321 0.00014 -0.00510
Br9 0.00124 -0.00004 -0.00043

Br5 moved by 0.00429 0.00000 -0.01437
K1 0.00125 0.00000 -0.00141
K2 -0.00097 0.00000 -0.00103
K3 -0.00060 0.00000 0.00198
K4 0.00018 0.00000 0.00157
K5 0.00476 0.00000 -0.00646
Mn1 0.00352 0.00000 0.00653
Mn2 -0.00047 -0.00001 0.00362
Mn3 0.00099 0.00000 0.00222
Mn4 0.00570 0.00000 -0.01468
Mn5 -0.00151 0.00000 -0.01127
Se1 -0.00129 0.00000 -0.00325
Se2 -0.00155 0.00000 -0.00380
Se3 -0.01122 0.00000 -0.01078
Br1 0.00482 0.00000 0.00518
Br2 0.00106 0.00000 -0.00263
Br3 0.00352 0.00000 0.00354
Br4 -0.00067 0.00000 -0.00278
Br5 -0.01403 0.00000 0.04284
Br6 -0.00142 0.00000 -0.00115
Br7 -0.00067 0.00000 -0.00053
Br8 0.00653 0.00000 -0.00651
Br9 0.00206 0.00000 -0.00120

Br5 moved by -0.00429 0.00000 0.01437
K1 -0.00107 0.00000 0.00076
K2 0.00081 0.00000 0.00200
K3 0.00051 0.00000 -0.00111
K4 0.00098 0.00000 -0.00222
K5 -0.00566 0.00000 0.00472
Mn1 -0.00221 0.00000 -0.00245
Mn2 0.00073 -0.00001 -0.00258
Mn3 -0.00205 0.00000 -0.00321
Mn4 -0.00485 0.00000 0.01431
Mn5 0.00102 0.00000 0.00948
Se1 0.00047 0.00000 0.00444
Se2 0.00103 0.00000 0.00191
Se3 0.00997 0.00000 0.01147
Br1 -0.00618 0.00000 -0.00618
Br2 0.00031 0.00000 0.00162
Br3 -0.00325 0.00000 -0.00350
Br4 -0.00089 0.00000 0.00097
Br5 0.01445 0.00000 -0.04151
Br6 0.00214 0.00000 -0.00035
Br7 -0.00024 0.00000 0.00121
Br8 -0.00669 0.00000 0.00765
Br9 0.00066 0.00000 0.00256

Br6 moved by -0.01473 0.00283 -0.00002
K1 0.00042 0.00000 -0.00030
K2 -0.00246 0.00118 0.00163
K3 0.00037 0.00000 -0.00023
K4 -0.00560 -0.00009 -0.00415
K5 -0.00058 0.00000 -0.00026
Mn1 -0.00798 -0.00041 0.00310
Mn2 0.00023 0.00000 0.00095
Mn3 -0.00090 -0.00013 0.00003
Mn4 0.00725 0.00011 0.00111
Mn5 -0.01329 0.00025 -0.00433
Se1 -0.00073 0.00005 0.00007
Se2 0.00290 0.00105 -0.00251
Se3 -0.01695 0.00085 -0.00617
Br1 -0.00248 0.00003 0.00019
Br2 -0.00007 -0.00001 -0.00130
Br3 0.00336 -0.00023 -0.00281
Br4 -0.00470 -0.00008 0.00453
Br5 -0.00148 0.00006 -0.00199
Br6 0.04611 -0.00275 0.00910
Br7 0.00008 0.00002 0.00030
Br8 -0.00466 0.00011 0.00265
Br9 0.00117 0.00001 0.00038

Br6 moved by 0.01473 -0.00283 0.00002
K1 -0.00027 0.00000 -0.00042
K2 0.00224 -0.00110 -0.00055
K3 -0.00045 0.00000 0.00111
K4 0.00636 0.00007 0.00321
K5 -0.00001 0.00000 -0.00170
Mn1 0.00951 0.00031 0.00074
Mn2 0.00001 -0.00001 0.00012
Mn3 -0.00013 0.00013 -0.00103
Mn4 -0.00680 -0.00010 -0.00096
Mn5 0.01382 -0.00023 0.00333
Se1 -0.00010 -0.00005 0.00110
Se2 -0.00339 -0.00103 0.00069
Se3 0.01605 -0.00090 0.00702
Br1 0.00119 -0.00003 -0.00119
Br2 0.00145 0.00001 0.00026
Br3 -0.00315 0.00023 0.00281
Br4 0.00322 0.00009 -0.00645
Br5 0.00185 -0.00006 0.00265
Br6 -0.04626 0.00281 -0.01081
Br7 -0.00100 -0.00002 0.00039
Br8 0.00430 -0.00011 -0.00128
Br9 0.00156 0.00000 0.00096

Br6 moved by 0.00429 0.00000 -0.01437
K1 -0.00030 0.00000 0.00173
K2 0.00358 0.00000 -0.00753
K3 -0.00073 0.00000 0.00161
K4 -0.00269 0.00000 -0.00485
K5 0.00107 0.00000 0.00097
Mn1 0.00108 0.00000 -0.00463
Mn2 0.00231 -0.00001 0.00177
Mn3 -0.00151 0.00000 0.00226
Mn4 -0.00185 0.00000 -0.00033
Mn5 0.00107 0.00000 -0.00611
Se1 -0.00162 0.00000 -0.00189
Se2 -0.00305 0.00000 -0.01245
Se3 0.00140 0.00000 0.00592
Br1 0.00095 0.00000 -0.00142
Br2 0.00063 0.00000 -0.00067
Br3 -0.00351 0.00000 -0.01110
Br4 0.00541 0.00000 -0.00571
Br5 -0.00014 0.00000 0.00034
Br6 -0.00359 0.00000 0.04346
Br7 0.00016 0.00000 -0.00125
Br8 0.00075 0.00000 0.00103
Br9 0.00058 0.00000 -0.00116

Br6 moved by -0.00429 0.00000 0.01437
K1 0.00045 0.00000 -0.00243
K2 -0.00400 0.00000 0.00890
K3 0.00063 0.00000 -0.00074
K4 0.00380 0.00000 0.00421
K5 -0.00168 0.00000 -0.00293
Mn1 0.00057 0.00000 0.00847
Mn2 -0.00205 -0.00001 -0.00071
Mn3 0.00046 0.00000 -0.00325
Mn4 0.00230 0.00000 0.00055
Mn5 -0.00118 0.00000 0.00451
Se1 0.00078 0.00000 0.00304
Se2 0.00246 0.00000 0.01035
Se3 -0.00264 0.00000 -0.00519
Br1 -0.00226 0.00000 0.00039
Br2 0.00075 0.00000 -0.00033
Br3 0.00382 0.00000 0.01147
Br4 -0.00680 0.00000 0.00376
Br5 0.00052 0.00000 0.00028
Br6 0.00406 0.00000 -0.04511
Br7 -0.00107 0.00000 0.00193
Br8 -0.00109 0.00000 0.00031
Br9 0.00215 0.00000 0.00251

Br7 moved by -0.01473 0.00283 -0.00002
K1 -0.00877 0.00157 -0.00672
K2 -0.00017 0.00000 -0.00008
K3 -0.00460 0.00113 -0.00208
K4 0.00162 0.00000 -0.00082
K5 0.00095 -0.00001 -0.00093
Mn1 -0.00262 0.00000 0.00141
Mn2 0.00490 0.00002 0.00026
Mn3 -0.03629 0.00032 0.02712
Mn4 0.00020 0.00000 0.00000
Mn5 -0.00012 0.00000 -0.00138
Se1 -0.01432 -0.00033 -0.00003
Se2 -0.00088 0.00042 0.00307
Se3 -0.00054 -0.00001 0.00020
Br1 -0.00014 0.00001 -0.00045
Br2 -0.00111 0.00001 -0.00045
Br3 -0.00010 0.00000 0.00057
Br4 0.00108 -0.00010 -0.00381
Br5 0.00000 0.00000 0.00004
Br6 0.00090 0.00002 0.00003
Br7 0.07125 -0.00296 -0.01839
Br8 -0.00031 0.00000 0.00086
Br9 -0.01091 -0.00012 0.00157

Br7 moved by 0.01473 -0.00283 0.00002
K1 0.00879 -0.00146 0.00578
K2 0.00001 0.00000 0.00107
K3 0.00478 -0.00124 0.00316
K4 -0.00047 0.00000 0.00017
K5 -0.00155 0.00000 -0.00102
Mn1 0.00396 0.00000 0.00270
Mn2 -0.00469 -0.00003 0.00076
Mn3 0.03369 -0.00042 -0.02642
Mn4 0.00021 0.00001 0.00017
Mn5 -0.00014 0.00000 -0.00030
Se1 0.01324 0.00031 0.00119
Se2 0.00037 -0.00041 -0.00498
Se3 -0.00060 0.00001 0.00057
Br1 -0.00114 -0.00001 -0.00055
Br2 0.00249 -0.00001 -0.00056
Br3 0.00032 0.00000 -0.00050
Br4 -0.00266 0.00010 0.00198
Br5 0.00039 0.00001 0.00060
Br6 -0.00018 -0.00002 -0.00154
Br7 -0.07077 0.00305 0.01748
Br8 -0.00002 0.00000 0.00049
Br9 0.01396 0.00013 -0.00029

Br7 moved by 0.00429 0.00000 -0.01437
K1 -0.00114 0.00000 -0.00483
K2 -0.00087 0.00000 0.00222
K3 -0.00344 0.00000 -0.00487
K4 -0.00093 0.00000 0.00063
K5 -0.00100 0.00000 -0.00085
Mn1 0.00197 0.00000 0.00576
Mn2 -0.00259 -0.00001 -0.00188
Mn3 0.03250 0.00000 -0.03394
Mn4 0.00242 0.00000 0.00251
Mn5 0.00009 0.00000 0.00151
Se1 0.00333 0.00000 0.00502
Se2 0.00386 0.00000 -0.00566
Se3 -0.00165 0.00000 -0.00161
Br1 -0.00200 0.00000 -0.00367
Br2 0.00115 0.00000 0.00061
Br3 0.00069 0.00000 -0.00107
Br4 -0.00253 0.00000 -0.00654
Br5 -0.00055 0.00000 -0.00070
Br6 0.00016 0.00000 -0.00259
Br7 -0.03756 0.00000 0.04886
Br8 0.00000 0.00000 -0.00054
Br9 0.00808 0.00000 0.00164

Br7 moved by -0.00429 0.00000 0.01437
K1 0.00119 0.00000 0.00406
K2 0.00070 0.00000 -0.00123
K3 0.00339 0.00000 0.00570
K4 0.00209 0.00000 -0.00126
K5 0.00040 0.00000 -0.00113
Mn1 -0.00064 0.00000 -0.00164
Mn2 0.00284 -0.00001 0.00295
Mn3 -0.03595 0.00000 0.03453
Mn4 -0.00198 0.00000 -0.00232
Mn5 -0.00035 0.00000 -0.00318
Se1 -0.00409 0.00000 -0.00385
Se2 -0.00444 0.00000 0.00380
Se3 0.00050 0.00000 0.00237
Br1 0.00069 0.00000 0.00262
Br2 0.00022 0.00000 -0.00164
Br3 -0.00046 0.00000 0.00115
Br4 0.00102 0.00000 0.00485
Br5 0.00092 0.00000 0.00135
Br6 0.00056 0.00000 0.00107
Br7 0.03900 0.00000 -0.04985
Br8 -0.00034 0.00000 0.00188
Br9 -0.00528 0.00000 -0.00025

Br8 moved by -0.01473 0.00283 -0.00002
K1 -0.00040 0.00000 -0.00073
K2 -0.00545 0.00006 -0.00238
K3 -0.00035 0.00000 0.00039
K4 -0.00060 0.00053 0.00039
K5 0.00037 0.00000 -0.00190
Mn1 0.00338 0.00002 0.00443
Mn2 0.00048 -0.00002 -0.00051
Mn3 -0.00043 0.00000 -0.00098
Mn4 -0.01177 0.00271 0.00839
Mn5 0.00307 -0.00007 -0.00171
Se1 -0.00039 -0.00001 0.00133
Se2 -0.00125 0.00002 -0.00048
Se3 -0.01195 0.00073 -0.00060
Br1 0.00209 0.00101 -0.00264
Br2 0.00103 -0.00004 0.00074
Br3 -0.00152 0.00000 0.00033
Br4 -0.00091 0.00000 -0.00154
Br5 -0.00319 -0.00013 0.00612
Br6 -0.00411 0.00011 -0.00115
Br7 -0.00060 0.00000 0.00046
Br8 0.03108 -0.00494 -0.00928
Br9 0.00140 0.00000 0.00133

Br8 moved by 0.01473 -0.00283 0.00002
K1 0.00054 0.00000 0.00004
K2 0.00567 -0.00005 0.00363
K3 0.00026 0.00000 0.00049
K4 0.00179 -0.00058 -0.00110
K5 -0.00096 0.00000 -0.00006
Mn1 -0.00207 -0.00002 -0.00031
Mn2 -0.00022 0.00000 0.00157
Mn3 -0.00061 0.00000 0.00001
Mn4 0.01211 -0.00237 -0.00782
Mn5 -0.00336 0.00006 0.00001
Se1 -0.00045 0.00000 -0.00018
Se2 0.00072 -0.00001 -0.00144
Se3 0.01067 -0.00070 0.00139
Br1 -0.00343 -0.00103 0.00157
Br2 0.00033 0.00004 -0.00174
Br3 0.00175 0.00000 -0.00024
Br4 -0.00065 0.00000 -0.00028
Br5 0.00355 0.00013 -0.00540
Br6 0.00485 -0.00011 -0.00037
Br7 -0.00031 0.00000 0.00021
Br8 -0.03152 0.00463 0.01001
Br9 0.00133 0.00000 0.00001

Br8 moved by 0.00429 0.00000 -0.01437
K1 -0.00015 0.00000 0.00197
K2 -0.00273 0.00000 -0.00427
K3 0.00079 0.00000 0.00124
K4 0.00195 0.00000 -0.00307
K5 -0.00112 0.00000 0.00053
Mn1 -0.00115 0.00000 -0.00054
Mn2 -0.00115 -0.00001 0.00332
Mn3 -0.00088 0.00000 0.00101
Mn4 0.01265 0.00000 -0.02017
Mn5 -0.00292 0.00000 -0.00276
Se1 0.00009 0.00000 -0.00133
Se2 0.00104 0.00000 -0.00195
Se3 0.00564 0.00000 0.00390
Br1 -0.00552 0.00000 -0.01013
Br2 0.00110 0.00000 -0.00626
Br3 0.00059 0.00000 0.00044
Br4 -0.00087 0.00000 -0.00010
Br5 0.00671 0.00000 -0.00666
Br6 0.00359 0.00000 0.00030
Br7 -0.00023 0.00000 -0.00086
Br8 -0.01854 0.00000 0.04637
Br9 0.00111 0.00000 -0.00098

Br8 moved by -0.00429 0.00000 0.01437
K1 0.00029 0.00000 -0.00265
K2 0.00261 0.00000 0.00522
K3 -0.00087 0.00000 -0.00036
K4 -0.00062 0.00000 0.00219
K5 0.00053 0.00000 -0.00248
Mn1 0.00246 0.00000 0.00460
Mn2 0.00139 -0.00001 -0.00224
Mn3 -0.00017 0.00000 -0.00198
Mn4 -0.01288 0.00000 0.02085
Mn5 0.00265 0.00000 0.00108
Se1 -0.00092 0.00000 0.00248
Se2 -0.00155 0.00000 0.00004
Se3 -0.00672 0.00000 -0.00313
Br1 0.00431 0.00000 0.00924
Br2 0.00028 0.00000 0.00510
Br3 -0.00037 0.00000 -0.00037
Br4 -0.00070 0.00000 -0.00171
Br5 -0.00648 0.00000 0.00751
Br6 -0.00285 0.00000 -0.00179
Br7 -0.00068 0.00000 0.00153
Br8 0.01869 0.00000 -0.04544
Br9 0.00162 0.00000 0.00230

Br9 moved by -0.01473 0.00283 -0.00002
K1 0.00245 0.00000 -0.00091
K2 0.00038 0.00000 0.00106
K3 -0.00300 0.00137 0.00248
K4 0.00071 0.00000 0.00036
K5 -0.00846 0.00283 0.00886
Mn1 0.00198 0.00000 0.00250
Mn2 -0.03909 0.00043 -0.01714
Mn3 0.00520 0.00007 0.00064
Mn4 0.00029 0.00000 -0.00007
Mn5 -0.00130 -0.00001 -0.00006
Se1 -0.01253 0.00076 -0.00313
Se2 -0.00242 0.00001 -0.00274
Se3 -0.00011 0.00000 0.00042
Br1 -0.00119 0.00000 -0.00063
Br2 0.00294 -0.00035 -0.00519
Br3 0.00146 -0.00008 -0.00295
Br4 -0.00170 0.00003 -0.00026
Br5 0.00031 0.00004 0.00108
Br6 0.00016 0.00000 -0.00162
Br7 -0.01305 -0.00013 0.00352
Br8 -0.00013 0.00000 0.00042
Br9 0.06708 -0.00497 0.01333

Br9 moved by 0.01473 -0.00283 0.00002
K1 -0.00229 0.00001 0.00022
K2 -0.00054 0.00000 -0.00008
K3 0.00285 -0.00128 -0.00147
K4 0.00046 0.00000 -0.00100
K5 0.00783 -0.00299 -0.01102
Mn1 -0.00065 0.00000 0.00159
Mn2 0.04154 -0.00035 0.01980
Mn3 -0.00623 -0.00007 -0.00166
Mn4 0.00013 0.00001 0.00024
Mn5 0.00105 0.00001 -0.00163
Se1 0.01184 -0.00081 0.00434
Se2 0.00188 -0.00001 0.00085
Se3 -0.00103 0.00000 0.00035
Br1 -0.00011 0.00000 -0.00040
Br2 -0.00160 0.00035 0.00409
Br3 -0.00121 0.00008 0.00307
Br4 0.00013 -0.00003 -0.00155
Br5 0.00006 -0.00004 -0.00042
Br6 0.00055 0.00000 0.00012
Br7 0.01182 0.00012 -0.00275
Br8 -0.00020 0.00000 0.00093
Br9 -0.06628 0.00499 -0.01362

Br9 moved by 0.00429 0.00000 -0.01437
K1 -0.00032 0.00000 -0.00154
K2 0.00077 0.00000 0.00136
K3 0.00490 0.00000 -0.00951
K4 0.00181 0.00000 0.00106
K5 0.01006 0.00000 -0.01855
Mn1 0.00014 0.00000 0.00451
Mn2 -0.00780 -0.00001 -0.01069
Mn3 -0.00151 0.00000 -0.00062
Mn4 -0.00086 0.00000 0.00209
Mn5 -0.00115 0.00000 0.00197
Se1 0.00056 0.00000 0.00444
Se2 -0.00052 0.00000 -0.00106
Se3 -0.00070 0.00000 -0.00133
Br1 -0.00064 0.00000 -0.00050
Br2 -0.00466 0.00000 -0.01357
Br3 -0.00105 0.00000 -0.00824
Br4 0.00017 0.00000 -0.00225
Br5 0.00124 0.00000 -0.00146
Br6 0.00013 0.00000 -0.00244
Br7 0.00405 0.00000 0.00063
Br8 0.00047 0.00000 -0.00070
Br9 -0.00510 0.00000 0.05638

Br9 moved by -0.00429 0.00000 0.01437
K1 0.00047 0.00000 0.00081
K2 -0.00093 0.00000 -0.00037
K3 -0.00530 0.00000 0.01078
K4 -0.00065 0.00000 -0.00169
K5 -0.01023 0.00000 0.01595
Mn1 0.00121 0.00000 -0.00039
Mn2 0.00813 -0.00001 0.01166
Mn3 0.00049 0.00000 -0.00032
Mn4 0.00128 0.00000 -0.00191
Mn5 0.00089 0.00000 -0.00364
Se1 -0.00148 0.00000 -0.00330
Se2 -0.00002 0.00000 -0.00087
Se3 -0.00045 0.00000 0.00209
Br1 -0.00065 0.00000 -0.00051
Br2 0.00618 0.00000 0.01286
Br3 0.00122 0.00000 0.00810
Br4 -0.00174 0.00000 0.00042
Br5 -0.00086 0.00000 0.00210
Br6 0.00058 0.00000 0.00090
Br7 -0.00501 0.00000 0.00003
Br8 -0.00080 0.00000 0.00205
Br9 0.00768 0.00000 -0.05477
```

### The stretched cell

Its vectors, as rows in Å, are:

```
  0.0000   -4.1923    0.0000
-10.9378    2.0962    0.0029
  4.3612    0.0000  -14.5348
```

It returned this stress in GPa, positive in tension:

```
0.2574  0.0000  0.0012
0.0000  0.2585  0.0000
0.0012  0.0000  0.2570
```

So its pressure is -0.2571 GPa from the relaxed cell's -0.0005, at a volume +1.20% from it. The largest force left on an atom is 2.2 meV/Å. Its displaced cells returned these forces in eV/Å, with the shifts in Å:

```
at rest
K1 0.00008 0.00000 -0.00037
K2 -0.00007 0.00000 0.00049
K3 -0.00004 0.00000 0.00044
K4 0.00053 0.00000 -0.00026
K5 -0.00028 0.00000 -0.00096
Mn1 0.00060 0.00000 0.00207
Mn2 0.00013 -0.00001 0.00058
Mn3 -0.00055 0.00000 -0.00054
Mn4 0.00025 0.00000 0.00013
Mn5 -0.00014 0.00000 -0.00081
Se1 -0.00043 0.00000 0.00054
Se2 -0.00023 0.00000 -0.00091
Se3 -0.00055 0.00000 0.00033
Br1 -0.00066 0.00000 -0.00051
Br2 0.00065 0.00000 -0.00048
Br3 0.00007 0.00000 0.00006
Br4 -0.00073 0.00000 -0.00092
Br5 0.00021 0.00000 0.00033
Br6 0.00036 0.00000 -0.00077
Br7 -0.00042 0.00000 0.00031
Br8 -0.00013 0.00000 0.00058
Br9 0.00134 0.00000 0.00064

K1 moved by -0.01473 0.00282 0.00000
K1 0.01787 -0.00343 -0.00028
K2 -0.00083 -0.00001 0.00205
K3 -0.00202 -0.00001 -0.00081
K4 0.00065 0.00000 0.00025
K5 -0.00329 0.00003 -0.00154
Mn1 0.00082 0.00000 0.00171
Mn2 -0.00420 -0.00005 0.00259
Mn3 0.00604 0.00014 -0.00109
Mn4 0.00359 -0.00001 -0.00057
Mn5 -0.00204 0.00001 -0.00113
Se1 -0.00610 0.00084 0.00161
Se2 -0.00199 -0.00001 -0.00126
Se3 0.00020 0.00001 0.00130
Br1 -0.00420 0.00120 0.00029
Br2 0.00154 0.00000 -0.00138
Br3 0.00144 0.00000 -0.00050
Br4 -0.00101 0.00000 -0.00012
Br5 -0.00191 0.00003 0.00121
Br6 0.00070 0.00000 -0.00102
Br7 -0.00841 0.00127 -0.00247
Br8 -0.00059 0.00000 0.00022
Br9 0.00374 0.00000 0.00094

K1 moved by 0.01473 -0.00282 0.00000
K1 -0.01748 0.00349 -0.00075
K2 0.00067 0.00002 -0.00108
K3 0.00193 0.00001 0.00169
K4 0.00041 0.00000 -0.00077
K5 0.00272 -0.00003 -0.00039
Mn1 0.00037 0.00000 0.00243
Mn2 0.00444 0.00003 -0.00139
Mn3 -0.00713 -0.00014 0.00000
Mn4 -0.00306 0.00000 0.00082
Mn5 0.00178 -0.00001 -0.00049
Se1 0.00507 -0.00076 -0.00036
Se2 0.00152 0.00001 -0.00056
Se3 -0.00129 -0.00001 -0.00063
Br1 0.00285 -0.00123 -0.00131
Br2 -0.00024 0.00000 0.00041
Br3 -0.00131 0.00000 0.00063
Br4 -0.00045 0.00000 -0.00171
Br5 0.00222 -0.00003 -0.00063
Br6 0.00001 0.00000 -0.00050
Br7 0.00768 -0.00137 0.00331
Br8 0.00034 0.00000 0.00095
Br9 -0.00107 0.00001 0.00033

K1 moved by 0.00431 0.00000 -0.01437
K1 -0.00483 0.00000 0.02666
K2 0.00257 0.00000 -0.00217
K3 -0.00065 0.00000 -0.00053
K4 0.00115 0.00000 -0.00258
K5 -0.00012 0.00000 0.00245
Mn1 -0.00099 0.00000 -0.00229
Mn2 0.00440 -0.00001 -0.00219
Mn3 -0.00091 0.00000 -0.00666
Mn4 -0.00415 0.00000 -0.00478
Mn5 -0.00170 0.00000 -0.00299
Se1 0.00307 0.00000 -0.00300
Se2 0.00053 0.00000 0.00311
Se3 0.00130 0.00000 0.00271
Br1 0.00389 0.00000 -0.00818
Br2 -0.00014 0.00000 0.00127
Br3 -0.00055 0.00000 0.00005
Br4 -0.00073 0.00000 0.00067
Br5 0.00116 0.00000 -0.00067
Br6 0.00032 0.00000 0.00141
Br7 -0.00331 0.00000 -0.00438
Br8 -0.00035 0.00000 0.00289
Br9 0.00006 0.00000 -0.00082

K1 moved by -0.00431 0.00000 0.01437
K1 0.00505 0.00000 -0.02710
K2 -0.00270 0.00000 0.00311
K3 0.00056 0.00000 0.00140
K4 -0.00009 0.00000 0.00206
K5 -0.00042 0.00000 -0.00436
Mn1 0.00220 0.00000 0.00642
Mn2 -0.00417 -0.00001 0.00336
Mn3 -0.00018 0.00000 0.00562
Mn4 0.00463 0.00000 0.00502
Mn5 0.00143 0.00000 0.00138
Se1 -0.00414 0.00000 0.00424
Se2 -0.00099 0.00000 -0.00494
Se3 -0.00240 0.00000 -0.00204
Br1 -0.00507 0.00000 0.00668
Br2 0.00145 0.00000 -0.00222
Br3 0.00068 0.00000 0.00007
Br4 -0.00073 0.00000 -0.00249
Br5 -0.00078 0.00000 0.00130
Br6 0.00039 0.00000 -0.00294
Br7 0.00256 0.00000 0.00507
Br8 0.00009 0.00000 -0.00173
Br9 0.00263 0.00000 0.00210

K2 moved by -0.01473 0.00282 0.00000
K1 -0.00067 -0.00002 0.00211
K2 0.03442 -0.00493 0.00077
K3 -0.00002 0.00000 0.00035
K4 0.00209 0.00004 -0.00180
K5 -0.00246 -0.00001 -0.00209
Mn1 -0.00123 0.00002 0.00404
Mn2 -0.00020 -0.00001 0.00008
Mn3 -0.00081 0.00000 0.00022
Mn4 -0.00875 0.00001 -0.00051
Mn5 -0.00755 0.00010 0.00109
Se1 -0.00003 0.00000 0.00002
Se2 -0.00070 -0.00001 -0.00210
Se3 0.00443 0.00000 0.00057
Br1 -0.00921 0.00203 0.00622
Br2 0.00065 0.00000 0.00029
Br3 -0.00743 0.00179 -0.00739
Br4 -0.00036 0.00000 -0.00143
Br5 0.00335 0.00000 0.00031
Br6 -0.00166 0.00089 0.00156
Br7 -0.00050 0.00000 -0.00052
Br8 -0.00513 0.00006 -0.00345
Br9 0.00178 0.00000 0.00164

K2 moved by 0.01473 -0.00282 0.00000
K1 0.00083 0.00001 -0.00284
K2 -0.03425 0.00500 -0.00005
K3 -0.00007 0.00000 0.00052
K4 -0.00102 -0.00004 0.00128
K5 0.00191 0.00001 0.00017
Mn1 0.00240 -0.00001 0.00009
Mn2 0.00046 -0.00001 0.00107
Mn3 -0.00029 0.00000 -0.00129
Mn4 0.00921 -0.00002 0.00078
Mn5 0.00732 -0.00011 -0.00270
Se1 -0.00083 0.00000 0.00106
Se2 0.00024 0.00001 0.00027
Se3 -0.00552 0.00000 0.00012
Br1 0.00761 -0.00186 -0.00696
Br2 0.00066 0.00000 -0.00125
Br3 0.00787 -0.00195 0.00778
Br4 -0.00109 0.00000 -0.00040
Br5 -0.00293 0.00000 0.00034
Br6 0.00243 -0.00095 -0.00318
Br7 -0.00033 0.00000 0.00114
Br8 0.00451 -0.00007 0.00439
Br9 0.00090 0.00000 -0.00036

K2 moved by 0.00431 0.00000 -0.01437
K1 0.00182 0.00000 -0.00327
K2 -0.00965 0.00000 0.02463
K3 -0.00002 0.00000 -0.00051
K4 -0.00125 0.00000 -0.00243
K5 -0.00096 0.00000 -0.00169
Mn1 0.00429 0.00000 -0.00103
Mn2 -0.00040 -0.00001 -0.00066
Mn3 -0.00001 0.00000 -0.00283
Mn4 0.00432 0.00000 0.00671
Mn5 0.00287 0.00000 0.00572
Se1 -0.00026 0.00000 0.00208
Se2 -0.00004 0.00000 0.00190
Se3 -0.00353 0.00000 -0.00237
Br1 0.00616 0.00000 -0.01060
Br2 0.00081 0.00000 0.00039
Br3 -0.00268 0.00000 -0.00615
Br4 -0.00144 0.00000 -0.00016
Br5 -0.00099 0.00000 -0.00127
Br6 0.00127 0.00000 -0.00835
Br7 -0.00095 0.00000 0.00210
Br8 -0.00111 0.00000 -0.00360
Br9 0.00178 0.00000 0.00139

K2 moved by -0.00431 0.00000 0.01437
K1 -0.00167 0.00000 0.00254
K2 0.00963 0.00000 -0.02343
K3 -0.00006 0.00000 0.00139
K4 0.00229 0.00000 0.00190
K5 0.00041 0.00000 -0.00025
Mn1 -0.00307 0.00000 0.00516
Mn2 0.00066 -0.00001 0.00181
Mn3 -0.00109 0.00000 0.00175
Mn4 -0.00382 0.00000 -0.00645
Mn5 -0.00315 0.00000 -0.00728
Se1 -0.00058 0.00000 -0.00100
Se2 -0.00042 0.00000 -0.00371
Se3 0.00242 0.00000 0.00303
Br1 -0.00783 0.00000 0.00976
Br2 0.00050 0.00000 -0.00134
Br3 0.00285 0.00000 0.00620
Br4 -0.00002 0.00000 -0.00168
Br5 0.00140 0.00000 0.00193
Br6 -0.00031 0.00000 0.00646
Br7 0.00011 0.00000 -0.00148
Br8 0.00085 0.00000 0.00479
Br9 0.00090 0.00000 -0.00010

K3 moved by -0.01473 0.00282 0.00000
K1 -0.00189 -0.00001 -0.00159
K2 -0.00005 0.00000 0.00051
K3 0.02155 -0.00364 -0.00115
K4 -0.00187 -0.00001 -0.00168
K5 -0.00099 -0.00001 0.00062
Mn1 -0.00150 0.00002 0.00505
Mn2 -0.00674 0.00007 0.00335
Mn3 -0.00676 0.00002 -0.00001
Mn4 0.00069 0.00000 -0.00016
Mn5 -0.00045 0.00000 0.00003
Se1 0.00400 -0.00001 0.00026
Se2 0.00348 0.00000 -0.00169
Se3 -0.00110 -0.00001 -0.00080
Br1 -0.00036 0.00000 0.00022
Br2 -0.00173 0.00060 -0.00319
Br3 0.00004 0.00000 -0.00079
Br4 -0.00125 0.00076 0.00126
Br5 0.00034 0.00000 -0.00020
Br6 0.00076 0.00000 -0.00134
Br7 -0.00460 0.00112 -0.00414
Br8 -0.00044 0.00000 0.00133
Br9 -0.00115 0.00109 0.00409

K3 moved by 0.01473 -0.00282 0.00000
K1 0.00206 0.00001 0.00084
K2 -0.00010 0.00000 0.00046
K3 -0.02168 0.00364 0.00215
K4 0.00293 0.00001 0.00117
K5 0.00043 0.00001 -0.00255
Mn1 0.00272 -0.00001 -0.00090
Mn2 0.00702 -0.00009 -0.00222
Mn3 0.00564 -0.00002 -0.00108
Mn4 -0.00020 0.00000 0.00042
Mn5 0.00018 0.00000 -0.00164
Se1 -0.00486 0.00001 0.00084
Se2 -0.00393 0.00000 -0.00016
Se3 0.00001 0.00001 0.00147
Br1 -0.00095 0.00000 -0.00122
Br2 0.00327 -0.00067 0.00238
Br3 0.00010 0.00000 0.00090
Br4 -0.00022 -0.00071 -0.00302
Br5 0.00008 0.00000 0.00087
Br6 -0.00006 0.00000 -0.00019
Br7 0.00349 -0.00102 0.00455
Br8 0.00019 0.00000 -0.00017
Br9 0.00389 -0.00116 -0.00292

K3 moved by 0.00431 0.00000 -0.01437
K1 -0.00056 0.00000 -0.00134
K2 -0.00016 0.00000 -0.00049
K3 -0.00801 0.00000 0.02275
K4 0.00026 0.00000 -0.00033
K5 0.00140 0.00000 -0.00387
Mn1 0.00637 0.00000 -0.00255
Mn2 0.00495 -0.00001 0.00665
Mn3 0.00000 0.00000 0.00490
Mn4 -0.00066 0.00000 -0.00170
Mn5 0.00075 0.00000 -0.00331
Se1 -0.00243 0.00000 -0.00156
Se2 -0.00292 0.00000 -0.00366
Se3 0.00011 0.00000 0.00292
Br1 -0.00028 0.00000 0.00048
Br2 0.00019 0.00000 -0.00517
Br3 -0.00042 0.00000 0.00202
Br4 -0.00033 0.00000 -0.00618
Br5 0.00015 0.00000 0.00203
Br6 -0.00041 0.00000 0.00037
Br7 -0.00122 0.00000 -0.00409
Br8 -0.00008 0.00000 0.00115
Br9 0.00331 0.00000 -0.00904

K3 moved by -0.00431 0.00000 0.01437
K1 0.00073 0.00000 0.00061
K2 0.00001 0.00000 0.00147
K3 0.00786 0.00000 -0.02188
K4 0.00079 0.00000 -0.00020
K5 -0.00194 0.00000 0.00193
Mn1 -0.00522 0.00000 0.00673
Mn2 -0.00469 -0.00001 -0.00547
Mn3 -0.00108 0.00000 -0.00600
Mn4 0.00116 0.00000 0.00196
Mn5 -0.00102 0.00000 0.00170
Se1 0.00157 0.00000 0.00264
Se2 0.00248 0.00000 0.00185
Se3 -0.00120 0.00000 -0.00226
Br1 -0.00103 0.00000 -0.00149
Br2 0.00112 0.00000 0.00418
Br3 0.00056 0.00000 -0.00190
Br4 -0.00133 0.00000 0.00469
Br5 0.00026 0.00000 -0.00137
Br6 0.00113 0.00000 -0.00189
Br7 0.00038 0.00000 0.00475
Br8 -0.00018 0.00000 0.00002
Br9 -0.00035 0.00000 0.00994

K4 moved by -0.01473 0.00282 0.00000
K1 0.00021 0.00000 0.00030
K2 0.00148 0.00004 -0.00086
K3 -0.00244 -0.00001 -0.00056
K4 0.02826 -0.00387 0.00890
K5 -0.00032 0.00000 -0.00117
Mn1 -0.00477 0.00000 0.00185
Mn2 0.00436 0.00005 -0.00308
Mn3 -0.00230 -0.00007 0.00532
Mn4 -0.00319 0.00003 0.00294
Mn5 -0.00282 0.00001 -0.00257
Se1 -0.00289 0.00001 -0.00032
Se2 -0.00580 0.00089 0.00068
Se3 0.00268 0.00001 0.00132
Br1 -0.00133 -0.00001 -0.00168
Br2 -0.01039 0.00260 -0.00731
Br3 0.00032 0.00000 0.00102
Br4 0.00143 -0.00001 -0.00150
Br5 0.00095 0.00000 0.00016
Br6 -0.00464 -0.00006 -0.00513
Br7 0.00063 0.00000 -0.00094
Br8 -0.00091 0.00037 0.00070
Br9 0.00146 0.00000 0.00194

K4 moved by 0.01473 -0.00282 0.00000
K1 -0.00004 0.00000 -0.00104
K2 -0.00164 -0.00004 0.00183
K3 0.00235 0.00001 0.00142
K4 -0.02766 0.00373 -0.00925
K5 -0.00024 0.00000 -0.00075
Mn1 0.00599 0.00001 0.00228
Mn2 -0.00411 -0.00007 0.00425
Mn3 0.00123 0.00007 -0.00645
Mn4 0.00370 -0.00004 -0.00269
Mn5 0.00255 -0.00002 0.00096
Se1 0.00205 -0.00001 0.00141
Se2 0.00557 -0.00098 -0.00268
Se3 -0.00378 0.00000 -0.00067
Br1 0.00002 0.00001 0.00067
Br2 0.01154 -0.00242 0.00603
Br3 -0.00019 0.00000 -0.00091
Br4 -0.00288 0.00001 -0.00033
Br5 -0.00054 0.00000 0.00051
Br6 0.00572 0.00008 0.00390
Br7 -0.00147 0.00000 0.00157
Br8 0.00061 -0.00034 0.00055
Br9 0.00122 0.00000 -0.00066

K4 moved by 0.00431 0.00000 -0.01437
K1 0.00054 0.00000 -0.00273
K2 -0.00202 0.00000 -0.00173
K3 -0.00073 0.00000 0.00025
K4 0.00118 0.00000 0.02285
K5 -0.00033 0.00000 -0.00291
Mn1 0.00220 0.00000 0.00865
Mn2 -0.00109 -0.00001 -0.00283
Mn3 0.00353 0.00000 -0.00487
Mn4 0.00488 0.00000 -0.00512
Mn5 0.00019 0.00000 -0.00165
Se1 -0.00080 0.00000 0.00356
Se2 0.00292 0.00000 -0.00683
Se3 -0.00264 0.00000 -0.00060
Br1 -0.00029 0.00000 0.00226
Br2 -0.00528 0.00000 -0.00661
Br3 0.00018 0.00000 0.00086
Br4 -0.00116 0.00000 -0.00259
Br5 -0.00082 0.00000 0.00205
Br6 -0.00107 0.00000 -0.00474
Br7 -0.00121 0.00000 0.00146
Br8 -0.00014 0.00000 -0.00057
Br9 0.00197 0.00000 0.00184

K4 moved by -0.00431 0.00000 0.01437
K1 -0.00037 0.00000 0.00200
K2 0.00190 0.00000 0.00272
K3 0.00065 0.00000 0.00063
K4 -0.00016 0.00000 -0.02346
K5 -0.00022 0.00000 0.00099
Mn1 -0.00101 0.00000 -0.00453
Mn2 0.00131 -0.00001 0.00398
Mn3 -0.00453 0.00000 0.00375
Mn4 -0.00442 0.00000 0.00540
Mn5 -0.00048 0.00000 0.00003
Se1 -0.00005 0.00000 -0.00246
Se2 -0.00318 0.00000 0.00490
Se3 0.00157 0.00000 0.00128
Br1 -0.00102 0.00000 -0.00328
Br2 0.00649 0.00000 0.00564
Br3 -0.00004 0.00000 -0.00074
Br4 -0.00030 0.00000 0.00077
Br5 0.00124 0.00000 -0.00138
Br6 0.00182 0.00000 0.00320
Br7 0.00037 0.00000 -0.00084
Br8 -0.00027 0.00000 0.00195
Br9 0.00072 0.00000 -0.00056

K5 moved by -0.01473 0.00282 0.00000
K1 -0.00291 0.00003 -0.00112
K2 -0.00226 -0.00001 -0.00088
K3 -0.00075 -0.00001 0.00193
K4 0.00049 0.00000 -0.00033
K5 0.02535 -0.00591 -0.00416
Mn1 0.00087 0.00001 0.00194
Mn2 0.00555 0.00012 0.00021
Mn3 -0.00231 0.00002 -0.00084
Mn4 -0.00172 0.00000 0.00382
Mn5 0.00587 0.00011 -0.00301
Se1 -0.00468 0.00007 -0.00090
Se2 0.00036 0.00001 -0.00007
Se3 -0.00319 0.00000 -0.00075
Br1 0.00159 -0.00001 -0.00049
Br2 -0.00023 0.00000 -0.00102
Br3 -0.00999 0.00168 -0.00384
Br4 -0.00049 0.00000 -0.00118
Br5 -0.00645 0.00115 0.00243
Br6 0.00006 0.00000 0.00056
Br7 0.00084 0.00000 -0.00003
Br8 0.00054 0.00000 -0.00007
Br9 -0.00651 0.00271 0.00779

K5 moved by 0.01473 -0.00282 0.00000
K1 0.00310 -0.00003 0.00039
K2 0.00211 0.00001 0.00184
K3 0.00067 0.00001 -0.00106
K4 0.00057 0.00000 -0.00019
K5 -0.02601 0.00574 0.00239
Mn1 0.00032 0.00000 0.00220
Mn2 -0.00532 -0.00013 0.00092
Mn3 0.00120 -0.00003 -0.00023
Mn4 0.00221 -0.00001 -0.00358
Mn5 -0.00615 -0.00012 0.00141
Se1 0.00396 -0.00006 0.00215
Se2 -0.00082 -0.00001 -0.00175
Se3 0.00210 0.00000 0.00142
Br1 -0.00290 0.00001 -0.00050
Br2 0.00155 0.00000 0.00007
Br3 0.00993 -0.00155 0.00370
Br4 -0.00097 0.00000 -0.00065
Br5 0.00702 -0.00126 -0.00198
Br6 0.00065 0.00000 -0.00209
Br7 -0.00167 0.00000 0.00065
Br8 -0.00079 0.00000 0.00123
Br9 0.00922 -0.00257 -0.00634

K5 moved by 0.00431 0.00000 -0.01437
K1 0.00040 0.00000 0.00308
K2 -0.00053 0.00000 -0.00016
K3 0.00171 0.00000 -0.00243
K4 0.00033 0.00000 -0.00225
K5 -0.01094 0.00000 0.03547
Mn1 -0.00116 0.00000 -0.00237
Mn2 -0.00381 -0.00001 -0.00564
Mn3 -0.00160 0.00000 -0.00352
Mn4 0.00354 0.00000 -0.00384
Mn5 -0.00282 0.00000 -0.00617
Se1 0.00009 0.00000 -0.00164
Se2 0.00094 0.00000 0.00197
Se3 0.00088 0.00000 0.00434
Br1 -0.00204 0.00000 -0.00151
Br2 0.00070 0.00000 0.00220
Br3 -0.00279 0.00000 -0.00394
Br4 -0.00107 0.00000 0.00106
Br5 0.00668 0.00000 -0.00402
Br6 0.00115 0.00000 0.00103
Br7 -0.00073 0.00000 0.00056
Br8 -0.00122 0.00000 0.00201
Br9 0.01231 0.00000 -0.01424

K5 moved by -0.00431 0.00000 0.01437
K1 -0.00024 0.00000 -0.00383
K2 0.00039 0.00000 0.00114
K3 -0.00180 0.00000 0.00332
K4 0.00073 0.00000 0.00174
K5 0.01046 0.00000 -0.03791
Mn1 0.00234 0.00000 0.00651
Mn2 0.00410 -0.00001 0.00683
Mn3 0.00049 0.00000 0.00244
Mn4 -0.00302 0.00000 0.00410
Mn5 0.00251 0.00000 0.00453
Se1 -0.00087 0.00000 0.00281
Se2 -0.00140 0.00000 -0.00379
Se3 -0.00197 0.00000 -0.00365
Br1 0.00072 0.00000 0.00050
Br2 0.00061 0.00000 -0.00316
Br3 0.00289 0.00000 0.00406
Br4 -0.00038 0.00000 -0.00289
Br5 -0.00598 0.00000 0.00446
Br6 -0.00043 0.00000 -0.00257
Br7 -0.00010 0.00000 0.00007
Br8 0.00097 0.00000 -0.00085
Br9 -0.01002 0.00000 0.01612

Mn1 moved by -0.01473 0.00282 0.00000
K1 0.00031 0.00000 -0.00194
K2 -0.00189 0.00002 0.00372
K3 -0.00215 0.00001 0.00574
K4 -0.00486 0.00000 -0.00024
K5 0.00000 0.00000 -0.00267
Mn1 0.07614 -0.00503 0.01885
Mn2 -0.00449 0.00002 0.00086
Mn3 0.00494 -0.00006 -0.00567
Mn4 -0.00576 0.00009 -0.00081
Mn5 0.01237 0.00014 -0.00056
Se1 0.00224 0.00009 0.00414
Se2 -0.03673 0.00028 -0.02486
Se3 -0.01248 0.00006 -0.00690
Br1 0.00088 0.00000 -0.00013
Br2 0.00385 0.00001 -0.00142
Br3 -0.00251 0.00003 -0.00038
Br4 -0.02503 0.00472 0.01166
Br5 0.00152 0.00010 0.00363
Br6 -0.00778 -0.00052 -0.00392
Br7 -0.00376 0.00001 0.00076
Br8 0.00256 0.00002 -0.00039
Br9 0.00265 0.00000 0.00050

Mn1 moved by 0.01473 -0.00282 0.00000
K1 -0.00014 0.00000 0.00119
K2 0.00174 -0.00002 -0.00274
K3 0.00206 -0.00001 -0.00487
K4 0.00590 0.00000 -0.00029
K5 -0.00055 0.00000 0.00075
Mn1 -0.07402 0.00563 -0.01331
Mn2 0.00477 -0.00003 0.00030
Mn3 -0.00604 0.00006 0.00458
Mn4 0.00623 -0.00010 0.00108
Mn5 -0.01264 -0.00014 -0.00106
Se1 -0.00308 -0.00009 -0.00306
Se2 0.03497 -0.00036 0.02148
Se3 0.01172 -0.00004 0.00812
Br1 -0.00219 0.00000 -0.00089
Br2 -0.00255 -0.00001 0.00048
Br3 0.00264 -0.00003 0.00049
Br4 0.02379 -0.00535 -0.01406
Br5 -0.00111 -0.00010 -0.00295
Br6 0.00836 0.00059 0.00255
Br7 0.00291 0.00000 -0.00013
Br8 -0.00281 -0.00002 0.00154
Br9 0.00003 0.00000 0.00078

Mn1 moved by 0.00431 0.00000 -0.01437
K1 -0.00034 0.00000 -0.00437
K2 0.00237 0.00000 -0.00297
K3 0.00349 0.00000 -0.00489
K4 0.00189 0.00000 0.00626
K5 -0.00048 0.00000 -0.00494
Mn1 -0.00588 0.00000 0.07040
Mn2 -0.00147 -0.00001 -0.00224
Mn3 -0.00402 0.00000 -0.00765
Mn4 -0.00484 0.00000 -0.00262
Mn5 -0.00364 0.00000 -0.01017
Se1 0.00057 0.00000 0.00411
Se2 -0.01183 0.00000 -0.01897
Se3 -0.00363 0.00000 -0.01264
Br1 -0.00061 0.00000 0.00177
Br2 0.00037 0.00000 -0.00028
Br3 -0.00003 0.00000 0.00339
Br4 0.02182 0.00000 -0.01893
Br5 0.00071 0.00000 0.00416
Br6 0.00279 0.00000 -0.00534
Br7 -0.00006 0.00000 0.00369
Br8 0.00141 0.00000 -0.00103
Br9 0.00140 0.00000 0.00325

Mn1 moved by -0.00431 0.00000 0.01437
K1 0.00050 0.00000 0.00363
K2 -0.00254 0.00000 0.00396
K3 -0.00355 0.00000 0.00575
K4 -0.00084 0.00000 -0.00679
K5 -0.00006 0.00000 0.00302
Mn1 0.00667 0.00000 -0.06692
Mn2 0.00174 -0.00001 0.00341
Mn3 0.00288 0.00000 0.00658
Mn4 0.00532 0.00000 0.00289
Mn5 0.00344 0.00000 0.00865
Se1 -0.00141 0.00000 -0.00304
Se2 0.01095 0.00000 0.01707
Se3 0.00307 0.00000 0.01376
Br1 -0.00069 0.00000 -0.00278
Br2 0.00094 0.00000 -0.00068
Br3 0.00016 0.00000 -0.00329
Br4 -0.02273 0.00000 0.01706
Br5 -0.00029 0.00000 -0.00348
Br6 -0.00238 0.00000 0.00402
Br7 -0.00077 0.00000 -0.00307
Br8 -0.00167 0.00000 0.00219
Br9 0.00127 0.00000 -0.00198

Mn2 moved by -0.01473 0.00282 0.00000
K1 -0.00423 -0.00004 0.00272
K2 -0.00040 0.00000 -0.00015
K3 -0.00694 0.00008 0.00332
K4 0.00475 0.00006 -0.00023
K5 0.00517 0.00013 -0.00338
Mn1 -0.00401 0.00003 -0.00095
Mn2 0.10039 -0.01453 -0.03129
Mn3 -0.01022 -0.00002 -0.00242
Mn4 -0.00041 0.00000 0.00117
Mn5 0.00079 0.00000 -0.00246
Se1 -0.03550 0.01366 0.02205
Se2 0.00470 -0.00001 0.00587
Se3 -0.00015 0.00000 0.00088
Br1 -0.00034 0.00000 -0.00158
Br2 -0.02001 0.00027 0.02625
Br3 -0.00037 -0.00001 0.00263
Br4 0.00202 -0.00001 -0.00175
Br5 -0.00043 0.00000 -0.00048
Br6 0.00043 0.00001 0.00140
Br7 0.00438 0.00003 -0.00095
Br8 0.00023 -0.00001 -0.00056
Br9 -0.03985 0.00037 -0.02010

Mn2 moved by 0.01473 -0.00282 0.00000
K1 0.00441 0.00004 -0.00348
K2 0.00025 0.00000 0.00113
K3 0.00682 -0.00008 -0.00243
K4 -0.00372 -0.00006 -0.00031
K5 -0.00570 -0.00012 0.00147
Mn1 0.00525 -0.00002 0.00512
Mn2 -0.09788 0.01585 0.03384
Mn3 0.00911 0.00001 0.00130
Mn4 0.00091 -0.00001 -0.00091
Mn5 -0.00105 0.00000 0.00086
Se1 0.03476 -0.01484 -0.02157
Se2 -0.00522 0.00001 -0.00777
Se3 -0.00095 0.00000 -0.00022
Br1 -0.00097 0.00000 0.00057
Br2 0.02115 -0.00034 -0.02634
Br3 0.00051 0.00001 -0.00251
Br4 -0.00350 0.00000 -0.00008
Br5 0.00084 0.00001 0.00113
Br6 0.00028 0.00000 -0.00295
Br7 -0.00521 -0.00003 0.00160
Br8 -0.00048 0.00001 0.00173
Br9 0.04039 -0.00044 0.01982

Mn2 moved by 0.00431 0.00000 -0.01437
K1 0.00331 0.00000 -0.00347
K2 -0.00046 0.00000 -0.00070
K3 0.00469 0.00000 0.00646
K4 -0.00428 0.00000 -0.00474
K5 -0.00224 0.00000 -0.00661
Mn1 0.00223 0.00000 0.00022
Mn2 -0.05966 0.00000 0.09416
Mn3 0.00414 0.00000 0.00993
Mn4 0.00138 0.00000 -0.00371
Mn5 -0.00020 0.00000 -0.00325
Se1 0.02894 0.00000 -0.02958
Se2 0.00149 0.00000 -0.00579
Se3 -0.00036 0.00000 0.00217
Br1 -0.00049 0.00000 0.00147
Br2 0.03149 0.00000 -0.05302
Br3 0.00006 0.00000 0.00146
Br4 -0.00260 0.00000 0.00002
Br5 -0.00022 0.00000 0.00344
Br6 0.00076 0.00000 -0.00010
Br7 -0.00209 0.00000 -0.00169
Br8 -0.00124 0.00000 0.00336
Br9 -0.00465 0.00000 -0.01003

Mn2 moved by -0.00431 0.00000 0.01437
K1 -0.00310 0.00000 0.00273
K2 0.00032 0.00000 0.00168
K3 -0.00478 0.00000 -0.00562
K4 0.00536 0.00000 0.00425
K5 0.00164 0.00000 0.00465
Mn1 -0.00103 0.00000 0.00393
Mn2 0.06188 0.00000 -0.09702
Mn3 -0.00527 0.00000 -0.01106
Mn4 -0.00088 0.00000 0.00397
Mn5 -0.00008 0.00000 0.00165
Se1 -0.02940 0.00000 0.03098
Se2 -0.00199 0.00000 0.00398
Se3 -0.00073 0.00000 -0.00151
Br1 -0.00082 0.00000 -0.00248
Br2 -0.03253 0.00000 0.05568
Br3 0.00008 0.00000 -0.00136
Br4 0.00115 0.00000 -0.00185
Br5 0.00063 0.00000 -0.00276
Br6 -0.00005 0.00000 -0.00144
Br7 0.00126 0.00000 0.00233
Br8 0.00099 0.00000 -0.00220
Br9 0.00736 0.00000 0.01147

Mn3 moved by -0.01473 0.00282 0.00000
K1 0.00667 0.00014 0.00124
K2 -0.00033 0.00000 0.00096
K3 -0.00623 0.00002 -0.00088
K4 -0.00123 -0.00008 0.00337
K5 -0.00203 0.00003 -0.00256
Mn1 0.00603 -0.00006 0.00019
Mn2 -0.00954 -0.00002 0.00247
Mn3 0.06938 -0.01497 -0.01535
Mn4 0.00080 -0.00001 -0.00017
Mn5 0.00012 -0.00001 -0.00116
Se1 -0.02456 0.00063 -0.02095
Se2 -0.01143 0.01398 0.00773
Se3 -0.00038 0.00001 0.00154
Br1 -0.00154 0.00000 -0.00151
Br2 0.00297 0.00000 -0.00242
Br3 0.00042 0.00000 0.00015
Br4 -0.00289 -0.00006 0.00288
Br5 -0.00001 0.00001 0.00181
Br6 0.00004 -0.00013 -0.00178
Br7 -0.03323 0.00044 0.02285
Br8 -0.00004 0.00000 0.00026
Br9 0.00703 0.00007 0.00131

Mn3 moved by 0.01473 -0.00282 0.00000
K1 -0.00651 -0.00014 -0.00196
K2 0.00019 0.00000 0.00001
K3 0.00617 -0.00002 0.00173
K4 0.00230 0.00007 -0.00384
K5 0.00148 -0.00003 0.00064
Mn1 -0.00494 0.00006 0.00396
Mn2 0.00979 0.00001 -0.00138
Mn3 -0.07120 0.01464 0.01751
Mn4 -0.00030 0.00000 0.00043
Mn5 -0.00040 0.00001 -0.00045
Se1 0.02275 -0.00069 0.02075
Se2 0.01124 -0.01368 -0.00985
Se3 -0.00071 0.00000 -0.00089
Br1 0.00023 0.00000 0.00050
Br2 -0.00168 0.00000 0.00146
Br3 -0.00028 0.00000 -0.00003
Br4 0.00144 0.00005 -0.00477
Br5 0.00042 -0.00001 -0.00115
Br6 0.00069 0.00013 0.00027
Br7 0.03390 -0.00035 -0.02386
Br8 -0.00022 0.00000 0.00090
Br9 -0.00434 -0.00007 0.00000

Mn3 moved by 0.00431 0.00000 -0.01437
K1 -0.00238 0.00000 -0.00717
K2 0.00074 0.00000 -0.00172
K3 0.00229 0.00000 0.00643
K4 0.00675 0.00000 -0.00388
K5 -0.00006 0.00000 -0.00356
Mn1 -0.00601 0.00000 -0.00599
Mn2 0.00118 -0.00001 0.00996
Mn3 -0.03789 0.00000 0.11320
Mn4 -0.00145 0.00000 -0.00314
Mn5 -0.00129 0.00000 -0.00456
Se1 -0.01573 0.00000 -0.02524
Se2 0.01204 0.00000 -0.05007
Se3 0.00139 0.00000 0.00297
Br1 0.00000 0.00000 0.00251
Br2 -0.00045 0.00000 -0.00479
Br3 -0.00034 0.00000 0.00247
Br4 0.00377 0.00000 -0.00223
Br5 0.00072 0.00000 0.00275
Br6 0.00099 0.00000 0.00249
Br7 0.03550 0.00000 -0.03311
Br8 -0.00061 0.00000 0.00199
Br9 0.00085 0.00000 0.00068

Mn3 moved by -0.00431 0.00000 0.01437
K1 0.00254 0.00000 0.00636
K2 -0.00088 0.00000 0.00269
K3 -0.00238 0.00000 -0.00555
K4 -0.00576 0.00000 0.00342
K5 -0.00049 0.00000 0.00164
Mn1 0.00720 0.00000 0.01013
Mn2 -0.00086 -0.00001 -0.00881
Mn3 0.03526 0.00000 -0.11323
Mn4 0.00193 0.00000 0.00339
Mn5 0.00102 0.00000 0.00296
Se1 0.01432 0.00000 0.02610
Se2 -0.01262 0.00000 0.04895
Se3 -0.00248 0.00000 -0.00230
Br1 -0.00130 0.00000 -0.00352
Br2 0.00177 0.00000 0.00384
Br3 0.00048 0.00000 -0.00235
Br4 -0.00524 0.00000 0.00039
Br5 -0.00030 0.00000 -0.00208
Br6 -0.00028 0.00000 -0.00401
Br7 -0.03410 0.00000 0.03220
Br8 0.00036 0.00000 -0.00083
Br9 0.00183 0.00000 0.00061

Mn4 moved by -0.01473 0.00282 0.00000
K1 0.00340 -0.00001 -0.00387
K2 -0.00904 0.00001 0.00196
K3 0.00040 0.00000 -0.00036
K4 -0.00292 0.00004 0.00348
K5 -0.00224 0.00001 0.00182
Mn1 -0.00541 0.00010 -0.00493
Mn2 -0.00053 0.00000 0.00154
Mn3 0.00000 0.00000 -0.00211
Mn4 0.08413 -0.00287 0.01478
Mn5 -0.01059 0.00008 0.00329
Se1 -0.00093 -0.00001 0.00051
Se2 0.00158 0.00000 0.00039
Se3 -0.03082 -0.00005 -0.01556
Br1 -0.02185 0.00014 -0.01245
Br2 0.00068 0.00000 -0.00221
Br3 0.00501 0.00001 -0.00258
Br4 -0.00112 0.00004 0.00249
Br5 -0.00622 0.00030 0.00315
Br6 0.00741 0.00011 -0.00075
Br7 -0.00043 0.00000 0.00255
Br8 -0.01194 0.00210 0.00925
Br9 0.00144 0.00000 -0.00040

Mn4 moved by 0.01473 -0.00282 0.00000
K1 -0.00324 0.00001 0.00314
K2 0.00892 -0.00002 -0.00100
K3 -0.00049 0.00000 0.00123
K4 0.00396 -0.00004 -0.00400
K5 0.00170 -0.00001 -0.00373
Mn1 0.00658 -0.00009 0.00908
Mn2 0.00079 -0.00001 -0.00038
Mn3 -0.00111 0.00000 0.00103
Mn4 -0.08268 0.00307 -0.01419
Mn5 0.01026 -0.00008 -0.00489
Se1 0.00008 0.00001 0.00057
Se2 -0.00203 0.00000 -0.00221
Se3 0.02773 -0.00003 0.01487
Br1 0.02159 -0.00008 0.01260
Br2 0.00063 0.00000 0.00124
Br3 -0.00487 -0.00001 0.00267
Br4 -0.00033 -0.00005 -0.00430
Br5 0.00664 -0.00017 -0.00236
Br6 -0.00670 -0.00010 -0.00075
Br7 -0.00040 0.00000 -0.00192
Br8 0.01172 -0.00242 -0.00839
Br9 0.00124 0.00001 0.00168

Mn4 moved by 0.00431 0.00000 -0.01437
K1 -0.00156 0.00000 -0.00444
K2 0.00192 0.00000 0.00644
K3 -0.00046 0.00000 -0.00125
K4 0.00429 0.00000 -0.00579
K5 0.00389 0.00000 -0.00465
Mn1 0.00143 0.00000 0.00111
Mn2 0.00134 -0.00001 -0.00324
Mn3 -0.00100 0.00000 -0.00343
Mn4 -0.01039 0.00000 0.05739
Mn5 0.00697 0.00000 0.01163
Se1 -0.00049 0.00000 0.00434
Se2 -0.00048 0.00000 0.00169
Se3 -0.00693 0.00000 -0.01156
Br1 -0.00866 0.00000 -0.01780
Br2 0.00007 0.00000 0.00331
Br3 -0.00104 0.00000 -0.00279
Br4 -0.00025 0.00000 -0.00116
Br5 0.00054 0.00000 -0.01400
Br6 -0.00071 0.00000 -0.00091
Br7 -0.00050 0.00000 0.00203
Br8 0.01084 0.00000 -0.01978
Br9 0.00117 0.00000 0.00287

Mn4 moved by -0.00431 0.00000 0.01437
K1 0.00174 0.00000 0.00371
K2 -0.00208 0.00000 -0.00547
K3 0.00037 0.00000 0.00212
K4 -0.00321 0.00000 0.00527
K5 -0.00447 0.00000 0.00275
Mn1 -0.00024 0.00000 0.00307
Mn2 -0.00108 -0.00001 0.00439
Mn3 -0.00010 0.00000 0.00236
Mn4 0.01018 0.00000 -0.05741
Mn5 -0.00722 0.00000 -0.01328
Se1 -0.00036 0.00000 -0.00327
Se2 0.00001 0.00000 -0.00352
Se3 0.00598 0.00000 0.01238
Br1 0.00768 0.00000 0.01689
Br2 0.00124 0.00000 -0.00426
Br3 0.00119 0.00000 0.00291
Br4 -0.00120 0.00000 -0.00068
Br5 -0.00051 0.00000 0.01519
Br6 0.00140 0.00000 -0.00062
Br7 -0.00034 0.00000 -0.00140
Br8 -0.01050 0.00000 0.02046
Br9 0.00151 0.00000 -0.00159

Mn5 moved by -0.01473 0.00282 0.00000
K1 -0.00182 0.00001 -0.00255
K2 -0.00753 0.00011 0.00135
K3 -0.00036 0.00000 0.00126
K4 -0.00216 0.00002 -0.00072
K5 0.00573 0.00011 -0.00190
Mn1 0.01314 0.00014 0.00220
Mn2 0.00104 -0.00001 0.00079
Mn3 -0.00029 -0.00001 -0.00164
Mn4 -0.01017 0.00007 0.00425
Mn5 0.07375 -0.01818 -0.04923
Se1 -0.00056 0.00000 0.00225
Se2 -0.00081 0.00004 0.00189
Se3 -0.03246 0.01712 0.02214
Br1 0.00439 0.00004 -0.00012
Br2 0.00088 0.00000 -0.00090
Br3 -0.02766 0.00031 0.02997
Br4 -0.00203 -0.00009 -0.00259
Br5 -0.00235 0.00013 -0.00107
Br6 -0.01363 0.00025 -0.00394
Br7 -0.00044 0.00000 0.00056
Br8 0.00312 -0.00007 -0.00129
Br9 0.00021 -0.00001 -0.00072

Mn5 moved by 0.01473 -0.00282 0.00000
K1 0.00200 -0.00001 0.00181
K2 0.00734 -0.00010 -0.00035
K3 0.00027 0.00000 -0.00038
K4 0.00321 -0.00002 0.00020
K5 -0.00630 -0.00012 -0.00005
Mn1 -0.01187 -0.00013 0.00196
Mn2 -0.00079 0.00000 0.00036
Mn3 -0.00081 0.00001 0.00056
Mn4 0.01068 -0.00009 -0.00403
Mn5 -0.07258 0.01934 0.04691
Se1 -0.00029 -0.00001 -0.00117
Se2 0.00034 -0.00004 -0.00370
Se3 0.03100 -0.01819 -0.02189
Br1 -0.00571 -0.00004 -0.00091
Br2 0.00043 0.00000 -0.00006
Br3 0.02707 -0.00039 -0.02847
Br4 0.00057 0.00009 0.00075
Br5 0.00313 -0.00012 0.00210
Br6 0.01361 -0.00026 0.00181
Br7 -0.00041 0.00000 0.00006
Br8 -0.00337 0.00007 0.00247
Br9 0.00248 0.00001 0.00200

Mn5 moved by 0.00431 0.00000 -0.01437
K1 0.00033 0.00000 -0.00202
K2 0.00396 0.00000 0.00728
K3 0.00087 0.00000 -0.00206
K4 -0.00040 0.00000 -0.00148
K5 -0.00418 0.00000 -0.00667
Mn1 -0.00285 0.00000 -0.00732
Mn2 -0.00175 -0.00001 -0.00242
Mn3 -0.00098 0.00000 -0.00408
Mn4 0.00726 0.00000 0.01257
Mn5 -0.06736 0.00000 0.09781
Se1 0.00093 0.00000 0.00315
Se2 0.00130 0.00000 0.00245
Se3 0.02988 0.00000 -0.04098
Br1 -0.00229 0.00000 -0.00279
Br2 0.00063 0.00000 0.00160
Br3 0.03465 0.00000 -0.04583
Br4 -0.00101 0.00000 0.00117
Br5 0.00080 0.00000 -0.00934
Br6 0.00063 0.00000 -0.00650
Br7 -0.00094 0.00000 0.00241
Br8 -0.00190 0.00000 -0.00104
Br9 0.00245 0.00000 0.00405

Mn5 moved by -0.00431 0.00000 0.01437
K1 -0.00017 0.00000 0.00126
K2 -0.00410 0.00000 -0.00633
K3 -0.00095 0.00000 0.00293
K4 0.00147 0.00000 0.00097
K5 0.00365 0.00000 0.00478
Mn1 0.00398 0.00000 0.01143
Mn2 0.00202 -0.00001 0.00357
Mn3 -0.00013 0.00000 0.00300
Mn4 -0.00682 0.00000 -0.01231
Mn5 0.06921 -0.00001 -0.10232
Se1 -0.00178 0.00000 -0.00207
Se2 -0.00175 0.00000 -0.00428
Se3 -0.03040 0.00000 0.04176
Br1 0.00099 0.00000 0.00178
Br2 0.00067 0.00000 -0.00257
Br3 -0.03713 0.00000 0.04872
Br4 -0.00044 0.00000 -0.00300
Br5 -0.00031 0.00000 0.01007
Br6 -0.00002 0.00000 0.00494
Br7 0.00011 0.00000 -0.00178
Br8 0.00166 0.00000 0.00220
Br9 0.00024 0.00000 -0.00278

Se1 moved by -0.01473 0.00282 0.00000
K1 -0.00542 0.00076 0.00156
K2 0.00032 0.00000 0.00077
K3 0.00439 -0.00001 -0.00029
K4 -0.00194 0.00001 -0.00138
K5 -0.00466 0.00006 -0.00185
Mn1 0.00326 0.00009 0.00389
Mn2 -0.03505 0.01483 0.02026
Mn3 -0.02375 0.00069 -0.02238
Mn4 -0.00026 -0.00001 -0.00009
Mn5 -0.00027 0.00000 0.00054
Se1 0.09315 -0.01806 0.00675
Se2 -0.00133 0.00057 -0.00698
Se3 -0.00100 0.00001 -0.00040
Br1 -0.00042 0.00001 0.00084
Br2 -0.00131 0.00045 0.00450
Br3 -0.00010 -0.00001 -0.00141
Br4 -0.00214 0.00003 -0.00108
Br5 0.00094 0.00006 -0.00036
Br6 0.00007 0.00005 -0.00212
Br7 -0.01382 -0.00031 0.00005
Br8 -0.00011 0.00000 0.00110
Br9 -0.01052 0.00077 -0.00193

Se1 moved by 0.01473 -0.00282 0.00000
K1 0.00575 -0.00084 -0.00247
K2 -0.00047 0.00000 0.00020
K3 -0.00447 0.00001 0.00115
K4 0.00300 -0.00001 0.00087
K5 0.00399 -0.00007 -0.00024
Mn1 -0.00206 -0.00009 0.00026
Mn2 0.03520 -0.01367 -0.01850
Mn3 0.02356 -0.00063 0.02263
Mn4 0.00076 0.00001 0.00035
Mn5 0.00000 -0.00001 -0.00215
Se1 -0.09491 0.01685 -0.00727
Se2 0.00084 -0.00058 0.00516
Se3 -0.00009 0.00000 0.00106
Br1 -0.00089 -0.00001 -0.00186
Br2 0.00262 -0.00044 -0.00543
Br3 0.00024 0.00001 0.00153
Br4 0.00068 -0.00003 -0.00075
Br5 -0.00053 -0.00006 0.00103
Br6 0.00065 -0.00005 0.00058
Br7 0.01324 0.00033 0.00059
Br8 -0.00015 0.00000 0.00006
Br9 0.01305 -0.00074 0.00317

Se1 moved by 0.00431 0.00000 -0.01437
K1 0.00279 0.00000 -0.00436
K2 -0.00070 0.00000 0.00179
K3 -0.00163 0.00000 -0.00153
K4 0.00041 0.00000 0.00283
K5 -0.00054 0.00000 -0.00344
Mn1 0.00334 0.00000 0.00618
Mn2 0.03145 -0.00001 -0.02918
Mn3 -0.01365 0.00000 -0.02562
Mn4 0.00037 0.00000 0.00400
Mn5 0.00158 0.00000 0.00192
Se1 -0.02126 0.00000 0.06389
Se2 -0.00682 0.00000 -0.00678
Se3 -0.00225 0.00000 -0.00224
Br1 -0.00027 0.00000 -0.00273
Br2 0.00459 0.00000 -0.00374
Br3 -0.00024 0.00000 -0.00092
Br4 -0.00151 0.00000 -0.00144
Br5 -0.00023 0.00000 -0.00330
Br6 -0.00005 0.00000 -0.00294
Br7 0.00294 0.00000 0.00464
Br8 0.00059 0.00000 -0.00123
Br9 0.00110 0.00000 0.00416

Se1 moved by -0.00431 0.00000 0.01437
K1 -0.00241 0.00000 0.00348
K2 0.00055 0.00000 -0.00081
K3 0.00153 0.00000 0.00242
K4 0.00065 0.00000 -0.00335
K5 -0.00010 0.00000 0.00143
Mn1 -0.00213 0.00000 -0.00202
Mn2 -0.03163 -0.00001 0.02996
Mn3 0.01317 0.00000 0.02476
Mn4 0.00013 0.00000 -0.00373
Mn5 -0.00184 0.00000 -0.00351
Se1 0.02007 0.00000 -0.06253
Se2 0.00639 0.00000 0.00496
Se3 0.00114 0.00000 0.00289
Br1 -0.00104 0.00000 0.00170
Br2 -0.00332 0.00000 0.00281
Br3 0.00037 0.00000 0.00103
Br4 0.00005 0.00000 -0.00040
Br5 0.00064 0.00000 0.00393
Br6 0.00076 0.00000 0.00139
Br7 -0.00381 0.00000 -0.00397
Br8 -0.00084 0.00000 0.00238
Br9 0.00164 0.00000 -0.00283

Se2 moved by -0.01473 0.00282 0.00000
K1 -0.00167 -0.00001 -0.00013
K2 -0.00054 -0.00001 0.00054
K3 0.00367 0.00000 -0.00121
K4 -0.00526 0.00098 0.00126
K5 0.00031 0.00001 0.00042
Mn1 -0.03462 0.00037 -0.01958
Mn2 0.00511 -0.00002 0.00388
Mn3 -0.01205 0.01367 0.00883
Mn4 0.00205 -0.00001 0.00041
Mn5 -0.00071 0.00004 0.00058
Se1 -0.00148 0.00058 -0.00657
Se2 0.06521 -0.01822 0.01684
Se3 -0.00173 0.00002 -0.00202
Br1 -0.00045 0.00000 -0.00052
Br2 -0.00721 -0.00007 -0.00098
Br3 0.00020 -0.00002 -0.00070
Br4 -0.01129 0.00123 -0.00317
Br5 -0.00019 0.00000 -0.00110
Br6 0.00352 0.00100 -0.00250
Br7 -0.00098 0.00041 0.00436
Br8 -0.00112 0.00001 0.00158
Br9 -0.00076 0.00001 -0.00023

Se2 moved by 0.01473 -0.00282 0.00000
K1 0.00183 0.00001 -0.00063
K2 0.00040 0.00001 0.00043
K3 -0.00375 0.00000 0.00210
K4 0.00611 -0.00089 -0.00159
K5 -0.00086 -0.00001 -0.00234
Mn1 0.03708 -0.00027 0.02530
Mn2 -0.00481 0.00000 -0.00266
Mn3 0.01062 -0.01399 -0.00969
Mn4 -0.00155 0.00000 -0.00017
Mn5 0.00044 -0.00004 -0.00220
Se1 0.00069 -0.00057 0.00762
Se2 -0.06645 0.01841 -0.02072
Se3 0.00063 -0.00002 0.00268
Br1 -0.00086 0.00000 -0.00048
Br2 0.00835 0.00007 0.00002
Br3 -0.00006 0.00002 0.00082
Br4 0.01000 -0.00129 0.00141
Br5 0.00060 0.00000 0.00177
Br6 -0.00280 -0.00101 0.00095
Br7 0.00011 -0.00042 -0.00372
Br8 0.00086 -0.00001 -0.00041
Br9 0.00343 -0.00001 0.00151

Se2 moved by 0.00431 0.00000 -0.01437
K1 0.00026 0.00000 0.00348
K2 -0.00109 0.00000 0.00293
K3 -0.00188 0.00000 -0.00207
K4 0.00373 0.00000 -0.00600
K5 0.00037 0.00000 0.00176
Mn1 -0.01127 0.00000 -0.01609
Mn2 0.00533 -0.00001 -0.00327
Mn3 0.01135 0.00000 -0.05054
Mn4 0.00099 0.00000 0.00303
Mn5 0.00275 0.00000 0.00297
Se1 -0.00604 0.00000 -0.00505
Se2 -0.00134 0.00000 0.08630
Se3 -0.00289 0.00000 -0.00113
Br1 -0.00074 0.00000 -0.00274
Br2 0.00052 0.00000 0.00362
Br3 -0.00005 0.00000 -0.00243
Br4 -0.00265 0.00000 0.00376
Br5 -0.00003 0.00000 -0.00217
Br6 -0.00194 0.00000 -0.01157
Br7 0.00375 0.00000 -0.00453
Br8 0.00060 0.00000 -0.00053
Br9 0.00025 0.00000 0.00028

Se2 moved by -0.00431 0.00000 0.01437
K1 -0.00009 0.00000 -0.00422
K2 0.00094 0.00000 -0.00196
K3 0.00179 0.00000 0.00292
K4 -0.00287 0.00000 0.00557
K5 -0.00093 0.00000 -0.00369
Mn1 0.01294 0.00000 0.02037
Mn2 -0.00507 -0.00001 0.00442
Mn3 -0.01240 0.00000 0.04875
Mn4 -0.00049 0.00000 -0.00277
Mn5 -0.00304 0.00000 -0.00458
Se1 0.00516 0.00000 0.00608
Se2 0.00053 0.00000 -0.08766
Se3 0.00181 0.00000 0.00179
Br1 -0.00057 0.00000 0.00174
Br2 0.00081 0.00000 -0.00457
Br3 0.00019 0.00000 0.00255
Br4 0.00112 0.00000 -0.00562
Br5 0.00044 0.00000 0.00284
Br6 0.00269 0.00000 0.01022
Br7 -0.00454 0.00000 0.00510
Br8 -0.00085 0.00000 0.00170
Br9 0.00242 0.00000 0.00101

Se3 moved by -0.01473 0.00282 0.00000
K1 0.00083 0.00001 0.00174
K2 0.00489 0.00000 -0.00108
K3 -0.00059 -0.00001 0.00094
K4 0.00375 0.00001 -0.00144
K5 -0.00291 0.00000 -0.00029
Mn1 -0.01168 0.00004 -0.00533
Mn2 0.00053 -0.00001 0.00089
Mn3 -0.00039 0.00000 0.00149
Mn4 -0.02805 0.00004 -0.01462
Mn5 -0.03167 0.01820 0.02081
Se1 -0.00088 0.00000 -0.00133
Se2 -0.00140 0.00002 -0.00367
Se3 0.09341 -0.02244 0.01352
Br1 -0.00347 0.00003 -0.00235
Br2 0.00056 0.00000 -0.00004
Br3 -0.00138 0.00037 0.00435
Br4 0.00236 0.00109 -0.00339
Br5 0.00162 0.00109 -0.00992
Br6 -0.01596 0.00089 -0.00362
Br7 -0.00037 -0.00001 -0.00079
Br8 -0.01096 0.00068 0.00348
Br9 0.00177 0.00000 0.00063

Se3 moved by 0.01473 -0.00282 0.00000
K1 -0.00066 -0.00001 -0.00250
K2 -0.00506 0.00000 0.00203
K3 0.00052 0.00001 -0.00007
K4 -0.00270 0.00000 0.00094
K5 0.00238 0.00000 -0.00162
Mn1 0.01252 -0.00006 0.00880
Mn2 -0.00027 -0.00001 0.00027
Mn3 -0.00072 -0.00001 -0.00257
Mn4 0.03050 0.00005 0.01620
Mn5 0.03179 -0.01711 -0.02198
Se1 0.00003 -0.00001 0.00242
Se2 0.00096 -0.00002 0.00186
Se3 -0.09634 0.02127 -0.01403
Br1 0.00216 -0.00003 0.00135
Br2 0.00074 0.00000 -0.00093
Br3 0.00154 -0.00036 -0.00424
Br4 -0.00384 -0.00108 0.00166
Br5 -0.00130 -0.00111 0.01064
Br6 0.01644 -0.00083 0.00202
Br7 -0.00046 0.00001 0.00142
Br8 0.01088 -0.00071 -0.00234
Br9 0.00090 0.00000 0.00065

Se3 moved by 0.00431 0.00000 -0.01437
K1 0.00081 0.00000 0.00167
K2 -0.00131 0.00000 -0.00169
K3 -0.00099 0.00000 0.00255
K4 0.00056 0.00000 -0.00056
K5 -0.00056 0.00000 0.00252
Mn1 -0.00346 0.00000 -0.01147
Mn2 0.00055 -0.00001 0.00249
Mn3 0.00059 0.00000 0.00186
Mn4 -0.00604 0.00000 -0.01184
Mn5 0.03033 0.00000 -0.04206
Se1 -0.00101 0.00000 -0.00169
Se2 -0.00218 0.00000 -0.00225
Se3 -0.01427 0.00000 0.08130
Br1 -0.00152 0.00000 0.00019
Br2 0.00101 0.00000 -0.00140
Br3 0.00399 0.00000 -0.00246
Br4 -0.00171 0.00000 -0.01203
Br5 -0.00619 0.00000 -0.00936
Br6 -0.00125 0.00000 0.00375
Br7 -0.00062 0.00000 -0.00139
Br8 0.00204 0.00000 0.00294
Br9 0.00124 0.00000 -0.00106

Se3 moved by -0.00431 0.00000 0.01437
K1 -0.00064 0.00000 -0.00240
K2 0.00116 0.00000 0.00267
K3 0.00090 0.00000 -0.00167
K4 0.00051 0.00000 0.00003
K5 0.00001 0.00000 -0.00445
Mn1 0.00411 0.00000 0.01520
Mn2 -0.00029 -0.00001 -0.00133
Mn3 -0.00169 0.00000 -0.00293
Mn4 0.00648 0.00000 0.01198
Mn5 -0.03117 0.00000 0.04031
Se1 0.00015 0.00000 0.00277
Se2 0.00171 0.00000 0.00043
Se3 0.01435 0.00000 -0.07995
Br1 0.00021 0.00000 -0.00121
Br2 0.00030 0.00000 0.00045
Br3 -0.00390 0.00000 0.00261
Br4 0.00022 0.00000 0.00998
Br5 0.00672 0.00000 0.01012
Br6 0.00197 0.00000 -0.00524
Br7 -0.00022 0.00000 0.00201
Br8 -0.00234 0.00000 -0.00173
Br9 0.00144 0.00000 0.00234

Br1 moved by -0.01473 0.00282 0.00000
K1 -0.00342 0.00123 0.00317
K2 -0.00834 0.00186 0.00500
K3 0.00026 0.00000 0.00091
K4 -0.00014 -0.00001 -0.00009
K5 0.00196 -0.00001 -0.00171
Mn1 0.00213 0.00000 0.00258
Mn2 0.00044 -0.00001 0.00084
Mn3 -0.00143 0.00000 -0.00013
Mn4 -0.02201 0.00007 -0.01538
Mn5 0.00491 0.00004 -0.00096
Se1 -0.00019 0.00001 0.00100
Se2 -0.00003 0.00000 -0.00094
Se3 -0.00335 0.00003 -0.00140
Br1 0.05102 -0.00560 0.01083
Br2 0.00064 0.00000 -0.00086
Br3 -0.00689 -0.00002 0.00135
Br4 -0.00085 0.00000 -0.00137
Br5 -0.01679 0.00133 0.00077
Br6 -0.00150 0.00002 0.00031
Br7 0.00007 0.00001 -0.00088
Br8 0.00273 0.00102 -0.00353
Br9 0.00079 0.00000 0.00049

Br1 moved by 0.01473 -0.00282 0.00000
K1 0.00363 -0.00119 -0.00390
K2 0.00848 -0.00203 -0.00431
K3 -0.00034 0.00000 -0.00003
K4 0.00121 0.00001 -0.00043
K5 -0.00252 0.00001 -0.00023
Mn1 -0.00094 0.00001 0.00157
Mn2 -0.00019 0.00000 0.00031
Mn3 0.00033 0.00000 -0.00094
Mn4 0.02142 -0.00015 0.01442
Mn5 -0.00519 -0.00004 -0.00062
Se1 -0.00065 -0.00001 0.00007
Se2 -0.00044 0.00000 -0.00089
Se3 0.00228 -0.00002 0.00206
Br1 -0.05138 0.00570 -0.01038
Br2 0.00067 0.00000 -0.00009
Br3 0.00716 0.00002 -0.00125
Br4 -0.00060 0.00000 -0.00047
Br5 0.01685 -0.00125 -0.00010
Br6 0.00221 -0.00002 -0.00185
Br7 -0.00092 -0.00001 0.00150
Br8 -0.00296 -0.00101 0.00474
Br9 0.00190 0.00000 0.00080

Br1 moved by 0.00431 0.00000 -0.01437
K1 0.00184 0.00000 -0.00836
K2 0.00899 0.00000 -0.00920
K3 0.00057 0.00000 0.00149
K4 -0.00042 0.00000 0.00211
K5 -0.00092 0.00000 -0.00173
Mn1 0.00051 0.00000 0.00429
Mn2 -0.00101 -0.00001 0.00216
Mn3 -0.00127 0.00000 0.00205
Mn4 -0.00583 0.00000 -0.01661
Mn5 -0.00123 0.00000 -0.00294
Se1 0.00082 0.00000 -0.00141
Se2 -0.00031 0.00000 -0.00314
Se3 -0.00152 0.00000 0.00101
Br1 -0.00519 0.00000 0.03928
Br2 0.00105 0.00000 -0.00221
Br3 0.00113 0.00000 0.00146
Br4 -0.00060 0.00000 -0.00187
Br5 0.00400 0.00000 0.00548
Br6 0.00156 0.00000 -0.00178
Br7 -0.00050 0.00000 -0.00237
Br8 -0.00303 0.00000 -0.00839
Br9 0.00138 0.00000 0.00066

Br1 moved by -0.00431 0.00000 0.01437
K1 -0.00178 0.00000 0.00810
K2 -0.00878 0.00000 0.01002
K3 -0.00066 0.00000 -0.00062
K4 0.00148 0.00000 -0.00264
K5 0.00037 0.00000 -0.00017
Mn1 0.00067 0.00000 -0.00018
Mn2 0.00128 -0.00001 -0.00101
Mn3 0.00018 0.00000 -0.00315
Mn4 0.00588 0.00000 0.01669
Mn5 0.00095 0.00000 0.00131
Se1 -0.00168 0.00000 0.00250
Se2 -0.00015 0.00000 0.00134
Se3 0.00044 0.00000 -0.00032
Br1 0.00409 0.00000 -0.04029
Br2 0.00026 0.00000 0.00126
Br3 -0.00100 0.00000 -0.00134
Br4 -0.00085 0.00000 0.00005
Br5 -0.00350 0.00000 -0.00487
Br6 -0.00085 0.00000 0.00026
Br7 -0.00033 0.00000 0.00303
Br8 0.00270 0.00000 0.00941
Br9 0.00130 0.00000 0.00062

Br2 moved by -0.01473 0.00282 0.00000
K1 0.00098 0.00000 -0.00092
K2 -0.00008 0.00000 0.00064
K3 -0.00265 0.00067 -0.00086
K4 -0.01037 0.00242 -0.00942
K5 -0.00117 0.00000 -0.00119
Mn1 0.00381 0.00002 0.00273
Mn2 -0.02037 0.00034 0.02673
Mn3 0.00179 0.00000 -0.00097
Mn4 0.00026 0.00000 -0.00046
Mn5 0.00009 0.00000 -0.00076
Se1 -0.00240 0.00044 0.00400
Se2 -0.00795 -0.00007 -0.00338
Se3 -0.00063 0.00000 0.00068
Br1 -0.00067 0.00000 -0.00011
Br2 0.04733 -0.00331 -0.01569
Br3 0.00003 0.00000 -0.00024
Br4 -0.00951 -0.00015 0.00234
Br5 0.00034 0.00000 0.00077
Br6 -0.00040 -0.00001 -0.00107
Br7 -0.00227 0.00001 0.00024
Br8 0.00018 -0.00003 0.00108
Br9 0.00366 -0.00034 -0.00413

Br2 moved by 0.01473 -0.00282 0.00000
K1 -0.00080 0.00000 0.00018
K2 -0.00007 0.00000 0.00033
K3 0.00235 -0.00060 0.00159
K4 0.01157 -0.00260 0.00922
K5 0.00062 0.00000 -0.00074
Mn1 -0.00259 -0.00001 0.00139
Mn2 0.02079 -0.00027 -0.02655
Mn3 -0.00286 -0.00001 -0.00009
Mn4 0.00022 -0.00001 0.00072
Mn5 -0.00036 0.00000 -0.00086
Se1 0.00153 -0.00045 -0.00293
Se2 0.00761 0.00007 0.00158
Se3 -0.00045 0.00000 0.00000
Br1 -0.00064 0.00000 -0.00091
Br2 -0.04609 0.00336 0.01541
Br3 0.00010 0.00000 0.00036
Br4 0.00782 0.00014 -0.00408
Br5 0.00008 0.00000 -0.00010
Br6 0.00110 0.00001 -0.00045
Br7 0.00142 -0.00001 0.00038
Br8 -0.00042 0.00003 0.00007
Br9 -0.00092 0.00034 0.00546

Br2 moved by 0.00431 0.00000 -0.01437
K1 -0.00105 0.00000 0.00127
K2 0.00067 0.00000 0.00153
K3 -0.00205 0.00000 -0.00468
K4 -0.00271 0.00000 -0.00560
K5 -0.00054 0.00000 0.00162
Mn1 -0.00126 0.00000 0.00180
Mn2 0.03298 -0.00001 -0.05566
Mn3 -0.00313 0.00000 -0.00530
Mn4 -0.00143 0.00000 0.00357
Mn5 -0.00061 0.00000 0.00114
Se1 0.00500 0.00000 -0.00231
Se2 0.00154 0.00000 0.00376
Se3 -0.00009 0.00000 -0.00057
Br1 -0.00102 0.00000 -0.00247
Br2 -0.02930 0.00000 0.08335
Br3 0.00029 0.00000 -0.00170
Br4 0.00465 0.00000 -0.00213
Br5 0.00076 0.00000 -0.00175
Br6 -0.00021 0.00000 -0.00110
Br7 0.00021 0.00000 0.00150
Br8 0.00107 0.00000 -0.00426
Br9 -0.00376 0.00000 -0.01204

Br2 moved by -0.00431 0.00000 0.01437
K1 0.00122 0.00000 -0.00202
K2 -0.00083 0.00000 -0.00056
K3 0.00193 0.00000 0.00558
K4 0.00388 0.00000 0.00509
K5 -0.00001 0.00000 -0.00356
Mn1 0.00246 0.00000 0.00236
Mn2 -0.03037 -0.00001 0.05323
Mn3 0.00202 0.00000 0.00421
Mn4 0.00195 0.00000 -0.00333
Mn5 0.00034 0.00000 -0.00275
Se1 -0.00583 0.00000 0.00336
Se2 -0.00204 0.00000 -0.00560
Se3 -0.00101 0.00000 0.00122
Br1 -0.00028 0.00000 0.00147
Br2 0.02836 0.00000 -0.08053
Br3 -0.00015 0.00000 0.00181
Br4 -0.00618 0.00000 0.00028
Br5 -0.00035 0.00000 0.00242
Br6 0.00092 0.00000 -0.00044
Br7 -0.00104 0.00000 -0.00087
Br8 -0.00132 0.00000 0.00555
Br9 0.00633 0.00000 0.01305

Br3 moved by -0.01473 0.00282 0.00000
K1 0.00146 0.00000 -0.00060
K2 -0.00787 0.00195 -0.00478
K3 -0.00007 0.00000 -0.00008
K4 0.00078 0.00000 -0.00007
K5 -0.01014 0.00155 -0.00673
Mn1 -0.00198 0.00003 0.00119
Mn2 -0.00031 -0.00001 0.00043
Mn3 -0.00020 0.00000 -0.00086
Mn4 0.00521 0.00001 0.00049
Mn5 -0.02713 0.00040 0.02705
Se1 -0.00060 -0.00001 0.00018
Se2 -0.00010 -0.00002 -0.00099
Se3 -0.00202 0.00036 0.00393
Br1 -0.00775 -0.00002 -0.00153
Br2 0.00062 0.00000 -0.00027
Br3 0.05774 -0.00380 -0.01539
Br4 -0.00041 0.00002 -0.00030
Br5 -0.01111 -0.00016 0.00039
Br6 0.00368 -0.00024 -0.00355
Br7 -0.00063 0.00000 0.00085
Br8 -0.00179 0.00000 0.00059
Br9 0.00262 -0.00007 0.00000

Br3 moved by 0.01473 -0.00282 0.00000
K1 -0.00128 0.00000 -0.00017
K2 0.00743 -0.00179 0.00549
K3 -0.00002 0.00000 0.00095
K4 0.00027 0.00000 -0.00044
K5 0.00978 -0.00168 0.00508
Mn1 0.00318 -0.00002 0.00294
Mn2 0.00058 0.00000 0.00072
Mn3 -0.00090 0.00000 -0.00023
Mn4 -0.00468 -0.00001 -0.00019
Mn5 0.02760 -0.00031 -0.03012
Se1 -0.00026 0.00001 0.00091
Se2 -0.00036 0.00002 -0.00082
Se3 0.00090 -0.00037 -0.00328
Br1 0.00630 0.00002 0.00050
Br2 0.00069 0.00000 -0.00070
Br3 -0.05842 0.00369 0.01695
Br4 -0.00105 -0.00002 -0.00153
Br5 0.01179 0.00017 0.00027
Br6 -0.00292 0.00023 0.00208
Br7 -0.00021 0.00000 -0.00022
Br8 0.00153 0.00000 0.00056
Br9 0.00005 0.00007 0.00124

Br3 moved by 0.00431 0.00000 -0.01437
K1 -0.00086 0.00000 -0.00048
K2 -0.00526 0.00000 -0.00637
K3 -0.00086 0.00000 0.00230
K4 0.00139 0.00000 0.00076
K5 -0.00102 0.00000 -0.00433
Mn1 0.00092 0.00000 0.00552
Mn2 0.00276 -0.00001 0.00278
Mn3 -0.00056 0.00000 0.00198
Mn4 -0.00376 0.00000 -0.00360
Mn5 0.03769 0.00000 -0.04927
Se1 -0.00181 0.00000 -0.00076
Se2 -0.00101 0.00000 -0.00359
Se3 0.00410 0.00000 -0.00201
Br1 0.00267 0.00000 0.00157
Br2 0.00037 0.00000 -0.00238
Br3 -0.03402 0.00000 0.07534
Br4 -0.00040 0.00000 -0.00244
Br5 0.00382 0.00000 0.00402
Br6 -0.00333 0.00000 -0.01203
Br7 0.00018 0.00000 -0.00083
Br8 0.00064 0.00000 0.00107
Br9 -0.00165 0.00000 -0.00726

Br3 moved by -0.00431 0.00000 0.01437
K1 0.00104 0.00000 -0.00025
K2 0.00506 0.00000 0.00741
K3 0.00078 0.00000 -0.00143
K4 -0.00033 0.00000 -0.00129
K5 0.00051 0.00000 0.00243
Mn1 0.00027 0.00000 -0.00140
Mn2 -0.00252 -0.00001 -0.00163
Mn3 -0.00054 0.00000 -0.00307
Mn4 0.00425 0.00000 0.00384
Mn5 -0.03532 0.00000 0.04490
Se1 0.00096 0.00000 0.00184
Se2 0.00055 0.00000 0.00178
Se3 -0.00514 0.00000 0.00266
Br1 -0.00398 0.00000 -0.00260
Br2 0.00094 0.00000 0.00144
Br3 0.03152 0.00000 -0.07244
Br4 -0.00106 0.00000 0.00061
Br5 -0.00344 0.00000 -0.00334
Br6 0.00396 0.00000 0.01024
Br7 -0.00102 0.00000 0.00145
Br8 -0.00089 0.00000 0.00010
Br9 0.00441 0.00000 0.00876

Br4 moved by -0.01473 0.00282 0.00000
K1 -0.00020 0.00000 -0.00046
K2 0.00029 0.00000 -0.00013
K3 -0.00055 0.00071 0.00077
K4 0.00267 -0.00001 -0.00006
K5 -0.00004 0.00000 -0.00124
Mn1 -0.02394 0.00536 0.01789
Mn2 0.00289 -0.00001 -0.00050
Mn3 -0.00275 -0.00006 0.00341
Mn4 -0.00014 0.00004 0.00049
Mn5 -0.00144 -0.00009 -0.00148
Se1 -0.00183 0.00003 -0.00068
Se2 -0.01095 0.00129 -0.00606
Se3 0.00254 0.00108 0.00025
Br1 -0.00078 0.00000 -0.00041
Br2 -0.00789 -0.00014 0.00243
Br3 0.00039 0.00002 0.00049
Br4 0.04336 -0.00816 -0.02016
Br5 0.00014 0.00008 0.00044
Br6 -0.00342 -0.00008 0.00411
Br7 0.00146 -0.00010 -0.00085
Br8 -0.00026 0.00000 0.00041
Br9 0.00043 0.00002 0.00135

Br4 moved by 0.01473 -0.00282 0.00000
K1 0.00036 0.00000 -0.00029
K2 -0.00044 0.00000 0.00111
K3 0.00048 -0.00076 0.00006
K4 -0.00163 0.00001 -0.00047
K5 -0.00052 0.00000 -0.00067
Mn1 0.02488 -0.00472 -0.01315
Mn2 -0.00263 0.00000 0.00168
Mn3 0.00158 0.00005 -0.00453
Mn4 0.00066 -0.00005 -0.00024
Mn5 0.00116 0.00009 -0.00012
Se1 0.00099 -0.00003 0.00176
Se2 0.01034 -0.00123 0.00419
Se3 -0.00366 -0.00108 0.00035
Br1 -0.00053 0.00000 -0.00060
Br2 0.00944 0.00015 -0.00348
Br3 -0.00025 -0.00002 -0.00038
Br4 -0.04451 0.00752 0.01791
Br5 0.00026 -0.00008 0.00021
Br6 0.00405 0.00007 -0.00554
Br7 -0.00229 0.00009 0.00150
Br8 0.00000 0.00000 0.00076
Br9 0.00225 -0.00002 -0.00007

Br4 moved by 0.00431 0.00000 -0.01437
K1 0.00094 0.00000 0.00147
K2 -0.00068 0.00000 0.00128
K3 0.00228 0.00000 -0.00463
K4 -0.00068 0.00000 -0.00217
K5 -0.00061 0.00000 0.00102
Mn1 0.01997 0.00000 -0.01667
Mn2 -0.00151 -0.00001 0.00158
Mn3 0.00383 0.00000 -0.00192
Mn4 0.00368 0.00000 0.00078
Mn5 -0.00139 0.00000 0.00101
Se1 -0.00017 0.00000 0.00034
Se2 0.00070 0.00000 0.00464
Se3 -0.00390 0.00000 -0.01130
Br1 -0.00106 0.00000 -0.00162
Br2 0.00637 0.00000 -0.00161
Br3 0.00058 0.00000 -0.00142
Br4 -0.03194 0.00000 0.04098
Br5 -0.00061 0.00000 -0.00182
Br6 0.00648 0.00000 -0.00498
Br7 -0.00381 0.00000 -0.00549
Br8 -0.00072 0.00000 0.00125
Br9 0.00224 0.00000 -0.00073

Br4 moved by -0.00431 0.00000 0.01437
K1 -0.00076 0.00000 -0.00221
K2 0.00053 0.00000 -0.00031
K3 -0.00219 0.00000 0.00519
K4 0.00173 0.00000 0.00165
K5 0.00005 0.00000 -0.00294
Mn1 -0.01939 0.00000 0.02088
Mn2 0.00174 -0.00001 -0.00044
Mn3 -0.00490 0.00000 0.00079
Mn4 -0.00317 0.00000 -0.00051
Mn5 0.00111 0.00000 -0.00258
Se1 -0.00067 0.00000 0.00076
Se2 -0.00107 0.00000 -0.00640
Se3 0.00285 0.00000 0.01215
Br1 -0.00026 0.00000 0.00061
Br2 -0.00496 0.00000 0.00065
Br3 -0.00044 0.00000 0.00152
Br4 0.03087 0.00000 -0.04279
Br5 0.00103 0.00000 0.00248
Br6 -0.00591 0.00000 0.00356
Br7 0.00289 0.00000 0.00597
Br8 0.00046 0.00000 -0.00008
Br9 0.00045 0.00000 0.00200

Br5 moved by -0.01473 0.00282 0.00000
K1 -0.00193 0.00003 0.00006
K2 0.00307 0.00000 0.00021
K3 0.00009 0.00000 0.00042
K4 0.00128 0.00000 -0.00109
K5 -0.00709 0.00126 0.00361
Mn1 0.00191 0.00010 0.00297
Mn2 -0.00051 -0.00001 -0.00005
Mn3 -0.00076 0.00000 -0.00008
Mn4 -0.00616 0.00017 -0.00136
Mn5 -0.00307 0.00012 -0.00124
Se1 0.00031 0.00005 0.00031
Se2 -0.00062 0.00000 -0.00127
Se3 0.00096 0.00111 -0.00584
Br1 -0.01730 0.00125 -0.00170
Br2 0.00079 0.00000 0.00013
Br3 -0.01154 -0.00017 0.00034
Br4 -0.00079 0.00008 -0.00177
Br5 0.04525 -0.00399 0.00046
Br6 -0.00128 0.00006 -0.00161
Br7 -0.00061 0.00000 -0.00050
Br8 -0.00343 -0.00013 0.00622
Br9 0.00146 0.00004 0.00176

Br5 moved by 0.01473 -0.00282 0.00000
K1 0.00220 -0.00003 -0.00070
K2 -0.00321 0.00000 0.00078
K3 -0.00018 0.00000 0.00045
K4 -0.00022 0.00000 0.00057
K5 0.00638 -0.00115 -0.00533
Mn1 -0.00072 -0.00010 0.00115
Mn2 0.00076 0.00000 0.00120
Mn3 -0.00033 -0.00001 -0.00100
Mn4 0.00670 -0.00030 0.00141
Mn5 0.00241 -0.00013 -0.00073
Se1 -0.00116 -0.00006 0.00077
Se2 0.00016 0.00000 -0.00055
Se3 -0.00196 -0.00109 0.00652
Br1 0.01634 -0.00133 0.00070
Br2 0.00052 0.00000 -0.00109
Br3 0.01137 0.00016 -0.00022
Br4 -0.00067 -0.00008 -0.00006
Br5 -0.04461 0.00408 0.00050
Br6 0.00201 -0.00006 0.00007
Br7 -0.00023 0.00000 0.00113
Br8 0.00320 0.00014 -0.00513
Br9 0.00122 -0.00004 -0.00047

Br5 moved by 0.00431 0.00000 -0.01437
K1 0.00160 0.00000 -0.00117
K2 -0.00100 0.00000 -0.00104
K3 -0.00060 0.00000 0.00198
K4 0.00014 0.00000 0.00164
K5 0.00370 0.00000 -0.00575
Mn1 0.00341 0.00000 0.00657
Mn2 -0.00047 -0.00001 0.00361
Mn3 0.00095 0.00000 0.00217
Mn4 0.00502 0.00000 -0.01351
Mn5 -0.00099 0.00000 -0.01096
Se1 -0.00132 0.00000 -0.00319
Se2 -0.00151 0.00000 -0.00372
Se3 -0.01105 0.00000 -0.01064
Br1 0.00465 0.00000 0.00516
Br2 0.00104 0.00000 -0.00261
Br3 0.00350 0.00000 0.00365
Br4 -0.00060 0.00000 -0.00277
Br5 -0.01294 0.00000 0.03997
Br6 -0.00144 0.00000 -0.00113
Br7 -0.00063 0.00000 -0.00057
Br8 0.00650 0.00000 -0.00645
Br9 0.00204 0.00000 -0.00124

Br5 moved by -0.00431 0.00000 0.01437
K1 -0.00141 0.00000 0.00048
K2 0.00086 0.00000 0.00200
K3 0.00052 0.00000 -0.00111
K4 0.00092 0.00000 -0.00217
K5 -0.00453 0.00000 0.00405
Mn1 -0.00224 0.00000 -0.00246
Mn2 0.00073 -0.00001 -0.00248
Mn3 -0.00207 0.00000 -0.00326
Mn4 -0.00411 0.00000 0.01325
Mn5 0.00050 0.00000 0.00923
Se1 0.00047 0.00000 0.00431
Se2 0.00106 0.00000 0.00192
Se3 0.00986 0.00000 0.01124
Br1 -0.00604 0.00000 -0.00615
Br2 0.00027 0.00000 0.00166
Br3 -0.00332 0.00000 -0.00358
Br4 -0.00086 0.00000 0.00095
Br5 0.01339 0.00000 -0.03865
Br6 0.00216 0.00000 -0.00039
Br7 -0.00020 0.00000 0.00120
Br8 -0.00659 0.00000 0.00742
Br9 0.00063 0.00000 0.00253

Br6 moved by -0.01473 0.00282 0.00000
K1 0.00043 0.00000 -0.00031
K2 -0.00215 0.00096 0.00073
K3 0.00037 0.00000 -0.00023
K4 -0.00483 -0.00007 -0.00343
K5 -0.00057 0.00000 -0.00025
Mn1 -0.00737 -0.00060 0.00218
Mn2 0.00019 0.00000 0.00102
Mn3 -0.00087 -0.00013 0.00000
Mn4 0.00732 0.00010 0.00115
Mn5 -0.01336 0.00027 -0.00421
Se1 -0.00071 0.00005 0.00005
Se2 0.00295 0.00101 -0.00229
Se3 -0.01663 0.00084 -0.00614
Br1 -0.00251 0.00002 0.00018
Br2 -0.00010 -0.00001 -0.00129
Br3 0.00335 -0.00023 -0.00273
Br4 -0.00442 -0.00007 0.00427
Br5 -0.00145 0.00006 -0.00200
Br6 0.04369 -0.00232 0.01013
Br7 0.00012 0.00002 0.00026
Br8 -0.00460 0.00010 0.00256
Br9 0.00115 0.00000 0.00034

Br6 moved by 0.01473 -0.00282 0.00000
K1 -0.00026 0.00000 -0.00045
K2 0.00194 -0.00089 0.00033
K3 -0.00045 0.00000 0.00111
K4 0.00552 0.00006 0.00264
K5 0.00002 0.00000 -0.00168
Mn1 0.00876 0.00052 0.00171
Mn2 0.00005 -0.00001 0.00014
Mn3 -0.00022 0.00013 -0.00110
Mn4 -0.00679 -0.00011 -0.00092
Mn5 0.01388 -0.00025 0.00330
Se1 -0.00013 -0.00005 0.00105
Se2 -0.00338 -0.00100 0.00055
Se3 0.01577 -0.00089 0.00689
Br1 0.00120 -0.00002 -0.00118
Br2 0.00141 0.00001 0.00031
Br3 -0.00324 0.00024 0.00276
Br4 0.00304 0.00008 -0.00620
Br5 0.00185 -0.00006 0.00268
Br6 -0.04386 0.00237 -0.01191
Br7 -0.00096 -0.00002 0.00038
Br8 0.00432 -0.00010 -0.00137
Br9 0.00153 0.00000 0.00094

Br6 moved by 0.00431 0.00000 -0.01437
K1 -0.00027 0.00000 0.00171
K2 0.00272 0.00000 -0.00611
K3 -0.00073 0.00000 0.00159
K4 -0.00238 0.00000 -0.00466
K5 0.00110 0.00000 0.00102
Mn1 -0.00006 0.00000 -0.00375
Mn2 0.00223 -0.00001 0.00175
Mn3 -0.00146 0.00000 0.00224
Mn4 -0.00181 0.00000 -0.00030
Mn5 0.00112 0.00000 -0.00623
Se1 -0.00166 0.00000 -0.00187
Se2 -0.00287 0.00000 -0.01199
Se3 0.00140 0.00000 0.00589
Br1 0.00093 0.00000 -0.00141
Br2 0.00058 0.00000 -0.00066
Br3 -0.00360 0.00000 -0.01096
Br4 0.00515 0.00000 -0.00537
Br5 -0.00013 0.00000 0.00039
Br6 -0.00182 0.00000 0.04020
Br7 0.00021 0.00000 -0.00129
Br8 0.00078 0.00000 0.00095
Br9 0.00057 0.00000 -0.00117

Br6 moved by -0.00431 0.00000 0.01437
K1 0.00044 0.00000 -0.00245
K2 -0.00310 0.00000 0.00743
K3 0.00064 0.00000 -0.00072
K4 0.00340 0.00000 0.00414
K5 -0.00166 0.00000 -0.00293
Mn1 0.00153 0.00000 0.00764
Mn2 -0.00197 -0.00001 -0.00060
Mn3 0.00035 0.00000 -0.00334
Mn4 0.00233 0.00000 0.00059
Mn5 -0.00125 0.00000 0.00470
Se1 0.00081 0.00000 0.00295
Se2 0.00235 0.00000 0.00998
Se3 -0.00259 0.00000 -0.00526
Br1 -0.00226 0.00000 0.00039
Br2 0.00074 0.00000 -0.00029
Br3 0.00383 0.00000 0.01136
Br4 -0.00645 0.00000 0.00341
Br5 0.00054 0.00000 0.00025
Br6 0.00230 0.00000 -0.04186
Br7 -0.00105 0.00000 0.00191
Br8 -0.00104 0.00000 0.00021
Br9 0.00211 0.00000 0.00246

Br7 moved by -0.01473 0.00282 0.00000
K1 -0.00802 0.00137 -0.00590
K2 -0.00016 0.00000 -0.00009
K3 -0.00396 0.00102 -0.00150
K4 0.00158 0.00000 -0.00075
K5 0.00097 0.00000 -0.00090
Mn1 -0.00273 0.00001 0.00144
Mn2 0.00491 0.00003 0.00028
Mn3 -0.03487 0.00035 0.02589
Mn4 0.00023 -0.00001 0.00004
Mn5 -0.00015 0.00000 -0.00135
Se1 -0.01408 -0.00033 -0.00006
Se2 -0.00077 0.00042 0.00318
Se3 -0.00050 0.00000 0.00015
Br1 -0.00015 0.00001 -0.00043
Br2 -0.00119 0.00001 -0.00039
Br3 -0.00014 0.00000 0.00061
Br4 0.00113 -0.00010 -0.00379
Br5 0.00002 0.00000 0.00005
Br6 0.00090 0.00002 0.00004
Br7 0.06690 -0.00270 -0.01869
Br8 -0.00027 0.00000 0.00077
Br9 -0.00963 -0.00010 0.00140

Br7 moved by 0.01473 -0.00282 0.00000
K1 0.00808 -0.00127 0.00494
K2 0.00001 0.00000 0.00106
K3 0.00413 -0.00112 0.00256
K4 -0.00053 0.00000 0.00023
K5 -0.00153 0.00000 -0.00101
Mn1 0.00394 0.00000 0.00271
Mn2 -0.00469 -0.00004 0.00084
Mn3 0.03226 -0.00045 -0.02534
Mn4 0.00026 0.00000 0.00021
Mn5 -0.00012 0.00000 -0.00026
Se1 0.01298 0.00031 0.00114
Se2 0.00032 -0.00041 -0.00500
Se3 -0.00059 0.00001 0.00052
Br1 -0.00115 -0.00001 -0.00056
Br2 0.00251 -0.00001 -0.00056
Br3 0.00028 0.00000 -0.00050
Br4 -0.00261 0.00010 0.00195
Br5 0.00040 0.00000 0.00061
Br6 -0.00019 -0.00002 -0.00157
Br7 -0.06636 0.00280 0.01776
Br8 0.00002 0.00000 0.00041
Br9 0.01258 0.00011 -0.00017

Br7 moved by 0.00431 0.00000 -0.01437
K1 -0.00042 0.00000 -0.00439
K2 -0.00086 0.00000 0.00220
K3 -0.00308 0.00000 -0.00468
K4 -0.00100 0.00000 0.00067
K5 -0.00097 0.00000 -0.00084
Mn1 0.00200 0.00000 0.00577
Mn2 -0.00252 -0.00001 -0.00172
Mn3 0.03087 0.00000 -0.03308
Mn4 0.00244 0.00000 0.00253
Mn5 0.00011 0.00000 0.00153
Se1 0.00330 0.00000 0.00495
Se2 0.00384 0.00000 -0.00572
Se3 -0.00164 0.00000 -0.00164
Br1 -0.00197 0.00000 -0.00358
Br2 0.00113 0.00000 0.00066
Br3 0.00065 0.00000 -0.00109
Br4 -0.00240 0.00000 -0.00609
Br5 -0.00053 0.00000 -0.00071
Br6 0.00014 0.00000 -0.00262
Br7 -0.03654 0.00000 0.04692
Br8 0.00003 0.00000 -0.00061
Br9 0.00740 0.00000 0.00154

Br7 moved by -0.00431 0.00000 0.01437
K1 0.00050 0.00000 0.00358
K2 0.00071 0.00000 -0.00122
K3 0.00303 0.00000 0.00552
K4 0.00207 0.00000 -0.00118
K5 0.00042 0.00000 -0.00110
Mn1 -0.00082 0.00000 -0.00162
Mn2 0.00278 -0.00001 0.00288
Mn3 -0.03432 0.00000 0.03355
Mn4 -0.00193 0.00000 -0.00226
Mn5 -0.00039 0.00000 -0.00313
Se1 -0.00408 0.00000 -0.00385
Se2 -0.00435 0.00000 0.00394
Se3 0.00054 0.00000 0.00230
Br1 0.00064 0.00000 0.00255
Br2 0.00017 0.00000 -0.00162
Br3 -0.00051 0.00000 0.00120
Br4 0.00099 0.00000 0.00438
Br5 0.00094 0.00000 0.00137
Br6 0.00057 0.00000 0.00109
Br7 0.03799 0.00000 -0.04793
Br8 -0.00029 0.00000 0.00177
Br9 -0.00467 0.00000 -0.00022

Br8 moved by -0.01473 0.00282 0.00000
K1 -0.00038 0.00000 -0.00073
K2 -0.00471 0.00007 -0.00185
K3 -0.00036 0.00000 0.00040
K4 -0.00021 0.00034 -0.00045
K5 0.00039 0.00000 -0.00188
Mn1 0.00327 0.00002 0.00446
Mn2 0.00049 -0.00001 -0.00046
Mn3 -0.00046 0.00000 -0.00100
Mn4 -0.01163 0.00242 0.00771
Mn5 0.00309 -0.00007 -0.00166
Se1 -0.00041 0.00000 0.00127
Se2 -0.00122 0.00001 -0.00047
Se3 -0.01153 0.00071 -0.00069
Br1 0.00216 0.00101 -0.00262
Br2 0.00095 -0.00003 0.00084
Br3 -0.00158 0.00001 0.00035
Br4 -0.00085 0.00000 -0.00156
Br5 -0.00312 -0.00014 0.00608
Br6 -0.00409 0.00010 -0.00117
Br7 -0.00056 0.00000 0.00043
Br8 0.02940 -0.00443 -0.00832
Br9 0.00138 0.00000 0.00130

Br8 moved by 0.01473 -0.00282 0.00000
K1 0.00055 0.00000 0.00000
K2 0.00492 -0.00006 0.00305
K3 0.00027 0.00000 0.00048
K4 0.00130 -0.00038 -0.00013
K5 -0.00094 0.00000 -0.00004
Mn1 -0.00210 -0.00001 -0.00031
Mn2 -0.00022 0.00000 0.00161
Mn3 -0.00064 0.00000 -0.00006
Mn4 0.01203 -0.00210 -0.00708
Mn5 -0.00340 0.00007 0.00004
Se1 -0.00045 0.00000 -0.00020
Se2 0.00076 -0.00001 -0.00136
Se3 0.01031 -0.00068 0.00138
Br1 -0.00352 -0.00102 0.00155
Br2 0.00035 0.00003 -0.00179
Br3 0.00173 0.00000 -0.00023
Br4 -0.00060 0.00000 -0.00027
Br5 0.00352 0.00013 -0.00535
Br6 0.00484 -0.00010 -0.00036
Br7 -0.00027 0.00000 0.00019
Br8 -0.02974 0.00412 0.00888
Br9 0.00131 0.00000 -0.00002

Br8 moved by 0.00431 0.00000 -0.01437
K1 -0.00014 0.00000 0.00195
K2 -0.00247 0.00000 -0.00415
K3 0.00078 0.00000 0.00124
K4 0.00089 0.00000 -0.00155
K5 -0.00110 0.00000 0.00055
Mn1 -0.00114 0.00000 -0.00055
Mn2 -0.00110 -0.00001 0.00333
Mn3 -0.00089 0.00000 0.00092
Mn4 0.01199 0.00000 -0.01934
Mn5 -0.00293 0.00000 -0.00273
Se1 0.00008 0.00000 -0.00133
Se2 0.00104 0.00000 -0.00186
Se3 0.00552 0.00000 0.00382
Br1 -0.00549 0.00000 -0.00995
Br2 0.00106 0.00000 -0.00568
Br3 0.00057 0.00000 0.00046
Br4 -0.00086 0.00000 -0.00011
Br5 0.00663 0.00000 -0.00651
Br6 0.00359 0.00000 0.00031
Br7 -0.00020 0.00000 -0.00087
Br8 -0.01691 0.00000 0.04300
Br9 0.00109 0.00000 -0.00097

Br8 moved by -0.00431 0.00000 0.01437
K1 0.00030 0.00000 -0.00267
K2 0.00236 0.00000 0.00509
K3 -0.00086 0.00000 -0.00036
K4 0.00030 0.00000 0.00083
K5 0.00055 0.00000 -0.00246
Mn1 0.00232 0.00000 0.00464
Mn2 0.00135 -0.00001 -0.00216
Mn3 -0.00022 0.00000 -0.00199
Mn4 -0.01213 0.00000 0.02007
Mn5 0.00264 0.00000 0.00112
Se1 -0.00093 0.00000 0.00240
Se2 -0.00148 0.00000 0.00004
Se3 -0.00655 0.00000 -0.00315
Br1 0.00425 0.00000 0.00905
Br2 0.00025 0.00000 0.00460
Br3 -0.00043 0.00000 -0.00035
Br4 -0.00060 0.00000 -0.00171
Br5 -0.00637 0.00000 0.00737
Br6 -0.00286 0.00000 -0.00182
Br7 -0.00064 0.00000 0.00148
Br8 0.01715 0.00000 -0.04229
Br9 0.00159 0.00000 0.00223

Br9 moved by -0.01473 0.00282 0.00000
K1 0.00249 -0.00001 -0.00096
K2 0.00037 0.00000 0.00107
K3 -0.00260 0.00116 0.00161
K4 0.00066 0.00000 0.00042
K5 -0.00815 0.00257 0.00804
Mn1 0.00190 0.00000 0.00252
Mn2 -0.03890 0.00045 -0.01683
Mn3 0.00514 0.00006 0.00064
Mn4 0.00035 -0.00001 -0.00001
Mn5 -0.00127 -0.00001 -0.00002
Se1 -0.01215 0.00074 -0.00325
Se2 -0.00233 0.00001 -0.00264
Se3 -0.00011 0.00000 0.00036
Br1 -0.00121 0.00000 -0.00064
Br2 0.00292 -0.00033 -0.00499
Br3 0.00137 -0.00007 -0.00264
Br4 -0.00163 0.00002 -0.00027
Br5 0.00032 0.00004 0.00110
Br6 0.00017 0.00000 -0.00161
Br7 -0.01166 -0.00011 0.00321
Br8 -0.00009 0.00000 0.00034
Br9 0.06441 -0.00453 0.01453

Br9 moved by 0.01473 -0.00282 0.00000
K1 -0.00231 0.00001 0.00023
K2 -0.00052 0.00000 -0.00010
K3 0.00245 -0.00109 -0.00062
K4 0.00041 0.00000 -0.00094
K5 0.00758 -0.00271 -0.01015
Mn1 -0.00071 0.00000 0.00160
Mn2 0.04134 -0.00036 0.01957
Mn3 -0.00623 -0.00007 -0.00176
Mn4 0.00015 0.00000 0.00027
Mn5 0.00100 0.00001 -0.00160
Se1 0.01143 -0.00077 0.00438
Se2 0.00186 -0.00001 0.00084
Se3 -0.00098 0.00000 0.00031
Br1 -0.00010 0.00000 -0.00038
Br2 -0.00165 0.00034 0.00396
Br3 -0.00121 0.00007 0.00279
Br4 0.00018 -0.00002 -0.00156
Br5 0.00009 -0.00004 -0.00042
Br6 0.00054 0.00000 0.00008
Br7 0.01055 0.00010 -0.00250
Br8 -0.00016 0.00000 0.00083
Br9 -0.06369 0.00455 -0.01487

Br9 moved by 0.00431 0.00000 -0.01437
K1 -0.00032 0.00000 -0.00157
K2 0.00078 0.00000 0.00135
K3 0.00397 0.00000 -0.00818
K4 0.00176 0.00000 0.00113
K5 0.00911 0.00000 -0.01703
Mn1 0.00009 0.00000 0.00452
Mn2 -0.00755 -0.00001 -0.01073
Mn3 -0.00157 0.00000 -0.00065
Mn4 -0.00080 0.00000 0.00209
Mn5 -0.00113 0.00000 0.00199
Se1 0.00049 0.00000 0.00440
Se2 -0.00047 0.00000 -0.00103
Se3 -0.00069 0.00000 -0.00138
Br1 -0.00064 0.00000 -0.00049
Br2 -0.00463 0.00000 -0.01297
Br3 -0.00094 0.00000 -0.00744
Br4 0.00023 0.00000 -0.00226
Br5 0.00126 0.00000 -0.00145
Br6 0.00012 0.00000 -0.00243
Br7 0.00357 0.00000 0.00058
Br8 0.00051 0.00000 -0.00075
Br9 -0.00315 0.00000 0.05229

Br9 moved by -0.00431 0.00000 0.01437
K1 0.00049 0.00000 0.00081
K2 -0.00092 0.00000 -0.00038
K3 -0.00434 0.00000 0.00941
K4 -0.00071 0.00000 -0.00164
K5 -0.00927 0.00000 0.01451
Mn1 0.00112 0.00000 -0.00036
Mn2 0.00788 -0.00001 0.01179
Mn3 0.00049 0.00000 -0.00039
Mn4 0.00129 0.00000 -0.00183
Mn5 0.00085 0.00000 -0.00359
Se1 -0.00143 0.00000 -0.00333
Se2 0.00000 0.00000 -0.00081
Se3 -0.00041 0.00000 0.00204
Br1 -0.00067 0.00000 -0.00051
Br2 0.00608 0.00000 0.01230
Br3 0.00103 0.00000 0.00735
Br4 -0.00169 0.00000 0.00043
Br5 -0.00084 0.00000 0.00211
Br6 0.00059 0.00000 0.00088
Br7 -0.00445 0.00000 0.00003
Br8 -0.00076 0.00000 0.00192
Br9 0.00567 0.00000 -0.05076
```

### The modes' shifts

Each relaxed mode's eigenvector was applied to the two cells' dynamical matrices, which gives its frequency in each to first order and keeps the modes paired. The bulk modulus from the two cells is 0.5296/0.02400 = 22.1 GPa. For the highest mode the slope is (249.85 − 246.16)/0.5296 = 6.96 cm⁻¹ per GPa, and its Grüneisen parameter, the modulus times the slope over the frequency, is 22.1 × 6.96/248.0 = 0.62. An error bar is half the difference between the slopes from squeezing and from stretching, so it holds both the noise and the curvature.

| cm⁻¹ | Symmetry | Squeezed | Stretched | Slope (cm⁻¹ per GPa) | Grüneisen parameter | Kinetic energy and motion |
| --- | --- | --- | --- | --- | --- | --- |
| 26.16 | A′ | 26.43 | 25.90 | 1.01 ± 0.01 | 0.85 | Br 52%, Se 21%, Mn 21% |
| 33.43 | A″ | 34.80 | 32.14 | 5.03 ± 0.02 | 3.32 | Br 59% |
| 36.54 | A′ | 36.17 | 36.95 | -1.48 ± 0.10 | -0.89 | Br 53%, Mn 24%, Se 16% |
| 39.65 | A″ | 41.16 | 38.17 | 5.65 ± 0.10 | 3.14 | Br 63%, Mn 27% |
| 42.89 | A″ | 44.18 | 41.64 | 4.80 ± 0.08 | 2.47 | Br 54%, Mn 32% |
| 43.00 | A′ | 43.63 | 42.40 | 2.32 ± 0.01 | 1.19 | Br 48%, K 20%, Mn 17% |
| 46.12 | A″ | 47.49 | 44.78 | 5.12 ± 0.08 | 2.45 | Br 78% |
| 48.52 | A″ | 49.98 | 47.13 | 5.38 ± 0.02 | 2.45 | Br 69%, Mn 17% |
| 48.88 | A′ | 50.16 | 47.66 | 4.73 ± 0.05 | 2.14 | Br 58%, Mn 26% |
| 51.52 | A′ | 52.03 | 51.06 | 1.82 ± 0.06 | 0.78 | Br 37%, Mn 24%, Se 23% |
| 52.95 | A″ | 54.04 | 51.89 | 4.06 ± 0.04 | 1.69 | Br 48%, Mn 24%, Se 23% |
| 57.13 | A′ | 58.23 | 56.09 | 4.03 ± 0.02 | 1.56 | Br 53%, Mn 20% |
| 58.34 | A′ | 59.26 | 57.46 | 3.40 ± 0.02 | 1.29 | Br 57%, K 21% |
| 62.24 | A″ | 63.39 | 61.12 | 4.29 ± 0.06 | 1.52 | Br 60%, Se 19%, Mn 15% |
| 63.66 | A′ | 65.23 | 62.14 | 5.83 ± 0.07 | 2.02 | Br 48%, Mn 23%, K 21% |
| 64.35 | A″ | 65.68 | 63.05 | 4.96 ± 0.08 | 1.70 | Br 64%, K 17% |
| 67.42 | A′ | 68.49 | 66.39 | 3.97 ± 0.05 | 1.30 | Br 65% |
| 68.58 | A″ | 69.49 | 67.71 | 3.36 ± 0.02 | 1.08 | Br 48%, Se 27%, Mn 23% |
| 70.37 | A″ | 70.70 | 70.07 | 1.19 ± 0.03 | 0.37 | Br 33%, Mn 33%, Se 28% |
| 72.40 | A′ | 73.17 | 71.69 | 2.81 ± 0.04 | 0.86 | Br 64%, Mn 19% |
| 77.73 | A′ | 78.69 | 76.80 | 3.58 ± 0.03 | 1.02 | Br 44%, K 28% |
| 79.96 | A′ | 80.99 | 78.97 | 3.81 ± 0.05 | 1.05 | Br 61%, K 21% |
| 82.10 | A″ | 83.32 | 80.89 | 4.59 ± 0.09 | 1.23 | Br 73%, Mn 15% |
| 83.34 | A′ | 84.74 | 81.99 | 5.19 ± 0.03 | 1.38 | Br 58%, K 21%, Mn 15% |
| 88.66 | A′ | 89.95 | 87.43 | 4.76 ± 0.05 | 1.19 | Br 42%, K 40% |
| 92.35 | A′ | 94.25 | 90.53 | 7.03 ± 0.07 | 1.68 | Br 59%, K 28% |
| 95.92 | A″ | 98.69 | 93.11 | 10.54 ± 0.37 | 2.42 | Br 50%, Mn 43%; stretches Mn–Br |
| 98.00 | A′ | 100.45 | 95.63 | 9.11 ± 0.13 | 2.05 | K 57%, Br 36% |
| 99.44 | A′ | 102.37 | 96.60 | 10.90 ± 0.13 | 2.42 | Br 52%, K 39% |
| 100.91 | A″ | 104.64 | 97.26 | 13.93 ± 0.25 | 3.04 | K 89% |
| 104.88 | A′ | 106.83 | 102.98 | 7.27 ± 0.14 | 1.53 | Br 70%, K 20% |
| 106.75 | A″ | 110.55 | 103.02 | 14.23 ± 0.26 | 2.94 | K 75%, Br 22% |
| 108.40 | A′ | 110.47 | 106.40 | 7.69 ± 0.10 | 1.56 | Br 38%, K 30%, Se 16% |
| 109.34 | A′ | 111.89 | 106.84 | 9.52 ± 0.19 | 1.92 | K 47%, Br 39% |
| 112.31 | A′ | 114.57 | 110.11 | 8.41 ± 0.15 | 1.65 | Br 43%, K 39% |
| 113.00 | A″ | 116.33 | 109.77 | 12.37 ± 0.17 | 2.42 | K 74%, Br 24% |
| 116.71 | A′ | 118.79 | 114.71 | 7.71 ± 0.10 | 1.46 | Br 53%, K 30% |
| 120.76 | A′ | 123.92 | 117.67 | 11.81 ± 0.20 | 2.16 | K 69%, Br 22% |
| 121.83 | A′ | 124.54 | 119.20 | 10.08 ± 0.16 | 1.83 | Br 42%, K 36% |
| 125.76 | A″ | 129.53 | 122.06 | 14.12 ± 0.27 | 2.48 | K 75%, Br 24% |
| 127.54 | A′ | 130.15 | 124.97 | 9.78 ± 0.19 | 1.69 | K 44%, Br 37% |
| 131.11 | A′ | 134.34 | 127.96 | 12.05 ± 0.21 | 2.03 | K 47%, Br 44% |
| 132.19 | A″ | 134.54 | 129.84 | 8.88 ± 0.24 | 1.48 | Br 50%, Mn 47%; stretches Mn–Br |
| 135.00 | A″ | 138.43 | 131.61 | 12.87 ± 0.28 | 2.10 | K 79%, Br 21% |
| 135.41 | A′ | 137.64 | 133.22 | 8.35 ± 0.17 | 1.36 | Br 37%, Se 30%, K 27% |
| 138.29 | A′ | 140.61 | 135.99 | 8.72 ± 0.20 | 1.39 | K 40%, Br 31%, Se 27% |
| 141.76 | A′ | 144.48 | 139.08 | 10.20 ± 0.24 | 1.59 | K 46%, Br 37% |
| 146.41 | A′ | 148.11 | 144.73 | 6.38 ± 0.13 | 0.96 | Br 50%, Se 29%, K 16% |
| 149.06 | A′ | 151.06 | 147.09 | 7.49 ± 0.17 | 1.11 | Br 43%, Se 27%, K 24% |
| 154.17 | A′ | 156.05 | 152.31 | 7.07 ± 0.17 | 1.01 | Se 35%, Br 33%, K 19% |
| 156.46 | A′ | 158.15 | 154.79 | 6.33 ± 0.14 | 0.89 | Br 42%, Mn 28%, Se 20%; stretches Mn–Br |
| 168.09 | A′ | 169.92 | 166.29 | 6.87 ± 0.13 | 0.90 | Mn 37%, Br 27%, K 26%; stretches Mn–Br |
| 174.56 | A′ | 176.31 | 172.86 | 6.51 ± 0.13 | 0.82 | Mn 62%, Br 25%; stretches Mn–Br |
| 181.80 | A′ | 182.18 | 181.44 | 1.39 ± 0.01 | 0.17 | Mn 56%, Br 31%; stretches Mn–Br |
| 191.75 | A′ | 193.42 | 190.11 | 6.25 ± 0.13 | 0.72 | Mn 50%, Se 33%; stretches Mn–Se |
| 206.84 | A′ | 208.73 | 204.97 | 7.10 ± 0.20 | 0.76 | Mn 60%, Se 28%; stretches Mn–Se |
| 212.29 | A′ | 213.58 | 210.99 | 4.89 ± 0.17 | 0.51 | Mn 56%, Se 39%; stretches Mn–Se |
| 212.74 | A″ | 214.46 | 210.96 | 6.61 ± 0.29 | 0.69 | Mn 54%, Se 46%; stretches Mn–Se |
| 213.71 | A″ | 215.04 | 212.29 | 5.20 ± 0.33 | 0.54 | Mn 56%, Se 44%; stretches Mn–Se |
| 232.23 | A′ | 234.15 | 230.31 | 7.24 ± 0.20 | 0.69 | Mn 72%; stretches Mn–Br and Mn–Se |
| 237.45 | A″ | 238.61 | 236.27 | 4.42 ± 0.16 | 0.41 | Mn 56%, Se 44%; stretches Mn–Se |
| 242.41 | A′ | 244.17 | 240.63 | 6.70 ± 0.22 | 0.61 | Mn 73%, Br 16%; stretches Mn–Br and Mn–Se |
| 248.00 | A′ | 249.85 | 246.16 | 6.96 ± 0.20 | 0.62 | Mn 73%; stretches Mn–Br and Mn–Se |

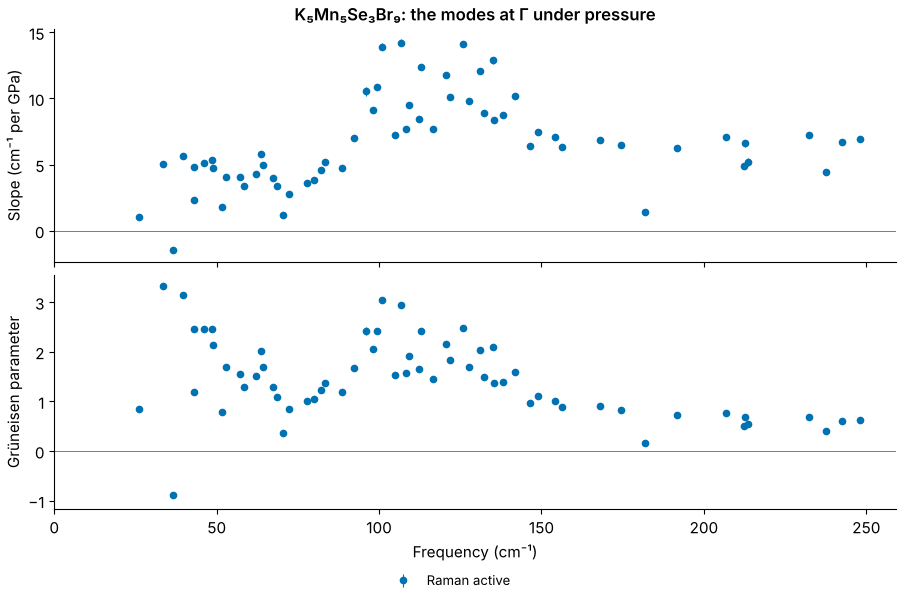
The slope with pressure (top) and the Grüneisen parameter (bottom) of each mode at Γ of polymorph F1 of K5Mn5Se3Br9. An error bar is half the difference between the slopes from squeezing and from stretching.

The error bars are numerical, and rounded up. They leave out the functional's own error, which is usually the larger, and all effects of temperature.


```
Our DFT code, r²SCAN+rVV10+U with spin, the forces in the squeezed cell: 22 atoms (Cm at rest), 6×3×2 k-points, 500 eV, 5 s (median of 89 runs) on one NVIDIA H100 GPU
Our DFT code, r²SCAN+rVV10+U with spin, the forces in the stretched cell: 22 atoms (Cm at rest), 6×3×2 k-points, 500 eV, 5 s (median of 89 runs) on one NVIDIA H100 GPU
```

## Photoelasticity: polymorph F1 of K5Mn5Se3Br9

The state of this polymorph that was run is F1-1.

The modes are from r²SCAN+rVV10 with a Hubbard U of 2.82 eV on Mn, and the response to a field from HSE06, in our DFT code. The log of the vibrations tells of the spins and the U.

A strain changes the refractive indices. The photoelastic tensor p is the slope of the inverse of ε∞ against the strain.

The relaxed cell was strained in each of the six ways, in both senses, with the atoms held at their fractional places. The stress in GPa, positive in tension, and the forces in eV/Å are from r²SCAN+rVV10 with a Hubbard U of 2.82 eV on Mn on a mesh of 7×3×2 k-points. ε∞ is from HSE06 on a mesh of 4×2×1. Shears are engineering strains, and tensors are listed as xx, yy, zz, yz, xz and xy. Our DFT code returned:

```
strain xx +1%
stress 0.5495 0.1892 0.2243 0.0000 0.0218 0.0000
ε∞ 3.306472 3.456827 3.254327 0.000000 0.172150 0.000000
K1 -0.00416 0.00000 0.00522
K2 -0.00494 0.00000 0.01343
K3 0.00099 0.00000 -0.00850
K4 0.01382 0.00000 -0.00971
K5 -0.00263 0.00000 -0.00214
Mn1 -0.01810 0.00000 -0.02446
Mn2 -0.03971 0.00000 -0.02542
Mn3 0.00980 0.00000 -0.05225
Mn4 -0.01708 0.00000 0.00529
Mn5 -0.02155 0.00000 0.00734
Se1 0.00320 0.00000 0.04076
Se2 0.04522 0.00000 0.03397
Se3 0.00055 0.00000 0.02750
Br1 -0.03733 0.00000 -0.03503
Br2 0.02911 0.00000 -0.01402
Br3 0.04962 0.00000 -0.04218
Br4 -0.03824 0.00000 0.00709
Br5 0.00636 0.00000 -0.02015
Br6 0.04294 0.00000 -0.00255
Br7 -0.06179 0.00000 0.03258
Br8 -0.02010 0.00000 0.02388
Br9 0.06398 0.00000 0.03935

strain xx -1%
stress -0.5791 -0.1940 -0.2400 0.0000 -0.0292 0.0000
ε∞ 3.336568 3.492553 3.291623 0.000000 0.175559 0.000000
K1 0.00509 0.00000 -0.00704
K2 0.00636 0.00000 -0.01277
K3 -0.00095 0.00000 0.00943
K4 -0.01557 0.00000 0.01054
K5 0.00230 0.00000 0.00141
Mn1 0.02102 0.00000 0.03061
Mn2 0.04412 0.00000 0.02839
Mn3 -0.01293 0.00000 0.05650
Mn4 0.02085 0.00000 -0.00389
Mn5 0.02318 0.00000 -0.01066
Se1 -0.00735 0.00000 -0.04122
Se2 -0.04593 0.00000 -0.03913
Se3 -0.00715 0.00000 -0.02761
Br1 0.03821 0.00000 0.03720
Br2 -0.02709 0.00000 0.01296
Br3 -0.05088 0.00000 0.04412
Br4 0.03768 0.00000 -0.00896
Br5 -0.00413 0.00000 0.02155
Br6 -0.04444 0.00000 0.00087
Br7 0.06370 0.00000 -0.03425
Br8 0.02032 0.00000 -0.02574
Br9 -0.06640 0.00000 -0.04232

strain yy +1%
stress 0.1870 0.5715 0.2029 0.0000 -0.0198 0.0000
ε∞ 3.305609 3.465438 3.257635 0.000000 0.174474 0.000000
K1 0.00110 0.00000 0.00364
K2 0.00349 0.00000 0.00380
K3 -0.00142 0.00000 0.00197
K4 -0.01109 0.00000 -0.01044
K5 -0.00866 0.00000 0.00078
Mn1 0.03278 0.00001 -0.02199
Mn2 0.05522 0.00000 -0.03578
Mn3 -0.01204 0.00000 0.06392
Mn4 0.01353 0.00000 -0.01372
Mn5 0.05665 -0.00001 -0.06675
Se1 -0.06373 0.00000 0.05147
Se2 0.02565 0.00000 -0.06108
Se3 -0.06252 0.00000 0.07024
Br1 -0.01417 0.00000 -0.01544
Br2 0.01677 0.00000 0.00347
Br3 0.00038 0.00000 -0.00328
Br4 -0.04291 0.00000 0.02086
Br5 -0.00329 0.00000 -0.01405
Br6 0.01276 0.00000 0.00663
Br7 -0.00191 0.00000 -0.00122
Br8 -0.01464 0.00000 0.02684
Br9 0.01806 0.00000 -0.00987

strain yy -1%
stress -0.1962 -0.6039 -0.2160 0.0000 0.0275 0.0000
ε∞ 3.337166 3.483939 3.288158 0.000000 0.173224 0.000000
K1 -0.00134 0.00000 -0.00520
K2 -0.00408 0.00000 -0.00391
K3 0.00168 0.00000 -0.00104
K4 0.01198 0.00000 0.01235
K5 0.00974 0.00000 -0.00190
Mn1 -0.03517 0.00000 0.02789
Mn2 -0.06255 0.00000 0.04040
Mn3 0.01236 -0.00001 -0.07215
Mn4 -0.01423 0.00000 0.01486
Mn5 -0.06250 0.00001 0.07106
Se1 0.06896 0.00000 -0.05447
Se2 -0.02675 0.00000 0.06623
Se3 0.06699 0.00000 -0.07439
Br1 0.01274 0.00000 0.01492
Br2 -0.01591 0.00000 -0.00507
Br3 0.00013 0.00000 0.00335
Br4 0.04579 0.00000 -0.02551
Br5 0.00311 0.00000 0.01588
Br6 -0.01240 0.00000 -0.00774
Br7 0.00126 0.00000 0.00224
Br8 0.01725 0.00000 -0.02974
Br9 -0.01706 0.00000 0.01196

strain zz +1%
stress 0.2246 0.2060 0.5274 0.0000 0.0109 0.0000
ε∞ 3.301795 3.455780 3.260059 0.000000 0.171437 0.000000
K1 0.00760 0.00000 -0.00533
K2 -0.00423 0.00000 -0.00111
K3 0.00136 0.00000 -0.00284
K4 -0.00248 0.00000 -0.00455
K5 -0.00904 0.00000 0.01452
Mn1 -0.00524 0.00000 -0.00773
Mn2 -0.04950 0.00000 0.03010
Mn3 -0.01243 0.00000 -0.01112
Mn4 0.01079 0.00000 0.01098
Mn5 -0.01613 0.00000 0.02178
Se1 0.02169 0.00000 0.05570
Se2 0.03705 0.00000 -0.01672
Se3 -0.01017 0.00000 0.02040
Br1 -0.02646 0.00000 -0.03235
Br2 0.03812 0.00000 -0.09168
Br3 0.04114 0.00000 -0.06741
Br4 -0.01890 0.00000 0.02133
Br5 -0.01129 0.00000 -0.04834
Br6 0.01424 0.00000 0.00534
Br7 -0.03381 0.00000 0.04385
Br8 -0.00519 0.00000 0.04090
Br9 0.03289 0.00000 0.02428

strain zz -1%
stress -0.2396 -0.2128 -0.5519 0.0000 -0.0126 0.0000
ε∞ 3.341125 3.493617 3.285913 0.000000 0.176307 0.000000
K1 -0.00776 0.00000 0.00529
K2 0.00386 0.00000 0.00256
K3 -0.00105 0.00000 0.00340
K4 0.00289 0.00000 0.00511
K5 0.00908 0.00000 -0.01724
Mn1 0.00575 0.00000 0.00985
Mn2 0.05365 0.00000 -0.03593
Mn3 0.01155 0.00000 0.01222
Mn4 -0.01141 0.00000 -0.01198
Mn5 0.01921 0.00000 -0.02681
Se1 -0.02472 0.00000 -0.05539
Se2 -0.03879 0.00000 0.01381
Se3 0.01011 0.00000 -0.01491
Br1 0.02763 0.00000 0.03211
Br2 -0.04059 0.00000 0.09774
Br3 -0.04407 0.00000 0.07069
Br4 0.01885 0.00000 -0.02283
Br5 0.01195 0.00000 0.05106
Br6 -0.01435 0.00000 -0.00881
Br7 0.03491 0.00000 -0.04486
Br8 0.00600 0.00000 -0.04177
Br9 -0.03271 0.00000 -0.02330

strain yz +2%
stress -0.0069 -0.0137 -0.0142 0.3913 0.0032 -0.0563
ε∞ 3.321289 3.473457 3.271918 0.005237 0.174465 0.007710
K1 -0.00098 0.00773 -0.00025
K2 -0.00099 0.02194 0.00095
K3 0.00000 -0.00962 0.00045
K4 0.00153 -0.03288 0.00116
K5 0.00195 0.00656 -0.00147
Mn1 -0.00072 -0.03771 0.00175
Mn2 -0.00245 -0.08411 0.00071
Mn3 0.00084 0.11790 -0.00616
Mn4 -0.00063 -0.02530 0.00021
Mn5 -0.00312 -0.12847 0.00099
Se1 0.00068 0.10651 -0.00029
Se2 -0.00106 -0.12245 0.00444
Se3 0.00143 0.13560 -0.00132
Br1 -0.00028 -0.02269 -0.00051
Br2 -0.00028 0.01631 -0.00150
Br3 0.00030 -0.01055 -0.00022
Br4 0.00022 0.04726 -0.00233
Br5 0.00124 -0.01512 0.00281
Br6 0.00109 0.00658 0.00034
Br7 0.00011 0.00525 0.00101
Br8 0.00091 0.03766 -0.00271
Br9 0.00023 -0.02039 0.00193

strain yz -2%
stress -0.0069 -0.0137 -0.0142 -0.3913 0.0032 0.0563
ε∞ 3.321462 3.473257 3.271516 -0.003415 0.174082 -0.002503
K1 -0.00098 -0.00773 -0.00025
K2 -0.00099 -0.02194 0.00095
K3 0.00000 0.00962 0.00045
K4 0.00153 0.03288 0.00116
K5 0.00195 -0.00655 -0.00147
Mn1 -0.00072 0.03771 0.00175
Mn2 -0.00245 0.08411 0.00071
Mn3 0.00084 -0.11791 -0.00616
Mn4 -0.00063 0.02529 0.00021
Mn5 -0.00312 0.12847 0.00099
Se1 0.00068 -0.10651 -0.00029
Se2 -0.00106 0.12245 0.00444
Se3 0.00143 -0.13560 -0.00132
Br1 -0.00028 0.02269 -0.00051
Br2 -0.00028 -0.01631 -0.00150
Br3 0.00030 0.01055 -0.00022
Br4 0.00022 -0.04726 -0.00233
Br5 0.00124 0.01512 0.00281
Br6 0.00109 -0.00658 0.00034
Br7 0.00011 -0.00525 0.00101
Br8 0.00091 -0.03766 -0.00271
Br9 0.00023 0.02040 0.00193

strain xz +2%
stress 0.0323 -0.0520 0.0029 0.0000 0.3950 0.0000
ε∞ 3.321123 3.481283 3.271381 0.000000 0.177028 0.000000
K1 0.01320 0.00000 0.00766
K2 0.02002 0.00000 0.00209
K3 -0.00603 0.00000 -0.00972
K4 -0.00686 0.00000 -0.00825
K5 -0.00636 0.00000 -0.01217
Mn1 -0.08870 0.00000 0.00602
Mn2 -0.03737 0.00000 -0.08582
Mn3 -0.10836 0.00000 -0.02697
Mn4 -0.04222 0.00000 0.03368
Mn5 0.02838 0.00000 -0.05003
Se1 0.07264 0.00000 0.02901
Se2 0.06951 0.00000 0.07537
Se3 0.06914 0.00000 -0.02780
Br1 -0.05300 0.00000 -0.04027
Br2 -0.03871 0.00000 0.08260
Br3 -0.07776 0.00000 0.08505
Br4 0.01700 0.00000 -0.01826
Br5 0.00478 0.00000 -0.02330
Br6 0.00465 0.00000 -0.00650
Br7 0.06722 0.00000 -0.06126
Br8 0.03978 0.00000 -0.00653
Br9 0.05902 0.00000 0.05536

strain xz -2%
stress -0.0698 0.0423 -0.0439 0.0000 -0.3968 0.0000
ε∞ 3.321464 3.467769 3.274247 0.000000 0.170545 0.000000
K1 -0.01167 0.00000 -0.00951
K2 -0.01886 0.00000 -0.00097
K3 0.00621 0.00000 0.01079
K4 0.00452 0.00000 0.00925
K5 0.00539 0.00000 0.00973
Mn1 0.09471 0.00000 0.00080
Mn2 0.04902 0.00000 0.08216
Mn3 0.10697 0.00000 0.04130
Mn4 0.04216 0.00000 -0.03801
Mn5 -0.01964 0.00000 0.03914
Se1 -0.07893 0.00000 -0.03526
Se2 -0.07872 0.00000 -0.08360
Se3 -0.07123 0.00000 0.02924
Br1 0.05677 0.00000 0.04672
Br2 0.03423 0.00000 -0.07351
Br3 0.06930 0.00000 -0.07380
Br4 -0.01616 0.00000 0.01412
Br5 -0.00414 0.00000 0.02796
Br6 -0.00676 0.00000 0.00527
Br7 -0.05846 0.00000 0.05340
Br8 -0.03953 0.00000 0.00242
Br9 -0.06519 0.00000 -0.05765

strain xy +2%
stress -0.0104 -0.0096 -0.0072 -0.0562 0.0020 0.3467
ε∞ 3.321574 3.474505 3.272451 0.006408 0.174004 0.010047
K1 0.00058 0.00853 -0.00223
K2 -0.00057 0.00961 -0.00191
K3 0.00000 -0.00006 0.00094
K4 0.00006 -0.02209 0.00266
K5 0.00042 -0.02488 0.00069
Mn1 -0.00140 0.05653 0.00359
Mn2 -0.00344 0.11425 0.00280
Mn3 -0.00128 -0.04209 -0.00078
Mn4 -0.00046 0.00899 0.00048
Mn5 -0.00106 0.11161 0.00156
Se1 0.00311 -0.12662 -0.00163
Se2 0.00034 0.05753 -0.00179
Se3 0.00159 -0.12231 -0.00101
Br1 -0.00014 -0.01495 0.00104
Br2 0.00049 0.03189 -0.00124
Br3 0.00062 0.00383 0.00003
Br4 0.00348 -0.06929 -0.00238
Br5 -0.00150 -0.00119 0.00004
Br6 -0.00166 0.01032 -0.00138
Br7 -0.00107 -0.00674 0.00047
Br8 0.00217 -0.02273 -0.00105
Br9 -0.00029 0.03984 0.00110

strain xy -2%
stress -0.0104 -0.0096 -0.0072 0.0562 0.0020 -0.3467
ε∞ 3.321487 3.474244 3.272572 -0.004750 0.174087 -0.005168
K1 0.00059 -0.00853 -0.00223
K2 -0.00056 -0.00961 -0.00191
K3 0.00000 0.00006 0.00094
K4 0.00005 0.02209 0.00265
K5 0.00041 0.02488 0.00069
Mn1 -0.00141 -0.05653 0.00359
Mn2 -0.00344 -0.11425 0.00279
Mn3 -0.00128 0.04209 -0.00078
Mn4 -0.00046 -0.00899 0.00048
Mn5 -0.00106 -0.11161 0.00156
Se1 0.00311 0.12662 -0.00163
Se2 0.00033 -0.05753 -0.00179
Se3 0.00159 0.12231 -0.00101
Br1 -0.00014 0.01495 0.00103
Br2 0.00049 -0.03189 -0.00123
Br3 0.00062 -0.00383 0.00002
Br4 0.00348 0.06928 -0.00238
Br5 -0.00150 0.00119 0.00004
Br6 -0.00166 -0.01032 -0.00138
Br7 -0.00107 0.00674 0.00048
Br8 0.00218 0.02273 -0.00105
Br9 -0.00029 -0.03984 0.00110
```

For the strain xx, ε∞ xx has the slope (3.306472 − 3.336568)/0.02 = -1.5048. The slope of the inverse is −ε∞⁻¹ (slope) ε∞⁻¹. Here and for the indices, ε∞ is the unstrained one of the permittivity's run, from a mesh of 5×2×2, whose xx, yy, zz, yz, xz and xy are 3.3255, 3.4964, 3.2986, 0.0000, 0.1717, 0.0000. With the light's pairs xx, yy, zz, yz, xz and xy as rows and the strains as columns, and averaged over the symmetry, p with the atoms held is:

```
 0.136   0.144   0.177   0.000   0.002   0.000
 0.146   0.076   0.155   0.000  -0.028   0.000
 0.171   0.142   0.118   0.000   0.008   0.000
 0.000   0.000   0.000  -0.018   0.000  -0.023
 0.000  -0.020   0.007   0.000  -0.015   0.000
 0.000   0.000   0.000  -0.021   0.000  -0.032
```

The strain's forces shift the atoms by the inverse of the force constants times those forces, and the Raman tensors turn the shifts into a further change of ε∞, 4π/V times their product. That adds:

```
 0.080   0.058   0.057   0.000  -0.011   0.000
 0.022   0.003   0.012   0.000   0.005   0.000
 0.052   0.057   0.076   0.000  -0.001   0.000
 0.000   0.000   0.000  -0.002   0.000   0.006
-0.014  -0.015  -0.008   0.000   0.004   0.000
 0.000   0.000   0.000   0.005   0.000  -0.003
```

So the whole tensor is:

```
 0.216   0.203   0.234   0.000  -0.008   0.000
 0.168   0.079   0.167   0.000  -0.023   0.000
 0.223   0.199   0.194   0.000   0.007   0.000
 0.000   0.000   0.000  -0.019   0.000  -0.017
-0.015  -0.036  -0.001   0.000  -0.012   0.000
 0.000   0.000   0.000  -0.016   0.000  -0.034
```

The strain zz was repeated from a mesh of 5×2×2, which returned these values of ε∞ for its two senses:

```
3.306082 3.477915 3.284804 0.000000 0.169421 0.000000
3.345733 3.515781 3.313264 0.000000 0.174146 0.000000
```

Its largest entry is p₁₃ = 0.234. The entries with the atoms held miss the crystal's symmetry by up to 0.0009, the tests of the frequencies move the ions' part by up to 0.0006, and an error of 2% in every Raman tensor, half of the largest change that the finer mesh made in a tensor's square, by up to 0.0017. That repeat moves its column by up to 0.0121. In quadrature, and rounded up, that is ±0.013. The cutoff and the size of the strains weren't tested.

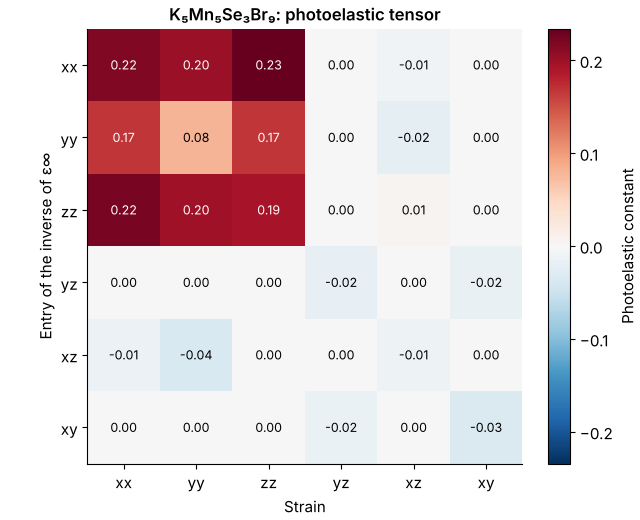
The photoelastic constants of polymorph F1 of K5Mn5Se3Br9, with the atoms free: the change of each entry of the inverse of ε∞ for each strain.

The same stresses and forces give the elastic constants in GPa, with the atoms free:

```
38.7  14.0  13.4   0.0   0.9   0.0
14.0  42.5  15.2   0.0   0.2   0.0
13.4  15.2  35.5   0.0   2.8   0.0
 0.0   0.0   0.0  12.9   0.0   1.4
 0.9   0.2   2.8   0.0   9.1   0.0
 0.0   0.0   0.0   1.4   0.0  11.4
```

Their inverse gives the strains for a pressure of 1 GPa as -1.5461, -1.2118, -1.7736, 0.0000, 0.7278, 0.0000%. Through p, ε∞ then changes by 0.11034, 0.08169 and 0.10021 along x, y and z, and over 2n that is 0.03025, 0.02184 and 0.02759 in the index for each GPa.

Sound bends light in proportion to n⁶p²/ρv³. The density ρ is 3596 kg/m³, and the speed v of a compression along each axis, taken as √(C/ρ) with that axis's own constant, is 3282, 3438 and 3140 m/s. With the light's polarisation as rows and the sound's direction as columns, the figures in 10⁻¹⁵ s³/kg are:

```
13.51  10.36  18.12
 9.48   1.83  10.73
14.06   9.72  12.09
```

That leaves out the coupling to shear waves along an axis of low symmetry.

The error bars are numerical, and rounded up. They leave out the functional's own error, which is usually the larger, and all effects of temperature.


These are this log's own runs. The modes and the unstrained crystal's tensors are from those of the earlier logs, whose wall times name their builds.

```
Our DFT code, r²SCAN+rVV10+U with spin, the stress and forces of a strained cell: 22 atoms (Cm at rest), 7×3×2 k-points, 500 eV, 28 s (median of 12 runs) on one NVIDIA H100 GPU
Our DFT code, HSE06 with spin, ε∞ of a strained cell: 22 atoms (Cm at rest), 4×2×1 k-points, 500 eV, 105 s (median of 12 runs) on one NVIDIA H100 GPU
Our DFT code, HSE06 with spin, ε∞ of a strained cell, from a finer mesh: 22 atoms (Cm at rest), 5×2×2 k-points, 500 eV, 3.6 min (median of 2 runs) on one NVIDIA H100 GPU
```

## Thermal expansion and heat capacity of polymorph F1

The phonons here are calculated in the learned interatomic potential that was used for the structure search.

A harmonic crystal doesn't expand. A real one does because its frequencies change with strain, so that straining it can lower the phonons' free energy at the cost of some elastic energy. Two routes are taken. The first expands to first order about the static structure, which gives every direction. The second finds the least of the free energy over several volumes, which also gives the bulk modulus against temperature, but it keeps the static shape of the cell at each volume. Neither includes the change of frequency that the phonons' own amplitudes bring.

Polymorph F1's values are those of ordering F1-1 (Cm, 22 atoms) alone. It stands for 100% of the weight at 300 K, which is its own and that of any other orderings that weren't calculated and are assigned to it. It is periodic, so disorder among the sites isn't included.

### Polymorph F1

The ordering (Cm, 22 atoms) was taken from DFT and relaxed again in the learned potential, since phonons need a structure at rest in the forces that are used. Its volume went from 29.634 to 29.593 Å³ per atom, a change of −0.1%, and the furthest that an atom moved within the cell was 0.059 Å. The conventional cell is then a = 21.731, b = 4.154 and c = 15.068 Å, with α = 90.0°, β = 106.8° and γ = 90.0°.

The force constants come from moving each of the 22 atoms of the primitive cell by ±0.02 Å along three axes, in a supercell of 1584 atoms whose shortest repeat is 37.9 Å. On a mesh of 18×8×6 wave vectors, which avoids Γ, the frequencies reach 7.59 THz and average 3.42 THz. The lowest is 0.16 THz, so none is imaginary.

The mesh's modes are spread as follows, per atom of the crystal. Each mode is divided among the elements by their shares of its kinetic energy.

| Frequency (THz) | All | K | Mn | Se | Br |
| --- | --- | --- | --- | --- | --- |
| 0.00 to 0.25 | 0.0008 | 0.0001 | 0.0002 | 0.0001 | 0.0004 |
| 0.25 to 0.51 | 0.0061 | 0.0008 | 0.0012 | 0.0010 | 0.0031 |
| 0.51 to 0.76 | 0.0205 | 0.0023 | 0.0041 | 0.0038 | 0.0104 |
| 0.76 to 1.01 | 0.0499 | 0.0050 | 0.0097 | 0.0094 | 0.0258 |
| 1.01 to 1.27 | 0.0957 | 0.0092 | 0.0218 | 0.0141 | 0.0506 |
| 1.27 to 1.52 | 0.1616 | 0.0186 | 0.0323 | 0.0198 | 0.0909 |
| 1.52 to 1.77 | 0.2025 | 0.0285 | 0.0378 | 0.0179 | 0.1183 |
| 1.77 to 2.02 | 0.2003 | 0.0274 | 0.0356 | 0.0207 | 0.1166 |
| 2.02 to 2.28 | 0.1837 | 0.0263 | 0.0293 | 0.0200 | 0.1082 |
| 2.28 to 2.53 | 0.1710 | 0.0368 | 0.0268 | 0.0170 | 0.0904 |
| 2.53 to 2.78 | 0.1633 | 0.0426 | 0.0235 | 0.0196 | 0.0776 |
| 2.78 to 3.04 | 0.1923 | 0.0627 | 0.0253 | 0.0196 | 0.0847 |
| 3.04 to 3.29 | 0.1785 | 0.0653 | 0.0193 | 0.0144 | 0.0795 |
| 3.29 to 3.54 | 0.1604 | 0.0703 | 0.0145 | 0.0092 | 0.0664 |
| 3.54 to 3.80 | 0.1298 | 0.0640 | 0.0111 | 0.0055 | 0.0492 |
| 3.80 to 4.05 | 0.1293 | 0.0654 | 0.0154 | 0.0047 | 0.0438 |
| 4.05 to 4.30 | 0.1457 | 0.0723 | 0.0125 | 0.0149 | 0.0460 |
| 4.30 to 4.56 | 0.1149 | 0.0377 | 0.0154 | 0.0225 | 0.0393 |
| 4.56 to 4.81 | 0.1124 | 0.0252 | 0.0202 | 0.0258 | 0.0412 |
| 4.81 to 5.06 | 0.0895 | 0.0113 | 0.0240 | 0.0247 | 0.0296 |
| 5.06 to 5.32 | 0.0370 | 0.0030 | 0.0192 | 0.0051 | 0.0097 |
| 5.32 to 5.57 | 0.0582 | 0.0022 | 0.0317 | 0.0106 | 0.0137 |
| 5.57 to 5.82 | 0.0287 | 0.0011 | 0.0151 | 0.0067 | 0.0059 |
| 5.82 to 6.07 | 0.0535 | 0.0006 | 0.0314 | 0.0183 | 0.0031 |
| 6.07 to 6.33 | 0.0349 | 0.0007 | 0.0203 | 0.0120 | 0.0019 |
| 6.33 to 6.58 | 0.0476 | 0.0003 | 0.0315 | 0.0136 | 0.0021 |
| 6.58 to 6.83 | 0.0490 | 0.0004 | 0.0311 | 0.0145 | 0.0030 |
| 6.83 to 7.09 | 0.0670 | 0.0007 | 0.0439 | 0.0161 | 0.0064 |
| 7.09 to 7.34 | 0.0572 | 0.0004 | 0.0402 | 0.0119 | 0.0048 |
| 7.34 to 7.59 | 0.0584 | 0.0005 | 0.0375 | 0.0156 | 0.0047 |

#### Heat capacity and entropy

With x = hν/kT, a mode adds k·x²eˣ/(eˣ − 1)² to the heat capacity, k[x/(eˣ − 1) − ln(1 − e⁻ˣ)] to the entropy, and hν/2 + kT ln(1 − e⁻ˣ) to the free energy. These are averaged over the mesh, and given per atom. The mean square frequency is 14.60 THz², which corresponds to a Debye temperature of (h/k)·√(5⟨ν²⟩/3) = 237 K.

| T (K) | Free energy (meV) | Energy (meV) | Entropy (k) | Cv (k) | Cv (J/(g K)) |
| --- | --- | --- | --- | --- | --- |
| 0 | 21.21 | 21.21 | 0.0000 | 0.0000 | 0.0000 |
| 30 | 20.94 | 21.87 | 0.3614 | 0.7699 | 0.0987 |
| 40 | 20.51 | 22.70 | 0.6364 | 1.1516 | 0.1477 |
| 50 | 19.83 | 23.84 | 0.9292 | 1.4747 | 0.1891 |
| 75 | 17.05 | 27.68 | 1.6440 | 2.0375 | 0.2613 |
| 100 | 12.81 | 32.45 | 2.2787 | 2.3611 | 0.3028 |
| 125 | 7.29 | 37.76 | 2.8279 | 2.5530 | 0.3274 |
| 150 | 0.68 | 43.39 | 3.3048 | 2.6729 | 0.3428 |
| 200 | −15.33 | 55.23 | 4.0943 | 2.8055 | 0.3598 |
| 250 | −34.38 | 67.48 | 4.7282 | 2.8721 | 0.3684 |
| 300 | −55.92 | 79.94 | 5.2555 | 2.9098 | 0.3732 |
| 350 | −79.56 | 92.53 | 5.7059 | 2.9332 | 0.3762 |
| 400 | −105.01 | 105.21 | 6.0987 | 2.9485 | 0.3782 |
| 450 | −132.05 | 117.93 | 6.4466 | 2.9591 | 0.3795 |
| 500 | −160.51 | 130.70 | 6.7588 | 2.9668 | 0.3805 |
| 600 | −221.16 | 156.32 | 7.3007 | 2.9769 | 0.3818 |
| 700 | −286.10 | 182.00 | 7.7601 | 2.9830 | 0.3826 |
| 800 | −354.73 | 207.72 | 8.1586 | 2.9869 | 0.3831 |
| 900 | −426.58 | 233.47 | 8.5106 | 2.9897 | 0.3834 |
| 1000 | −501.30 | 259.24 | 8.8257 | 2.9916 | 0.3837 |

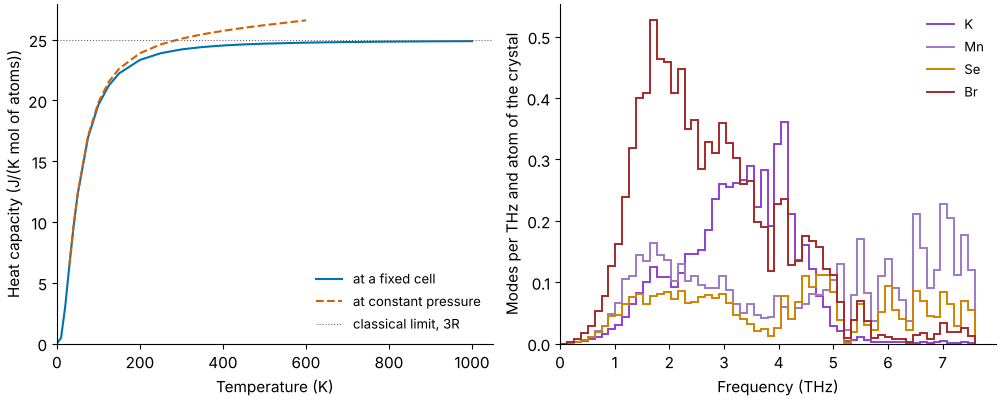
The lattice's heat capacity in F1 (left), and the density of the phonons from which it comes, divided among the elements by their shares of each mode's kinetic energy (right). The curve at constant pressure ends before the strain from warming passes 1.7% in the mean or 3% in one direction.

#### Stiffness

The cell was strained by ±0.6% in each of the six Voigt directions, with shears as engineering strains, and its atoms were relaxed each time. x, y and z are the Cartesian axes in which the conventional cell's unit vectors are a = (−1.000, 0.000, 0.000), b = (0.000, 1.000, 0.000), c = (0.289, 0.000, −0.957). Stresses are in GPa, and positive in tension.

| Strain | xx | yy | zz | yz | xz | xy | Energy (meV/atom) | Largest shift (Å) |
| --- | --- | --- | --- | --- | --- | --- | --- | --- |
| +xx | 0.228 | 0.081 | 0.076 | 0.000 | 0.005 | 0.000 | 0.130 | 0.015 |
| −xx | −0.238 | −0.085 | −0.080 | 0.000 | −0.005 | 0.000 | 0.134 | 0.015 |
| +yy | 0.081 | 0.249 | 0.086 | 0.000 | 0.003 | 0.000 | 0.142 | 0.012 |
| −yy | −0.084 | −0.258 | −0.090 | 0.000 | −0.002 | 0.000 | 0.145 | 0.012 |
| +zz | 0.076 | 0.086 | 0.209 | 0.000 | 0.014 | 0.000 | 0.119 | 0.016 |
| −zz | −0.079 | −0.091 | −0.217 | 0.000 | −0.016 | 0.000 | 0.122 | 0.016 |
| +yz | −0.001 | −0.001 | −0.001 | 0.077 | 0.001 | 0.011 | 0.046 | 0.008 |
| −yz | −0.001 | −0.001 | −0.001 | −0.077 | 0.001 | −0.011 | 0.046 | 0.008 |
| +xz | 0.004 | 0.002 | 0.014 | 0.000 | 0.054 | 0.000 | 0.033 | 0.011 |
| −xz | −0.005 | −0.003 | −0.016 | 0.000 | −0.055 | 0.000 | 0.033 | 0.011 |
| +xy | −0.001 | −0.001 | −0.001 | 0.011 | 0.000 | 0.069 | 0.041 | 0.010 |
| −xy | −0.001 | −0.001 | −0.001 | −0.011 | 0.000 | −0.069 | 0.041 | 0.010 |

Each column of the stiffness is the difference between two such stresses over 0.012. So C₁₁ = (0.228 − (−0.238))/0.012 = 38.9 GPa. Making the matrix symmetric and giving it the relaxed structure's symmetry changes no entry by more than 0.1 GPa.

| C (GPa) | xx | yy | zz | yz | xz | xy |
| --- | --- | --- | --- | --- | --- | --- |
| xx | 38.9 | 13.8 | 12.9 | 0.0 | 0.7 | 0.0 |
| yy | 13.8 | 42.3 | 14.7 | 0.0 | 0.4 | 0.0 |
| zz | 12.9 | 14.7 | 35.4 | 0.0 | 2.5 | 0.0 |
| yz | 0.0 | 0.0 | 0.0 | 12.8 | 0.0 | 1.8 |
| xz | 0.7 | 0.4 | 2.5 | 0.0 | 9.1 | 0.0 |
| xy | 0.0 | 0.0 | 0.0 | 1.8 | 0.0 | 11.6 |

Its least eigenvalue is 8.8 GPa, so it resists every strain. Its inverse is the compliance S, and one over the sum of S's upper left nine entries is the static bulk modulus under even pressure, 21.8 GPa.

#### Grüneisen parameters

The force constants were calculated again in each of the twelve strained cells. A mode with eigenvector e and angular frequency ω then has γᵢ = −⟨e|∂D/∂εᵢ|e⟩/(2ω²) = −∂ln ω/∂εᵢ, where D is the dynamical matrix, and its volume parameter is the mean of γ along x, y and z. The optical modes at Γ are these. Each tensor is given the relaxed structure's symmetry, since a supercell can have less. Modes within 0.005 THz share their mean. No separate long-range electric term is added to the phonons, so the splitting of longitudinal from transverse optical modes is missing at Γ and rough near it.

| Mode | THz | Mostly | γ xx | γ yy | γ zz | γ volume |
| --- | --- | --- | --- | --- | --- | --- |
| 4 | 0.81 | Br 52% | 1.16 | 0.78 | 1.57 | 1.17 |
| 5 | 0.99 | Br 58% | 3.09 | 4.27 | 3.51 | 3.63 |
| 6 | 1.07 | Br 53% | −1.96 | 0.50 | −1.23 | −0.90 |
| 7 | 1.20 | Br 63% | 2.38 | 6.03 | 2.71 | 3.71 |
| 8 | 1.31 | Br 57% | 1.41 | 2.05 | 1.75 | 1.74 |
| 9 | 1.31 | Br 50% | 1.41 | 2.05 | 1.75 | 1.74 |
| 10 | 1.38 | Br 78% | 2.34 | 2.75 | 2.45 | 2.51 |
| 11 | 1.44 | Br 73% | 2.84 | 2.59 | 1.82 | 2.42 |
| 12 | 1.46 | Br 59% | 2.16 | 1.81 | 2.49 | 2.15 |
| 13 | 1.58 | Br 35% | 1.32 | 0.57 | 1.02 | 0.97 |
| 14 | 1.61 | Br 48% | 1.68 | 1.66 | 1.63 | 1.66 |
| 15 | 1.72 | Br 54% | 1.31 | 1.24 | 2.73 | 1.76 |
| 16 | 1.74 | Br 57% | 1.46 | 0.95 | 1.40 | 1.27 |
| 17 | 1.88 | Br 65% | 1.51 | 1.78 | 1.44 | 1.58 |
| 18 | 1.93 | Br 45% | 2.65 | 1.93 | 1.87 | 2.15 |
| 19 | 1.93 | Br 63% | 1.59 | 1.49 | 1.73 | 1.60 |
| 20 | 2.02 | Br 64% | 1.64 | 1.23 | 1.21 | 1.36 |
| 21 | 2.10 | Br 47% | 0.81 | 0.55 | 1.14 | 0.83 |
| 22 | 2.16 | Mn 35% | 0.52 | −0.34 | 0.79 | 0.32 |
| 23 | 2.20 | Br 64% | 1.62 | 1.01 | 0.24 | 0.96 |
| 24 | 2.33 | Br 42% | 1.22 | 0.94 | 1.50 | 1.22 |
| 25 | 2.41 | Br 60% | 1.50 | 1.14 | 0.83 | 1.16 |
| 26 | 2.49 | Br 70% | 1.23 | 0.90 | 1.14 | 1.09 |
| 27 | 2.51 | Br 59% | 2.21 | 0.79 | 1.27 | 1.42 |
| 28 | 2.69 | Br 42% | 1.15 | 1.00 | 1.42 | 1.19 |
| 29 | 2.77 | Br 56% | 1.24 | 1.82 | 1.88 | 1.65 |
| 30 | 2.91 | Br 47% | 0.93 | 4.47 | 2.16 | 2.52 |
| 31 | 2.95 | K 59% | 1.82 | 2.55 | 2.39 | 2.25 |
| 32 | 2.98 | Br 52% | 2.13 | 2.37 | 2.29 | 2.26 |
| 33 | 3.00 | K 87% | 2.82 | 3.11 | 3.28 | 3.07 |
| 34 | 3.17 | Br 67% | 1.86 | 1.07 | 1.52 | 1.48 |
| 35 | 3.19 | K 74% | 2.77 | 2.97 | 3.32 | 3.02 |
| 36 | 3.27 | Br 40% | 1.20 | 1.54 | 1.77 | 1.50 |
| 37 | 3.28 | K 50% | 3.17 | 2.42 | 1.57 | 2.38 |
| 38 | 3.39 | K 73% | 2.55 | 1.80 | 2.11 | 2.15 |
| 39 | 3.39 | Br 41% | 2.55 | 1.80 | 2.11 | 2.15 |
| 40 | 3.52 | Br 54% | 1.43 | 1.70 | 1.58 | 1.57 |
| 41 | 3.62 | K 64% | 2.46 | 2.31 | 2.21 | 2.33 |
| 42 | 3.67 | Br 46% | 0.86 | 1.77 | 1.73 | 1.45 |
| 43 | 3.75 | K 74% | 3.14 | 2.07 | 2.20 | 2.47 |
| 44 | 3.84 | K 42% | 1.52 | 1.92 | 1.79 | 1.74 |
| 45 | 3.94 | K 46% | 1.47 | 2.50 | 2.55 | 2.18 |
| 46 | 4.01 | Br 48% | 1.14 | 2.53 | 0.87 | 1.51 |
| 47 | 4.05 | K 72% | 1.83 | 1.55 | 2.42 | 1.93 |
| 48 | 4.09 | Br 36% | 1.14 | 1.65 | 0.93 | 1.24 |
| 49 | 4.16 | K 47% | 1.40 | 1.39 | 1.75 | 1.51 |
| 50 | 4.29 | K 44% | 1.84 | 1.86 | 1.27 | 1.66 |
| 51 | 4.43 | Br 51% | 0.94 | 1.24 | 1.05 | 1.08 |
| 52 | 4.52 | Br 45% | 1.12 | 1.31 | 0.95 | 1.13 |
| 53 | 4.67 | Br 35% | 1.32 | 0.86 | 1.24 | 1.14 |
| 54 | 4.77 | Br 40% | 1.17 | 0.62 | 0.83 | 0.87 |
| 55 | 5.09 | Mn 40% | 0.60 | 1.33 | 0.68 | 0.87 |
| 56 | 5.31 | Mn 64% | 0.62 | 1.44 | 0.41 | 0.82 |
| 57 | 5.58 | Mn 57% | 0.24 | 0.53 | 0.02 | 0.27 |
| 58 | 5.74 | Mn 50% | 0.65 | 0.56 | 0.70 | 0.64 |
| 59 | 6.22 | Mn 62% | 1.57 | −0.09 | 0.87 | 0.78 |
| 60 | 6.31 | Mn 55% | 0.80 | −0.23 | 1.12 | 0.57 |
| 61 | 6.43 | Mn 56% | 0.76 | 0.66 | 0.30 | 0.57 |
| 62 | 6.48 | Mn 55% | 0.38 | 0.92 | 0.76 | 0.69 |
| 63 | 7.06 | Mn 73% | 0.58 | 1.07 | 0.59 | 0.75 |
| 64 | 7.18 | Mn 56% | 0.38 | 0.48 | 0.35 | 0.40 |
| 65 | 7.36 | Mn 73% | 0.34 | 1.14 | 0.37 | 0.62 |
| 66 | 7.52 | Mn 73% | 0.50 | 1.15 | 0.41 | 0.69 |

Over the whole mesh, with the branches numbered by frequency at each wave vector:

| Branch | Range (THz) | Mean γ | Its standard deviation | Heat capacity at 300 K (k) | Mostly |
| --- | --- | --- | --- | --- | --- |
| 1 | 0.16 to 1.25 | 1.34 | 0.53 | 0.998 | Br 51% |
| 2 | 0.18 to 1.45 | 0.98 | 0.50 | 0.997 | Br 51% |
| 3 | 0.29 to 1.50 | 1.25 | 0.44 | 0.997 | Br 53% |
| 4 | 0.69 to 1.57 | 1.10 | 0.49 | 0.997 | Br 51% |
| 5 | 0.82 to 1.60 | 1.17 | 0.50 | 0.996 | Br 55% |
| 6 | 1.04 to 1.67 | 1.38 | 0.62 | 0.996 | Br 56% |
| 7 | 1.13 to 1.71 | 1.53 | 0.60 | 0.995 | Br 55% |
| 8 | 1.20 to 1.75 | 1.44 | 0.50 | 0.995 | Br 56% |
| 9 | 1.25 to 1.80 | 1.45 | 0.60 | 0.995 | Br 60% |
| 10 | 1.31 to 1.84 | 1.53 | 0.67 | 0.994 | Br 61% |
| 11 | 1.37 to 1.87 | 1.55 | 0.49 | 0.994 | Br 60% |
| 12 | 1.43 to 1.92 | 1.45 | 0.40 | 0.994 | Br 60% |
| 13 | 1.53 to 2.00 | 1.30 | 0.25 | 0.993 | Br 58% |
| 14 | 1.62 to 2.05 | 1.54 | 0.32 | 0.993 | Br 62% |
| 15 | 1.68 to 2.12 | 1.61 | 0.25 | 0.992 | Br 60% |
| 16 | 1.74 to 2.20 | 1.46 | 0.21 | 0.992 | Br 61% |
| 17 | 1.81 to 2.24 | 1.47 | 0.26 | 0.991 | Br 60% |
| 18 | 1.89 to 2.27 | 1.40 | 0.24 | 0.990 | Br 59% |
| 19 | 1.92 to 2.36 | 1.39 | 0.29 | 0.990 | Br 53% |
| 20 | 1.96 to 2.43 | 1.44 | 0.33 | 0.990 | Br 53% |
| 21 | 2.03 to 2.46 | 1.58 | 0.34 | 0.989 | Br 58% |
| 22 | 2.11 to 2.51 | 1.41 | 0.42 | 0.988 | Br 54% |
| 23 | 2.16 to 2.57 | 1.17 | 0.29 | 0.988 | Br 52% |
| 24 | 2.23 to 2.63 | 1.16 | 0.39 | 0.987 | Br 46% |
| 25 | 2.34 to 2.71 | 1.27 | 0.35 | 0.986 | Br 46% |
| 26 | 2.42 to 2.74 | 1.31 | 0.31 | 0.985 | Br 50% |
| 27 | 2.47 to 2.81 | 1.44 | 0.31 | 0.985 | Br 53% |
| 28 | 2.63 to 2.86 | 1.44 | 0.23 | 0.984 | Br 50% |
| 29 | 2.72 to 2.93 | 1.69 | 0.32 | 0.983 | Br 43% |
| 30 | 2.81 to 2.96 | 1.74 | 0.50 | 0.982 | Br 44% |
| 31 | 2.90 to 3.02 | 1.86 | 0.29 | 0.982 | Br 46% |
| 32 | 2.96 to 3.07 | 1.84 | 0.52 | 0.981 | Br 41% |
| 33 | 3.02 to 3.18 | 1.83 | 0.32 | 0.980 | Br 42% |
| 34 | 3.07 to 3.24 | 1.83 | 0.34 | 0.979 | Br 42% |
| 35 | 3.11 to 3.30 | 1.93 | 0.46 | 0.978 | Br 44% |
| 36 | 3.16 to 3.37 | 1.91 | 0.34 | 0.977 | Br 46% |
| 37 | 3.24 to 3.44 | 2.03 | 0.21 | 0.977 | K 43% |
| 38 | 3.30 to 3.50 | 1.94 | 0.34 | 0.975 | K 43% |
| 39 | 3.35 to 3.55 | 2.12 | 0.21 | 0.975 | K 46% |
| 40 | 3.49 to 3.65 | 1.85 | 0.49 | 0.973 | Br 46% |
| 41 | 3.54 to 3.76 | 2.06 | 0.27 | 0.972 | K 49% |
| 42 | 3.64 to 3.99 | 2.03 | 0.18 | 0.970 | K 57% |
| 43 | 3.70 to 4.01 | 2.06 | 0.21 | 0.969 | K 60% |
| 44 | 3.79 to 4.04 | 1.89 | 0.18 | 0.968 | K 43% |
| 45 | 3.91 to 4.08 | 1.98 | 0.20 | 0.966 | K 50% |
| 46 | 4.02 to 4.17 | 1.70 | 0.18 | 0.965 | K 46% |
| 47 | 4.05 to 4.22 | 1.74 | 0.17 | 0.964 | K 53% |
| 48 | 4.08 to 4.28 | 1.66 | 0.17 | 0.963 | K 47% |
| 49 | 4.16 to 4.50 | 1.56 | 0.16 | 0.960 | K 45% |
| 50 | 4.29 to 4.56 | 1.26 | 0.21 | 0.959 | Br 36% |
| 51 | 4.40 to 4.63 | 1.27 | 0.25 | 0.958 | Br 35% |
| 52 | 4.52 to 4.86 | 1.09 | 0.19 | 0.955 | Br 33% |
| 53 | 4.59 to 4.93 | 0.90 | 0.19 | 0.953 | Br 38% |
| 54 | 4.67 to 5.03 | 0.80 | 0.26 | 0.952 | Br 39% |
| 55 | 4.78 to 5.10 | 0.80 | 0.13 | 0.949 | Br 33% |
| 56 | 4.92 to 5.30 | 0.88 | 0.07 | 0.947 | Mn 55% |
| 57 | 5.41 to 5.64 | 0.35 | 0.06 | 0.938 | Mn 55% |
| 58 | 5.47 to 5.92 | 0.61 | 0.04 | 0.935 | Mn 53% |
| 59 | 5.83 to 6.35 | 0.64 | 0.08 | 0.926 | Mn 62% |
| 60 | 5.97 to 6.45 | 0.81 | 0.08 | 0.924 | Mn 56% |
| 61 | 6.45 to 6.66 | 0.74 | 0.07 | 0.913 | Mn 65% |
| 62 | 6.51 to 6.93 | 0.63 | 0.04 | 0.910 | Mn 66% |
| 63 | 6.82 to 7.06 | 0.68 | 0.09 | 0.903 | Mn 67% |
| 64 | 7.01 to 7.30 | 0.56 | 0.08 | 0.899 | Mn 63% |
| 65 | 7.11 to 7.43 | 0.61 | 0.07 | 0.895 | Mn 73% |
| 66 | 7.35 to 7.59 | 0.55 | 0.12 | 0.889 | Mn 63% |

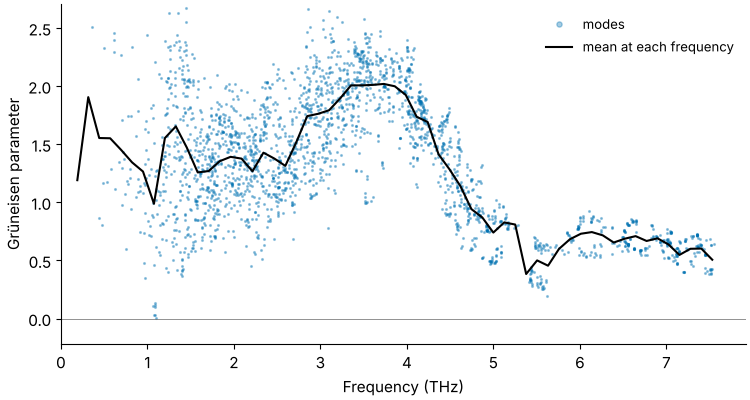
The volume Grüneisen parameters of 2,500 modes of F1 picked at random from the mesh, of which 12 lie outside the plot. A positive one softens as the crystal swells. Modes with a negative one hold 0.1% of the heat capacity at 300 K.

#### Expansion to first order

Warming at a fixed cell builds up a thermal pressure, positive in compression, whose slope with temperature is Σ c·γᵢ/V over the modes, where c is a mode's heat capacity. Letting the cell yield turns that into α = S·Σ c·γ/V. At 300 K, Cv = 2.9098 k per atom and V = 29.593 Å³ per atom, so Cv/V = 1.3576 MPa/K.

| Direction | γ, weighted by heat capacity | Thermal pressure's slope (MPa/K) | α (10⁻⁶/K) |
| --- | --- | --- | --- |
| xx | 1.293 | 1.755 | 24.45 |
| yy | 1.607 | 2.182 | 34.67 |
| zz | 1.259 | 1.709 | 26.37 |
| yz | 0.000 | 0.000 | 0.00 |
| xz | −0.068 | −0.093 | −20.85 |
| xy | 0.000 | 0.000 | 0.00 |

The first three add up to a volume coefficient of 85.5×10⁻⁶/K, and the shears are engineering strains. The tensor's principal values are 14.9, 34.7, 35.9×10⁻⁶/K. Zero-point motion alone swells the static cell by 0.66% in volume. The heat capacity at constant pressure adds T·V·α·C·α, which is 0.1065 k per atom at 300 K.

| T (K) | γ = αBV/Cv | α along a (10⁻⁶/K) | along b | along c | α volume | Volume over the static one (%) | Cp (J/(K mol of atoms)) |
| --- | --- | --- | --- | --- | --- | --- | --- |
| 30 | 1.442 | 5.43 | 12.31 | 9.49 | 23.73 | 0.679 | 6.409 |
| 40 | 1.464 | 9.00 | 17.13 | 14.20 | 36.02 | 0.709 | 9.598 |
| 50 | 1.467 | 12.08 | 20.89 | 18.04 | 46.22 | 0.750 | 12.306 |
| 75 | 1.445 | 17.26 | 26.79 | 24.15 | 62.90 | 0.889 | 17.063 |
| 100 | 1.422 | 20.06 | 29.86 | 27.28 | 71.74 | 1.058 | 19.841 |
| 125 | 1.407 | 21.65 | 31.59 | 29.00 | 76.72 | 1.244 | 21.526 |
| 150 | 1.396 | 22.61 | 32.64 | 30.03 | 79.73 | 1.440 | 22.610 |
| 200 | 1.385 | 23.65 | 33.78 | 31.13 | 82.98 | 1.848 | 23.883 |
| 250 | 1.379 | 24.16 | 34.35 | 31.67 | 84.59 | 2.268 | 24.603 |
| 300 | 1.375 | 24.45 | 34.67 | 31.97 | 85.48 | 2.693 | 25.079 |
| 350 | 1.373 | 24.63 | 34.86 | 32.16 | 86.04 | 3.122 | 25.433 |
| 400 | 1.372 | 24.74 | 34.99 | 32.28 | 86.40 | 3.553 | 25.720 |
| 450 | 1.371 | 24.82 | 35.08 | 32.36 | 86.65 | 3.986 | 25.967 |
| 500 | 1.370 | 24.88 | 35.14 | 32.42 | 86.83 | 4.419 | 26.188 |
| 600 | 1.369 | 24.95 | 35.23 | 32.50 | 87.06 | 5.289 | 26.586 |

Under 30 K the mesh is too coarse for the few modes that count. By 700 K the strain from warming has passed 1.7% in the mean or 3% in one direction, and a theory of first order gives no value.

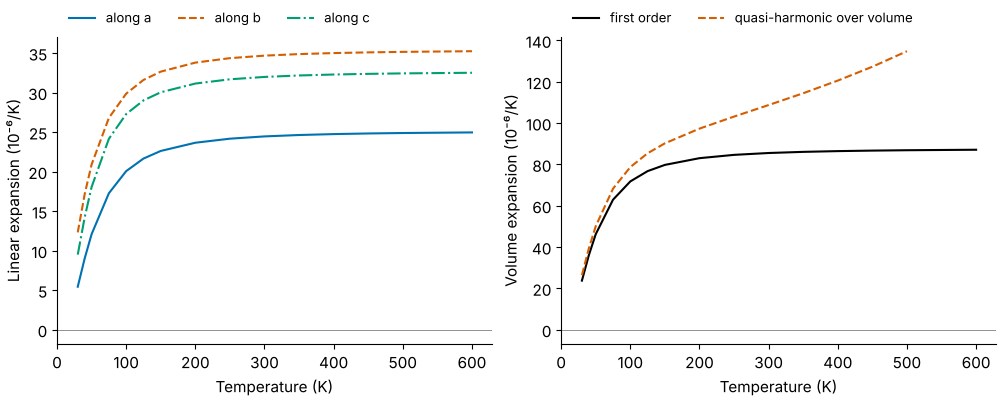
The coefficients of thermal expansion of F1, along the conventional cell's axes to first order (left) and of its volume (right). The first-order curves end before the strain from warming passes 1.7% in the mean or 3% in one direction. The quasi-harmonic curve ends where its least free energy leaves the volumes in the fit, or at 1,000 K.

#### The quasi-harmonic approximation over volume

At each of these volumes the cell's shape and the atoms were relaxed in the static potential, and the phonons were calculated again. Energies are in meV per atom, the static one being measured from the static minimum.

| Change (%) | Volume (Å³/atom) | Static energy | Static pressure (GPa) | Lowest mode (THz) | Mean (THz) | Phonons' free energy at 0 K | 300 K | 600 K | 900 K | In the fit |
| --- | --- | --- | --- | --- | --- | --- | --- | --- | --- | --- |
| −3.5 | 28.557 | 2.66 | 0.853 | 0.16 | 3.573 | 22.16 | −52.16 | −213.79 | −415.56 | yes |
| −2.0 | 29.001 | 0.84 | 0.465 | 0.16 | 3.505 | 21.74 | −53.77 | −216.94 | −420.28 | yes |
| −1.0 | 29.297 | 0.21 | 0.225 | 0.16 | 3.461 | 21.47 | −54.85 | −219.06 | −423.44 | yes |
| 0.0 | 29.593 | 0.00 | 0.000 | 0.16 | 3.418 | 21.21 | −55.92 | −221.16 | −426.58 | yes |
| 1.0 | 29.889 | 0.20 | −0.211 | 0.16 | 3.376 | 20.94 | −57.02 | −223.32 | −429.81 | yes |
| 2.0 | 30.185 | 0.78 | −0.409 | 0.15 | 3.334 | 20.68 | −58.15 | −225.54 | −433.13 | yes |
| 3.5 | 30.629 | 2.29 | −0.681 | 0.15 | 3.274 | 20.31 | −59.80 | −228.79 | −437.99 | yes |
| 5.0 | 31.073 | 4.52 | −0.925 | 0.15 | 3.218 | 19.96 | −61.46 | −232.06 | −442.89 | yes |
| 7.0 | 31.665 | 8.48 | −1.207 | 0.14 | 3.146 | 19.52 | −63.77 | −236.63 | −449.72 | yes |
| 9.5 | 32.404 | 14.70 | −1.465 | 0.19i | 3.068 | 19.03 | −66.86 | −242.57 | −458.45 | no |

Modes that are imaginary or under 0.1 THz are left out of the sums, and take their entropy with them. So the fit uses the longest run of volumes round the static one in which a real lowest mode keeps a third of its frequency, the share that is left out changes by under 0.05%, the cell relaxed, and the results lie on smooth curves.

The static energy is fitted by a third-order Birch–Murnaghan curve, which gives the calculated pressures within 0.01 GPa, and the phonons' free energy by a parabola, which misses it at 300 K by at most 0.024 meV per atom. Their sum F is least at the equilibrium volume. There B = V·∂²F/∂V², α = (∂s/∂V)/B with s the entropy, and Cp = Cv + T·V·B·α².

| T (K) | Volume (Å³/atom) | B (GPa) | α volume (10⁻⁶/K) | The same to first order | Cp (J/(K mol of atoms)) |
| --- | --- | --- | --- | --- | --- |
| 0 | 29.7871 | 21.3 | 0.0 | 0.0 | 0.000 |
| 50 | 29.8181 | 21.0 | 50.1 | 46.2 | 12.446 |
| 75 | 29.8632 | 20.7 | 68.2 | 62.9 | 17.199 |
| 100 | 29.9183 | 20.4 | 78.7 | 71.7 | 19.969 |
| 125 | 29.9797 | 20.1 | 85.4 | 76.7 | 21.653 |
| 150 | 30.0457 | 19.8 | 90.2 | 79.7 | 22.744 |
| 200 | 30.1871 | 19.1 | 97.3 | 83.0 | 24.050 |
| 250 | 30.3386 | 18.5 | 103.1 | 84.6 | 24.831 |
| 300 | 30.5002 | 17.8 | 108.7 | 85.5 | 25.397 |
| 350 | 30.6703 | 17.1 | 114.4 | 86.0 | 25.872 |
| 400 | 30.8513 | 16.3 | 120.5 | 86.4 | 26.316 |
| 450 | 31.0424 | 15.6 | 127.2 | 86.6 | 26.762 |
| 500 | 31.2467 | 14.9 | 134.7 | 86.8 | 27.234 |

By 600 K the least free energy has left the volumes in the fit, and no value is given.

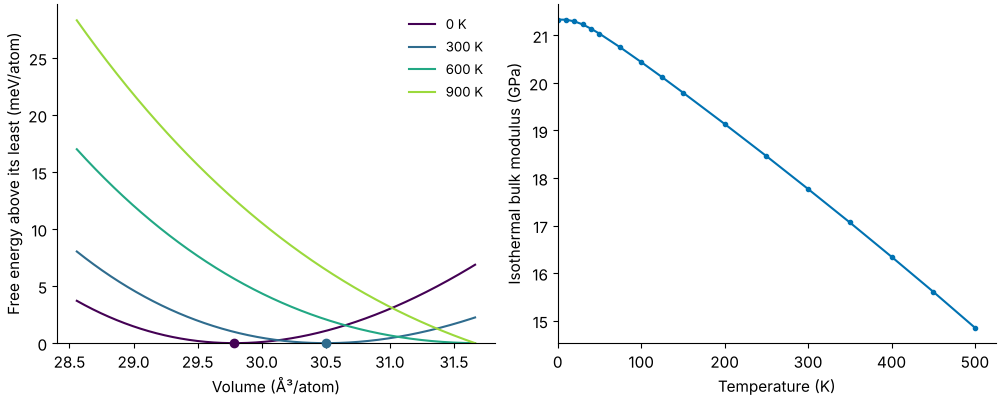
The fitted quasi-harmonic free energy of F1 against volume, each curve measured from its own lowest value, with a dot on each minimum that lies inside the range (left). The bulk modulus is the curvature at the minimum (right).

#### Error bars

The first-order calculation was repeated with a supercell of 616 atoms, a mesh of 14×6×4 and strains of ±1.0%. Its lowest mode is 0.22 THz. At 300 K the two runs give the following.

| Run | α along a (10⁻⁶/K) | along b | along c | α volume | γ = αBV/Cv | Static B (GPa) | Cp (J/(K mol of atoms)) | Entropy (J/(K mol of atoms)) |
| --- | --- | --- | --- | --- | --- | --- | --- | --- |
| Main | 24.45 | 34.67 | 31.97 | 85.48 | 1.38 | 21.84 | 25.08 | 43.70 |
| Repeated | 23.94 | 35.53 | 31.67 | 85.76 | 1.38 | 21.82 | 25.09 | 43.70 |

The fit over volume was repeated without an outer volume.

| Fit | B (GPa) | α volume (10⁻⁶/K) |
| --- | --- | --- |
| All volumes | 17.77 | 108.70 |
| Without the smallest | 17.73 | 108.90 |
| Without the largest | 18.01 | 106.66 |

The potential was tested against r²SCAN+rVV10 (with 4 of the cell's spins up and 1 down, and U = 1.60 eV on Mn, from the calculation of U) in a cell of 22 atoms of F1, at rest and with every atom moved at random by about 0.06 Å along each axis, one way and then the opposite way. The part of the forces that changes sign is harmonic, and the part that keeps its sign is anharmonic.

| Part | DFT's rms force (eV/Å) | The potential's over DFT's, by least squares | Rms miss |
| --- | --- | --- | --- |
| Harmonic | 0.2421 | 1.00 | 3% |
| Anharmonic | 0.0496 | 1.02 | 5% |

Scaling each set of constants to match DFT gives a further row. The expansion goes as the cubic constants over the square of the harmonic ones, γ as their plain ratio, B as the harmonic ones, and the entropy as −1.5R times their logarithm.

| Value | Source | Arithmetic | Change |
| --- | --- | --- | --- |
| Volume expansion, first order (10⁻⁶/K) | supercell, mesh and strain | 85.76 − 85.48 | 0.28 |
| Volume expansion, first order (10⁻⁶/K) | the two theories | 108.70 − 85.48 | 23.22 |
| Volume expansion, first order (10⁻⁶/K) | the potential against DFT | 85.48 × (1.00²/1.02 − 1) | −1.68 |
| Volume expansion, quasi-harmonic over volume (10⁻⁶/K) | the two theories | 85.48 − 108.70 | −23.22 |
| Volume expansion, quasi-harmonic over volume (10⁻⁶/K) | the fit's range | 106.66 − 108.70 | −2.04 |
| Volume expansion, quasi-harmonic over volume (10⁻⁶/K) | the potential against DFT | 108.70 × (1.00²/1.02 − 1) | −2.13 |
| Grüneisen parameter, αBV/Cv | supercell, mesh and strain | 1.38 − 1.38 | 0.00 |
| Grüneisen parameter, αBV/Cv | the two theories | 23.22 × 0.0161, which is BV/Cv in 10⁶ K | 0.37 |
| Grüneisen parameter, αBV/Cv | the potential against DFT | 1.38 × (1.00/1.02 − 1) | −0.03 |
| Cp (J/(K mol of atoms)) | supercell, mesh and strain | 25.09 − 25.08 | 0.01 |
| Cp (J/(K mol of atoms)) | the expansion's bar | 2 × 23.28/85.48 × 0.89, which is Cp − Cv | 0.48 |
| Vibrational entropy (J/(K mol of atoms)) | supercell, mesh and strain | 43.70 − 43.70 | 0.00 |
| Vibrational entropy (J/(K mol of atoms)) | the potential against DFT | 1.5R × ln 1.00 | 0.00 |
| Static bulk modulus (GPa) | supercell, mesh and strain | 21.82 − 21.84 | −0.02 |
| Static bulk modulus (GPa) | the potential against DFT | 21.84 × (1/1.00 − 1) | 0.00 |
| Bulk modulus, quasi-harmonic over volume (GPa) | the fit's range | 18.01 − 17.77 | 0.24 |
| Bulk modulus, quasi-harmonic over volume (GPa) | the potential against DFT | 17.77 × (1/1.00 − 1) | 0.00 |

A value's bar is the root of the sum of the squares of its changes, and at least one in the last place that is printed.

### The polymorph's values

| At 300 K | Value | Error bar | The bar covers |
| --- | --- | --- | --- |
| Volume expansion, first order (10⁻⁶/K) | 85.5 | ±23.3 | supercell, mesh and strain; the two theories; the potential against DFT |
| Volume expansion, quasi-harmonic over volume (10⁻⁶/K) | 108.7 | ±23.4 | the two theories; the fit's range; the potential against DFT |
| Grüneisen parameter, αBV/Cv | 1.38 | ±0.37 | supercell, mesh and strain; the two theories; the potential against DFT |
| Cp (J/(K mol of atoms)) | 25.08 | ±0.48 | supercell, mesh and strain; the expansion's bar |
| Vibrational entropy (J/(K mol of atoms)) | 43.70 | ±0.01 | supercell, mesh and strain; the potential against DFT |
| Static bulk modulus (GPa) | 21.8 | ±0.1 | supercell, mesh and strain; the potential against DFT |
| Bulk modulus, quasi-harmonic over volume (GPa) | 17.8 | ±0.2 | the fit's range; the potential against DFT |
| Cp (J/(g K)) | 0.387 | ±0.007 | supercell, mesh and strain; the expansion's bar |
| Debye temperature of the hot limit, from the mean square frequency (K) | 237 | not calculated | nothing |

The linear expansion of F1 at 300 K, to first order and in 10⁻⁶/K, is:

| Run | Along a | Along b | Along c | Least principal value | Middle | Greatest |
| --- | --- | --- | --- | --- | --- | --- |
| Main | 24.4 | 34.7 | 32.0 | 14.9 | 34.7 | 35.9 |
| Repeated with other settings | 23.9 | 35.5 | 31.7 | 15.0 | 35.3 | 35.5 |

As a test, six supercells were drawn from the harmonic phonons' own distribution of displacements, with zero-point motion. This is the rms force that the harmonic constants miss in them, as a share of the whole, at the first of 100, 300 and 600 K where it passes 40%. The test's supercell is smaller than the phonons', and has harmonic constants of its own. A large share need not shift an element's mean frequency much.

| T (K) | All atoms of F1 | K | Mn | Se | Br |
| --- | --- | --- | --- | --- | --- |
| 300 | 38% | 40% | 38% | 26% | 42% |
| 600 | 63% | 52% | 69% | 39% | 67% |

No bar covers anharmonicity beyond the quasi-harmonic level or the functional's error. The test against DFT enters only as overall ratios of the forces in a fixed cell, and strains nothing, so the potential's error can be far over these bars, most of all in the bulk modulus. The potential has no spins, so magnetic order, its heat capacity and its coupling to the lattice are left out. In F1 63% of the rms force at 600 K isn't harmonic, so its values at that temperature and above are rough. For Br in F1 42% of the rms force isn't harmonic at 300 K, so that element's motion is rough from there. No separate long-range electric term is added to the phonons, so the splitting of longitudinal from transverse optical modes is missing at Γ and rough near it. Values above room temperature assume that the phase survives.

## Thermal conductivity of the lattice of polymorph F1

The phonons here are calculated in the learned interatomic potential that was used for the structure search.

Phonons carry heat in two ways. Each mode travels as a particle until it is scattered, which gives κ = Σ c·v·v·τ/V from its heat capacity c, group velocity v and lifetime τ. Where branches lie closer together than their widths, heat also passes between them like a wave. That second part, the coherence, comes from the terms of the Green–Kubo formula that join two different branches at one wave vector, each weighted by a Lorentzian of their difference in frequency with the sum of their widths. It is negligible in simple crystals, but its share grows with temperature, and it can dominate in large or soft cells. Both need the modes' widths, and so the cubic part of the energy.

Polymorph F1's values are those of ordering F1-1 (Cm, 22 atoms) alone. It stands for 100% of the weight at 300 K, which is its own and that of any other orderings that weren't calculated and are assigned to it. It is periodic, so disorder among the sites isn't included.

### Polymorph F1

The structure (22 atoms in the primitive cell) is at rest in the potential, and its harmonic constants come from a supercell of 1584 atoms.

#### How anharmonic it is

Six supercells were drawn at each temperature from the harmonic phonons' own distribution of displacements, with zero-point motion and without modes under 0.3 THz. The measure is the rms of the force that the harmonic constants miss, over the rms of the whole force. The test's supercell is smaller than the phonons', and has harmonic constants of its own. Perturbation theory is taken here to be rough where that passes 0.4.

| T (K) | All atoms | K | Mn | Se | Br |
| --- | --- | --- | --- | --- | --- |
| 100 | 0.206 | 0.201 | 0.219 | 0.157 | 0.227 |
| 300 | 0.379 | 0.401 | 0.383 | 0.264 | 0.422 |
| 600 | 0.632 | 0.522 | 0.689 | 0.388 | 0.665 |

#### Third-order force constants

Each atom of the primitive cell was moved by ±0.03 Å along each axis, together with each atom within 6.82 Å of it, in a supercell of 110 atoms. That took 36,864 supercells. From the force F on a third atom, Φ = −[F(+,+) − F(+,−) − F(−,+) + F(−,−)]/(4h²), where h is the step. The constants were kept for the 25,624 ordered sets of three atoms, the first in the primitive cell, that all lie within that range of one another. They should not depend on the order of the three, and averaging over the orders changed them by 1.24%. They should also sum to zero over any one atom, since moving the whole crystal costs nothing. The cut-off breaks that rule slightly, and restoring it changed them by 0.67%.

#### Widths

A mode decays into two others, or merges with one, at a rate given by the golden rule, and its width is that rate over 2π. The sum runs over a mesh of 312 wave vectors, of which 98 are distinct, with tetrahedra for the conservation of energy. Natural isotopes add a width that doesn't depend on temperature. Widths here are full widths in THz, and a lifetime is τ = 1/(2π × width). These are the optical modes at Γ. The rule fails for a mode that is wider than its frequency, and overstates the isotopes' width in a flat branch. No separate long-range electric term is added to the phonons, so the splitting of longitudinal from transverse optical modes is missing at Γ and rough near it.

| Mode | THz | Width at 100 K | 300 K | 600 K | From isotopes | Lifetime at 300 K (ps) |
| --- | --- | --- | --- | --- | --- | --- |
| 4 | 0.81 | 0.0100 | 0.0339 | 0.0686 | 0.0000 | 4.69 |
| 5 | 0.99 | 0.0268 | 0.0884 | 0.1785 | 0.0000 | 1.80 |
| 6 | 1.07 | 0.0114 | 0.0383 | 0.0775 | 0.0001 | 4.14 |
| 7 | 1.20 | 0.0635 | 0.2074 | 0.4184 | 0.0001 | 0.767 |
| 8 | 1.31 | 0.0434 | 0.1436 | 0.2899 | 0.0001 | 1.11 |
| 9 | 1.31 | 0.0230 | 0.0768 | 0.1552 | 0.0001 | 2.07 |
| 10 | 1.38 | 0.0362 | 0.1218 | 0.2463 | 0.0003 | 1.30 |
| 11 | 1.44 | 0.0375 | 0.1242 | 0.2509 | 0.0003 | 1.28 |
| 12 | 1.46 | 0.0348 | 0.1171 | 0.2369 | 0.0001 | 1.36 |
| 13 | 1.58 | 0.0324 | 0.1090 | 0.2204 | 0.0002 | 1.46 |
| 14 | 1.61 | 0.0377 | 0.1263 | 0.2554 | 0.0002 | 1.26 |
| 15 | 1.72 | 0.0174 | 0.0580 | 0.1173 | 0.0003 | 2.73 |
| 16 | 1.74 | 0.0254 | 0.0849 | 0.1715 | 0.0003 | 1.87 |
| 17 | 1.88 | 0.0458 | 0.1556 | 0.3150 | 0.0005 | 1.02 |
| 18 | 1.93 | 0.0556 | 0.1848 | 0.3735 | 0.0002 | 0.860 |
| 19 | 1.93 | 0.0414 | 0.1372 | 0.2772 | 0.0004 | 1.16 |
| 20 | 2.02 | 0.0260 | 0.0871 | 0.1761 | 0.0004 | 1.82 |
| 21 | 2.10 | 0.0252 | 0.0850 | 0.1719 | 0.0006 | 1.86 |
| 22 | 2.16 | 0.0160 | 0.0539 | 0.1092 | 0.0005 | 2.92 |
| 23 | 2.20 | 0.0275 | 0.0914 | 0.1847 | 0.0006 | 1.73 |
| 24 | 2.33 | 0.0215 | 0.0689 | 0.1387 | 0.0005 | 2.29 |
| 25 | 2.41 | 0.0240 | 0.0776 | 0.1564 | 0.0006 | 2.04 |
| 26 | 2.49 | 0.0281 | 0.0945 | 0.1911 | 0.0010 | 1.67 |
| 27 | 2.51 | 0.0293 | 0.0946 | 0.1907 | 0.0004 | 1.68 |
| 28 | 2.69 | 0.0309 | 0.0970 | 0.1949 | 0.0010 | 1.62 |
| 29 | 2.77 | 0.0896 | 0.2712 | 0.5431 | 0.0012 | 0.584 |
| 30 | 2.91 | 0.0963 | 0.3036 | 0.6104 | 0.0005 | 0.524 |
| 31 | 2.95 | 0.0647 | 0.1967 | 0.3940 | 0.0019 | 0.802 |
| 32 | 2.98 | 0.0830 | 0.2485 | 0.4971 | 0.0008 | 0.638 |
| 33 | 3.00 | 0.0540 | 0.1651 | 0.3310 | 0.0020 | 0.952 |
| 34 | 3.17 | 0.1236 | 0.3654 | 0.7298 | 0.0008 | 0.435 |
| 35 | 3.19 | 0.0490 | 0.1480 | 0.2962 | 0.0029 | 1.06 |
| 36 | 3.27 | 0.0645 | 0.1949 | 0.3903 | 0.0013 | 0.811 |
| 37 | 3.28 | 0.0886 | 0.2625 | 0.5246 | 0.0015 | 0.603 |
| 38 | 3.39 | 0.0524 | 0.1581 | 0.3164 | 0.0018 | 0.996 |
| 39 | 3.39 | 0.0640 | 0.1918 | 0.3836 | 0.0011 | 0.825 |
| 40 | 3.52 | 0.0618 | 0.1826 | 0.3649 | 0.0014 | 0.865 |
| 41 | 3.62 | 0.0698 | 0.2046 | 0.4085 | 0.0011 | 0.774 |
| 42 | 3.67 | 0.0794 | 0.2355 | 0.4707 | 0.0011 | 0.673 |
| 43 | 3.75 | 0.0757 | 0.2215 | 0.4420 | 0.0048 | 0.703 |
| 44 | 3.84 | 0.0690 | 0.2004 | 0.3996 | 0.0010 | 0.790 |
| 45 | 3.94 | 0.0722 | 0.2083 | 0.4151 | 0.0013 | 0.759 |
| 46 | 4.01 | 0.0965 | 0.2900 | 0.5803 | 0.0052 | 0.539 |
| 47 | 4.05 | 0.0551 | 0.1608 | 0.3208 | 0.0028 | 0.973 |
| 48 | 4.09 | 0.0546 | 0.1607 | 0.3210 | 0.0031 | 0.972 |
| 49 | 4.16 | 0.0656 | 0.1912 | 0.3816 | 0.0067 | 0.804 |
| 50 | 4.29 | 0.0719 | 0.2072 | 0.4128 | 0.0009 | 0.765 |
| 51 | 4.43 | 0.0534 | 0.1542 | 0.3074 | 0.0047 | 1.00 |
| 52 | 4.52 | 0.0866 | 0.2508 | 0.5001 | 0.0004 | 0.633 |
| 53 | 4.67 | 0.0850 | 0.2454 | 0.4892 | 0.0024 | 0.642 |
| 54 | 4.77 | 0.1184 | 0.3375 | 0.6719 | 0.0024 | 0.468 |
| 55 | 5.09 | 0.1542 | 0.4249 | 0.8427 | 0.0007 | 0.374 |
| 56 | 5.31 | 0.1474 | 0.4031 | 0.7988 | 0.0000 | 0.395 |
| 57 | 5.58 | 0.0471 | 0.1379 | 0.2753 | 0.0031 | 1.13 |
| 58 | 5.74 | 0.0485 | 0.1364 | 0.2713 | 0.0039 | 1.13 |
| 59 | 6.22 | 0.0814 | 0.2177 | 0.4302 | 0.0039 | 0.718 |
| 60 | 6.31 | 0.0992 | 0.2670 | 0.5281 | 0.0028 | 0.590 |
| 61 | 6.43 | 0.0278 | 0.0741 | 0.1464 | 0.0009 | 2.12 |
| 62 | 6.48 | 0.0313 | 0.0827 | 0.1632 | 0.0075 | 1.76 |
| 63 | 7.06 | 0.0704 | 0.1854 | 0.3656 | 0.0002 | 0.858 |
| 64 | 7.18 | 0.0198 | 0.0508 | 0.0999 | 0.0050 | 2.85 |
| 65 | 7.36 | 0.0452 | 0.1154 | 0.2268 | 0.0018 | 1.36 |
| 66 | 7.52 | 0.0688 | 0.1766 | 0.3471 | 0.0010 | 0.896 |

Over the whole mesh at 300 K, with the branches numbered by frequency and the means weighted by heat capacity:

| Branch | Mean THz | Heat capacity (kJ/(m³ K)) | Mean speed (km/s) | Mean width (THz) | Particle conductivity (mW/(m K)) |
| --- | --- | --- | --- | --- | --- |
| 1 | 0.92 | 21.1 | 0.802 | 0.0925 | 40.8 |
| 2 | 1.04 | 21.1 | 0.936 | 0.0600 | 59.9 |
| 3 | 1.15 | 21.1 | 0.855 | 0.0766 | 44.4 |
| 4 | 1.22 | 21.1 | 0.733 | 0.0644 | 17.6 |
| 5 | 1.30 | 21.1 | 0.707 | 0.0788 | 16.8 |
| 6 | 1.40 | 21.1 | 0.591 | 0.1082 | 7.8 |
| 7 | 1.47 | 21.1 | 0.528 | 0.1031 | 4.8 |
| 8 | 1.52 | 21.1 | 0.491 | 0.1062 | 4.0 |
| 9 | 1.58 | 21.1 | 0.479 | 0.1049 | 3.6 |
| 10 | 1.63 | 21.1 | 0.432 | 0.1086 | 2.6 |
| 11 | 1.67 | 21.1 | 0.482 | 0.1039 | 3.5 |
| 12 | 1.72 | 21.1 | 0.442 | 0.0983 | 3.0 |
| 13 | 1.80 | 21.1 | 0.470 | 0.0887 | 3.7 |
| 14 | 1.86 | 21.0 | 0.386 | 0.1038 | 2.1 |
| 15 | 1.91 | 21.0 | 0.449 | 0.1122 | 2.4 |
| 16 | 1.99 | 21.0 | 0.426 | 0.1137 | 2.2 |
| 17 | 2.06 | 21.0 | 0.426 | 0.1122 | 2.3 |
| 18 | 2.12 | 21.0 | 0.380 | 0.1060 | 2.0 |
| 19 | 2.17 | 21.0 | 0.422 | 0.1061 | 2.3 |
| 20 | 2.22 | 21.0 | 0.400 | 0.1146 | 2.1 |
| 21 | 2.28 | 21.0 | 0.388 | 0.1443 | 1.5 |
| 22 | 2.35 | 21.0 | 0.413 | 0.1341 | 2.1 |
| 23 | 2.42 | 20.9 | 0.393 | 0.1179 | 2.5 |
| 24 | 2.49 | 20.9 | 0.384 | 0.1450 | 2.6 |
| 25 | 2.57 | 20.9 | 0.350 | 0.1442 | 1.8 |
| 26 | 2.62 | 20.9 | 0.335 | 0.1510 | 1.4 |
| 27 | 2.68 | 20.9 | 0.329 | 0.1624 | 1.1 |
| 28 | 2.76 | 20.9 | 0.284 | 0.1651 | 0.9 |
| 29 | 2.84 | 20.8 | 0.286 | 0.1744 | 0.8 |
| 30 | 2.90 | 20.8 | 0.227 | 0.1735 | 0.5 |
| 31 | 2.96 | 20.8 | 0.179 | 0.2069 | 0.2 |
| 32 | 3.02 | 20.8 | 0.213 | 0.1874 | 0.3 |
| 33 | 3.09 | 20.8 | 0.261 | 0.2145 | 0.5 |
| 34 | 3.15 | 20.8 | 0.267 | 0.2364 | 0.4 |
| 35 | 3.21 | 20.7 | 0.280 | 0.2702 | 0.4 |
| 36 | 3.27 | 20.7 | 0.297 | 0.2501 | 0.5 |
| 37 | 3.34 | 20.7 | 0.366 | 0.2245 | 0.9 |
| 38 | 3.42 | 20.7 | 0.279 | 0.2189 | 0.5 |
| 39 | 3.47 | 20.7 | 0.340 | 0.2242 | 0.7 |
| 40 | 3.56 | 20.6 | 0.276 | 0.2279 | 0.5 |
| 41 | 3.65 | 20.6 | 0.370 | 0.2322 | 0.8 |
| 42 | 3.78 | 20.6 | 0.342 | 0.2633 | 0.6 |
| 43 | 3.83 | 20.6 | 0.420 | 0.2677 | 0.9 |
| 44 | 3.94 | 20.5 | 0.290 | 0.2680 | 0.6 |
| 45 | 4.01 | 20.5 | 0.241 | 0.2494 | 0.4 |
| 46 | 4.10 | 20.5 | 0.248 | 0.2208 | 0.4 |
| 47 | 4.15 | 20.4 | 0.186 | 0.1981 | 0.3 |
| 48 | 4.19 | 20.4 | 0.265 | 0.2271 | 0.5 |
| 49 | 4.36 | 20.4 | 0.383 | 0.2800 | 0.7 |
| 50 | 4.45 | 20.3 | 0.288 | 0.2576 | 0.5 |
| 51 | 4.51 | 20.3 | 0.308 | 0.2834 | 0.5 |
| 52 | 4.65 | 20.3 | 0.376 | 0.2761 | 0.8 |
| 53 | 4.74 | 20.2 | 0.426 | 0.2456 | 1.2 |
| 54 | 4.82 | 20.2 | 0.443 | 0.2423 | 1.4 |
| 55 | 4.96 | 20.1 | 0.428 | 0.3166 | 0.9 |
| 56 | 5.09 | 20.1 | 0.522 | 0.2854 | 1.5 |
| 57 | 5.49 | 19.9 | 0.197 | 0.1557 | 0.4 |
| 58 | 5.61 | 19.8 | 0.361 | 0.1629 | 1.2 |
| 59 | 6.02 | 19.6 | 0.407 | 0.1983 | 1.0 |
| 60 | 6.13 | 19.6 | 0.360 | 0.2540 | 0.8 |
| 61 | 6.56 | 19.4 | 0.311 | 0.1031 | 1.3 |
| 62 | 6.68 | 19.3 | 0.573 | 0.1108 | 4.8 |
| 63 | 6.95 | 19.2 | 0.343 | 0.1182 | 1.3 |
| 64 | 7.12 | 19.1 | 0.310 | 0.1066 | 1.4 |
| 65 | 7.24 | 19.0 | 0.334 | 0.1136 | 1.4 |
| 66 | 7.46 | 18.9 | 0.328 | 0.1165 | 1.2 |

The heat capacity comes to 1.36 MJ/(m³ K), and the last column to 0.275 W/(m K). The mean mode moves at 0.40 km/s and has a width of 0.17 THz, against a mean spacing between branches of 7.59/66 = 0.12 THz. Weighted by the particle conductivity, the median speed is 1.32 km/s, the median lifetime 3.9 ps and the median mean free path 5.3 nm.

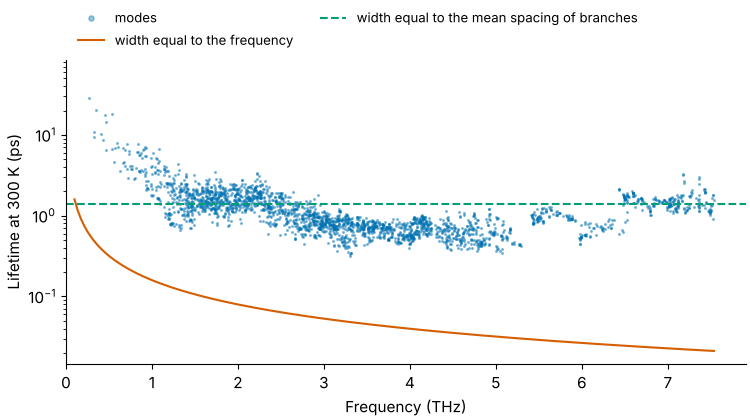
The lifetimes at 300 K of 2,500 modes of F1, picked at random from the mesh's distinct wave vectors. Modes below the dashed line overlap their neighbours, as do some above it where branches crowd. Below the solid line a mode would hardly oscillate, and none of those drawn lies there.

#### The conductivity

Conductivities are in W/(m K). x, y and z are the Cartesian axes in which the conventional cell's unit vectors are a = (−1.000, 0.000, 0.000), b = (0.000, 1.000, 0.000), c = (0.289, 0.000, −0.957).

| T (K) | xx | yy | zz | yz | xz | xy | Mean as particles | Mean between branches | Mean in total | Width ÷ frequency, capped at 100%, mean by heat capacity |
| --- | --- | --- | --- | --- | --- | --- | --- | --- | --- | --- |
| 50 | 1.690 | 3.302 | 1.338 | 0.000 | 0.234 | 0.000 | 2.051 | 0.059 | 2.110 | 0.9% |
| 100 | 0.758 | 1.570 | 0.609 | 0.000 | 0.105 | 0.000 | 0.849 | 0.129 | 0.979 | 1.9% |
| 150 | 0.558 | 1.131 | 0.456 | 0.000 | 0.078 | 0.000 | 0.553 | 0.162 | 0.715 | 2.8% |
| 200 | 0.471 | 0.916 | 0.391 | 0.000 | 0.065 | 0.000 | 0.413 | 0.180 | 0.593 | 3.7% |
| 300 | 0.390 | 0.698 | 0.332 | 0.000 | 0.054 | 0.000 | 0.275 | 0.198 | 0.473 | 5.6% |
| 400 | 0.352 | 0.584 | 0.304 | 0.000 | 0.049 | 0.000 | 0.206 | 0.207 | 0.414 | 7.4% |
| 500 | 0.330 | 0.514 | 0.289 | 0.000 | 0.045 | 0.000 | 0.165 | 0.212 | 0.377 | 9.2% |
| 600 | 0.315 | 0.466 | 0.278 | 0.000 | 0.043 | 0.000 | 0.138 | 0.216 | 0.353 | 11.1% |
| 750 | 0.300 | 0.417 | 0.268 | 0.000 | 0.040 | 0.000 | 0.110 | 0.218 | 0.328 | 13.9% |
| 900 | 0.289 | 0.383 | 0.261 | 0.000 | 0.038 | 0.000 | 0.092 | 0.219 | 0.311 | 16.6% |

At 300 K the principal values are 0.299, 0.422 and 0.698, and the terms between branches give 42% of the mean. From 300 to 600 K the mean goes as T to the power −0.42, where particles with a classical heat capacity would give −1. The value at 50 K hangs on few modes, and is the least sure.

With the heat capacity C, the mean conductivity gives the diffusivity κ/C, which sets how fast a change of temperature spreads, and the effusivity √(κC), which sets how much heat a surface takes up.

| T (K) | κ (W/(m K)) | C (MJ/(m³ K)) | Diffusivity (mm²/s) | Effusivity (W √s/(m² K)) |
| --- | --- | --- | --- | --- |
| 100 | 0.979 | 1.10 | 0.889 | 1040 |
| 300 | 0.473 | 1.36 | 0.349 | 800 |
| 600 | 0.353 | 1.39 | 0.254 | 700 |

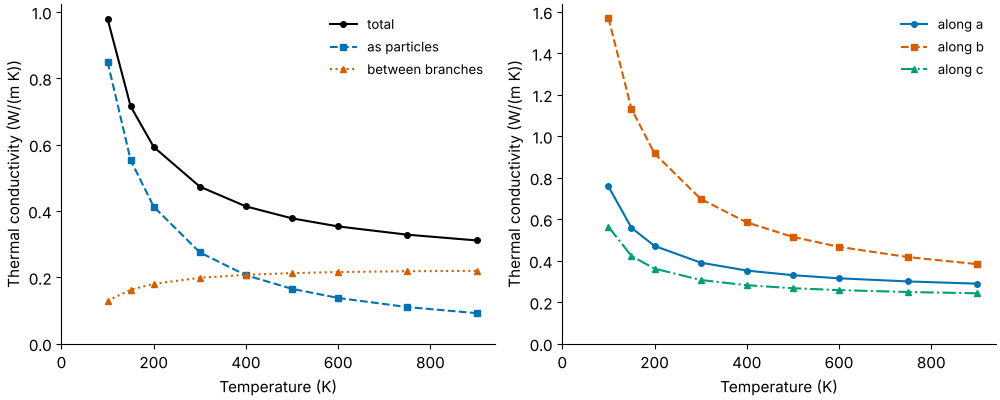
The lattice's thermal conductivity of F1, from the first run (on a mesh, with Lorentzian lines), as the mean over directions with its two parts (left), and in total along the conventional cell's axes (right).

#### Which phonons carry it

| Frequency (THz) | Particle conductivity at 300 K (mW/(m K)) |
| --- | --- |
| 0.00 to 0.38 | 21.4 |
| 0.38 to 0.76 | 81.6 |
| 0.76 to 1.14 | 59.9 |
| 1.14 to 1.52 | 34.2 |
| 1.52 to 1.90 | 18.5 |
| 1.90 to 2.28 | 15.0 |
| 2.28 to 2.66 | 9.4 |
| 2.66 to 3.04 | 3.5 |
| 3.04 to 3.43 | 3.1 |
| 3.43 to 3.81 | 3.0 |
| 3.81 to 4.19 | 2.4 |
| 4.19 to 4.57 | 2.0 |
| 4.57 to 4.95 | 3.8 |
| 4.95 to 5.33 | 2.0 |
| 5.33 to 5.71 | 0.9 |
| 5.71 to 6.09 | 1.3 |
| 6.09 to 6.47 | 1.4 |
| 6.47 to 6.85 | 5.9 |
| 6.85 to 7.23 | 2.6 |
| 7.23 to 7.61 | 2.9 |

| Mean free path up to (nm) | Share of the particle conductivity |
| --- | --- |
| 0.12 | 0.2% |
| 0.24 | 2.0% |
| 0.48 | 7.6% |
| 0.96 | 20.2% |
| 1.9 | 32.7% |
| 3.9 | 44.4% |
| 7.7 | 56.7% |
| 15 | 72.5% |
| 31 | 87.5% |

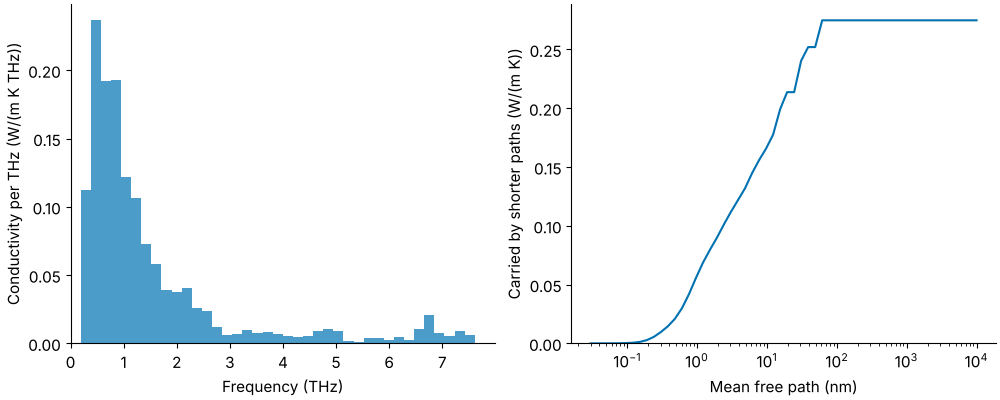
Which phonons of F1 carry the particle part of the conductivity at 300 K, by frequency (left) and accumulated over mean free path (right). Half of it comes from under 0.9 THz, and half from paths shorter than 5.3 nm.

Walls a distance L apart add a rate of about v/L to each mode. This is the mean conductivity with them, taking the terms between branches as unchanged, beside that of an isotopically pure crystal.

| T (K) | Large crystal | L = 10 nm | L = 30 nm | L = 100 nm | L = 1,000 nm | No isotopes |
| --- | --- | --- | --- | --- | --- | --- |
| 100 | 0.979 | 0.462 | 0.614 | 0.774 | 0.943 | 0.985 |
| 300 | 0.473 | 0.367 | 0.412 | 0.446 | 0.470 | 0.474 |
| 600 | 0.353 | 0.315 | 0.334 | 0.346 | 0.352 | 0.354 |

#### Convergence

At 300 K, as means over directions in W/(m K):

| Run | Wave vectors | Range of the constants (Å) | As particles | Between branches | Total |
| --- | --- | --- | --- | --- | --- |
| Main | 312 | 6.82 | 0.275 | 0.198 | 0.473 |
| Coarser mesh | 120 | 6.82 | 0.248 | 0.201 | 0.449 |
| Coarser mesh and shorter range | 120 | 5.59 | 0.249 | 0.200 | 0.449 |

The bar below also uses the test against r²SCAN+rVV10 that was made for the thermal expansion, in which the potential's harmonic forces were 1.00 times DFT's, and its anharmonic ones 1.02 times.

The runs' differences give an error bar on the mean at 300 K. Where the finer mesh gives more, what a mesh misses is taken to go as its spacing. The particle part goes as the harmonic constants to the power 3.5, over the square of the cubic ones, and the coherence roughly as the root of the harmonic ones. Scaling each set to match DFT's forces gives the last two rows.

| Source | Arithmetic | Change (W/(m K)) |
| --- | --- | --- |
| Mesh, carried on to an endless one | (0.473 − 0.449)/(∛(312/120) − 1) | 0.064 |
| Range of the constants | 0.449 − 0.449 | 0.000 |
| The potential against DFT, in the particle part | 0.275 × (1.02²/1.00^3.5 − 1) | 0.011 |
| The potential against DFT, in the coherence | 0.198 × (1/√1.00 − 1) | 0.000 |

The root of the sum of their squares is 0.065 W/(m K).

A finite mesh misses the longest sound waves, and relaxation times treat collisions that keep the crystal momentum as if they resisted the flow. Both tend to make the value too low, and leaving out four-phonon scattering and defects makes it too high.

### The polymorph's values

At 300 K the mean is 0.47 ± 0.06 W/(m K). That bar is the mean's alone, and covers the mesh and the range of the third-order constants, and the potential's difference from DFT. It doesn't cover the harmonic supercell's size, four-phonon scattering, the shift of frequencies with temperature or defects, which may matter more.

At 300 K F1 conducts 0.390, 0.698 and 0.307 W/(m K) along its conventional axes a, b and c. Half of its particle part comes from mean free paths under 5.3 nm, and grains of 30 nm would bring the mean down to 0.412 W/(m K).

The potential has no spins, so magnetic order, its heat capacity and its coupling to the lattice are left out. In F1 63% of the rms force at 600 K isn't harmonic, so its values at that temperature and above are rough. For Br in F1 42% of the rms force isn't harmonic at 300 K, so that element's motion is rough from there. No separate long-range electric term is added to the phonons, so the splitting of longitudinal from transverse optical modes is missing at Γ and rough near it. The values are for a perfect crystal, and assume that the phase survives at each temperature.



Further known sources of error: the mesh of k-points or wave vectors.

## Powder patterns and thermal motion of polymorph F1

DFT here is VASP in r²SCAN+rVV10.

The phonons here are calculated in the learned interatomic potential that was used for the structure search.

A powder pattern is how a laboratory would recognise the phase. The lines' places follow from the cell by Bragg's law, λ = 2d sin θ, and their strengths from the structure factor F = Σ f·exp(−2π² g·U·g)·exp(2πi g·r), summed over the atoms. Here g is the reciprocal vector of length 1/d, r an atom's place, U its tensor of mean square displacements, and f its scattering strength. For X-rays f starts at the atomic number and falls with sin θ/λ, and for neutrons it's a fixed length, which doesn't grow with the atomic number. Both come from standard tables for neutral, natural atoms. The wavelength is set to λ = 1.5406 Å (copper Kα₁) throughout.

Polymorph F1's values are those of ordering F1-1 (Cm, 22 atoms) alone. It stands for 100% of the weight at 300 K, which is its own and that of any other orderings that weren't calculated and are assigned to it. It is periodic, so disorder among the sites isn't included.

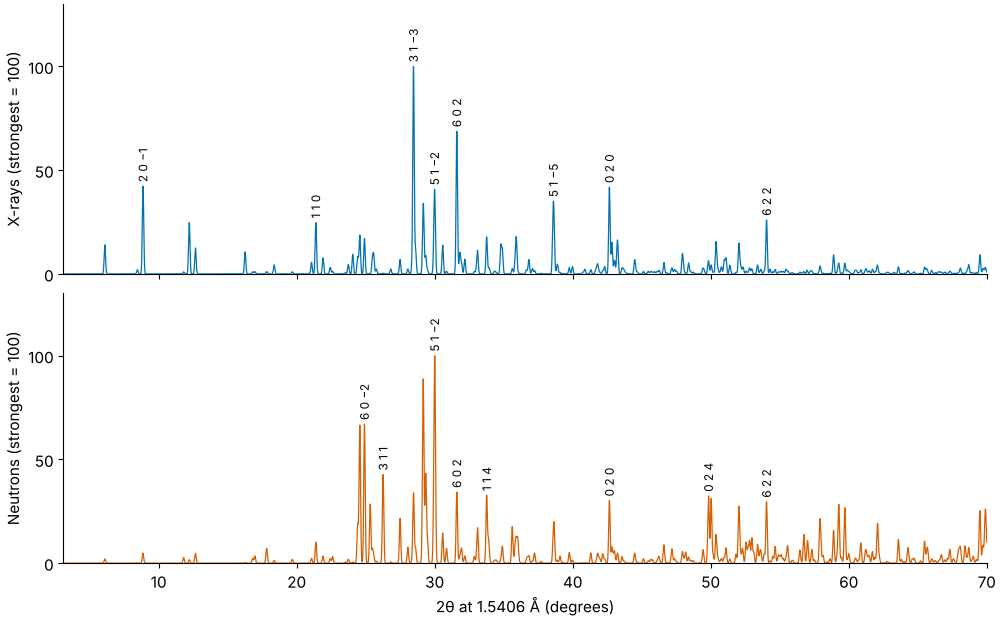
The calculated powder pattern of F1, for X-rays (top) and neutrons (bottom). Lines are given a full width of 0.12°, and some strong peaks are labelled, in the conventional cell of F1, by the reflection that adds the most at their top.

### Polymorph F1

DFT's static cell, in Cm, has a = 21.670, b = 4.191 and c = 14.994 Å, with α = 90.0°, β = 106.7° and γ = 90.0°. The thermal strain comes from the learned potential's phonons in twelve strained cells. To first order it is the elastic compliance times Σ E·γ/V, where E is a mode's energy with its zero-point part, γ its Grüneisen tensor and V the volume. At 300 K that gives 0.77%, 1.09% and 1.00% along a, b and c. The cell then has a = 21.838, b = 4.236 and c = 15.144 Å, with α = 90.0°, β = 107.0° and γ = 90.0°, which is 2.7% larger in volume. The fractional coordinates are left as DFT's.

#### Thermal motion

An atom of mass m has U = Σ E·e·e*/(m·ω²), averaged over the mesh's wave vectors and summed over the branches, where E is a mode's energy with its zero-point part and e the atom's part of its eigenvector. These come from the learned potential's harmonic phonons, on a mesh of 18×8×6. A finite mesh misses a little of the longest waves' motion. At 300 K the distinct sites have the following, in Å², with B = 8π²U for the mean.

| Element and Wyckoff letter | x | y | z | Least U | Middle | Greatest | Mean U | B |
| --- | --- | --- | --- | --- | --- | --- | --- | --- |
| K a | 0.6654 | 0.5000 | 0.3488 | 0.0227 | 0.0250 | 0.0364 | 0.0280 | 2.21 |
| K a | 0.7354 | 0.5000 | 0.0728 | 0.0207 | 0.0213 | 0.0318 | 0.0246 | 1.94 |
| K a | 0.8924 | 0.5000 | 0.5800 | 0.0215 | 0.0276 | 0.0325 | 0.0272 | 2.15 |
| K a | 0.6221 | 0.0000 | 0.7909 | 0.0225 | 0.0266 | 0.0358 | 0.0283 | 2.23 |
| K a | 0.9580 | 0.5000 | 0.2885 | 0.0194 | 0.0223 | 0.0289 | 0.0235 | 1.86 |
| Mn a | 0.8215 | 0.5000 | 0.8139 | 0.0155 | 0.0229 | 0.0304 | 0.0229 | 1.81 |
| Mn a | 0.5489 | 0.5000 | 0.5243 | 0.0164 | 0.0178 | 0.0294 | 0.0212 | 1.67 |
| Mn a | 0.7062 | 0.0000 | 0.5958 | 0.0156 | 0.0176 | 0.0216 | 0.0183 | 1.44 |
| Mn a | 0.5482 | 0.0000 | 0.0511 | 0.0152 | 0.0221 | 0.0265 | 0.0213 | 1.68 |
| Mn a | 0.8946 | 0.0000 | 0.0389 | 0.0173 | 0.0215 | 0.0275 | 0.0221 | 1.75 |
| Se a | 0.5941 | 0.0000 | 0.4709 | 0.0142 | 0.0157 | 0.0207 | 0.0168 | 1.33 |
| Se a | 0.7098 | 0.5000 | 0.6936 | 0.0127 | 0.0179 | 0.0218 | 0.0174 | 1.38 |
| Se a | 0.9241 | 0.5000 | 0.9672 | 0.0129 | 0.0137 | 0.0258 | 0.0175 | 1.38 |
| Br a | 0.6624 | 0.0000 | 0.1730 | 0.0183 | 0.0191 | 0.0222 | 0.0199 | 1.57 |
| Br a | 0.5199 | 0.5000 | 0.6755 | 0.0189 | 0.0204 | 0.0311 | 0.0235 | 1.85 |
| Br a | 0.8475 | 0.0000 | 0.1750 | 0.0163 | 0.0215 | 0.0260 | 0.0212 | 1.68 |
| Br a | 0.8687 | 0.0000 | 0.7444 | 0.0182 | 0.0194 | 0.0343 | 0.0240 | 1.89 |
| Br a | 0.5212 | 0.5000 | 0.1683 | 0.0166 | 0.0193 | 0.0223 | 0.0194 | 1.53 |
| Br a | 0.7706 | 0.0000 | 0.9194 | 0.0146 | 0.0220 | 0.0347 | 0.0237 | 1.87 |
| Br a | 0.7717 | 0.0000 | 0.4792 | 0.0169 | 0.0241 | 0.0284 | 0.0231 | 1.83 |
| Br a | 0.5803 | 0.5000 | 0.9534 | 0.0183 | 0.0204 | 0.0257 | 0.0215 | 1.70 |
| Br a | 0.9296 | 0.0000 | 0.4301 | 0.0187 | 0.0226 | 0.0240 | 0.0218 | 1.72 |

| T (K) | Mean U of K | Mean U of Mn | Mean U of Se | Mean U of Br |
| --- | --- | --- | --- | --- |
| 0 | 0.0046 | 0.0031 | 0.0023 | 0.0029 |
| 100 | 0.0097 | 0.0076 | 0.0062 | 0.0078 |
| 200 | 0.0178 | 0.0143 | 0.0116 | 0.0148 |
| 300 | 0.0263 | 0.0212 | 0.0172 | 0.0220 |
| 400 | 0.0349 | 0.0281 | 0.0229 | 0.0292 |
| 600 | 0.0521 | 0.0419 | 0.0342 | 0.0438 |
| 900 | 0.0781 | 0.0628 | 0.0513 | 0.0656 |

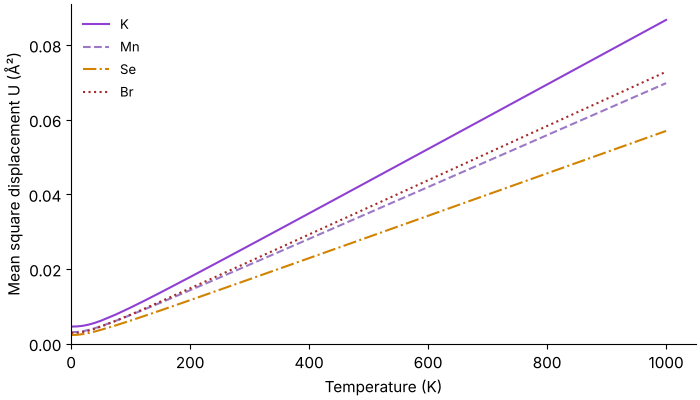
The harmonic mean square displacement along one direction in F1, averaged over directions and over each element's atoms. What remains at 0 K is zero-point motion.

#### The strongest X-ray line, worked through

For 3 1 −3, d = 3.1334 Å, so 2θ = 28.46° and sin θ/λ = 0.1596 per Å. Each element's sum is over its atoms in the calculated cell of 22, and holds their phases and thermal factors.

| Element | f (electrons) | Sum, real part | Imaginary part |
| --- | --- | --- | --- |
| K | 14.95 | −4.627 | 0.720 |
| Mn | 20.41 | −4.106 | −0.065 |
| Se | 28.73 | −2.244 | 1.115 |
| Br | 29.63 | −2.499 | 0.526 |

Adding f times each sum gives |F| = 297.1 electrons. The line's strength is |F|² times the number of equivalent reflections, 4, times the Lorentz and polarisation factor (1 + cos²2θ)/(sin²θ·cos θ) = 30.3. Neutrons have the same form without the factor 1 + cos²2θ.

#### Lines

From 2θ = 3.1° to 70°, 276 distinct reflections reach 1% of the strongest for X-rays or for neutrons. These are the 150 strongest. Reflections that overlap are listed apart.

| h k l | d (Å) | 2θ (°) | Equivalents | X-ray F (electrons) | X-ray strength (strongest = 100) | Neutron F (fm) | Neutron strength (strongest = 100) |
| --- | --- | --- | --- | --- | --- | --- | --- |
| 0 0 1 | 14.4784 | 6.10 | 2 | 32.7 | 14.1 | 3.0 | 2.8 |
| 2 0 −1 | 9.9666 | 8.87 | 2 | 82.5 | 42.3 | 6.7 | 6.6 |
| 2 0 1 | 7.4897 | 11.81 | 2 | 16.7 | 1.0 | 6.8 | 3.8 |
| 0 0 2 | 7.2392 | 12.22 | 2 | 87.2 | 24.7 | 5.5 | 2.3 |
| 2 0 −2 | 6.9845 | 12.66 | 2 | 64.5 | 12.6 | 9.4 | 6.4 |
| 4 0 −1 | 5.4460 | 16.26 | 2 | 76.6 | 10.7 | 3.2 | 0.4 |
| 4 0 0 | 5.2196 | 16.97 | 2 | 26.1 | 1.1 | 10.9 | 4.8 |
| 2 0 −3 | 4.9708 | 17.83 | 2 | 26.4 | 1.0 | 15.4 | 8.7 |
| 0 0 3 | 4.8261 | 18.37 | 2 | 55.6 | 4.4 | 7.0 | 1.7 |
| 4 0 −3 | 4.2122 | 21.07 | 2 | 73.1 | 5.7 | 11.1 | 3.2 |
| 1 1 0 | 4.1514 | 21.39 | 4 | 109.6 | 24.8 | 16.5 | 13.9 |
| 1 1 −1 | 4.0537 | 21.91 | 4 | 62.8 | 7.8 | 9.8 | 4.7 |
| 1 1 1 | 3.9304 | 22.60 | 4 | 25.8 | 1.2 | 9.8 | 4.5 |
| 4 0 2 | 3.7449 | 23.74 | 2 | 74.5 | 4.6 | 11.1 | 2.6 |
| 1 1 −2 | 3.6955 | 24.06 | 4 | 76.4 | 9.4 | 4.2 | 0.7 |
| 3 1 −1 | 3.6435 | 24.41 | 4 | 67.6 | 7.2 | 23.9 | 22.8 |
| 6 0 −1 | 3.6341 | 24.47 | 2 | 51.6 | 2.1 | 16.5 | 5.4 |
| 0 0 4 | 3.6196 | 24.57 | 2 | 151.3 | 17.7 | 66.3 | 86.3 |
| 3 1 0 | 3.6184 | 24.58 | 4 | 22.7 | 0.8 | 10.8 | 4.6 |
| 6 0 −2 | 3.5716 | 24.91 | 2 | 150.7 | 17.1 | 69.5 | 92.4 |
| 1 1 2 | 3.5140 | 25.33 | 4 | 13.4 | 0.3 | 32.5 | 39.2 |
| 4 0 −4 | 3.4923 | 25.49 | 2 | 98.9 | 7.0 | 21.8 | 8.7 |
| 6 0 0 | 3.4797 | 25.58 | 2 | 109.5 | 8.5 | 15.8 | 4.5 |
| 3 1 1 | 3.3910 | 26.26 | 4 | 16.3 | 0.4 | 41.3 | 58.9 |
| 1 1 −3 | 3.2421 | 27.49 | 4 | 75.7 | 7.0 | 30.6 | 29.8 |
| 6 0 1 | 3.1782 | 28.05 | 2 | 63.8 | 2.4 | 26.3 | 10.6 |
| 3 1 −3 | 3.1334 | 28.46 | 4 | 297.1 | 100.0 | 39.6 | 46.6 |
| 4 0 3 | 3.1171 | 28.61 | 2 | 142.7 | 11.4 | 25.6 | 9.6 |
| 1 1 3 | 3.0603 | 29.16 | 4 | 150.5 | 24.4 | 59.4 | 100.0 |
| 3 1 2 | 3.0557 | 29.20 | 4 | 108.8 | 12.7 | 32.9 | 30.6 |
| 5 1 −1 | 3.0407 | 29.35 | 4 | 90.1 | 8.6 | 45.7 | 58.5 |
| 2 0 −5 | 3.0284 | 29.47 | 2 | 59.9 | 1.9 | 32.7 | 14.9 |
| 6 0 −4 | 2.9833 | 29.93 | 2 | 87.2 | 3.9 | 37.6 | 19.1 |
| 5 1 −2 | 2.9779 | 29.98 | 4 | 170.1 | 29.3 | 53.0 | 75.4 |
| 5 1 0 | 2.9737 | 30.03 | 4 | 112.8 | 12.9 | 50.4 | 68.2 |
| 4 0 −5 | 2.9214 | 30.58 | 2 | 169.2 | 13.9 | 39.3 | 20.0 |
| 0 0 5 | 2.8957 | 30.85 | 2 | 53.5 | 1.4 | 27.7 | 9.8 |
| 6 0 2 | 2.8290 | 31.60 | 2 | 390.0 | 68.9 | 62.3 | 47.3 |
| 1 1 −4 | 2.8106 | 31.81 | 4 | 101.3 | 9.2 | 13.5 | 4.4 |
| 5 1 1 | 2.8000 | 31.94 | 4 | 76.0 | 5.1 | 20.1 | 9.7 |
| 3 1 −4 | 2.7797 | 32.18 | 4 | 90.8 | 7.2 | 14.4 | 4.9 |
| 8 0 −2 | 2.7230 | 32.87 | 2 | 52.3 | 1.1 | 19.9 | 4.5 |
| 3 1 3 | 2.7040 | 33.10 | 4 | 115.4 | 10.9 | 32.2 | 23.1 |
| 1 1 4 | 2.6527 | 33.76 | 4 | 150.6 | 17.8 | 45.6 | 44.7 |
| 8 0 −3 | 2.6426 | 33.89 | 2 | 55.7 | 1.2 | 36.4 | 14.2 |
| 5 1 −4 | 2.5767 | 34.79 | 4 | 134.9 | 13.4 | 10.7 | 2.3 |
| 5 1 2 | 2.5686 | 34.90 | 4 | 123.2 | 11.1 | 23.4 | 11.1 |
| 2 0 −6 | 2.5187 | 35.62 | 2 | 86.2 | 2.6 | 50.0 | 24.4 |
| 7 1 −1 | 2.5052 | 35.81 | 4 | 75.3 | 3.9 | 22.1 | 9.5 |
| 7 1 −2 | 2.4995 | 35.90 | 4 | 145.9 | 14.6 | 25.5 | 12.5 |
| 8 0 −4 | 2.4917 | 36.02 | 2 | 33.5 | 0.4 | 39.9 | 15.2 |
| 7 1 0 | 2.4387 | 36.83 | 4 | 101.2 | 6.6 | 15.7 | 4.5 |
| 0 0 6 | 2.4131 | 37.23 | 2 | 71.8 | 1.6 | 27.4 | 6.8 |
| 5 1 −5 | 2.3322 | 38.57 | 4 | 203.0 | 24.1 | 23.0 | 9.0 |
| 6 0 −6 | 2.3282 | 38.64 | 2 | 263.1 | 20.2 | 52.7 | 23.4 |
| 8 0 −5 | 2.3033 | 39.08 | 2 | 52.2 | 0.8 | 23.8 | 4.7 |
| 4 0 5 | 2.2659 | 39.75 | 2 | 105.5 | 3.1 | 29.7 | 7.1 |
| 8 0 2 | 2.2534 | 39.98 | 2 | 114.8 | 3.6 | 15.9 | 2.0 |
| 10 0 −2 | 2.1838 | 41.31 | 2 | 90.5 | 2.1 | 30.1 | 6.8 |
| 10 0 −1 | 2.1577 | 41.83 | 2 | 103.3 | 2.6 | 24.7 | 4.5 |
| 1 1 −6 | 2.1412 | 42.17 | 4 | 57.4 | 1.6 | 20.8 | 6.2 |
| 7 1 −5 | 2.1344 | 42.31 | 4 | 86.9 | 3.6 | 14.4 | 3.0 |
| 0 2 0 | 2.1180 | 42.65 | 2 | 422.9 | 41.9 | 76.8 | 41.6 |
| 3 1 5 | 2.1094 | 42.84 | 4 | 180.3 | 15.1 | 26.5 | 9.8 |
| 5 1 −6 | 2.1006 | 43.02 | 4 | 118.7 | 6.5 | 23.3 | 7.5 |
| 9 1 −1 | 2.0903 | 43.25 | 4 | 180.8 | 14.8 | 21.0 | 6.1 |
| 9 1 −3 | 2.0756 | 43.57 | 4 | 74.6 | 2.5 | 17.7 | 4.3 |
| 9 1 1 | 1.9471 | 46.61 | 4 | 119.2 | 5.4 | 28.9 | 10.1 |
| 2 0 7 | 1.9242 | 47.20 | 2 | 117.0 | 2.6 | 37.6 | 8.4 |
| 1 1 −7 | 1.8959 | 47.94 | 4 | 158.6 | 9.0 | 25.2 | 7.3 |
| 5 1 5 | 1.8870 | 48.19 | 4 | 28.5 | 0.3 | 24.9 | 7.1 |
| 3 1 6 | 1.8797 | 48.39 | 4 | 113.8 | 4.6 | 18.2 | 3.8 |
| 6 0 −8 | 1.8418 | 49.45 | 2 | 100.2 | 1.7 | 37.6 | 7.7 |
| 7 1 4 | 1.8294 | 49.80 | 4 | 79.5 | 2.1 | 21.5 | 5.0 |
| 0 2 4 | 1.8280 | 49.84 | 4 | 116.0 | 4.4 | 60.4 | 39.4 |
| 6 2 −2 | 1.8218 | 50.03 | 4 | 115.4 | 4.3 | 63.2 | 42.8 |
| 12 0 −2 | 1.8171 | 50.17 | 2 | 58.8 | 0.6 | 30.9 | 5.1 |
| 4 2 −4 | 1.8110 | 50.35 | 4 | 68.9 | 1.5 | 19.1 | 3.9 |
| 0 0 8 | 1.8098 | 50.38 | 2 | 148.7 | 3.6 | 31.5 | 5.3 |
| 1 1 7 | 1.8097 | 50.38 | 4 | 165.4 | 8.8 | 28.3 | 8.5 |
| 7 1 −7 | 1.8053 | 50.52 | 4 | 88.3 | 2.5 | 18.4 | 3.6 |
| 11 1 −3 | 1.7896 | 50.99 | 4 | 120.8 | 4.6 | 6.9 | 0.5 |
| 12 0 −4 | 1.7858 | 51.11 | 2 | 209.4 | 6.8 | 43.4 | 9.7 |
| 11 1 −1 | 1.7768 | 51.38 | 4 | 115.9 | 4.1 | 16.3 | 2.7 |
| 6 2 1 | 1.7625 | 51.83 | 4 | 49.5 | 0.7 | 24.4 | 6.0 |
| 6 0 6 | 1.7564 | 52.03 | 2 | 85.9 | 1.1 | 45.6 | 10.5 |
| 11 1 −4 | 1.7560 | 52.04 | 4 | 192.7 | 11.1 | 47.1 | 22.3 |
| 4 0 7 | 1.7547 | 52.08 | 2 | 133.6 | 2.7 | 35.5 | 6.3 |
| 4 2 3 | 1.7519 | 52.17 | 4 | 106.1 | 3.3 | 23.2 | 5.4 |
| 10 0 −7 | 1.7478 | 52.30 | 2 | 106.7 | 1.7 | 43.4 | 9.4 |
| 12 0 0 | 1.7399 | 52.56 | 2 | 94.5 | 1.3 | 49.8 | 12.3 |
| 2 2 −5 | 1.7356 | 52.70 | 4 | 45.3 | 0.6 | 30.2 | 9.0 |
| 11 1 0 | 1.7321 | 52.81 | 4 | 97.3 | 2.7 | 36.0 | 12.7 |
| 3 1 −8 | 1.7274 | 52.97 | 4 | 65.1 | 1.2 | 22.6 | 5.0 |
| 6 2 −4 | 1.7270 | 52.98 | 4 | 66.9 | 1.3 | 34.8 | 11.8 |
| 9 1 3 | 1.7230 | 53.11 | 4 | 11.7 | 0.0 | 27.0 | 7.1 |
| 4 2 −5 | 1.7148 | 53.39 | 4 | 123.3 | 4.3 | 34.8 | 11.7 |
| 0 2 5 | 1.7095 | 53.56 | 4 | 41.0 | 0.5 | 25.2 | 6.1 |
| 5 1 6 | 1.7074 | 53.63 | 4 | 85.3 | 2.0 | 23.0 | 5.1 |
| 11 1 −5 | 1.7003 | 53.88 | 4 | 69.8 | 1.3 | 23.3 | 5.1 |
| 1 1 −8 | 1.6956 | 54.04 | 4 | 102.9 | 2.9 | 33.8 | 10.8 |
| 6 2 2 | 1.6955 | 54.04 | 4 | 291.1 | 23.2 | 56.3 | 30.0 |
| 7 1 5 | 1.6777 | 54.66 | 4 | 90.8 | 2.2 | 34.6 | 11.1 |
| 2 0 −9 | 1.6651 | 55.11 | 2 | 98.6 | 1.3 | 33.9 | 5.3 |
| 8 2 −3 | 1.6527 | 55.56 | 4 | 44.4 | 0.5 | 33.7 | 10.3 |
| 11 1 −6 | 1.6286 | 56.46 | 4 | 59.4 | 0.9 | 31.5 | 8.7 |
| 2 2 −6 | 1.6210 | 56.74 | 4 | 67.6 | 1.1 | 46.4 | 18.8 |
| 8 2 −4 | 1.6138 | 57.02 | 4 | 25.9 | 0.2 | 36.9 | 11.8 |
| 9 1 4 | 1.6060 | 57.32 | 4 | 74.8 | 1.3 | 32.4 | 9.0 |
| 0 2 6 | 1.5918 | 57.88 | 4 | 56.9 | 0.8 | 25.2 | 5.4 |
| 11 1 2 | 1.5910 | 57.92 | 4 | 112.2 | 2.9 | 52.1 | 23.0 |
| 12 0 2 | 1.5891 | 57.99 | 2 | 78.2 | 0.7 | 39.2 | 6.5 |
| 6 0 7 | 1.5855 | 58.14 | 2 | 55.7 | 0.4 | 34.8 | 5.1 |
| 6 2 −6 | 1.5667 | 58.90 | 4 | 199.8 | 9.0 | 47.9 | 18.9 |
| 8 2 −5 | 1.5591 | 59.22 | 4 | 41.7 | 0.4 | 22.6 | 4.2 |
| 5 1 −9 | 1.5576 | 59.28 | 4 | 138.2 | 4.2 | 64.8 | 34.3 |
| 4 2 5 | 1.5473 | 59.71 | 4 | 78.9 | 1.4 | 27.2 | 6.0 |
| 11 1 −7 | 1.5473 | 59.71 | 4 | 112.2 | 2.8 | 59.4 | 28.6 |
| 7 1 6 | 1.5406 | 60.00 | 4 | 72.0 | 1.1 | 27.7 | 6.1 |
| 7 1 −9 | 1.5209 | 60.86 | 4 | 64.6 | 0.9 | 31.8 | 8.0 |
| 10 2 −2 | 1.5204 | 60.88 | 4 | 68.8 | 1.0 | 27.0 | 5.7 |
| 13 1 −5 | 1.5134 | 61.19 | 4 | 44.5 | 0.4 | 24.4 | 4.6 |
| 10 2 −1 | 1.5115 | 61.28 | 4 | 79.5 | 1.3 | 23.1 | 4.2 |
| 11 1 3 | 1.5071 | 61.48 | 4 | 82.5 | 1.4 | 24.1 | 4.5 |
| 13 1 0 | 1.5017 | 61.72 | 4 | 96.6 | 1.9 | 23.4 | 4.2 |
| 10 0 5 | 1.4979 | 61.89 | 2 | 101.2 | 1.0 | 31.7 | 3.9 |
| 9 1 5 | 1.4939 | 62.08 | 4 | 129.2 | 3.3 | 56.9 | 24.7 |
| 14 0 0 | 1.4913 | 62.20 | 2 | 36.4 | 0.1 | 33.3 | 4.2 |
| 11 1 −8 | 1.4619 | 63.59 | 4 | 134.1 | 3.4 | 46.1 | 15.7 |
| 0 0 10 | 1.4478 | 64.29 | 2 | 96.9 | 0.9 | 46.3 | 7.8 |
| 2 2 7 | 1.4242 | 65.48 | 4 | 89.1 | 1.4 | 33.0 | 7.7 |
| 5 1 −10 | 1.4240 | 65.49 | 4 | 90.7 | 1.5 | 25.6 | 4.6 |
| 5 1 8 | 1.4199 | 65.71 | 4 | 63.5 | 0.7 | 34.2 | 8.2 |
| 7 1 −10 | 1.4011 | 66.70 | 4 | 65.3 | 0.7 | 27.8 | 5.3 |
| 6 2 −8 | 1.3898 | 67.32 | 4 | 82.5 | 1.1 | 34.8 | 8.3 |
| 12 2 −2 | 1.3791 | 67.91 | 4 | 49.7 | 0.4 | 28.8 | 5.6 |
| 1 3 2 | 1.3777 | 67.99 | 4 | 10.6 | 0.0 | 27.6 | 5.1 |
| 0 2 8 | 1.3759 | 68.09 | 4 | 117.0 | 2.2 | 28.8 | 5.5 |
| 3 3 1 | 1.3700 | 68.43 | 4 | 15.4 | 0.0 | 36.3 | 8.8 |
| 12 2 −4 | 1.3653 | 68.69 | 4 | 164.6 | 4.4 | 38.9 | 10.0 |
| 1 3 −3 | 1.3596 | 69.02 | 4 | 46.7 | 0.3 | 25.7 | 4.4 |
| 6 2 6 | 1.3520 | 69.47 | 4 | 70.6 | 0.8 | 41.3 | 11.1 |
| 15 1 −1 | 1.3514 | 69.50 | 4 | 102.4 | 1.7 | 42.1 | 11.5 |
| 3 3 −3 | 1.3512 | 69.51 | 4 | 176.4 | 4.9 | 34.2 | 7.6 |
| 4 2 7 | 1.3512 | 69.51 | 4 | 107.8 | 1.8 | 32.4 | 6.9 |
| 10 2 −7 | 1.3480 | 69.70 | 4 | 86.3 | 1.2 | 39.4 | 10.1 |
| 1 3 3 | 1.3452 | 69.87 | 4 | 92.1 | 1.3 | 49.8 | 16.0 |
| 3 3 2 | 1.3448 | 69.89 | 4 | 65.0 | 0.7 | 26.7 | 4.6 |
| 12 2 0 | 1.3444 | 69.91 | 4 | 76.6 | 0.9 | 44.9 | 13.0 |
| 5 3 −1 | 1.3435 | 69.97 | 4 | 55.8 | 0.5 | 38.4 | 9.5 |

### Limits

As a test, six supercells were drawn from the harmonic phonons' own distribution of displacements, with zero-point motion. This is the rms force that the harmonic constants miss in them, as a share of the whole, at the first of 100, 300 and 600 K where it passes 40%. The test's supercell is smaller than the phonons', and has harmonic constants of its own. A large share need not shift an element's mean frequency much.

| T (K) | All atoms of F1 | K | Mn | Se | Br |
| --- | --- | --- | --- | --- | --- |
| 300 | 38% | 40% | 38% | 26% | 42% |
| 600 | 63% | 52% | 69% | 39% | 67% |

Texture, absorption, anomalous scattering and diffuse scattering are left out. Each ordering is periodic, so lines that come only from its order would be weaker, broader or absent in a disordered sample. The neutron pattern is the nuclei's alone, with no magnetic lines. In F1 63% of the rms force at 600 K isn't harmonic, so its values at that temperature and above are rough. For Br in F1 42% of the rms force isn't harmonic at 300 K, so that element's motion is rough from there. No separate long-range electric term is added to the phonons, so the splitting of longitudinal from transverse optical modes is missing at Γ and rough near it. Fluorescence from Mn would raise the background at this wavelength (copper Kα₁).

## Local structure and the atoms' vibrations of polymorph F1

The phonons here are calculated in the learned interatomic potential that was used for the structure search.

Total scattering and X-ray absorption fine structure see distances between atoms, blurred by vibration. Neighbours tend to move together, so the blur is less than their separate motions would give. For two atoms joined by the unit vector d, the mean square relative displacement is σ² = d·U₁·d + d·U₂·d − 2⟨(d·u₁)(d·u₂)⟩, where U is an atom's own mean square displacement and the last term is summed over all the phonons with their phases.

Polymorph F1's values are those of ordering F1-1 (Cm, 22 atoms) alone. It stands for 100% of the weight at 300 K, which is its own and that of any other orderings that weren't calculated and are assigned to it. It is periodic, so disorder among the sites isn't included.

### Polymorph F1

The phonons are the learned potential's, from a supercell of 1584 atoms and a mesh of 18×8×6 wave vectors. Distances are those of its static structure, with no thermal expansion.

#### Near contacts

Each row is a set of contacts that symmetry makes equal, in the first shell of its two elements. Two elements are listed if their shortest distance is within 1.25 times the larger of their nearest-neighbour distances. A shell ends at the widest gap in their distances that begins within 1.35 times the shortest. σ² is in Å². The last column is the share of the two atoms' separate motion at 300 K that their moving together removes.

| Pair | Length (Å) | In the primitive cell | σ² at 20 K | σ² at 100 K | σ² at 200 K | σ² at 300 K | σ² at 450 K | σ² at 600 K | Correlation |
| --- | --- | --- | --- | --- | --- | --- | --- | --- | --- |
| K–Mn | 3.906 | 1 | 0.0073 | 0.0133 | 0.0242 | 0.0356 | 0.0530 | 0.0704 | 35% |
| K–Mn | 4.099 | 2 | 0.0065 | 0.0117 | 0.0210 | 0.0308 | 0.0457 | 0.0608 | 34% |
| K–Mn | 4.148 | 2 | 0.0064 | 0.0110 | 0.0196 | 0.0286 | 0.0425 | 0.0564 | 31% |
| K–Mn | 4.189 | 2 | 0.0065 | 0.0116 | 0.0208 | 0.0305 | 0.0453 | 0.0602 | 31% |
| K–Mn | 4.195 | 1 | 0.0071 | 0.0132 | 0.0239 | 0.0352 | 0.0523 | 0.0695 | 29% |
| K–Mn | 4.212 | 2 | 0.0065 | 0.0116 | 0.0207 | 0.0304 | 0.0451 | 0.0599 | 31% |
| K–Mn | 4.262 | 1 | 0.0078 | 0.0148 | 0.0271 | 0.0400 | 0.0595 | 0.0791 | 28% |
| K–Mn | 4.269 | 2 | 0.0067 | 0.0118 | 0.0212 | 0.0311 | 0.0462 | 0.0614 | 32% |
| K–Mn | 4.404 | 2 | 0.0072 | 0.0139 | 0.0253 | 0.0372 | 0.0553 | 0.0735 | 28% |
| K–Mn | 4.492 | 2 | 0.0062 | 0.0102 | 0.0181 | 0.0264 | 0.0391 | 0.0518 | 31% |
| K–Mn | 4.556 | 1 | 0.0074 | 0.0138 | 0.0251 | 0.0369 | 0.0548 | 0.0729 | 27% |
| K–Mn | 4.611 | 1 | 0.0086 | 0.0169 | 0.0313 | 0.0462 | 0.0688 | 0.0915 | 25% |
| K–Mn | 4.640 | 2 | 0.0073 | 0.0135 | 0.0245 | 0.0361 | 0.0536 | 0.0713 | 24% |
| K–Mn | 4.727 | 2 | 0.0076 | 0.0148 | 0.0272 | 0.0400 | 0.0596 | 0.0792 | 25% |
| K–Mn | 4.785 | 1 | 0.0079 | 0.0153 | 0.0281 | 0.0414 | 0.0617 | 0.0820 | 25% |
| K–Mn | 4.910 | 2 | 0.0073 | 0.0136 | 0.0247 | 0.0363 | 0.0540 | 0.0718 | 24% |
| K–Se | 3.387 | 1 | 0.0059 | 0.0101 | 0.0181 | 0.0265 | 0.0393 | 0.0523 | 37% |
| K–Se | 3.409 | 2 | 0.0065 | 0.0116 | 0.0211 | 0.0310 | 0.0461 | 0.0613 | 38% |
| K–Se | 3.437 | 2 | 0.0064 | 0.0115 | 0.0208 | 0.0305 | 0.0453 | 0.0603 | 33% |
| K–Br | 3.158 | 2 | 0.0048 | 0.0068 | 0.0114 | 0.0165 | 0.0243 | 0.0322 | 62% |
| K–Br | 3.176 | 2 | 0.0050 | 0.0071 | 0.0121 | 0.0176 | 0.0260 | 0.0344 | 64% |
| K–Br | 3.228 | 2 | 0.0053 | 0.0081 | 0.0140 | 0.0203 | 0.0300 | 0.0398 | 53% |
| K–Br | 3.229 | 2 | 0.0053 | 0.0080 | 0.0138 | 0.0200 | 0.0296 | 0.0393 | 54% |
| K–Br | 3.257 | 2 | 0.0055 | 0.0086 | 0.0151 | 0.0221 | 0.0327 | 0.0434 | 49% |
| K–Br | 3.261 | 1 | 0.0053 | 0.0084 | 0.0146 | 0.0212 | 0.0314 | 0.0417 | 44% |
| K–Br | 3.296 | 2 | 0.0061 | 0.0100 | 0.0179 | 0.0262 | 0.0388 | 0.0516 | 49% |
| K–Br | 3.306 | 1 | 0.0059 | 0.0097 | 0.0173 | 0.0253 | 0.0375 | 0.0498 | 49% |
| K–Br | 3.322 | 2 | 0.0061 | 0.0103 | 0.0185 | 0.0271 | 0.0402 | 0.0534 | 42% |
| K–Br | 3.323 | 2 | 0.0060 | 0.0100 | 0.0178 | 0.0260 | 0.0386 | 0.0513 | 43% |
| K–Br | 3.325 | 2 | 0.0058 | 0.0097 | 0.0173 | 0.0253 | 0.0376 | 0.0499 | 41% |
| K–Br | 3.342 | 2 | 0.0065 | 0.0112 | 0.0202 | 0.0296 | 0.0440 | 0.0585 | 42% |
| K–Br | 3.376 | 2 | 0.0067 | 0.0123 | 0.0224 | 0.0330 | 0.0490 | 0.0652 | 37% |
| K–Br | 3.393 | 2 | 0.0064 | 0.0114 | 0.0206 | 0.0302 | 0.0449 | 0.0597 | 33% |
| K–Br | 3.424 | 2 | 0.0071 | 0.0133 | 0.0244 | 0.0360 | 0.0535 | 0.0712 | 30% |
| K–Br | 3.497 | 2 | 0.0075 | 0.0149 | 0.0275 | 0.0406 | 0.0605 | 0.0804 | 21% |
| K–Br | 3.511 | 1 | 0.0074 | 0.0144 | 0.0266 | 0.0392 | 0.0584 | 0.0776 | 18% |
| Mn–Se | 2.516 | 2 | 0.0023 | 0.0026 | 0.0036 | 0.0049 | 0.0070 | 0.0092 | 86% |
| Mn–Se | 2.540 | 2 | 0.0025 | 0.0028 | 0.0040 | 0.0055 | 0.0079 | 0.0104 | 83% |
| Mn–Se | 2.546 | 2 | 0.0025 | 0.0028 | 0.0041 | 0.0056 | 0.0081 | 0.0106 | 82% |
| Mn–Se | 2.588 | 1 | 0.0027 | 0.0032 | 0.0049 | 0.0068 | 0.0099 | 0.0130 | 81% |
| Mn–Se | 2.606 | 1 | 0.0029 | 0.0036 | 0.0055 | 0.0077 | 0.0112 | 0.0148 | 79% |
| Mn–Se | 2.632 | 1 | 0.0030 | 0.0039 | 0.0061 | 0.0086 | 0.0126 | 0.0167 | 70% |
| Mn–Se | 2.714 | 1 | 0.0034 | 0.0052 | 0.0087 | 0.0125 | 0.0184 | 0.0244 | 57% |
| Mn–Br | 2.535 | 1 | 0.0025 | 0.0028 | 0.0041 | 0.0057 | 0.0082 | 0.0108 | 85% |
| Mn–Br | 2.537 | 1 | 0.0025 | 0.0029 | 0.0042 | 0.0058 | 0.0084 | 0.0111 | 86% |
| Mn–Br | 2.561 | 1 | 0.0026 | 0.0031 | 0.0046 | 0.0064 | 0.0093 | 0.0122 | 83% |
| Mn–Br | 2.577 | 1 | 0.0029 | 0.0035 | 0.0053 | 0.0075 | 0.0109 | 0.0144 | 85% |
| Mn–Br | 2.638 | 1 | 0.0031 | 0.0040 | 0.0064 | 0.0091 | 0.0133 | 0.0176 | 74% |
| Mn–Br | 2.663 | 2 | 0.0036 | 0.0049 | 0.0082 | 0.0118 | 0.0173 | 0.0230 | 74% |
| Mn–Br | 2.750 | 2 | 0.0045 | 0.0071 | 0.0124 | 0.0180 | 0.0267 | 0.0354 | 58% |
| Mn–Br | 2.781 | 1 | 0.0048 | 0.0080 | 0.0142 | 0.0208 | 0.0309 | 0.0410 | 51% |
| Mn–Br | 2.873 | 1 | 0.0056 | 0.0107 | 0.0196 | 0.0288 | 0.0429 | 0.0571 | 35% |
| Mn–Br | 2.880 | 2 | 0.0059 | 0.0118 | 0.0219 | 0.0323 | 0.0481 | 0.0639 | 28% |
| Mn–Br | 2.991 | 2 | 0.0075 | 0.0184 | 0.0350 | 0.0520 | 0.0777 | 0.1034 | 4% |

Where a shell is narrow, a measurement sees its thermal σ² and the static variance of its lengths added together. By kind, and split at any gap of over 0.2 Å, these are:

| Pair | Contacts in the primitive cell | Mean length (Å) | Static variance (Å²) | Thermal σ² at 20 K (Å²) | At 300 K | Range of lengths (Å) | Range of σ² at 300 K |
| --- | --- | --- | --- | --- | --- | --- | --- |
| K–Mn | 26 | 4.404 | 0.0727 | 0.0070 | 0.0342 | 3.906 to 4.910 | 0.0264 to 0.0462 |
| K–Se | 5 | 3.416 | 0.0004 | 0.0063 | 0.0299 | 3.387 to 3.437 | 0.0265 to 0.0310 |
| K–Br | 31 | 3.315 | 0.0090 | 0.0060 | 0.0267 | 3.158 to 3.511 | 0.0165 to 0.0406 |
| Mn–Se | 10 | 2.574 | 0.0035 | 0.0027 | 0.0068 | 2.516 to 2.714 | 0.0049 to 0.0125 |
| Mn–Br | 15 | 2.738 | 0.0233 | 0.0045 | 0.0208 | 2.535 to 2.991 | 0.0057 to 0.0520 |

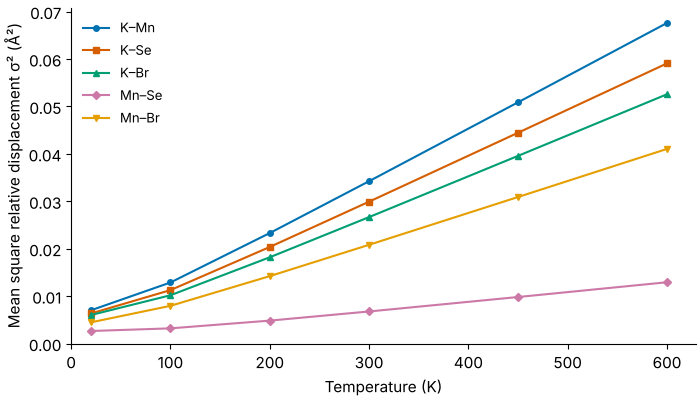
The mean σ² of each kind of near contact in F1. A stiff bond has a small value that rises slowly.

#### Pair distribution

Every pair within 13.5 Å adds a Gaussian of variance σ² at its distance. With ρᵢⱼ(r) the pairs of two elements per Å and per atom, each counted from both of its atoms, ρ the atoms per Å³ and w an element's weight, G(r) = Σ wᵢ·wⱼ·ρᵢⱼ(r)/(⟨w⟩²·r) − 4πr·ρ. Here ρ = 1/29.593. For X-rays w is taken as the atomic number, and for neutrons it is the natural element's scattering length in pymatgen's table. That length is negative for Mn, whose pairs with the other elements give negative peaks. At 300 K, in 1/Å²:

| r (Å) | X-rays | neutrons |
| --- | --- | --- |
| 1.20 | −0.51 | −0.51 |
| 1.30 | −0.55 | −0.55 |
| 1.40 | −0.59 | −0.59 |
| 1.50 | −0.64 | −0.64 |
| 1.60 | −0.68 | −0.68 |
| 1.70 | −0.72 | −0.72 |
| 1.80 | −0.76 | −0.76 |
| 1.90 | −0.81 | −0.81 |
| 2.00 | −0.85 | −0.85 |
| 2.10 | −0.89 | −0.89 |
| 2.20 | −0.93 | −0.94 |
| 2.30 | −0.96 | −1.01 |
| 2.40 | −0.57 | −1.85 |
| 2.50 | 1.13 | −5.10 |
| 2.60 | 1.43 | −5.70 |
| 2.70 | 0.31 | −3.68 |
| 2.80 | −0.31 | −2.61 |
| 2.90 | −0.57 | −1.92 |
| 3.00 | −0.53 | −1.01 |
| 3.10 | −0.17 | 0.33 |
| 3.20 | 0.24 | 1.59 |
| 3.30 | 0.36 | 2.06 |
| 3.40 | 0.15 | 1.70 |
| 3.50 | −0.04 | 1.31 |
| 3.60 | 0.18 | 1.83 |
| 3.70 | 0.79 | 3.23 |
| 3.80 | 1.29 | 4.36 |
| 3.90 | 1.35 | 4.40 |
| 4.00 | 1.23 | 3.86 |
| 4.10 | 1.04 | 3.18 |
| 4.20 | 0.61 | 2.03 |
| 4.30 | 0.04 | 0.74 |
| 4.40 | −0.39 | −0.11 |
| 4.50 | −0.63 | −0.73 |
| 4.60 | −0.72 | −1.35 |
| 4.70 | −0.59 | −1.87 |
| 4.80 | −0.34 | −2.28 |
| 4.90 | −0.23 | −2.49 |
| 5.00 | −0.36 | −2.29 |
| 5.10 | −0.59 | −1.65 |
| 5.20 | −0.70 | −0.90 |
| 5.30 | −0.63 | −0.37 |
| 5.40 | −0.40 | −0.09 |
| 5.50 | −0.10 | 0.17 |
| 5.60 | 0.12 | 0.32 |
| 5.70 | 0.11 | 0.07 |
| 5.80 | −0.08 | −0.59 |
| 5.90 | −0.28 | −1.30 |
| 6.00 | −0.34 | −1.70 |
| 6.10 | −0.27 | −1.68 |
| 6.20 | −0.13 | −1.38 |
| 6.30 | 0.03 | −0.96 |
| 6.40 | 0.17 | −0.36 |
| 6.50 | 0.32 | 0.57 |
| 6.60 | 0.50 | 1.59 |
| 6.70 | 0.62 | 2.17 |
| 6.80 | 0.60 | 2.08 |
| 6.90 | 0.51 | 1.60 |
| 7.00 | 0.46 | 1.09 |
| 7.10 | 0.46 | 0.71 |
| 7.20 | 0.45 | 0.47 |
| 7.30 | 0.40 | 0.44 |
| 7.40 | 0.28 | 0.56 |
| 7.50 | 0.07 | 0.64 |
| 7.60 | −0.20 | 0.56 |
| 7.70 | −0.43 | 0.32 |
| 7.80 | −0.60 | −0.06 |
| 7.90 | −0.73 | −0.54 |
| 8.00 | −0.85 | −0.98 |

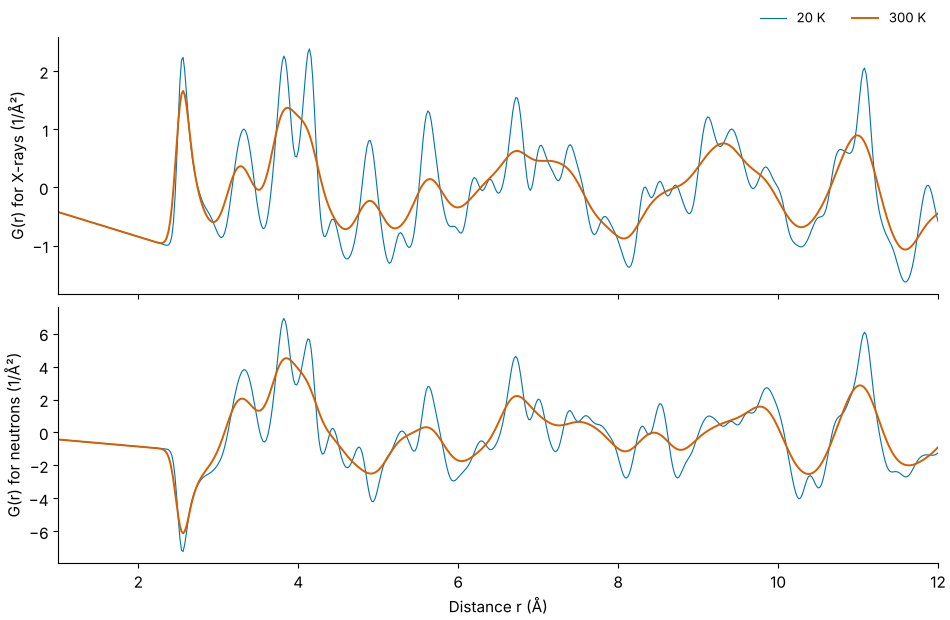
The reduced pair distribution function of F1 at 20 and 300 K, weighted for X-rays and for neutrons. The peaks' widths come from harmonic vibration alone, with no instrument's blur.

#### Kinetic energies and isotopes

An atom's kinetic energy K is half of its share of every mode's energy, and its mean force constant is its mass times its mean square angular frequency. K exceeds the classical 3kT/2 by an amount that, when hot, goes as the force constant over the mass, so among one element's sites the stiffest draws the heavy isotopes most. Modes too soft to count elsewhere are given their classical energy here. For a nominal isotope one unit heavier than the element's mean mass m, whether or not it has one, ln β = (K/kT − 3/2)/(m + 1), to first order in the mass. For the first site below at 300 K that is (39.583/25.852 − 1.5)/(39.10 + 1) = 0.78×10⁻³. Between two phases at equilibrium the difference of their 1000 ln β is the vibrational part of the fractionation, per thousand. In the heaviest elements the nucleus's size matters more.

| Element | Atoms | Nearest neighbour (Å) | K at 20 K (meV) | K at 300 K | K at 600 K | Force constant (N/m) | 1000 ln β at 300 K | At 600 K |
| --- | --- | --- | --- | --- | --- | --- | --- | --- |
| K | 1 | 3.296 | 9.399 | 39.583 | 77.960 | 25 | 0.78 | 0.19 |
| K | 1 | 3.228 | 10.824 | 39.855 | 78.097 | 34 | 1.04 | 0.26 |
| K | 1 | 3.322 | 9.408 | 39.579 | 77.958 | 25 | 0.77 | 0.19 |
| K | 1 | 3.176 | 10.008 | 39.713 | 78.026 | 29 | 0.90 | 0.23 |
| K | 1 | 3.158 | 11.185 | 39.932 | 78.136 | 36 | 1.11 | 0.28 |
| Mn | 1 | 2.588 | 12.120 | 40.262 | 78.305 | 65 | 1.03 | 0.26 |
| Mn | 1 | 2.535 | 14.983 | 41.082 | 78.724 | 102 | 1.59 | 0.40 |
| Mn | 1 | 2.546 | 14.859 | 41.002 | 78.682 | 98 | 1.54 | 0.39 |
| Mn | 1 | 2.632 | 11.720 | 40.158 | 78.252 | 61 | 0.95 | 0.24 |
| Mn | 1 | 2.516 | 14.462 | 41.026 | 78.697 | 100 | 1.55 | 0.39 |
| Se | 1 | 2.540 | 12.235 | 40.335 | 78.342 | 99 | 0.75 | 0.19 |
| Se | 1 | 2.546 | 12.265 | 40.346 | 78.348 | 100 | 0.76 | 0.19 |
| Se | 1 | 2.516 | 13.110 | 40.565 | 78.460 | 114 | 0.86 | 0.22 |
| Br | 1 | 2.638 | 8.839 | 39.542 | 77.940 | 49 | 0.37 | 0.09 |
| Br | 1 | 2.535 | 9.048 | 39.653 | 77.997 | 56 | 0.42 | 0.11 |
| Br | 1 | 2.537 | 9.375 | 39.692 | 78.017 | 58 | 0.44 | 0.11 |
| Br | 1 | 2.663 | 8.810 | 39.563 | 77.951 | 50 | 0.38 | 0.09 |
| Br | 1 | 2.873 | 8.504 | 39.452 | 77.894 | 43 | 0.32 | 0.08 |
| Br | 1 | 2.781 | 8.099 | 39.409 | 77.873 | 40 | 0.30 | 0.08 |
| Br | 1 | 2.561 | 8.578 | 39.547 | 77.943 | 49 | 0.37 | 0.09 |
| Br | 1 | 2.750 | 8.120 | 39.399 | 77.868 | 40 | 0.30 | 0.07 |
| Br | 1 | 2.577 | 9.251 | 39.664 | 78.002 | 57 | 0.42 | 0.11 |

### Limits

As a test, six supercells were drawn from the harmonic phonons' own distribution of displacements, with zero-point motion. This is the rms force that the harmonic constants miss in them, as a share of the whole, at the first of 100, 300 and 600 K where it passes 40%. The test's supercell is smaller than the phonons', and has harmonic constants of its own. A large share need not shift an element's mean frequency much.

| T (K) | All atoms of F1 | K | Mn | Se | Br |
| --- | --- | --- | --- | --- | --- |
| 300 | 38% | 40% | 38% | 26% | 42% |
| 600 | 63% | 52% | 69% | 39% | 67% |

The motion is harmonic, so the peaks are symmetric. These values have no error bar of their own. The potential has no spins, so magnetic order, its heat capacity and its coupling to the lattice are left out. In F1 63% of the rms force at 600 K isn't harmonic, so its values at that temperature and above are rough. For Br in F1 42% of the rms force isn't harmonic at 300 K, so that element's motion is rough from there. No separate long-range electric term is added to the phonons, so the splitting of longitudinal from transverse optical modes is missing at Γ and rough near it.

## Carrier masses and polarons of K5Mn5Se3Br9 (F1)

The bands are VASP's, in r²SCAN, with a Hubbard U where the polymorph has one.

The values are those of state F1-1, which stands for the polymorph.

### The bands

The cell, in Å, is the one relaxed in r²SCAN+rVV10, with 22 atoms. Tensors below are in its Cartesian frame, directions in square brackets are the nearest short multiples of its vectors, within 8°, and k-points are fractions of its reciprocal vectors.

```
    0.0000    -4.1905     0.0000
  -10.8351     2.0953    -0.0073
    4.3262     0.0000   -14.3560
```

The density was found in r²SCAN+U without spin–orbit coupling, in VASP, with plane waves to 500 eV on a 6×6×2 mesh. rVV10, which serves the forces, is left out. U − J is 1.6 eV on Mn d, as fixed by matching HSE06's moment in this compound. The moments were started opposed, as in the lowest of the calculated orders that fit this cell, and the cell ended with 15.0 μB. That state is kept at every temperature. That parts the two spins' edges by 153 meV for holes and 36 meV for electrons. Once heat disorders the moments both spins would count alike, which can double a band's effective density of states and add up to (k/e) ln 2 to the size of its Seebeck coefficient.

VASP printed these iterations, with the energy, its change and the residuals:

```
       N       E                     dE             d eps       ncg     rms          rms(c)
DAV:   1     0.361526322310E+04    0.36153E+04   -0.81001E+04 15400   0.153E+03
DAV:   2     0.456723789857E+03   -0.31585E+04   -0.30445E+04 24848   0.105E+03
DAV:   3    -0.244729862524E+03   -0.70145E+03   -0.66630E+03 26600   0.586E+02
DAV:   4    -0.361541192305E+03   -0.11681E+03   -0.11264E+03 26624   0.269E+02
DAV:   5    -0.381981445828E+03   -0.20440E+02   -0.19607E+02 26624   0.903E+01
DAV:   6    -0.387646528754E+03   -0.56651E+01   -0.53804E+01 26624   0.413E+01    0.519E+01
DAV:   7    -0.312227559420E+03    0.75419E+02   -0.17857E+02 23232   0.112E+02    0.158E+01
DAV:   8    -0.315747117808E+03   -0.35196E+01   -0.32493E+01 26288   0.404E+01    0.994E+00
DAV:   9    -0.316058224730E+03   -0.31111E+00   -0.11382E+01 24920   0.339E+01    0.483E+00
DAV:  10    -0.316197305762E+03   -0.13908E+00   -0.35525E+00 24760   0.152E+01    0.303E+00
DAV:  11    -0.316251761095E+03   -0.54455E-01   -0.10267E+00 23792   0.137E+01    0.125E+00
DAV:  12    -0.316282114866E+03   -0.30354E-01   -0.23950E-01 25688   0.388E+00    0.746E-01
DAV:  13    -0.316283929422E+03   -0.18146E-02   -0.53288E-02 25720   0.204E+00    0.437E-01
DAV:  14    -0.316284982361E+03   -0.10529E-02   -0.19484E-02 24528   0.140E+00    0.267E-01
DAV:  15    -0.316284142301E+03    0.84006E-03   -0.77769E-03 24856   0.794E-01    0.148E-01
DAV:  16    -0.316282974713E+03    0.11676E-02   -0.24675E-03 23992   0.737E-01    0.750E-02
DAV:  17    -0.316282502280E+03    0.47243E-03   -0.21586E-03 21608   0.492E-01    0.658E-02
DAV:  18    -0.316282519839E+03   -0.17559E-04   -0.11675E-03 21992   0.226E-01    0.509E-02
DAV:  19    -0.316282531402E+03   -0.11562E-04   -0.10335E-04 12472   0.139E-01    0.329E-02
DAV:  20    -0.316282508066E+03    0.23335E-04   -0.12449E-04 12704   0.156E-01    0.141E-02
DAV:  21    -0.316282514181E+03   -0.61150E-05   -0.21987E-04 14328   0.142E-01    0.101E-02
DAV:  22    -0.316282523038E+03   -0.88571E-05   -0.46044E-05 11760   0.101E-01    0.631E-03
DAV:  23    -0.316282527299E+03   -0.42607E-05   -0.30513E-05 11648   0.111E-01
   1 F= -.31628253E+03 E0= -.31628253E+03  d E =-.373549E-49  mag=    15.0003
```

Transport needs the bands' slopes within a few kT of each edge, which a uniform mesh smooths over where a valley is narrow. So the levels were found on a 10×10×4 mesh. No band bends sharply enough near an edge to need a finer spacing there. The mesh has 117 distinct k-points. 10 valence and 19 conduction levels come within 1.2 eV of the edges, and BoltzTraP2 fitted each by a Fourier series that reaches 192 Å in real space.

These are the levels in eV that VASP returned at those k-points, beginning with the nearest to either edge. V1 is the highest valence level and C1 the lowest conduction level.

| k | V3 | V2 | V1 | C1 | C2 | C3 |
| --- | --- | --- | --- | --- | --- | --- |
| (0, 0.5, 0.5) | 1.6745 | 1.6791 | 1.8346 | 4.3952 | 4.7175 | 4.8022 |
| (0, 0, 0) | 1.6743 | 1.6815 | 1.8338 | 4.3542 | 4.3902 | 4.6928 |
| (0, 0.4, 0.5) | 1.6746 | 1.6792 | 1.8345 | 4.3952 | 4.7167 | 4.7865 |
| (0, 0.4, −0.25) | 1.6743 | 1.6795 | 1.8345 | 4.3944 | 4.7165 | 4.7489 |
| (0, 0.5, 0.25) | 1.6745 | 1.6790 | 1.8345 | 4.3948 | 4.7180 | 4.8026 |
| (0, 0.3, −0.25) | 1.6742 | 1.6801 | 1.8343 | 4.3940 | 4.6220 | 4.7127 |
| (0, 0.4, 0) | 1.6745 | 1.6793 | 1.8343 | 4.3945 | 4.7176 | 4.8017 |
| (0, 0.4, 0.25) | 1.6748 | 1.6790 | 1.8343 | 4.3952 | 4.7178 | 4.8018 |
| (0, 0.5, 0) | 1.6746 | 1.6790 | 1.8343 | 4.3944 | 4.7188 | 4.8025 |
| (0, 0.3, 0.5) | 1.6748 | 1.6796 | 1.8342 | 4.3954 | 4.7148 | 4.7215 |
| (0, 0.2, −0.25) | 1.6743 | 1.6807 | 1.8341 | 4.3931 | 4.5121 | 4.7073 |
| (0, 0.3, 0) | 1.6744 | 1.6800 | 1.8341 | 4.3943 | 4.6552 | 4.7138 |
| (0, 0.2, 0) | 1.6743 | 1.6807 | 1.8340 | 4.3932 | 4.5003 | 4.7066 |
| (0, 0.3, 0.25) | 1.6749 | 1.6794 | 1.8340 | 4.3958 | 4.7158 | 4.7729 |
| (0, 0.1, 0) | 1.6743 | 1.6813 | 1.8338 | 4.3914 | 4.3927 | 4.6974 |
| (0, 0.1, −0.25) | 1.6745 | 1.6810 | 1.8338 | 4.3926 | 4.4485 | 4.7023 |
| (0, 0.2, 0.5) | 1.6750 | 1.6800 | 1.8338 | 4.3958 | 4.6474 | 4.7121 |
| (0, 0.2, 0.25) | 1.6749 | 1.6801 | 1.8337 | 4.3958 | 4.6337 | 4.7118 |
| (0, 0, 0.25) | 1.6747 | 1.6811 | 1.8335 | 4.3934 | 4.4483 | 4.7019 |
| (0, 0.1, 0.25) | 1.6749 | 1.6807 | 1.8335 | 4.3949 | 4.5145 | 4.7065 |
| (0, 0.1, 0.5) | 1.6752 | 1.6804 | 1.8334 | 4.3961 | 4.5917 | 4.7097 |
| (0, 0, 0.5) | 1.6753 | 1.6805 | 1.8333 | 4.3962 | 4.5712 | 4.7088 |
| (0.1, 0.4, 0) | 1.4669 | 1.4969 | 1.6251 | 4.5075 | 4.7279 | 4.8068 |
| (0.1, 0.4, 0.25) | 1.4689 | 1.4954 | 1.6246 | 4.5082 | 4.7304 | 4.8057 |
| (0.1, 0.3, 0) | 1.4708 | 1.5010 | 1.6246 | 4.5083 | 4.7299 | 4.8062 |
| (0.1, 0.4, −0.25) | 1.4715 | 1.4974 | 1.6240 | 4.5084 | 4.7325 | 4.8048 |
| (0.1, 0.3, 0.25) | 1.4695 | 1.4955 | 1.6250 | 4.5087 | 4.7296 | 4.8060 |
| (0.1, 0.4, 0.5) | 1.4731 | 1.4952 | 1.6235 | 4.5091 | 4.7354 | 4.8036 |
| (0.1, 0.3, −0.25) | 1.4743 | 1.4997 | 1.6233 | 4.5092 | 4.7357 | 4.8040 |
| (0.1, 0.2, 0) | 1.4721 | 1.5058 | 1.6238 | 4.5093 | 4.7337 | 4.7772 |
| (0.1, 0.3, 0.5) | 1.4740 | 1.4947 | 1.6237 | 4.5095 | 4.7353 | 4.8039 |
| (0.1, 0.2, 0.25) | 1.4706 | 1.4996 | 1.6251 | 4.5097 | 4.7309 | 4.8063 |
| (0.1, 0.2, −0.25) | 1.4754 | 1.5009 | 1.6228 | 4.5098 | 4.7392 | 4.7695 |
| (0.1, 0.1, 0) | 1.4715 | 1.5068 | 1.6229 | 4.5100 | 4.6661 | 4.7392 |
| (0.1, 0.2, 0.5) | 1.4743 | 1.4951 | 1.6242 | 4.5101 | 4.7358 | 4.8042 |
| (0.1, 0, 0) | 1.4709 | 1.5047 | 1.6222 | 4.5104 | 4.6044 | 4.7435 |
| (0.1, 0.1, −0.25) | 1.4741 | 1.5008 | 1.6228 | 4.5104 | 4.6938 | 4.7418 |
| (0.1, 0.1, 0.25) | 1.4688 | 1.5039 | 1.6247 | 4.5106 | 4.7343 | 4.7661 |
| (0.1, 0, −0.25) | 1.4704 | 1.5014 | 1.6233 | 4.5107 | 4.6644 | 4.7416 |
| (0.1, 0, 0.25) | 1.4677 | 1.5036 | 1.6240 | 4.5109 | 4.6898 | 4.7385 |
| (0.1, 0.1, 0.5) | 1.4714 | 1.4974 | 1.6246 | 4.5110 | 4.7367 | 4.8013 |
| (0.1, 0, 0.5) | 1.4674 | 1.4994 | 1.6249 | 4.5114 | 4.7374 | 4.7662 |
| (0.3, 0.3, 0) | 1.0984 | 1.1678 | 1.4080 | 4.5350 | 4.7001 | 4.8133 |
| (0.4, 0.3, 0) | 0.9378 | 1.1141 | 1.3735 | 4.5369 | 4.6942 | 4.7183 |
| (0.3, 0.3, 0.25) | 1.0968 | 1.1688 | 1.4114 | 4.5385 | 4.7003 | 4.8132 |
| (0.4, 0.3, 0.25) | 0.9374 | 1.1141 | 1.3783 | 4.5398 | 4.6949 | 4.7192 |
| (0.4, 0.2, 0) | 0.9410 | 1.1173 | 1.3772 | 4.5402 | 4.6936 | 4.7189 |
| (0.4, 0.2, 0.25) | 0.9408 | 1.1172 | 1.3789 | 4.5406 | 4.6936 | 4.7193 |
| (0.3, 0.3, −0.25) | 1.0964 | 1.1689 | 1.4141 | 4.5419 | 4.6996 | 4.8129 |
| (0.3, 0.2, 0.25) | 1.1006 | 1.1806 | 1.4183 | 4.5422 | 4.6992 | 4.8129 |
| (0.4, 0.3, 0.5) | 0.9371 | 1.1140 | 1.3833 | 4.5428 | 4.6960 | 4.7196 |
| (0.3, 0.2, 0) | 1.1014 | 1.1801 | 1.4189 | 4.5433 | 4.6991 | 4.8126 |
| (0.4, 0.2, −0.25) | 0.9406 | 1.1173 | 1.3836 | 4.5441 | 4.6950 | 4.7199 |
| (0.4, 0.2, 0.5) | 0.9404 | 1.1173 | 1.3854 | 4.5446 | 4.6954 | 4.7203 |
| (0.3, 0.3, 0.5) | 1.0948 | 1.1698 | 1.4172 | 4.5452 | 4.6994 | 4.8128 |
| (0.4, 0.1, 0.25) | 0.9502 | 1.1252 | 1.3850 | 4.5459 | 4.6914 | 4.7203 |
| (0.4, 0.1, 0) | 0.9502 | 1.1254 | 1.3867 | 4.5481 | 4.6926 | 4.7207 |
| (0.4, 0.1, 0.5) | 0.9498 | 1.1253 | 1.3909 | 4.5490 | 4.6934 | 4.7217 |
| (0.3, 0.2, 0.5) | 1.0986 | 1.1816 | 1.4248 | 4.5497 | 4.6986 | 4.8126 |
| (0.3, 0.2, −0.25) | 1.0994 | 1.1811 | 1.4253 | 4.5509 | 4.6985 | 4.8122 |
| (0.4, 0.1, −0.25) | 0.9498 | 1.1255 | 1.3926 | 4.5513 | 4.6947 | 4.7222 |
| (0.3, 0.1, 0.25) | 1.1085 | 1.1983 | 1.4318 | 4.5515 | 4.6982 | 4.8118 |
| (0.4, 0, 0.25) | 0.9634 | 1.1341 | 1.3940 | 4.5541 | 4.6898 | 4.7221 |
| (0.4, 0, 0.5) | 0.9631 | 1.1342 | 1.3974 | 4.5551 | 4.6910 | 4.7231 |
| (0.3, 0.1, 0) | 1.1084 | 1.1983 | 1.4357 | 4.5566 | 4.6982 | 4.8115 |
| (0.3, 0.1, 0.5) | 1.1069 | 1.1990 | 1.4366 | 4.5568 | 4.6977 | 4.8117 |
| (0.4, 0, 0) | 0.9632 | 1.1346 | 1.3980 | 4.5576 | 4.6925 | 4.7239 |
| (0.4, 0, −0.25) | 0.9630 | 1.1347 | 1.4014 | 4.5585 | 4.6937 | 4.7247 |
| (0.4, −0.3, 0.5) | 0.9752 | 1.1405 | 1.4023 | 4.5602 | 4.6888 | 4.7242 |
| (0.4, −0.3, −0.25) | 0.9753 | 1.1408 | 1.4022 | 4.5611 | 4.6894 | 4.7244 |
| (0.3, 0.1, −0.25) | 1.1067 | 1.1990 | 1.4403 | 4.5619 | 4.6979 | 4.8116 |
| (0.4, −0.2, 0.5) | 0.9802 | 1.1427 | 1.4040 | 4.5622 | 4.6880 | 4.7248 |
| (0.3, 0, 0.25) | 1.1185 | 1.2143 | 1.4463 | 4.5627 | 4.6981 | 4.8109 |
| (0.4, −0.3, 0.25) | 0.9750 | 1.1412 | 1.4067 | 4.5635 | 4.6924 | 4.7265 |
| (0.3, 0, 0.5) | 1.1178 | 1.2146 | 1.4477 | 4.5643 | 4.6975 | 4.8113 |
| (0.4, −0.3, 0) | 0.9751 | 1.1414 | 1.4067 | 4.5645 | 4.6927 | 4.7269 |
| (0.4, −0.2, 0.25) | 0.9801 | 1.1433 | 1.4069 | 4.5645 | 4.6905 | 4.7265 |
| (0.4, −0.2, 0) | 0.9799 | 1.1439 | 1.4099 | 4.5671 | 4.6931 | 4.7281 |
| (0.5, 0, 0.5) | 0.8981 | 1.1027 | 1.3720 | 4.5676 | 4.6771 | 4.7106 |
| (0.5, 0.1, 0.25) | 0.8987 | 1.1029 | 1.3708 | 4.5677 | 4.6769 | 4.7129 |
| (0.5, 0.2, 0) | 0.8997 | 1.1031 | 1.3695 | 4.5678 | 4.6766 | 4.7154 |
| (0.5, 0.2, 0.25) | 0.8997 | 1.1026 | 1.3704 | 4.5678 | 4.6768 | 4.7132 |
| (0.5, 0.1, 0.5) | 0.8987 | 1.1024 | 1.3718 | 4.5679 | 4.6767 | 4.7103 |
| (0.5, 0.2, 0.5) | 0.8997 | 1.1020 | 1.3716 | 4.5684 | 4.6765 | 4.7099 |
| (0.5, 0.2, −0.25) | 0.8997 | 1.1024 | 1.3705 | 4.5685 | 4.6762 | 4.7122 |
| (0.5, 0, 0.25) | 0.8981 | 1.1030 | 1.3712 | 4.5687 | 4.6763 | 4.7119 |
| (0.3, −0.2, 0.5) | 1.1258 | 1.2234 | 1.4542 | 4.5688 | 4.6978 | 4.8110 |
| (0.5, 0.1, 0) | 0.8988 | 1.1032 | 1.3699 | 4.5688 | 4.6758 | 4.7141 |
| (0.3, 0, 0) | 1.1177 | 1.2146 | 1.4517 | 4.5691 | 4.6988 | 4.8106 |
| (0.5, 0.1, −0.25) | 0.8987 | 1.1026 | 1.3710 | 4.5691 | 4.6760 | 4.7115 |
| (0.5, 0, 0) | 0.8982 | 1.1032 | 1.3702 | 4.5695 | 4.6754 | 4.7136 |
| (0.3, 0, −0.25) | 1.1169 | 1.2149 | 1.4530 | 4.5706 | 4.6985 | 4.8108 |
| (0.3, −0.2, −0.25) | 1.1255 | 1.2235 | 1.4565 | 4.5713 | 4.6985 | 4.8105 |
| (0.3, −0.2, 0.25) | 1.1249 | 1.2238 | 1.4590 | 4.5742 | 4.6990 | 4.8103 |
| (0.3, −0.2, 0) | 1.1246 | 1.2239 | 1.4611 | 4.5766 | 4.7000 | 4.8101 |
| (0.2, 0.4, 0) | 1.2466 | 1.3137 | 1.4326 | 4.5975 | 4.7195 | 4.8008 |
| (0.2, 0.3, 0) | 1.2519 | 1.3145 | 1.4380 | 4.6004 | 4.7209 | 4.7992 |
| (0.2, 0.3, 0.25) | 1.2507 | 1.3148 | 1.4355 | 4.6016 | 4.7219 | 4.7995 |
| (0.2, 0.4, 0.25) | 1.2471 | 1.3131 | 1.4302 | 4.6032 | 4.7196 | 4.7998 |
| (0.2, 0.2, 0.25) | 1.2628 | 1.3180 | 1.4489 | 4.6044 | 4.7262 | 4.7966 |
| (0.2, 0.2, 0) | 1.2656 | 1.3168 | 1.4509 | 4.6083 | 4.7249 | 4.7948 |
| (0.2, 0.3, −0.25) | 1.2529 | 1.3136 | 1.4352 | 4.6087 | 4.7205 | 4.7972 |
| (0.2, 0.4, 0.5) | 1.2475 | 1.3125 | 1.4275 | 4.6092 | 4.7198 | 4.7986 |
| (0.2, 0.3, 0.5) | 1.2516 | 1.3139 | 1.4326 | 4.6098 | 4.7211 | 4.7976 |
| (0.2, 0.1, 0.25) | 1.2795 | 1.3212 | 1.4640 | 4.6108 | 4.7333 | 4.7924 |
| (0.2, 0.2, 0.5) | 1.2627 | 1.3178 | 1.4457 | 4.6119 | 4.7262 | 4.7948 |
| (0.2, 0.1, 0.5) | 1.2777 | 1.3221 | 1.4610 | 4.6147 | 4.7337 | 4.7918 |
| (0.2, 0.2, −0.25) | 1.2654 | 1.3167 | 1.4474 | 4.6162 | 4.7248 | 4.7935 |
| (0.2, 0, 0.5) | 1.2921 | 1.3243 | 1.4723 | 4.6171 | 4.7414 | 4.7897 |
| (0.2, 0, 0.25) | 1.2948 | 1.3229 | 1.4740 | 4.6180 | 4.7405 | 4.7891 |
| (0.2, −0.1, 0.5) | 1.2988 | 1.3242 | 1.4764 | 4.6182 | 4.7448 | 4.7898 |
| (0.2, 0.1, 0) | 1.2827 | 1.3199 | 1.4644 | 4.6184 | 4.7318 | 4.7898 |
| (0.2, 0.1, −0.25) | 1.2806 | 1.3210 | 1.4612 | 4.6223 | 4.7326 | 4.7892 |
| (0.2, −0.1, 0.25) | 1.3010 | 1.3234 | 1.4763 | 4.6235 | 4.7440 | 4.7875 |
| (0.2, 0, −0.25) | 1.2942 | 1.3238 | 1.4716 | 4.6249 | 4.7405 | 4.7870 |
| (0.2, 0, 0) | 1.2973 | 1.3221 | 1.4733 | 4.6260 | 4.7395 | 4.7865 |
| (0.2, −0.1, 0) | 1.3035 | 1.3224 | 1.4761 | 4.6290 | 4.7432 | 4.7857 |

BoltzTraP2 returned 1.8346 eV for the valence band's top and 4.3542 eV for the conduction band's bottom. Their difference is a gap of 2.520 eV, against 1.605 eV in the run that relaxed the cell, which had rVV10 and other settings, and no Hubbard term. The gap is left as it is, with no hybrid's correction.

A series can swing between its points, so 40 further k-points beside the edges were calculated and kept out of the fit:

| k | V1 calculated | V1 fitted | C1 calculated | C1 fitted |
| --- | --- | --- | --- | --- |
| (−0.003, −0.003, 0.018) | 1.8336 | 1.8336 | 4.3549 | 4.3548 |
| (0.016, −0.017, 0.013) | 1.8277 | 1.8275 | 4.3612 | 4.3600 |
| (0.01, 0.047, −0.048) | 1.8315 | 1.8314 | 4.3669 | 4.3661 |
| (0.041, 0.013, −0.088) | 1.7933 | 1.7922 | 4.4102 | 4.4040 |
| (−0.003, −0.003, 0.268) | 1.8333 | 1.8333 | 4.3937 | 4.3938 |
| (0.016, −0.017, 0.263) | 1.8275 | 1.8273 | 4.3969 | 4.3972 |
| (0.01, 0.047, 0.202) | 1.8313 | 1.8311 | 4.3947 | 4.3948 |
| (0.041, 0.013, 0.162) | 1.7934 | 1.7924 | 4.4149 | 4.4166 |
| (−0.003, 0.097, 0.018) | 1.8336 | 1.8336 | 4.3914 | 4.3916 |
| (0.016, 0.084, 0.013) | 1.8277 | 1.8275 | 4.3946 | 4.3941 |
| (0.01, 0.147, −0.048) | 1.8316 | 1.8315 | 4.3933 | 4.3935 |
| (0.041, 0.113, −0.088) | 1.7935 | 1.7923 | 4.4142 | 4.4159 |
| (−0.003, 0.097, −0.232) | 1.8336 | 1.8336 | 4.3924 | 4.3925 |
| (0.016, 0.084, −0.237) | 1.8277 | 1.8275 | 4.3958 | 4.3961 |
| (0.01, 0.147, −0.298) | 1.8315 | 1.8315 | 4.3946 | 4.3948 |
| (0.041, 0.113, −0.338) | 1.7936 | 1.7925 | 4.4161 | 4.4180 |
| (−0.003, 0.197, 0.018) | 1.8337 | 1.8338 | 4.3935 | 4.3934 |
| (0.016, 0.183, 0.013) | 1.8279 | 1.8277 | 4.3965 | 4.3969 |
| (0.01, 0.247, −0.048) | 1.8318 | 1.8317 | 4.3949 | 4.3950 |
| (0.041, 0.213, −0.088) | 1.7939 | 1.7926 | 4.4152 | 4.4172 |
| (−0.003, 0.197, −0.232) | 1.8338 | 1.8339 | 4.3929 | 4.3931 |
| (0.016, 0.183, −0.237) | 1.8280 | 1.8277 | 4.3963 | 4.3966 |
| (0.01, 0.247, −0.298) | 1.8319 | 1.8318 | 4.3951 | 4.3953 |
| (0.041, 0.213, −0.338) | 1.7939 | 1.7925 | 4.4161 | 4.4180 |
| (−0.003, 0.297, 0.018) | 1.8339 | 1.8339 | 4.3946 | 4.3945 |
| (0.016, 0.283, 0.013) | 1.8281 | 1.8278 | 4.3978 | 4.3980 |
| (0.01, 0.347, −0.048) | 1.8320 | 1.8318 | 4.3956 | 4.3957 |
| (0.041, 0.313, −0.088) | 1.7942 | 1.7928 | 4.4157 | 4.4180 |
| (−0.003, 0.297, −0.482) | 1.8340 | 1.8340 | 4.3954 | 4.3954 |
| (0.016, 0.283, −0.487) | 1.8281 | 1.8279 | 4.3986 | 4.3990 |
| (0.01, 0.347, 0.452) | 1.8320 | 1.8319 | 4.3966 | 4.3968 |
| (0.041, 0.313, 0.412) | 1.7943 | 1.7929 | 4.4170 | 4.4194 |
| (−0.003, 0.297, −0.232) | 1.8341 | 1.8341 | 4.3940 | 4.3940 |
| (0.016, 0.283, −0.237) | 1.8282 | 1.8279 | 4.3971 | 4.3975 |
| (0.01, 0.347, −0.298) | 1.8321 | 1.8320 | 4.3956 | 4.3958 |
| (0.041, 0.313, −0.338) | 1.7942 | 1.7927 | 4.4162 | 4.4183 |
| (−0.003, 0.397, 0.018) | 1.8340 | 1.8341 | 4.3948 | 4.3947 |
| (0.016, 0.383, 0.013) | 1.8282 | 1.8280 | 4.3978 | 4.3982 |
| (0.01, 0.447, −0.048) | 1.8320 | 1.8319 | 4.3956 | 4.3958 |
| (0.041, 0.413, −0.088) | 1.7945 | 1.7930 | 4.4157 | 4.4183 |

Over all the bands, weighted by how near each level is to its edge, the root mean square miss is 1.9 meV. The series doesn't overshoot the calculated edges.

### Valleys and band edges

A valley is a minimum of a band's distance from the gap. Minima with a barrier of under 15 meV between them count as one valley, which is placed at a point of symmetry if it holds one, and its depth is that of its lowest point. These lie within 0.3 eV of their edge. Copies are those that symmetry makes, less any that are joined in that way, and more copies or bands hold more carriers at the same energy. Each band here holds one electron to a cell, since the two spins are counted apart.

| Carriers | k | Depth (eV) | Copies | Bands |
| --- | --- | --- | --- | --- |
| holes | (0, 0.5, 0.5) | 0.000 | 1 | 1 |
| holes | (0, 0, 0) | 0.153 | 1 | 1 |
| holes | (0, 0, 0.5) | 0.159 | 1 | 1 |
| electrons | (0, 0, 0) | 0.000 | 1 | 1 |
| electrons | (0, 0, 0) | 0.036 | 1 | 1 |
| electrons | (−0.344, −0.323, 0) | 0.168 | 2 | 1 |

The highest valence band is 0.73 eV wide among the calculated points, and the lowest conduction band 0.84 eV.

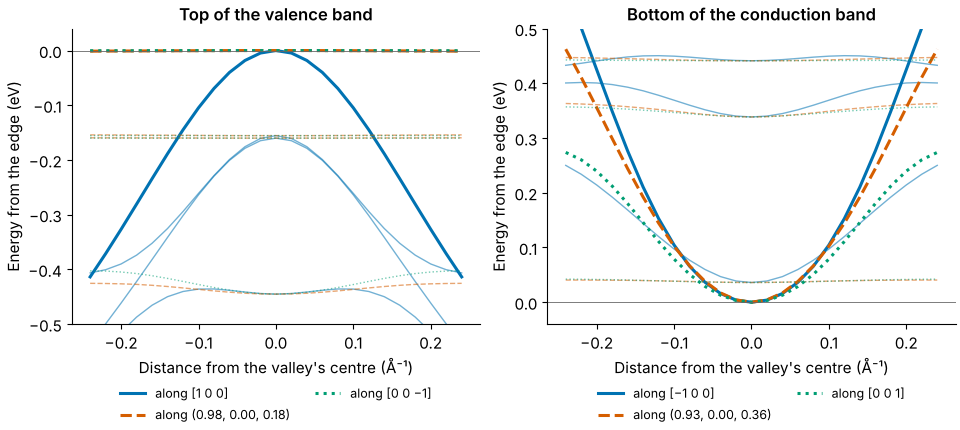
The interpolated bands of K5Mn5Se3Br9 (F1) near each edge, in r²SCAN+U, along the three principal axes of that side's conductivity. Thick lines are the band at the edge, and thin ones any of the next three that come into view. The two panels have their own scales.

The band at the holes' edge, in eV from that edge, through k = (0, 0.5, 0.5):

| Distance (Å⁻¹) | Along [1 0 0] | Along (0.98, 0.00, 0.18) | Along [0 0 −1] |
| --- | --- | --- | --- |
| −0.24 | −0.4137 | −0.0012 | −0.0003 |
| −0.22 | −0.3713 | −0.0010 | −0.0003 |
| −0.20 | −0.3267 | −0.0009 | −0.0003 |
| −0.18 | −0.2807 | −0.0008 | −0.0003 |
| −0.16 | −0.2343 | −0.0006 | −0.0002 |
| −0.14 | −0.1886 | −0.0005 | −0.0002 |
| −0.12 | −0.1449 | −0.0004 | −0.0001 |
| −0.10 | −0.1047 | −0.0003 | −0.0001 |
| −0.08 | −0.0693 | −0.0002 | −0.0001 |
| −0.06 | −0.0400 | −0.0001 | −0.0001 |
| −0.04 | −0.0182 | 0.0000 | 0.0000 |
| −0.02 | −0.0046 | 0.0000 | 0.0000 |
| 0.00 | 0.0000 | 0.0000 | 0.0000 |
| 0.02 | −0.0046 | 0.0000 | 0.0000 |
| 0.04 | −0.0182 | 0.0000 | 0.0000 |
| 0.06 | −0.0400 | −0.0001 | −0.0001 |
| 0.08 | −0.0693 | −0.0002 | −0.0001 |
| 0.10 | −0.1047 | −0.0003 | −0.0001 |
| 0.12 | −0.1449 | −0.0004 | −0.0001 |
| 0.14 | −0.1886 | −0.0005 | −0.0002 |
| 0.16 | −0.2343 | −0.0006 | −0.0002 |
| 0.18 | −0.2807 | −0.0008 | −0.0003 |
| 0.20 | −0.3267 | −0.0009 | −0.0003 |
| 0.22 | −0.3713 | −0.0010 | −0.0003 |
| 0.24 | −0.4137 | −0.0012 | −0.0003 |

Its rise is its mean move away from the gap at ±0.04 Å⁻¹, and a parabola has m/mₑ = 3.81 eV Å² × k² over that rise. These masses are the fitted series' at this one point, and the next section's average over all the warm carriers.

| Along | Rise (meV) | Mass (mₑ) |
| --- | --- | --- |
| [1 0 0] | 18.20 | 0.33 |
| (0.98, 0.00, 0.18) | 0.00 | flat |
| [0 0 −1] | 0.00 | flat |

The band at the electrons' edge, in eV from that edge, through k = (0, 0, 0):

| Distance (Å⁻¹) | Along [−1 0 0] | Along (0.93, 0.00, 0.36) | Along [0 0 1] |
| --- | --- | --- | --- |
| −0.24 | 0.5742 | 0.4625 | 0.2738 |
| −0.22 | 0.5014 | 0.4110 | 0.2603 |
| −0.20 | 0.4251 | 0.3556 | 0.2396 |
| −0.18 | 0.3490 | 0.2992 | 0.2123 |
| −0.16 | 0.2765 | 0.2441 | 0.1802 |
| −0.14 | 0.2105 | 0.1922 | 0.1456 |
| −0.12 | 0.1529 | 0.1446 | 0.1110 |
| −0.10 | 0.1045 | 0.1024 | 0.0788 |
| −0.08 | 0.0658 | 0.0666 | 0.0510 |
| −0.06 | 0.0364 | 0.0380 | 0.0288 |
| −0.04 | 0.0159 | 0.0170 | 0.0128 |
| −0.02 | 0.0039 | 0.0043 | 0.0032 |
| 0.00 | 0.0000 | 0.0000 | 0.0000 |
| 0.02 | 0.0039 | 0.0043 | 0.0032 |
| 0.04 | 0.0159 | 0.0170 | 0.0128 |
| 0.06 | 0.0364 | 0.0380 | 0.0288 |
| 0.08 | 0.0658 | 0.0666 | 0.0510 |
| 0.10 | 0.1045 | 0.1024 | 0.0788 |
| 0.12 | 0.1529 | 0.1446 | 0.1110 |
| 0.14 | 0.2105 | 0.1922 | 0.1456 |
| 0.16 | 0.2765 | 0.2441 | 0.1802 |
| 0.18 | 0.3490 | 0.2992 | 0.2123 |
| 0.20 | 0.4251 | 0.3556 | 0.2396 |
| 0.22 | 0.5014 | 0.4110 | 0.2603 |
| 0.24 | 0.5742 | 0.4625 | 0.2738 |

Its rises and masses are found in the same way.

| Along | Rise (meV) | Mass (mₑ) |
| --- | --- | --- |
| [−1 0 0] | 15.90 | 0.38 |
| (0.93, 0.00, 0.36) | 17.00 | 0.36 |
| [0 0 1] | 12.80 | 0.48 |

### Effective masses

The mass that counts for conduction averages over every valley and band that the carriers occupy. With one time τ between collisions, σ = ne²τ/m, so the calculated σ/τ and n give the tensor 1/m without any knowledge of τ.

For holes at 300 K, BoltzTraP2 returned these densities and conductivities, with σ/τ in 10¹⁶ S/(m s):

| Fermi level into the band (eV) | Holes per cm³ | xx | xy | xz | yy | yz | zz |
| --- | --- | --- | --- | --- | --- | --- | --- |
| −0.230 | 1.18×10¹⁶ | 0.0000 | 0.0000 | 0.0000 | 0.0930 | 0.0000 | 0.0000 |
| −0.210 | 2.56×10¹⁶ | 0.0000 | 0.0000 | 0.0000 | 0.2015 | 0.0000 | 0.0000 |
| −0.190 | 5.55×10¹⁶ | 0.0000 | 0.0000 | 0.0000 | 0.4366 | 0.0000 | 0.0000 |
| −0.170 | 1.20×10¹⁷ | 0.0000 | 0.0000 | 0.0000 | 0.9459 | 0.0000 | 0.0000 |
| −0.150 | 2.60×10¹⁷ | 0.0000 | 0.0000 | 0.0000 | 2.0480 | 0.0000 | 0.0000 |
| −0.130 | 5.63×10¹⁷ | 0.0001 | 0.0000 | 0.0000 | 4.4284 | 0.0000 | 0.0000 |
| −0.110 | 1.21×10¹⁸ | 0.0002 | 0.0000 | 0.0000 | 9.5478 | 0.0000 | 0.0001 |
| −0.090 | 2.60×10¹⁸ | 0.0004 | 0.0000 | 0.0001 | 20.4601 | 0.0000 | 0.0001 |
| −0.070 | 5.51×10¹⁸ | 0.0008 | 0.0000 | 0.0001 | 43.2848 | 0.0000 | 0.0003 |
| −0.050 | 1.14×10¹⁹ | 0.0016 | 0.0000 | 0.0002 | 89.2284 | 0.0000 | 0.0006 |
| −0.030 | 2.24×10¹⁹ | 0.0029 | 0.0000 | 0.0004 | 175.1830 | 0.0000 | 0.0011 |
| −0.010 | 4.08×10¹⁹ | 0.0045 | 0.0000 | 0.0008 | 317.2370 | 0.0000 | 0.0021 |
| +0.010 | 6.69×10¹⁹ | 0.0057 | 0.0000 | 0.0013 | 514.3850 | 0.0000 | 0.0035 |
| +0.030 | 9.79×10¹⁹ | 0.0066 | 0.0000 | 0.0022 | 740.5550 | 0.0000 | 0.0059 |

Between those rows, the 1.0×10¹⁷ holes per cm³ of a net doping of 10¹⁷ have this σ/τ, in the same unit:

```
    0.0000     0.0000     0.0000
    0.0000     0.7868     0.0000
    0.0000     0.0000     0.0000
```

Dividing by ne²/mₑ = 0.2818, also in that unit, gives 1/m in 1/mₑ:

```
    0.000     0.000     0.000
    0.000     2.792     0.000
    0.000     0.000     0.000
```

Its principal masses are 0.36 along [−1 0 0], over 30 along (0.98, 0.00, 0.18) and over 30 along [0 0 −1]. The conductivity mass of grains side by side is their harmonic mean, 1.07 mₑ. The Fermi level lies 0.175 eV from the edge, inside the gap, where one parabolic band of free electrons would hold 2.91×10¹⁶ per cm³. The density-of-states mass is therefore (1.00×10¹⁷/2.91×10¹⁶)^(2/3) = 2.28 mₑ.

With four different tenths of the k-points left out of the fit, though never the two at the edges, the conductivity mass is 1.075, 1.075, 1.075 and 1.075. Its largest change, 2.3×10⁻⁴ mₑ, is taken as the error from the sampling.

For electrons at 300 K, BoltzTraP2 returned these densities and conductivities, with σ/τ in 10¹⁶ S/(m s):

| Fermi level into the band (eV) | Electrons per cm³ | xx | xy | xz | yy | yz | zz |
| --- | --- | --- | --- | --- | --- | --- | --- |
| −0.200 | 1.26×10¹⁶ | 0.0105 | 0.0000 | 0.0009 | 0.0574 | 0.0000 | 0.0085 |
| −0.180 | 2.74×10¹⁶ | 0.0227 | 0.0000 | 0.0019 | 0.1243 | 0.0000 | 0.0185 |
| −0.160 | 5.94×10¹⁶ | 0.0491 | 0.0000 | 0.0041 | 0.2695 | 0.0000 | 0.0400 |
| −0.140 | 1.29×10¹⁷ | 0.1063 | 0.0000 | 0.0089 | 0.5838 | 0.0000 | 0.0866 |
| −0.120 | 2.79×10¹⁷ | 0.2301 | 0.0000 | 0.0193 | 1.2643 | 0.0000 | 0.1873 |
| −0.100 | 6.03×10¹⁷ | 0.4967 | −0.0001 | 0.0417 | 2.7344 | 0.0001 | 0.4044 |
| −0.080 | 1.30×10¹⁸ | 1.0673 | −0.0001 | 0.0897 | 5.8990 | 0.0002 | 0.8688 |
| −0.060 | 2.79×10¹⁸ | 2.2714 | −0.0003 | 0.1906 | 12.6573 | 0.0003 | 1.8485 |
| −0.040 | 5.95×10¹⁸ | 4.7421 | −0.0006 | 0.3971 | 26.8559 | 0.0006 | 3.8563 |
| −0.020 | 1.24×10¹⁹ | 9.5558 | −0.0010 | 0.7967 | 55.7267 | 0.0010 | 7.7593 |
| 0.000 | 2.49×10¹⁹ | 18.1863 | −0.0011 | 1.5045 | 110.9570 | 0.0013 | 14.7224 |
| +0.020 | 4.71×10¹⁹ | 32.0502 | 0.0004 | 2.6198 | 206.1830 | 0.0011 | 25.7942 |
| +0.040 | 8.14×10¹⁹ | 51.8941 | 0.0037 | 4.1740 | 346.7730 | 0.0017 | 41.3397 |

Between those rows, the 1.0×10¹⁷ electrons per cm³ of a net doping of 10¹⁷ have this σ/τ, in the same unit:

```
    0.0827     0.0000     0.0070
    0.0000     0.4540     0.0000
    0.0070     0.0000     0.0673
```

Dividing by ne²/mₑ = 0.2818, also in that unit, gives 1/m in 1/mₑ:

```
    0.293     0.000     0.025
    0.000     1.611     0.000
    0.025     0.000     0.239
```

Its principal masses are 0.62 along [−1 0 0], 3.3 along (0.93, 0.00, 0.36) and 4.4 along [0 0 −1]. The conductivity mass of grains side by side is their harmonic mean, 1.40 mₑ. The Fermi level lies 0.146 eV from the edge, inside the gap, where one parabolic band of free electrons would hold 8.80×10¹⁶ per cm³. The density-of-states mass is therefore (1.00×10¹⁷/8.80×10¹⁶)^(2/3) = 1.09 mₑ.

With four different tenths of the k-points left out of the fit, though never the two at the edges, the conductivity mass is 1.400, 1.402, 1.395 and 1.404. Its largest change, 0.0050 mₑ, is taken as the error from the sampling. BoltzTraP2's four fits and sums, for both carriers, took 48 s on 4 CPUs (AMD EPYC).

Hotter carriers reach further from the edge, where a band is no longer a parabola and other valleys begin:

| Carriers | T (K) | Lightest | Middle | Heaviest | Conductivity mass | Density-of-states mass |
| --- | --- | --- | --- | --- | --- | --- |
| holes | 300 | 0.358 | over 30 | over 30 | 1.07 | 2.28 |
| holes | 600 | 0.387 | over 30 | over 30 | 1.16 | 1.56 |
| holes | 900 | 0.444 | over 30 | over 30 | 1.33 | 1.37 |
| electrons | 300 | 0.621 | 3.30 | 4.36 | 1.40 | 1.09 |
| electrons | 600 | 0.870 | 4.58 | 6.70 | 1.98 | 1.34 |
| electrons | 900 | 1.30 | 5.72 | 9.69 | 2.86 | 1.51 |

### Polarons

A carrier in a polar crystal polarises the ions round it, and drags that cloud along. The coupling comes from the gap between the electronic permittivity ε∞ and the static one ε₀, which were calculated with the infrared response:

```
    3.325     0.000     0.172
    0.000     3.496     0.000
    0.172     0.000     3.299
```

```
    7.619     0.000     0.929
    0.000     9.328     0.000
    0.929     0.000     7.298
```

For long waves along x, y and z the longitudinal modes are the zeros of ε(ω), and each contributes a part of 1/ε∞ − 1/ε₀, here divided by three for the mean over the directions. The strongest are:

| Wave along | Energy (meV) | Frequency (THz) | Part of 1/ε∞ − 1/ε₀ |
| --- | --- | --- | --- |
| y | 19.4 | 4.70 | 0.0209 |
| y | 31.1 | 7.53 | 0.0185 |
| x | 27.6 | 6.67 | 0.0123 |
| z | 31.0 | 7.49 | 0.0103 |
| z | 21.1 | 5.11 | 0.0087 |
| z | 27.2 | 6.59 | 0.0074 |
| x | 30.9 | 7.48 | 0.0073 |
| z | 20.6 | 4.98 | 0.0064 |
| y | 28.0 | 6.78 | 0.0061 |
| x | 19.7 | 4.75 | 0.0052 |
| z | 22.9 | 5.53 | 0.0042 |
| y | 6.3 | 1.52 | 0.0039 |
| x | 18.9 | 4.56 | 0.0035 |
| y | 12.7 | 3.07 | 0.0032 |
| x | 24.3 | 5.87 | 0.0032 |
| x | 14.7 | 3.55 | 0.0030 |
| z | 4.7 | 1.13 | 0.0026 |
| x | 30.7 | 7.42 | 0.0025 |
| x | 4.7 | 1.13 | 0.0024 |
| y | 14.4 | 3.49 | 0.0021 |
| x | 23.0 | 5.56 | 0.0021 |
| z | 18.9 | 4.56 | 0.0019 |
| y | 5.5 | 1.33 | 0.0016 |
| x | 18.3 | 4.43 | 0.0016 |
| z | 29.0 | 7.01 | 0.0016 |
| z | 18.2 | 4.40 | 0.0015 |
| x | 6.2 | 1.49 | 0.0014 |
| z | 15.3 | 3.69 | 0.0014 |
| x | 19.2 | 4.65 | 0.0013 |
| x | 15.2 | 3.67 | 0.0012 |

All of them add up to 0.1715. They are replaced by the one phonon that a slow carrier would absorb as often, which is 18.3 meV at 300 K.

For holes, with their conductivity mass at 300 K, Fröhlich's coupling is α = (1/ε∞ − 1/ε₀) √(m Ry/ħω) = 0.1715 × √(1.07 × 13.606/0.0183) = 4.84. Feynman's model ties the carrier by a spring to a second particle that stands for the cloud, and chooses its two frequencies v and w, in units of ω, to make the energy least. At 0 K they are 3.96 and 2.18, which binds the polaron by 96.1 meV. At 300 K the free energy is least for 12.54 and 7.52. The length √(ħ/mω) is 19.7 Å, so the radius is 19.7 × √(3v/(2(v² − w²))) = 8.5 Å. That is only a few atoms, so the continuum is marginal. The mass rises by a factor of about (v/w)² = 2.78, and Hellwarth and Biaggio's formula gives a mobility of 3.2 cm²/(V s).

For electrons, with their conductivity mass at 300 K, Fröhlich's coupling is α = (1/ε∞ − 1/ε₀) √(m Ry/ħω) = 0.1715 × √(1.40 × 13.606/0.0183) = 5.53. Feynman's model ties the carrier by a spring to a second particle that stands for the cloud, and chooses its two frequencies v and w, in units of ω, to make the energy least. At 0 K they are 4.32 and 2.00, which binds the polaron by 112 meV. At 300 K the free energy is least for 13.21 and 7.21. The length √(ħ/mω) is 17.2 Å, so the radius is 17.2 × √(3v/(2(v² − w²))) = 6.9 Å. That is only a few atoms, so the continuum is marginal. The mass rises by a factor of about (v/w)² = 3.35, and Hellwarth and Biaggio's formula gives a mobility of 1.8 cm²/(V s).

| Carriers | T (K) | Phonon (meV) | α | v | w | Radius (Å) | Mobility (cm²/(V s)) |
| --- | --- | --- | --- | --- | --- | --- | --- |
| holes | 300 | 18.3 | 4.84 | 12.54 | 7.52 | 8.5 | 3.2 |
| holes | 600 | 18.3 | 4.85 | 22.46 | 15.93 | 7.2 | 2.7 |
| holes | 900 | 18.2 | 4.85 | 32.36 | 24.63 | 6.5 | 2.5 |
| electrons | 300 | 18.3 | 5.53 | 13.21 | 7.21 | 6.9 | 1.8 |
| electrons | 600 | 18.3 | 5.53 | 23.20 | 15.53 | 5.9 | 1.6 |
| electrons | 900 | 18.2 | 5.54 | 33.19 | 24.16 | 5.4 | 1.5 |

The model takes one round, parabolic band, with its mass at 300 K in every row, and one phonon, and leaves out the short-range pull of the lattice, which can trap a carrier even where the radius is large.

### The undoped crystal, and its dopants

A band holds carriers as N = 2(m kT/2πħ²)^(3/2) levels at its edge would, with m the density-of-states mass above. Heat then excites nᵢ = √(N_c N_v) exp(−E_g/2kT) of each kind. The gap is 2.520 eV, as these bands have it, and is kept at its value for atoms at rest.

| T (K) | N_c (per cm³) | N_v (per cm³) | E_g/2kT | nᵢ (per cm³) | Fermi level above the valence top (eV) |
| --- | --- | --- | --- | --- | --- |
| 300 | 2.85×10¹⁹ | 8.63×10¹⁹ | 48.73 | 0.0340 | 1.274 |
| 600 | 1.10×10²⁰ | 1.38×10²⁰ | 24.37 | 3.22×10⁹ | 1.266 |
| 900 | 2.41×10²⁰ | 2.09×10²⁰ | 16.24 | 1.98×10¹³ | 1.254 |

A singly charged acceptor that kept the band's shape would hold one of its holes as a hydrogen atom does. With the mean static permittivity of 8.082, it is bound by 13.606 eV × 1.07/8.082² = 224 meV, at a radius of 0.529 Å × 8.082/1.07 = 4.0 Å. That is under 5 Å, too small for this picture, so the real level depends on the dopant and is likely to be deep.

A singly charged donor that kept the band's shape would hold one of its electrons as a hydrogen atom does. With the mean static permittivity of 8.082, it is bound by 13.606 eV × 1.40/8.082² = 292 meV, at a radius of 0.529 Å × 8.082/1.40 = 3.1 Å. That is under 5 Å, too small for this picture, so the real level depends on the dopant and is likely to be deep.

Doping fills the band, which moves the absorption edge up once the Fermi level is inside it, and the free carriers reflect light below their plasma energy ħ√((σ/τ)/(ε_vac ε∞)), where ε_vac is the vacuum's permittivity. Carriers with a mass over 3 are left out. With a mean ε∞ of 3.37, at 300 K:

| Carriers | Per cm³ | Fermi level into the band (eV) | Mean σ/τ (10¹⁶ S/(m s)) | Plasma energy (eV) |
| --- | --- | --- | --- | --- |
| holes | 10¹⁸ | −0.115 | 2.62 | 0.0195 |
| holes | 10¹⁹ | −0.054 | 26.2 | 0.0616 |
| holes | 10²⁰ | +0.031 | 252 | 0.191 |
| holes | 10²¹ | +0.316 | 1400 | 0.450 |
| electrons | 10¹⁸ | −0.086 | 2.01 | 0.0171 |
| electrons | 10¹⁹ | −0.026 | 19.7 | 0.0535 |
| electrons | 10²⁰ | +0.049 | 177 | 0.160 |
| electrons | 10²¹ | +0.215 | 646 | 0.306 |

### Limits

A mass's error bar is its largest change when a tenth of the k-points is left out of the fit. That covers the sampling alone, and not the functional or the model. Along (0.98, 0.00, 0.18) and [0 0 −1] the holes' mass is over 3, so their motion that way would be by hopping, and band transport's values along it aren't to be believed. Along (0.93, 0.00, 0.36) and [0 0 −1] the electrons' mass is over 3, so their motion that way would be by hopping, and band transport's values along it aren't to be believed. Spin–orbit coupling is left out of F1-1, though heavy elements make up much of a band edge in the run that relaxed the cell, so that side's mass is uncertain. Any open shell's filling is the one in which the run settled, and wasn't compared with others. No Boltzmann mobility is given. Moments that heat has disordered would scatter the carriers and change their bands, which this calculation leaves out. Whether the crystal can be doped is a question for its defects.

## The gap against temperature of K5Mn5Se3Br9 in polymorph F1

Structure: F1-1 (Cm), 22 atoms; these results are for that ordering alone
Spins: collinear, with opposed sublattices (Mn↑, Mn↑, Mn↓, Mn↑, Mn↑), held fully ordered at every temperature; U − J: Mn 1.6 eV, from the calculation of the Hubbard U

Atoms move even at 0 K, and that moves the band edges. The shift is found here by freezing the motion. In a supercell every phonon is given its root mean square amplitude at a temperature, with a random sign, and DFT gives the levels of that one arrangement. Each pattern of signs is calculated forward and reversed, which cancels every term that is odd in the displacements, and several patterns show how much is left of the cross terms between modes. The same signs serve at every temperature. Freezing the atoms is sound between levels that lie far more than a phonon's energy apart, and is rough for closer ones.

The levels are from VASP with r²SCAN+rVV10+U at a cutoff of 500 eV. The density is summed at the one wave vector (¼, ¼, ¼) of the supercell, which can split degenerate levels a little, and the wave vectors of the band edges are added with no weight. The weighted point alone sets the Fermi level, so the occupations that VASP prints at the others mean nothing, and the edges are found by counting bands. Only differences from the same supercell at rest are used. A single edge's shift is measured from the cell's mean electrostatic potential, and only the gap's is free of that reference.

### The magnetic state

The crystal's own cell was first run in r²SCAN+rVV10+U with its moment free, at 600 eV and on a 6×3×2 mesh. VASP's last line, and its levels at the edges, were:

```
   1 F= -.31020856E+03 E0= -.31020856E+03  d E =-.237399E-15  mag=    14.9998
 spin component 2
 k-point    14 :       0.0000    0.3333    0.5000
  band No.  band energies     occupation
     92       1.4010      1.00000
     93       1.8140      1.00000
     94       4.3647      0.00000
     95       4.6760      0.00000
 spin component 1
 k-point     1 :       0.0000    0.0000    0.0000
  band No.  band energies     occupation
    107       1.6576      1.00000
    108       1.6695      1.00000
    109       4.2756      0.00000
    110       5.3144      0.00000
```

The moments within the atoms' spheres, in μB, are +4.47 on Mn, +4.42 on Mn, −4.40 on Mn, +4.50 on Mn and +4.44 on Mn, and the gap is 2.462 eV. Every supercell is held at this cell's net moment, 15 μB for each cell in it, and takes these edges' wave vectors. The supercells' energies can't be compared with this one, as their cutoff and wave vectors differ.

### The supercells and their phonons

A displaced supercell samples only the phonons whose waves fit it, so it should be wide in every direction. Among the multiples of the cell of its size, the roundest was taken, and a smaller one to show how much the size matters.

| Supercell | Atoms | Rows, in the cell's vectors | Lengths (Å) | Volume (Å³) |
| --- | --- | --- | --- | --- |
| Main | 66 | −2 −1 0; −1 1 0; 0 0 −1 | 12.53, 12.53, 14.99 | 1956 |
| Small | 22 | 1 0 0; 0 1 0; 0 0 1 | 4.19, 11.04, 14.99 | 652 |

The phonons come from PET-MAD, a potential learned from r²SCAN, which is the one meant here unless another is named, by displacements of 0.02 Å at DFT's lattice. Relaxed in it, the atoms moved by up to 0.75 Å, to another structure, so its curvatures were taken at DFT's own positions, where its forces reach 1.75 eV/Å. The main supercell has 195 modes besides the translations, of which 8 lie under 0.25 THz or are imaginary and are given no amplitude. Their frequencies in THz are:

```
2.09i 1.89i 1.89i 1.41i 1.41i 1.17i 1.17i 0.74i 0.41 0.47 0.77 0.77 1.01 1.02 1.02 1.03
1.10 1.35 1.37 1.39 1.39 1.48 1.48 1.49 1.49 1.53 1.53 1.60 1.60 1.61 1.65 1.65
1.67 1.69 1.69 1.76 1.76 1.76 1.78 1.81 1.83 1.83 1.86 1.86 1.89 1.89 1.94 1.97
1.97 1.97 2.02 2.02 2.06 2.07 2.08 2.08 2.11 2.11 2.13 2.16 2.16 2.18 2.18 2.22
2.29 2.29 2.30 2.34 2.35 2.35 2.38 2.39 2.39 2.42 2.42 2.44 2.44 2.50 2.50 2.51
2.54 2.64 2.64 2.68 2.68 2.68 2.69 2.72 2.72 2.81 2.81 2.81 2.84 2.84 2.85 2.89
2.89 2.89 2.96 2.96 2.99 2.99 3.00 3.06 3.06 3.07 3.07 3.10 3.12 3.20 3.20 3.20
3.22 3.22 3.26 3.27 3.27 3.29 3.30 3.31 3.31 3.40 3.40 3.40 3.44 3.46 3.49 3.49
3.51 3.51 3.51 3.56 3.56 3.59 3.59 3.59 3.74 3.75 3.75 3.78 3.80 3.82 3.82 3.89
3.89 3.93 3.93 3.94 4.03 4.03 4.03 4.03 4.05 4.10 4.10 4.13 4.14 4.14 4.23 4.23
4.24 4.24 4.27 4.30 4.30 4.41 4.46 4.46 4.48 4.50 4.51 4.51 4.53 4.54 4.54 4.64
4.67 4.67 4.74 4.94 5.08 5.08 5.18 5.19 5.19 5.44 5.48 5.48 5.74 5.77 5.77 5.96
5.96 6.16 6.50
```

A mode of angular frequency ω has the mean square amplitude σ² = (ħ/2ω) coth(ħω/2kT), in coordinates weighted by the square root of the mass. Summed over the modes, that gives each element's root mean square displacement along one axis, in pm:

| T (K) | K | Mn | Se | Br |
| --- | --- | --- | --- | --- |
| 0 | 6.6 | 5.4 | 4.8 | 5.4 |
| 75 | 8.3 | 7.9 | 6.5 | 8.3 |
| 150 | 10.9 | 10.6 | 8.7 | 11.4 |
| 300 | 15.1 | 14.8 | 12.1 | 16.0 |
| 600 | 21.3 | 20.9 | 17.1 | 22.5 |

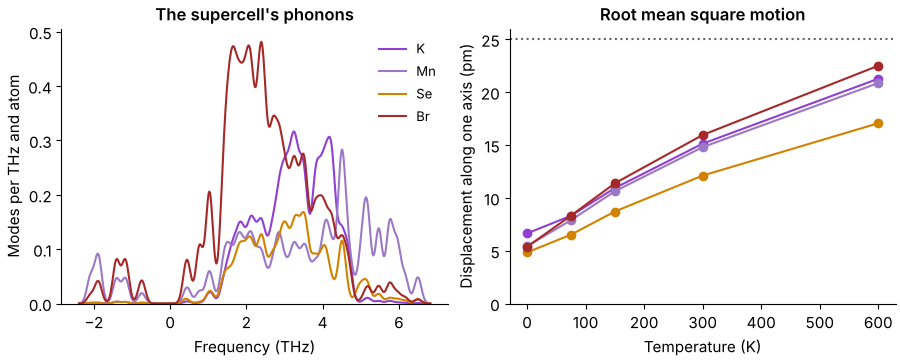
The phonons from which the supercell of 66 atoms is displaced, divided among the elements by their shares of each mode's kinetic energy (left), and each element's harmonic motion (right). Temperatures at which any element passes the dotted line aren't used.

Harmonic motion is taken as a guide only up to 25 pm, and the supercells are displaced as at 0, 300 and 600 K.

### The main supercell, of 66 atoms

At rest its 603 electrons fill 324 and 279 bands in the two spins. VASP's settings, its cycles and its levels round the gap were:

```
ENCUT = 500
EDIFF = 1.98e-05
NBANDS = 384
ISMEAR = 0
SIGMA = 0.02
ISPIN = 2
NUPDOWN = 45
LDAU = True
LDAUL = -1 2 -1 -1
LDAUU = 0.0 1.6 0.0 0.0
METAGGA = R2SCAN
LUSE_VDW = True
BPARAM = 11.95
CPARAM = 0.0093
ISYM = -1
```

```
       N       E                     dE             d eps       ncg     rms          rms(c)
DAV:   1     0.109294306033E+05    0.10929E+05   -0.23977E+05  5460   0.150E+03
DAV:   2     0.152326009970E+04   -0.94062E+04   -0.90348E+04  8565   0.105E+03
DAV:   3    -0.660004689123E+03   -0.21833E+04   -0.20666E+04  9270   0.621E+02
DAV:   4    -0.105831974815E+04   -0.39832E+03   -0.38295E+03  9360   0.333E+02
DAV:   5    -0.112774153088E+04   -0.69422E+02   -0.67060E+02  9360   0.129E+02
DAV:   6    -0.114653768072E+04   -0.18796E+02   -0.17922E+02  9360   0.486E+01    0.877E+01
DAV:   7    -0.912324223000E+03    0.23421E+03   -0.65867E+02  8445   0.122E+02    0.324E+01
DAV:   8    -0.927392482614E+03   -0.15068E+02   -0.10568E+02  9270   0.421E+01    0.202E+01
DAV:   9    -0.929948467176E+03   -0.25560E+01   -0.35386E+01  8835   0.269E+01    0.859E+00
DAV:  10    -0.930479059313E+03   -0.53059E+00   -0.11087E+01  8670   0.172E+01    0.561E+00
DAV:  11    -0.930675553397E+03   -0.19649E+00   -0.40294E+00  8520   0.112E+01    0.241E+00
DAV:  12    -0.930776559662E+03   -0.10101E+00   -0.90965E-01  8925   0.441E+00    0.154E+00
DAV:  13    -0.930780343636E+03   -0.37840E-02   -0.23879E-01  8955   0.263E+00    0.765E-01
DAV:  14    -0.930780956974E+03   -0.61334E-03   -0.79551E-02  8625   0.138E+00    0.541E-01
DAV:  15    -0.930776942470E+03    0.40145E-02   -0.27679E-02  8895   0.983E-01    0.273E-01
DAV:  16    -0.930772402988E+03    0.45395E-02   -0.11418E-02  8985   0.722E-01    0.179E-01
DAV:  17    -0.930771014607E+03    0.13884E-02   -0.89127E-03  8895   0.513E-01    0.152E-01
DAV:  18    -0.930770858441E+03    0.15617E-03   -0.32111E-03  8715   0.307E-01    0.914E-02
DAV:  19    -0.930770589271E+03    0.26917E-03   -0.69379E-04  7770   0.148E-01    0.645E-02
DAV:  20    -0.930770412249E+03    0.17702E-03   -0.58839E-04  7875   0.153E-01    0.354E-02
DAV:  21    -0.930770498826E+03   -0.86577E-04   -0.51496E-04  7680   0.124E-01    0.167E-02
DAV:  22    -0.930770513894E+03   -0.15068E-04   -0.89324E-05  5340   0.598E-02
   1 F= -.93077051E+03 E0= -.93077051E+03  d E =-.168010E-51  mag=    44.9998
```

```
 spin component 2
 k-point     2 :      -0.3333    0.3333   -0.5000
  band No.  band energies     occupation
    274       1.0343      1.00000
    275       1.1592      1.00000
    276       1.1592      1.00000
    277       1.1686      1.00000
    278       1.3968      1.00000
    279       1.8155      0.00000
    280       4.3669      0.00000
    281       4.5315      0.00000
    282       4.5316      0.00000
    283       4.6606      0.00000
    284       4.6606      0.00000
    285       4.6791      0.00000
 spin component 1
 k-point     3 :       0.0000    0.0000    0.0000
  band No.  band energies     occupation
    319       1.2779      1.00000
    320       1.3671      1.00000
    321       1.3744      1.00000
    322       1.3745      1.00000
    323       1.6572      0.70706
    324       1.6682      0.40732
    325       4.2720      0.00000
    326       5.0511      0.00000
    327       5.0511      0.00000
    328       5.2581      0.00000
    329       5.2582      0.00000
    330       5.3164      0.00000
```

In the supercell's zone the valence edge lies at (−0.333, 0.333, −0.5) in spin 2, and the conduction edge at Γ in spin 1. The gap at rest is 4.2720 − 1.8155 = 2.4565 eV, the energy is −930.7705 eV, and the root mean square force 0.038 eV/Å.

Vibrations mix levels that are closer than a phonon's energy, which here reaches 27 meV. So each edge is followed as the mean of a group of levels, cut off at the widest spacing that starts within 35 meV of the edge and ends beyond 35 meV. That is one level for the valence edge, at 1.8155 eV, and one level for the conduction edge, at 4.2720 eV. Their separation at rest is 2.4565 eV, and its change is taken as the gap's shift.

#### Main supercell at 0 K

Pattern 1, forward: 23 cycles, energy −929.8867 eV, root mean square force 0.266 eV/Å.

```
 spin component 2
 k-point     2 :      -0.3333    0.3333   -0.5000
  band No.  band energies     occupation
    274       1.0206      1.00000
    275       1.0979      1.00000
    276       1.1522      1.00000
    277       1.2159      1.00000
    278       1.3903      1.00000
    279       1.8241      0.00000
    280       4.2782      0.00000
    281       4.4365      0.00000
    282       4.5189      0.00000
    283       4.5873      0.00000
    284       4.6467      0.00000
    285       4.6677      0.00000
 spin component 1
 k-point     3 :       0.0000    0.0000    0.0000
  band No.  band energies     occupation
    319       1.2711      1.00000
    320       1.3380      1.00000
    321       1.3958      1.00000
    322       1.4131      1.00000
    323       1.5887      1.00000
    324       1.6878      0.42024
    325       4.2273      0.00000
    326       4.9599      0.00000
    327       5.0440      0.00000
    328       5.2084      0.00000
    329       5.2459      0.00000
    330       5.2881      0.00000
```

Pattern 1, reversed: 22 cycles, energy −929.8245 eV, root mean square force 0.260 eV/Å.

```
 spin component 2
 k-point     2 :      -0.3333    0.3333   -0.5000
  band No.  band energies     occupation
    274       1.0802      1.00000
    275       1.1434      1.00000
    276       1.1880      1.00000
    277       1.3282      1.00000
    278       1.4389      1.00000
    279       1.8205      0.00000
    280       4.3986      0.00000
    281       4.4648      0.00000
    282       4.5509      0.00000
    283       4.5649      0.00000
    284       4.6414      0.00000
    285       4.6595      0.00000
 spin component 1
 k-point     3 :       0.0000    0.0000    0.0000
  band No.  band energies     occupation
    319       1.2974      1.00000
    320       1.3569      1.00000
    321       1.3754      1.00000
    322       1.4621      1.00000
    323       1.6671      0.01177
    324       1.7718      0.00000
    325       4.2872      0.00000
    326       5.0264      0.00000
    327       5.1003      0.00000
    328       5.2479      0.00000
    329       5.2769      0.00000
    330       5.3064      0.00000
```

Pattern 2, forward: 22 cycles, energy −929.7879 eV, root mean square force 0.268 eV/Å.

```
 spin component 2
 k-point     2 :      -0.3333    0.3333   -0.5000
  band No.  band energies     occupation
    274       1.0117      1.00000
    275       1.1353      1.00000
    276       1.1499      1.00000
    277       1.2749      1.00000
    278       1.4174      1.00000
    279       1.7782      0.00000
    280       4.4520      0.00000
    281       4.5453      0.00000
    282       4.5675      0.00000
    283       4.6134      0.00000
    284       4.6610      0.00000
    285       4.6943      0.00000
 spin component 1
 k-point     3 :       0.0000    0.0000    0.0000
  band No.  band energies     occupation
    319       1.2449      1.00000
    320       1.3304      1.00000
    321       1.3765      1.00000
    322       1.4088      1.00000
    323       1.6678      0.47464
    324       1.7097      0.00124
    325       4.2820      0.00000
    326       4.9153      0.00000
    327       5.0289      0.00000
    328       5.1445      0.00000
    329       5.2423      0.00000
    330       5.2829      0.00000
```

Pattern 2, reversed: 24 cycles, energy −929.7655 eV, root mean square force 0.280 eV/Å.

```
 spin component 2
 k-point     2 :      -0.3333    0.3333   -0.5000
  band No.  band energies     occupation
    274       1.0622      1.00000
    275       1.1350      1.00000
    276       1.1973      1.00000
    277       1.2954      1.00000
    278       1.5283      1.00000
    279       1.9221      0.00000
    280       4.2346      0.00000
    281       4.4159      0.00000
    282       4.4650      0.00000
    283       4.5489      0.00000
    284       4.5995      0.00000
    285       4.6184      0.00000
 spin component 1
 k-point     3 :       0.0000    0.0000    0.0000
  band No.  band energies     occupation
    319       1.3246      1.00000
    320       1.3649      1.00000
    321       1.4127      1.00000
    322       1.5747      1.00000
    323       1.6399      1.00000
    324       1.6747      0.99505
    325       4.2130      0.00000
    326       5.0207      0.00000
    327       5.0672      0.00000
    328       5.1827      0.00000
    329       5.2375      0.00000
    330       5.3263      0.00000
```

Pattern 3, forward: 25 cycles, energy −929.8761 eV, root mean square force 0.254 eV/Å.

```
 spin component 2
 k-point     2 :      -0.3333    0.3333   -0.5000
  band No.  band energies     occupation
    274       1.0584      1.00000
    275       1.0773      1.00000
    276       1.1972      1.00000
    277       1.2834      1.00000
    278       1.4306      1.00000
    279       1.8384      0.00000
    280       4.2982      0.00000
    281       4.4708      0.00000
    282       4.5254      0.00000
    283       4.6040      0.00000
    284       4.6573      0.00000
    285       4.6624      0.00000
 spin component 1
 k-point     3 :       0.0000    0.0000    0.0000
  band No.  band energies     occupation
    319       1.3586      1.00000
    320       1.3910      1.00000
    321       1.4406      1.00000
    322       1.5019      1.00000
    323       1.7027      0.49265
    324       1.7480      0.00064
    325       4.2313      0.00000
    326       5.0260      0.00000
    327       5.0524      0.00000
    328       5.2100      0.00000
    329       5.2779      0.00000
    330       5.3110      0.00000
```

Pattern 3, reversed: 22 cycles, energy −929.8354 eV, root mean square force 0.269 eV/Å.

```
 spin component 2
 k-point     2 :      -0.3333    0.3333   -0.5000
  band No.  band energies     occupation
    274       1.0064      1.00000
    275       1.0800      1.00000
    276       1.2039      1.00000
    277       1.2617      1.00000
    278       1.4605      1.00000
    279       1.8131      0.00000
    280       4.4014      0.00000
    281       4.4847      0.00000
    282       4.5360      0.00000
    283       4.6236      0.00000
    284       4.6361      0.00000
    285       4.6530      0.00000
 spin component 1
 k-point     3 :       0.0000    0.0000    0.0000
  band No.  band energies     occupation
    319       1.2378      1.00000
    320       1.2715      1.00000
    321       1.3278      1.00000
    322       1.4863      1.00000
    323       1.5955      1.00000
    324       1.6606      0.99892
    325       4.2748      0.00000
    326       5.0150      0.00000
    327       5.0422      0.00000
    328       5.1835      0.00000
    329       5.2787      0.00000
    330       5.3006      0.00000
```

| Pattern | Separation, forward (eV) | Reversed (eV) | Their mean (eV) | Less that at rest (meV) | Valence edge's shift (meV) | Conduction edge's shift (meV) |
| --- | --- | --- | --- | --- | --- | --- |
| 1 | 2.4032 | 2.4667 | 2.4349 | −21.6 | +6.8 | −14.8 |
| 2 | 2.5038 | 2.2909 | 2.3974 | −59.1 | +34.7 | −24.5 |
| 3 | 2.3929 | 2.4617 | 2.4273 | −29.2 | +10.3 | −19.0 |

The mean shift of the gap is −36.6 meV, with a standard error of 11.5 meV over the 3 patterns.

#### Main supercell at 300 K

Pattern 1, forward: 23 cycles, energy −925.7737 eV, root mean square force 0.776 eV/Å.

```
 spin component 2
 k-point     2 :      -0.3333    0.3333   -0.5000
  band No.  band energies     occupation
    274       1.0158      1.00000
    275       1.1567      1.00000
    276       1.2422      1.00000
    277       1.3147      1.00000
    278       1.4545      1.00000
    279       1.9140      0.00000
    280       4.1216      0.00000
    281       4.1974      0.00000
    282       4.2430      0.00000
    283       4.3323      0.00000
    284       4.4359      0.00000
    285       4.5366      0.00000
 spin component 1
 k-point     3 :       0.0000    0.0000    0.0000
  band No.  band energies     occupation
    319       1.2953      1.00000
    320       1.3743      1.00000
    321       1.3952      1.00000
    322       1.4461      1.00000
    323       1.5939      1.00000
    324       1.6911      0.94500
    325       4.1430      0.00000
    326       4.8684      0.00000
    327       5.0125      0.00000
    328       5.0596      0.00000
    329       5.1835      0.00000
    330       5.2408      0.00000
```

Pattern 1, reversed: 23 cycles, energy −922.5431 eV, root mean square force 1.517 eV/Å.

```
 spin component 2
 k-point     2 :      -0.3333    0.3333   -0.5000
  band No.  band energies     occupation
    274       1.0441      1.00000
    275       1.1071      1.00000
    276       1.2617      1.00000
    277       1.4186      1.00000
    278       1.5052      1.00000
    279       1.7766      0.05823
    280       4.3382      0.00000
    281       4.3577      0.00000
    282       4.3793      0.00000
    283       4.4788      0.00000
    284       4.5109      0.00000
    285       4.5824      0.00000
 spin component 1
 k-point     3 :       0.0000    0.0000    0.0000
  band No.  band energies     occupation
    319       1.3826      1.00000
    320       1.4374      1.00000
    321       1.5069      1.00000
    322       1.7357      1.00000
    323       1.8084      1.00000
    324       1.9051      1.00000
    325       4.2702      0.00000
    326       4.9833      0.00000
    327       5.0769      0.00000
    328       5.1891      0.00000
    329       5.2432      0.00000
    330       5.2883      0.00000
```

Pattern 2, forward: 22 cycles, energy −925.7350 eV, root mean square force 0.641 eV/Å.

```
 spin component 2
 k-point     2 :      -0.3333    0.3333   -0.5000
  band No.  band energies     occupation
    274       1.0003      1.00000
    275       1.1130      1.00000
    276       1.1787      1.00000
    277       1.3899      1.00000
    278       1.5346      1.00000
    279       1.7960      0.00000
    280       4.3711      0.00000
    281       4.4591      0.00000
    282       4.4899      0.00000
    283       4.5310      0.00000
    284       4.5974      0.00000
    285       4.6646      0.00000
 spin component 1
 k-point     3 :       0.0000    0.0000    0.0000
  band No.  band energies     occupation
    319       1.3863      1.00000
    320       1.4564      1.00000
    321       1.4838      1.00000
    322       1.5523      1.00000
    323       1.6808      1.00000
    324       1.7751      1.00000
    325       4.2257      0.00000
    326       4.7102      0.00000
    327       4.9128      0.00000
    328       4.9703      0.00000
    329       5.0615      0.00000
    330       5.1089      0.00000
```

Pattern 2, reversed: 25 cycles, energy −924.7883 eV, root mean square force 0.950 eV/Å.

```
 spin component 2
 k-point     2 :      -0.3333    0.3333   -0.5000
  band No.  band energies     occupation
    274       1.1130      1.00000
    275       1.2644      1.00000
    276       1.3170      1.00000
    277       1.5206      1.00000
    278       1.8372      1.00000
    279       2.1061      0.00000
    280       4.0099      0.00000
    281       4.2116      0.00000
    282       4.2852      0.00000
    283       4.3367      0.00000
    284       4.3864      0.00000
    285       4.4333      0.00000
 spin component 1
 k-point     3 :       0.0000    0.0000    0.0000
  band No.  band energies     occupation
    319       1.4405      1.00000
    320       1.4747      1.00000
    321       1.5449      1.00000
    322       1.6464      1.00000
    323       1.7439      1.00000
    324       1.8798      1.00000
    325       4.1272      0.00000
    326       4.9692      0.00000
    327       5.0175      0.00000
    328       5.0993      0.00000
    329       5.1657      0.00000
    330       5.2595      0.00000
```

Pattern 3, forward: 22 cycles, energy −926.4052 eV, root mean square force 0.549 eV/Å.

```
 spin component 2
 k-point     2 :      -0.3333    0.3333   -0.5000
  band No.  band energies     occupation
    274       0.9308      1.00000
    275       1.0278      1.00000
    276       1.2274      1.00000
    277       1.3402      1.00000
    278       1.4832      1.00000
    279       1.7708      0.00000
    280       4.3566      0.00000
    281       4.4071      0.00000
    282       4.4962      0.00000
    283       4.5502      0.00000
    284       4.5958      0.00000
    285       4.6507      0.00000
 spin component 1
 k-point     3 :       0.0000    0.0000    0.0000
  band No.  band energies     occupation
    319       1.4824      1.00000
    320       1.5244      1.00000
    321       1.5510      1.00000
    322       1.7144      1.00000
    323       1.8053      1.00000
    324       1.8368      1.00000
    325       4.1868      0.00000
    326       4.9183      0.00000
    327       4.9847      0.00000
    328       5.1425      0.00000
    329       5.1808      0.00000
    330       5.2628      0.00000
```

Pattern 3, reversed: 23 cycles, energy −925.4765 eV, root mean square force 0.778 eV/Å.

```
 spin component 2
 k-point     2 :      -0.3333    0.3333   -0.5000
  band No.  band energies     occupation
    274       1.0062      1.00000
    275       1.1123      1.00000
    276       1.3016      1.00000
    277       1.4714      1.00000
    278       1.6856      1.00000
    279       1.8910      1.00000
    280       4.3143      0.00000
    281       4.3872      0.00000
    282       4.4271      0.00000
    283       4.4724      0.00000
    284       4.5170      0.00000
    285       4.5654      0.00000
 spin component 1
 k-point     3 :       0.0000    0.0000    0.0000
  band No.  band energies     occupation
    319       1.2009      1.00000
    320       1.3245      1.00000
    321       1.3785      1.00000
    322       1.5342      1.00000
    323       1.5928      1.00000
    324       1.8319      1.00000
    325       4.2221      0.00000
    326       5.0239      0.00000
    327       5.0500      0.00000
    328       5.0704      0.00000
    329       5.2203      0.00000
    330       5.2736      0.00000
```

| Pattern | Separation, forward (eV) | Reversed (eV) | Their mean (eV) | Less that at rest (meV) | Valence edge's shift (meV) | Conduction edge's shift (meV) |
| --- | --- | --- | --- | --- | --- | --- |
| 1 | 2.2290 | 2.4936 | 2.3613 | −95.2 | +29.8 | −65.4 |
| 2 | 2.4297 | 2.0211 | 2.2254 | −231.1 | +135.6 | −95.6 |
| 3 | 2.4160 | 2.3311 | 2.3735 | −83.0 | +15.4 | −67.6 |

The mean shift of the gap is −136.4 meV, with a standard error of 47.5 meV over the 3 patterns.

#### Main supercell at 600 K

Pattern 2, forward: 22 cycles, energy −920.0367 eV, root mean square force 1.112 eV/Å.

```
 spin component 2
 k-point     2 :      -0.3333    0.3333   -0.5000
  band No.  band energies     occupation
    274       1.0179      1.00000
    275       1.1601      1.00000
    276       1.2285      1.00000
    277       1.4918      1.00000
    278       1.6665      1.00000
    279       1.8638      0.99941
    280       4.2220      0.00000
    281       4.3450      0.00000
    282       4.3536      0.00000
    283       4.4425      0.00000
    284       4.4956      0.00000
    285       4.5631      0.00000
 spin component 1
 k-point     3 :       0.0000    0.0000    0.0000
  band No.  band energies     occupation
    319       1.5562      1.00000
    320       1.5743      1.00000
    321       1.6760      1.00000
    322       1.7286      1.00000
    323       1.7881      1.00000
    324       1.9730      1.00000
    325       4.1017      0.00000
    326       4.5241      0.00000
    327       4.7320      0.00000
    328       4.8566      0.00000
    329       4.8806      0.00000
    330       4.9642      0.00000
```

Pattern 2, reversed: 24 cycles, energy −916.1722 eV, root mean square force 2.366 eV/Å.

```
 spin component 2
 k-point     2 :      -0.3333    0.3333   -0.5000
  band No.  band energies     occupation
    274       1.2090      1.00000
    275       1.3854      1.00000
    276       1.4289      1.00000
    277       1.7025      1.00000
    278       2.0792      1.00000
    279       2.2590      0.61010
    280       3.6862      0.00000
    281       3.9004      0.00000
    282       3.9690      0.00000
    283       4.1091      0.00000
    284       4.1287      0.00000
    285       4.2092      0.00000
 spin component 1
 k-point     3 :       0.0000    0.0000    0.0000
  band No.  band energies     occupation
    319       1.5940      1.00000
    320       1.6504      1.00000
    321       1.6663      1.00000
    322       1.7560      1.00000
    323       1.8397      1.00000
    324       2.0927      1.00000
    325       4.0506      0.00000
    326       4.8492      0.00000
    327       4.9582      0.00000
    328       5.0270      0.00000
    329       5.0676      0.00000
    330       5.1777      0.00000
```

Pattern 3, forward: 22 cycles, energy −921.7222 eV, root mean square force 0.905 eV/Å.

```
 spin component 2
 k-point     2 :      -0.3333    0.3333   -0.5000
  band No.  band energies     occupation
    274       0.9235      1.00000
    275       1.0355      1.00000
    276       1.3142      1.00000
    277       1.4040      1.00000
    278       1.5834      1.00000
    279       1.7561      1.00000
    280       4.2859      0.00000
    281       4.3521      0.00000
    282       4.4281      0.00000
    283       4.4463      0.00000
    284       4.5450      0.00000
    285       4.5611      0.00000
 spin component 1
 k-point     3 :       0.0000    0.0000    0.0000
  band No.  band energies     occupation
    319       1.5814      1.00000
    320       1.6135      1.00000
    321       1.6790      1.00000
    322       1.8572      1.00000
    323       1.8824      1.00000
    324       1.9710      1.00000
    325       4.1264      0.00000
    326       4.8151      0.00000
    327       4.9224      0.00000
    328       5.0524      0.00000
    329       5.0872      0.00000
    330       5.1510      0.00000
```

Pattern 3, reversed: 23 cycles, energy −918.9630 eV, root mean square force 1.495 eV/Å.

```
 spin component 2
 k-point     2 :      -0.3333    0.3333   -0.5000
  band No.  band energies     occupation
    274       1.0927      1.00000
    275       1.1605      1.00000
    276       1.3570      1.00000
    277       1.6403      1.00000
    278       1.8701      1.00000
    279       1.9419      1.00000
    280       4.1642      0.00000
    281       4.2666      0.00000
    282       4.2899      0.00000
    283       4.3586      0.00000
    284       4.4043      0.00000
    285       4.4268      0.00000
 spin component 1
 k-point     3 :       0.0000    0.0000    0.0000
  band No.  band energies     occupation
    319       1.3877      1.00000
    320       1.4055      1.00000
    321       1.4616      1.00000
    322       1.5797      1.00000
    323       1.6143      1.00000
    324       2.0949      1.00000
    325       4.1283      0.00000
    326       4.8630      0.00000
    327       5.0013      0.00000
    328       5.0236      0.00000
    329       5.1772      0.00000
    330       5.1835      0.00000
```

| Pattern | Separation, forward (eV) | Reversed (eV) | Their mean (eV) | Less that at rest (meV) | Valence edge's shift (meV) | Conduction edge's shift (meV) |
| --- | --- | --- | --- | --- | --- | --- |
| 2 | 2.2379 | 1.7916 | 2.0148 | −441.7 | +245.9 | −195.9 |
| 3 | 2.3703 | 2.1864 | 2.2784 | −178.1 | +33.5 | −144.7 |

The mean shift of the gap is −309.9 meV, with a standard error of 131.8 meV over the 2 patterns.

Pattern 1 at 600 K isn't used, since a moment turned over or changed by more than 1 μB.

### The small supercell, of 22 atoms

At rest its 201 electrons fill 108 and 93 bands in the two spins. VASP's settings, its cycles and its levels round the gap were:

```
ENCUT = 500
EDIFF = 6.5999999999999995e-06
NBANDS = 128
ISMEAR = 0
SIGMA = 0.02
ISPIN = 2
NUPDOWN = 15
LDAU = True
LDAUL = -1 2 -1 -1
LDAUU = 0.0 1.6 0.0 0.0
METAGGA = R2SCAN
LUSE_VDW = True
BPARAM = 11.95
CPARAM = 0.0093
ISYM = -1
```

```
       N       E                     dE             d eps       ncg     rms          rms(c)
DAV:   1     0.364780937714E+04    0.36478E+04   -0.80257E+04  1760   0.152E+03
DAV:   2     0.480953618653E+03   -0.31669E+04   -0.30526E+04  2856   0.106E+03
DAV:   3    -0.232945650870E+03   -0.71390E+03   -0.68202E+03  3056   0.598E+02
DAV:   4    -0.354101605088E+03   -0.12116E+03   -0.11637E+03  3072   0.271E+02
DAV:   5    -0.375900806806E+03   -0.21799E+02   -0.21115E+02  3072   0.895E+01
DAV:   6    -0.382026012265E+03   -0.61252E+01   -0.58886E+01  3072   0.427E+01    0.489E+01
DAV:   7    -0.305308664723E+03    0.76717E+02   -0.25568E+02  2680   0.119E+02    0.192E+01
DAV:   8    -0.309963475301E+03   -0.46548E+01   -0.35019E+01  3032   0.406E+01    0.118E+01
DAV:   9    -0.310730750565E+03   -0.76728E+00   -0.11629E+01  2872   0.331E+01    0.506E+00
DAV:  10    -0.310890698178E+03   -0.15995E+00   -0.33715E+00  2936   0.153E+01    0.328E+00
DAV:  11    -0.310907262031E+03   -0.16564E-01   -0.99500E-01  2720   0.118E+01    0.142E+00
DAV:  12    -0.310938148265E+03   -0.30886E-01   -0.30950E-01  2944   0.456E+00    0.832E-01
DAV:  13    -0.310937084610E+03    0.10637E-02   -0.59427E-02  2944   0.233E+00    0.465E-01
DAV:  14    -0.310935222435E+03    0.18622E-02   -0.19800E-02  2856   0.130E+00    0.291E-01
DAV:  15    -0.310933159050E+03    0.20634E-02   -0.11359E-02  2896   0.786E-01    0.166E-01
DAV:  16    -0.310931526909E+03    0.16321E-02   -0.30977E-03  2920   0.724E-01    0.929E-02
DAV:  17    -0.310930445571E+03    0.10813E-02   -0.22990E-03  2808   0.570E-01    0.871E-02
DAV:  18    -0.310930467081E+03   -0.21510E-04   -0.21330E-03  2800   0.411E-01    0.606E-02
DAV:  19    -0.310930447520E+03    0.19561E-04   -0.26467E-04  2536   0.142E-01    0.484E-02
DAV:  20    -0.310930384858E+03    0.62662E-04   -0.15133E-04  2504   0.187E-01    0.154E-02
DAV:  21    -0.310930378113E+03    0.67451E-05   -0.18581E-04  2432   0.117E-01    0.154E-02
DAV:  22    -0.310930385270E+03   -0.71565E-05   -0.80541E-05  2240   0.629E-02    0.900E-03
DAV:  23    -0.310930379441E+03    0.58282E-05   -0.38372E-06  1344   0.512E-02
   1 F= -.31093038E+03 E0= -.31093038E+03  d E =-.531858E-22  mag=    15.0001
```

```
 spin component 2
 k-point     2 :       0.0000    0.3333   -0.5000
  band No.  band energies     occupation
     88       0.1089      1.00000
     89       0.2080      1.00000
     90       0.3799      1.00000
     91       1.1542      1.00000
     92       1.3795      0.00002
     93       1.8125      0.00000
     94       4.3527      0.00000
     95       4.6644      0.00000
     96       4.7845      0.00000
     97       4.9131      0.00000
     98       5.0568      0.00000
     99       5.1244      0.00000
 spin component 1
 k-point     3 :       0.0000    0.0000    0.0000
  band No.  band energies     occupation
    103       0.8628      1.00000
    104       1.1737      1.00000
    105       1.2647      1.00000
    106       1.3505      1.00000
    107       1.6514      0.72027
    108       1.6739      0.15717
    109       4.2615      0.00000
    110       5.3060      0.00000
    111       5.4055      0.00000
    112       5.4319      0.00000
    113       5.5835      0.00000
    114       5.6051      0.00000
```

In the supercell's zone the valence edge lies at (0, 0.333, −0.5) in spin 2, and the conduction edge at Γ in spin 1. The gap at rest is 4.2615 − 1.8125 = 2.4490 eV, the energy is −310.9304 eV, and the root mean square force 0.055 eV/Å.

Vibrations mix levels that are closer than a phonon's energy, which here reaches 27 meV. So each edge is followed as the mean of a group of levels, cut off at the widest spacing that starts within 35 meV of the edge and ends beyond 35 meV. That is one level for the valence edge, at 1.8125 eV, and one level for the conduction edge, at 4.2615 eV. Their separation at rest is 2.4490 eV, and its change is taken as the gap's shift.

#### Small supercell at 300 K

Pattern 1, forward: 22 cycles, energy −309.6355 eV, root mean square force 0.477 eV/Å.

```
 spin component 2
 k-point     2 :       0.0000    0.3333   -0.5000
  band No.  band energies     occupation
     88       0.0503      1.00000
     89       0.2317      1.00000
     90       0.3354      1.00000
     91       1.1481      1.00000
     92       1.5456      0.00000
     93       1.9505      0.00000
     94       4.2900      0.00000
     95       4.7272      0.00000
     96       4.7803      0.00000
     97       4.8975      0.00000
     98       4.9689      0.00000
     99       5.0263      0.00000
 spin component 1
 k-point     3 :       0.0000    0.0000    0.0000
  band No.  band energies     occupation
    103       0.8687      1.00000
    104       1.0635      1.00000
    105       1.1756      1.00000
    106       1.3688      1.00000
    107       1.5547      1.00000
    108       1.6982      0.00245
    109       4.2765      0.00000
    110       5.2872      0.00000
    111       5.3681      0.00000
    112       5.4807      0.00000
    113       5.5558      0.00000
    114       5.7321      0.00000
```

Pattern 1, reversed: 23 cycles, energy −309.3626 eV, root mean square force 0.579 eV/Å.

```
 spin component 2
 k-point     2 :       0.0000    0.3333   -0.5000
  band No.  band energies     occupation
     88       0.3862      1.00000
     89       0.4619      1.00000
     90       0.5769      1.00000
     91       1.0826      1.00000
     92       1.2037      1.00000
     93       1.5740      0.00000
     94       4.3069      0.00000
     95       4.4229      0.00000
     96       4.6261      0.00000
     97       4.9072      0.00000
     98       4.9470      0.00000
     99       5.0207      0.00000
 spin component 1
 k-point     3 :       0.0000    0.0000    0.0000
  band No.  band energies     occupation
    103       0.9487      1.00000
    104       1.1039      1.00000
    105       1.3362      1.00000
    106       1.4155      1.00000
    107       1.6383      0.00000
    108       1.7487      0.00000
    109       4.1723      0.00000
    110       5.0786      0.00000
    111       5.3609      0.00000
    112       5.3969      0.00000
    113       5.4721      0.00000
    114       5.6258      0.00000
```

Pattern 2, forward: 22 cycles, energy −308.9529 eV, root mean square force 0.679 eV/Å.

```
 spin component 2
 k-point     2 :       0.0000    0.3333   -0.5000
  band No.  band energies     occupation
     88       0.2674      1.00000
     89       0.4561      1.00000
     90       0.7118      1.00000
     91       0.9723      1.00000
     92       1.3768      1.00000
     93       1.5278      0.78705
     94       4.2628      0.00000
     95       4.5742      0.00000
     96       4.6826      0.00000
     97       4.8040      0.00000
     98       4.8730      0.00000
     99       4.9848      0.00000
 spin component 1
 k-point     3 :       0.0000    0.0000    0.0000
  band No.  band energies     occupation
    103       0.8994      1.00000
    104       0.9842      1.00000
    105       1.2044      1.00000
    106       1.2575      1.00000
    107       1.4282      1.00000
    108       1.7683      0.00000
    109       4.0194      0.00000
    110       4.9755      0.00000
    111       5.1989      0.00000
    112       5.3197      0.00000
    113       5.4688      0.00000
    114       5.5395      0.00000
```

Pattern 2, reversed: 24 cycles, energy −306.8494 eV, root mean square force 1.659 eV/Å.

```
 spin component 2
 k-point     2 :       0.0000    0.3333   -0.5000
  band No.  band energies     occupation
     88       0.2610      1.00000
     89       0.4885      1.00000
     90       0.6112      1.00000
     91       1.3142      1.00000
     92       1.5419      1.00000
     93       2.1181      0.00000
     94       3.8173      0.00000
     95       3.9621      0.00000
     96       4.3192      0.00000
     97       4.4402      0.00000
     98       4.5430      0.00000
     99       4.6662      0.00000
 spin component 1
 k-point     3 :       0.0000    0.0000    0.0000
  band No.  band energies     occupation
    103       1.0891      1.00000
    104       1.2322      1.00000
    105       1.4205      1.00000
    106       1.4845      1.00000
    107       1.7778      0.91485
    108       1.8962      0.00000
    109       4.0572      0.00000
    110       5.0733      0.00000
    111       5.4811      0.00000
    112       5.5333      0.00000
    113       5.6360      0.00000
    114       5.7023      0.00000
```

| Pattern | Separation, forward (eV) | Reversed (eV) | Their mean (eV) | Less that at rest (meV) | Valence edge's shift (meV) | Conduction edge's shift (meV) |
| --- | --- | --- | --- | --- | --- | --- |
| 1 | 2.3260 | 2.5983 | 2.4622 | +13.2 | −50.3 | −37.1 |
| 2 | 2.4916 | 1.9391 | 2.2153 | −233.6 | +10.5 | −223.2 |

The mean shift of the gap is −110.2 meV, with a standard error of 123.4 meV over the 2 patterns.

### Wider groups of levels

Displacements also make the edge's levels repel those a little further out. That narrows the gap in the real crystal too, but a supercell holds only a few of those levels, and one that happens to lie close can push far too hard. In a flat band the outermost level is also just that of the site which the displacements favour most. The mean of a wider group, cut off at the widest spacing between 0.15 and 0.35 eV from the edge, has none of these effects among its own levels, real or not, though it keeps those with deeper ones, and may take in other bands that move differently. Its difference from the edge's own shift is counted as an error. In the main supercell the wide groups have 1 and 1 of the valence and conduction levels, whose means lie 2.4565 eV apart at rest. In the small supercell the wide groups have 1 and 1 of the valence and conduction levels, whose means lie 2.4490 eV apart at rest.

| Supercell | T (K) | Pattern | Separation, forward (eV) | Reversed (eV) | Their mean less that at rest (meV) |
| --- | --- | --- | --- | --- | --- |
| Main | 0 | 1 | 2.4032 | 2.4667 | −21.6 |
| Main | 0 | 2 | 2.5038 | 2.2909 | −59.1 |
| Main | 0 | 3 | 2.3929 | 2.4617 | −29.2 |
| Main | 300 | 1 | 2.2290 | 2.4936 | −95.2 |
| Main | 300 | 2 | 2.4297 | 2.0211 | −231.1 |
| Main | 300 | 3 | 2.4160 | 2.3311 | −83.0 |
| Main | 600 | 2 | 2.2379 | 1.7916 | −441.7 |
| Main | 600 | 3 | 2.3703 | 2.1864 | −178.1 |
| Small | 300 | 1 | 2.3260 | 2.5983 | +13.2 |
| Small | 300 | 2 | 2.4916 | 1.9391 | −233.6 |

### The amplitudes against DFT's forces

The displaced supercells also test the amplitudes. DFT's forces F do the work W = −F·u against the displacements u, which for harmonic motion is twice the energy E above rest. So 2E − W/2 is the quadratic part of DFT's energy, which should equal the potential's harmonic energy, and W/2 − E is the quartic part.

| T (K) | Pattern | Potential's harmonic energy (eV) | E, mean of the pair (eV) | W, mean of the pair (eV) | Quadratic part (eV) | Quartic part (eV) |
| --- | --- | --- | --- | --- | --- | --- |
| 0 | 1 | 0.594 | 0.915 | 1.868 | 0.896 | 0.019 |
| 0 | 2 | 0.594 | 0.994 | 2.018 | 0.979 | 0.015 |
| 0 | 3 | 0.594 | 0.915 | 1.846 | 0.906 | 0.008 |
| 300 | 1 | 2.474 | 6.612 | 18.421 | 4.014 | 2.599 |
| 300 | 2 | 2.474 | 5.509 | 12.670 | 4.683 | 0.826 |
| 300 | 3 | 2.474 | 4.830 | 10.570 | 4.374 | 0.456 |
| 600 | 2 | 4.863 | 12.666 | 33.208 | 8.728 | 3.938 |
| 600 | 3 | 4.863 | 10.428 | 24.460 | 8.626 | 1.802 |

The mean work over twice the potential's mean harmonic energy is r = 1.608 at 0 K, r = 2.807 at 300 K and r = 2.965 at 600 K. A ratio above 1, from either part, means that DFT's own amplitudes would be smaller. Their squares, and with them the shift, go as 1/√r at 0 K and nearer to 1/r when warm.

### Polar waves longer than the supercell

A periodic supercell holds no wave longer than itself, and so misses the long-range field of those longitudinal optical phonons, which binds a free electron and a free hole. That part is added by Fröhlich's model, to lowest order, over a sphere of wave vectors with the volume of the supercell's zone. Its radius is q = (6π²/1956)^(1/3) = 0.3117 Å⁻¹. A phonon of energy ħω and strength s moves an edge of mass m into the gap by s (e²k/π) [(n + 1) arctan(q/k) + (n/2) ln|(q − k)/(q + k)|], where k = √(2mω/ħ), n is its Bose occupation and e² = 14.400 eV Å. The second term, for absorption, works against the first, so this part need not grow on warming. Its singularity at q = k is rounded off over a tenth of k.

The phonons and strengths are the poles of the inverse of the direction-averaged permittivity, from this structure's Born charges, modes at Γ and electronic permittivity, ε∞ = 3.374. Those three are taken from the calculation of the permittivity and Born charges, by perturbation theory and finite displacements. The strengths add up to 0.1723, which is 1/ε∞ less the inverse of the static permittivity. The bands' curvatures are second differences of VASP's r²SCAN levels in the relaxed structure, at each edge and 0.05 Å⁻¹ to either side of it:

| Inverse mass (1/mₑ) | Along x | Along y | Along z |
| --- | --- | --- | --- |
| Holes | 0.063 | 2.898 | 0.000 |
| Electrons | 0.021 | 1.176 | 0.010 |

The masses are the inverses of these, and are capped at 50 electron masses. An inverse mass under 0.1 means that the level moves by under 1 meV over that step, or the wrong way, so it shows little more than that the band is flat there. The formula is averaged over 400 directions d, along each of which the inverse mass is the sum of d²/m over x, y and z. Those masses are from a run without a U that started from parallel spins, and the permittivity has its own calculation's spin order and U, so they need not be of the supercell's electronic state.

| Phonon (meV) | Strength s | Hole at 0 K (meV) | Electron at 0 K (meV) | Hole at 300 K (meV) | Electron at 300 K (meV) | Hole at 600 K (meV) | Electron at 600 K (meV) |
| --- | --- | --- | --- | --- | --- | --- | --- |
| 3.25 | 0.0008 | 0.2 | 0.3 | 1.6 | 2.0 | 3.1 | 3.8 |
| 4.16 | 0.0007 | 0.2 | 0.3 | 1.2 | 1.5 | 2.3 | 2.7 |
| 4.61 | 0.0033 | 1.2 | 1.6 | 5.6 | 6.5 | 10.4 | 11.9 |
| 4.93 | 0.0005 | 0.2 | 0.3 | 0.9 | 1.0 | 1.6 | 1.8 |
| 5.41 | 0.0040 | 1.5 | 2.0 | 6.0 | 6.7 | 11.0 | 11.9 |
| 5.72 | 0.0002 | 0.1 | 0.1 | 0.3 | 0.3 | 0.6 | 0.6 |
| 6.04 | 0.0002 | 0.1 | 0.1 | 0.3 | 0.3 | 0.6 | 0.6 |
| 6.15 | 0.0045 | 1.8 | 2.4 | 6.3 | 6.8 | 11.4 | 11.8 |
| 6.42 | 0.0017 | 0.7 | 0.9 | 2.3 | 2.5 | 4.2 | 4.2 |
| 6.57 | 0.0002 | 0.1 | 0.1 | 0.3 | 0.3 | 0.5 | 0.5 |
| 7.25 | 0.0007 | 0.3 | 0.4 | 0.8 | 0.8 | 1.4 | 1.4 |
| 7.73 | 0.0004 | 0.2 | 0.2 | 0.5 | 0.5 | 0.9 | 0.8 |
| 7.93 | 0.0011 | 0.5 | 0.6 | 1.3 | 1.3 | 2.2 | 2.0 |
| 7.98 | 0.0002 | 0.1 | 0.1 | 0.3 | 0.3 | 0.5 | 0.4 |
| 8.37 | 0.0003 | 0.1 | 0.2 | 0.3 | 0.3 | 0.6 | 0.5 |
| 8.52 | 0.0006 | 0.3 | 0.4 | 0.7 | 0.7 | 1.2 | 1.1 |
| 8.99 | 0.0003 | 0.1 | 0.2 | 0.3 | 0.3 | 0.5 | 0.5 |
| 9.69 | 0.0011 | 0.5 | 0.7 | 1.2 | 1.2 | 2.0 | 1.7 |
| 10.34 | 0.0002 | 0.1 | 0.1 | 0.2 | 0.2 | 0.3 | 0.2 |
| 11.53 | 0.0007 | 0.4 | 0.5 | 0.7 | 0.7 | 1.1 | 1.0 |
| 12.07 | 0.0009 | 0.5 | 0.6 | 0.9 | 0.9 | 1.4 | 1.2 |
| 12.28 | 0.0015 | 0.7 | 1.0 | 1.4 | 1.4 | 2.1 | 1.9 |
| 12.40 | 0.0032 | 1.6 | 2.2 | 3.0 | 3.1 | 4.7 | 4.2 |
| 13.05 | 0.0006 | 0.3 | 0.4 | 0.5 | 0.6 | 0.8 | 0.7 |
| 13.52 | 0.0004 | 0.2 | 0.3 | 0.4 | 0.4 | 0.6 | 0.6 |
| 13.59 | 0.0008 | 0.4 | 0.5 | 0.7 | 0.7 | 1.0 | 0.9 |
| 14.35 | 0.0037 | 2.0 | 2.6 | 3.2 | 3.4 | 4.8 | 4.4 |
| 14.56 | 0.0034 | 1.8 | 2.4 | 2.9 | 3.1 | 4.3 | 4.0 |
| 15.04 | 0.0010 | 0.5 | 0.7 | 0.8 | 0.9 | 1.2 | 1.1 |
| 15.15 | 0.0013 | 0.7 | 0.9 | 1.1 | 1.2 | 1.6 | 1.5 |
| 15.64 | 0.0006 | 0.3 | 0.4 | 0.5 | 0.6 | 0.7 | 0.7 |
| 15.86 | 0.0006 | 0.3 | 0.5 | 0.5 | 0.6 | 0.8 | 0.7 |
| 16.28 | 0.0001 | 0.1 | 0.1 | 0.1 | 0.1 | 0.1 | 0.1 |
| 16.52 | 0.0008 | 0.4 | 0.6 | 0.7 | 0.7 | 0.9 | 0.9 |
| 16.97 | 0.0011 | 0.6 | 0.8 | 0.9 | 1.0 | 1.2 | 1.2 |
| 17.40 | 0.0014 | 0.8 | 1.1 | 1.1 | 1.3 | 1.6 | 1.6 |
| 18.15 | 0.0001 | 0.1 | 0.1 | 0.1 | 0.1 | 0.1 | 0.1 |
| 18.29 | 0.0054 | 3.1 | 4.0 | 4.2 | 4.8 | 5.8 | 5.9 |
| 18.89 | 0.0097 | 5.7 | 7.4 | 7.6 | 8.7 | 10.4 | 10.5 |
| 19.18 | 0.0020 | 1.2 | 1.5 | 1.5 | 1.8 | 2.1 | 2.1 |
| 20.07 | 0.0303 | 18.0 | 23.4 | 23.4 | 26.9 | 31.3 | 32.2 |
| 20.88 | 0.0024 | 1.5 | 1.9 | 1.9 | 2.2 | 2.5 | 2.6 |
| 21.65 | 0.0002 | 0.1 | 0.2 | 0.2 | 0.2 | 0.2 | 0.2 |
| 22.82 | 0.0068 | 4.2 | 5.4 | 5.1 | 6.0 | 6.6 | 6.9 |
| 23.94 | 0.0040 | 2.5 | 3.2 | 3.0 | 3.5 | 3.8 | 4.0 |
| 25.77 | 0.0012 | 0.8 | 1.0 | 0.9 | 1.1 | 1.1 | 1.2 |
| 26.41 | 0.0001 | 0.1 | 0.1 | 0.1 | 0.1 | 0.1 | 0.1 |
| 27.72 | 0.0242 | 16.0 | 20.3 | 18.2 | 21.6 | 22.1 | 23.8 |
| 28.87 | 0.0018 | 1.2 | 1.5 | 1.3 | 1.6 | 1.6 | 1.7 |
| 29.68 | 0.0034 | 2.3 | 2.9 | 2.6 | 3.0 | 3.1 | 3.3 |
| 30.72 | 0.0028 | 1.9 | 2.4 | 2.1 | 2.5 | 2.5 | 2.7 |
| 30.98 | 0.0348 | 23.7 | 30.1 | 26.4 | 31.4 | 31.1 | 33.7 |
| Sum | 0.1723 | 102.1 | 132.0 | 148.2 | 169.4 | 208.7 | 216.5 |

Both edges move into the gap, so its shift is minus their sum. A band isn't parabolic over the whole sphere, so the sum is repeated with every mass halved and doubled, and the larger change is its error bar.

| T (K) | Shift of the gap (meV) | With the masses halved | Doubled | Error bar |
| --- | --- | --- | --- | --- |
| 0 | −234.1 | −188.3 | −282.5 | 48.4 |
| 300 | −317.6 | −283.2 | −341.8 | 34.4 |
| 600 | −425.2 | −408.9 | −415.4 | 16.2 |

Fröhlich's coupling constant, the sum of s e²k/2ħω averaged over directions, is 8.02 for holes and 12.01 for electrons with these masses. The carriers' calculation uses its own bands' thermally averaged masses and one effective phonon, so its constants differ.

### Thermal expansion

The supercells keep the static lattice. In the calculation of compression and biaxial strain, VASP's relaxations under pressure changed this polymorph's gap by dE/d ln V = −1.31 eV. The calculation of thermal expansion and heat capacity works to first order in the phonons' Grüneisen tensors, in the structure search's learned potential, which isn't PET-MAD. It gave the volume's expansion coefficient, in 10⁻⁶/K, as 71.7 at 100 K, 83.0 at 200 K, 85.5 at 300 K, 86.4 at 400 K and 87.1 at 600 K. That is joined by straight lines from zero at 0 K and integrated. This leaves out the expansion by zero-point motion, and takes the cell to swell in the shape in which it shrinks under pressure.

| T (K) | ΔV/V | Shift of the gap (meV) |
| --- | --- | --- |
| 300 | 0.01974 | −1.31 eV × 0.01974 = −25.8 |
| 600 | 0.04569 | −1.31 eV × 0.04569 = −59.8 |

### Error bars and the sum

The sampling error is the standard error over the patterns. The error from the choice of levels is the difference from the wide groups' mean shifts, of −36.6 meV at 0 K, −136.4 meV at 300 K and −309.9 meV at 600 K. The error from the size is the difference between the two supercells' wide groups at 300 K, |−136.4 − (−110.2)| = 26.2 meV, or that difference's standard error of 132.2 meV if it is more. It includes the smaller supercell's sampling noise and its coarser sum over the electrons' wave vectors, and tests no direction in which the two are equally long. At another temperature it is multiplied by the ratio of the wide groups' shifts, capped at 2. The error from the amplitudes is the shift times |1/√r − 1| at 0 K, and times |1/r − 1| above.

| T (K) | Sampling (meV) | Choice of levels (meV) | Supercell's size, by the wider groups (meV) | Amplitudes (meV) | In quadrature (meV) | DFT's restoring work over the harmonic one |
| --- | --- | --- | --- | --- | --- | --- |
| 0 | 11.5 | 0.0 | 35.5 | 7.7 | 38.1 | 1.61 |
| 300 | 47.5 | 0.0 | 132.2 | 87.8 | 165.7 | 2.81 |
| 600 | 131.8 | 0.0 | 264.4 | 205.4 | 359.8 | 2.96 |

The parts add up as follows, and their bars in quadrature.

| T (K) | In the supercell (meV) | By longer polar waves (meV) | By expansion (meV) | In all (meV) |
| --- | --- | --- | --- | --- |
| 0, with strained bonds | −37 ± 38 | −234 ± 48 | 0 | −271 ± 62 |
| 300, with strained bonds | −136 ± 166 | −318 ± 34 | −26 | −480 ± 169 |
| 600, with strained bonds | −310 ± 360 | −425 ± 16 | −60 | −795 ± 360 |

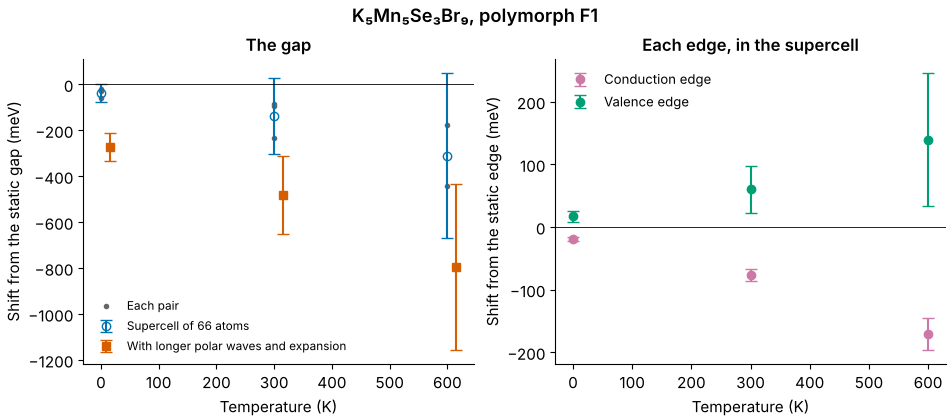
The gap's shift from its value with the atoms at rest, with its error bars (left), and each edge's shift in the main supercell, with its standard error (right). Points of one temperature are set a little apart. The harmonic points at 0, 300 and 600 K have strained bonds.

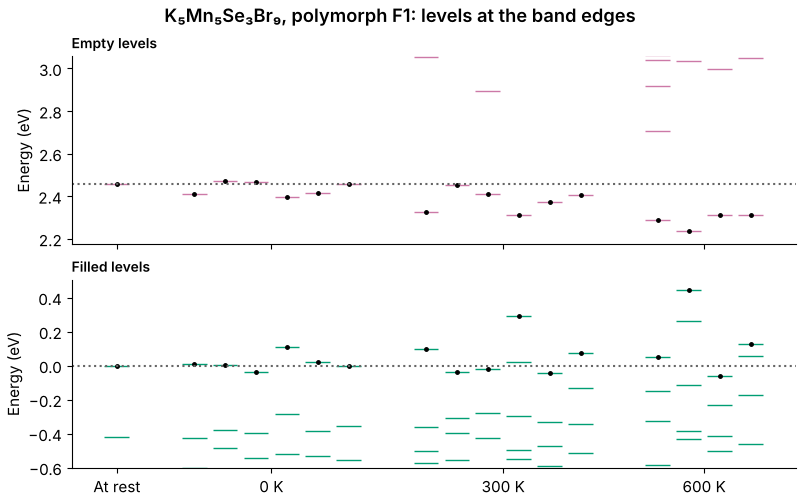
The levels at each band edge's wave vector in the main supercell, at rest and in each displaced arrangement that is used, measured from the highest filled level at rest. Black dots are the means that stand for the edges, and the dotted lines are those at rest.

### Limits

No bar covers the functional's error in the coupling, or the error of the expansion's part. Self-trapping, spin disorder and spin–orbit coupling are left out. Each edge is followed at one wave vector and in one spin, and another may pass it.

8 of the supercell's 195 modes are imaginary or under 0.25 THz in the potential. They are given no amplitude, so their part of the harmonic shift is missing and no bar covers it.

The potential has no minimum at this structure, as relaxing moved its atoms by up to 0.75 Å. Its curvatures were taken at DFT's positions, where its forces reach 1.75 eV/Å, and no dynamics was run in it. It has no spins.

At 0, 300 and 600 K DFT's restoring work is over 1.25 times the harmonic one. The amplitudes' error is then one-sided, towards a smaller shift. Rows where it is over 1.5 times are marked as strained. At 600 K the most shortened contact, Mn–Br, closes from 2.76 to 1.80 Å.

Fröhlich's coupling constant is 8.0 for holes and 12.0 for electrons, from the masses at the very edges and summed over all polar phonons (thermally averaged masses and one effective phonon, as used for mobility, give other values). The longer polar waves are taken only to lowest order, which no bar covers.

The longer polar waves' part is for a free electron and a free hole, and would be smaller for a bound pair. Its bar is from halving and doubling the masses. They come from a run without a U that started from parallel spins, so this state's own may lie outside that range.

The expansion by zero-point motion is left out.

### Wall time and hardware

Phonons by finite displacements in PET-MAD, supercells of 66 and 22 atoms: 43 s of wall time on 16 virtual x86-64 CPUs (AMD EPYC), loading included

## Molecular dynamics of K5Mn5Se3Br9, polymorph F1

Classical molecular dynamics in a learned interatomic potential, by velocity Verlet with stochastic rescaling of the velocities and of the cell, which sample the constant-temperature, constant-pressure ensemble. It asks whether the structure survives heat, where it melts, and how its atoms move. The nuclei are classical, which overstates the heat capacity and the expansion of light or stiffly bound atoms near room temperature, and understates their motion. The potential has no explicit electrons or spins. The runs last tens of picoseconds in small boxes, so surviving them shows that nothing happens quickly, and says nothing of slow decomposition.

Polymorph F1 has several orderings. Only F1-1 was run, and it stands for orderings that have 100% of the weight at 300 K. No run is long enough for the orderings to come to equilibrium, so each keeps the one that it began with unless atoms are seen to move.

### The box

Relaxed again in the learned potential, the cell has 22 atoms, with a = 4.154, b = 11.061 and c = 15.066 Å, α = 106.5°, β = 90.0° and γ = 100.8°. Its volume is 29.592 Å³ per atom, 0.1% less than in r²SCAN+rVV10. This is the smallest cell with its shortest edges, and all directions below refer to it.

| Atom | Element | x | y | z |
| --- | --- | --- | --- | --- |
| 1 | K | 0.8331 | 0.6663 | 0.6524 |
| 2 | K | 0.7642 | 0.5284 | 0.9259 |
| 3 | K | 0.6075 | 0.2151 | 0.4208 |
| 4 | K | 0.3789 | 0.7578 | 0.2070 |
| 5 | K | 0.5421 | 0.0843 | 0.7108 |
| 6 | Mn | 0.6798 | 0.3596 | 0.1862 |
| 7 | Mn | 0.9505 | 0.9011 | 0.4749 |
| 8 | Mn | 0.2949 | 0.5898 | 0.4041 |
| 9 | Mn | 0.4514 | 0.9027 | 0.9480 |
| 10 | Mn | 0.1047 | 0.2094 | 0.9622 |
| 11 | Se | 0.4057 | 0.8113 | 0.5310 |
| 12 | Se | 0.7927 | 0.5853 | 0.3055 |
| 13 | Se | 0.5752 | 0.1505 | 0.0350 |
| 14 | Br | 0.3365 | 0.6731 | 0.8259 |
| 15 | Br | 0.9808 | 0.9615 | 0.3245 |
| 16 | Br | 0.1516 | 0.3031 | 0.8263 |
| 17 | Br | 0.1336 | 0.2672 | 0.2572 |
| 18 | Br | 0.9784 | 0.9568 | 0.8322 |
| 19 | Br | 0.2292 | 0.4584 | 0.0811 |
| 20 | Br | 0.2284 | 0.4569 | 0.5196 |
| 21 | Br | 0.9181 | 0.8361 | 0.0447 |
| 22 | Br | 0.0701 | 0.1402 | 0.5695 |

It was repeated 4×2×2 times, which gives 352 atoms and a box 16.3 Å wide at its narrowest. The time step was 3 fs, set by the lightest atom.

### Heating until it flows

Three independent runs began at 100 K and were heated at 20 K/ps at zero pressure, with the cell free to change size and shape. The first run's table has every element. Each row is a mean over 2 ps. An element's order is the projection of its 20 strongest Bragg amplitudes on those of the crystal at rest, Re Σ F(hkl) F₀(hkl)* / Σ |F₀(hkl)|². Vibration lowers it gently, and melting takes it to 0. Its move is the mean squared shift, in Å², of its atoms' mean positions since two rows before. The order counts as lost from where its mean over the atoms stays under 0.25, which sliding layers or turning groups can bring about too. The box flows from where every element's move stays over 1.5 Å².

| T (K) | Enthalpy (meV/atom) | V (Å³/atom) | K order | Mn order | Se order | Br order | Mean order | K move | Mn move | Se move | Br move |
| --- | --- | --- | --- | --- | --- | --- | --- | --- | --- | --- | --- |
| 120 | 0.0 | 30.003 | 0.97 | 0.98 | 0.98 | 0.96 | 0.97 | 0.00 | 0.00 | 0.00 | 0.00 |
| 160 | 9.7 | 30.028 | 0.96 | 0.97 | 0.98 | 0.96 | 0.96 | 0.00 | 0.00 | 0.00 | 0.00 |
| 199 | 18.0 | 30.084 | 0.96 | 0.97 | 0.98 | 0.95 | 0.96 | 0.00 | 0.00 | 0.00 | 0.00 |
| 239 | 29.8 | 30.270 | 0.94 | 0.96 | 0.97 | 0.94 | 0.95 | 0.00 | 0.00 | 0.00 | 0.00 |
| 279 | 41.9 | 30.289 | 0.93 | 0.95 | 0.97 | 0.93 | 0.94 | 0.00 | 0.00 | 0.00 | 0.00 |
| 319 | 51.6 | 30.537 | 0.92 | 0.94 | 0.96 | 0.91 | 0.92 | 0.00 | 0.00 | 0.00 | 0.00 |
| 358 | 61.6 | 30.734 | 0.91 | 0.94 | 0.95 | 0.89 | 0.91 | 0.00 | 0.00 | 0.00 | 0.00 |
| 398 | 78.8 | 30.867 | 0.88 | 0.93 | 0.94 | 0.88 | 0.90 | 0.01 | 0.00 | 0.00 | 0.01 |
| 438 | 84.6 | 30.872 | 0.88 | 0.92 | 0.94 | 0.87 | 0.90 | 0.01 | 0.01 | 0.00 | 0.01 |
| 478 | 98.6 | 30.976 | 0.88 | 0.92 | 0.93 | 0.87 | 0.89 | 0.01 | 0.01 | 0.00 | 0.01 |
| 518 | 105.6 | 30.943 | 0.86 | 0.90 | 0.92 | 0.85 | 0.87 | 0.01 | 0.01 | 0.01 | 0.01 |
| 557 | 119.3 | 31.156 | 0.84 | 0.90 | 0.92 | 0.83 | 0.86 | 0.01 | 0.01 | 0.01 | 0.01 |
| 597 | 126.4 | 31.175 | 0.82 | 0.89 | 0.91 | 0.82 | 0.85 | 0.12 | 0.01 | 0.01 | 0.01 |
| 637 | 139.4 | 31.517 | 0.80 | 0.87 | 0.90 | 0.80 | 0.83 | 0.04 | 0.02 | 0.01 | 0.02 |
| 677 | 155.5 | 31.738 | 0.78 | 0.86 | 0.87 | 0.76 | 0.80 | 0.17 | 0.02 | 0.02 | 0.02 |
| 716 | 169.0 | 31.679 | 0.76 | 0.85 | 0.87 | 0.76 | 0.79 | 0.18 | 0.04 | 0.02 | 0.03 |
| 756 | 178.3 | 32.074 | 0.71 | 0.84 | 0.85 | 0.72 | 0.76 | 0.31 | 0.06 | 0.05 | 0.06 |
| 796 | 185.1 | 32.083 | 0.72 | 0.83 | 0.86 | 0.72 | 0.76 | 0.11 | 0.03 | 0.02 | 0.03 |
| 836 | 203.5 | 32.160 | 0.71 | 0.81 | 0.84 | 0.70 | 0.75 | 0.37 | 0.05 | 0.03 | 0.06 |
| 876 | 217.7 | 32.751 | 0.64 | 0.81 | 0.81 | 0.69 | 0.72 | 0.54 | 0.09 | 0.07 | 0.07 |
| 915 | 232.7 | 32.971 | 0.56 | 0.78 | 0.81 | 0.63 | 0.67 | 1.18 | 0.11 | 0.07 | 0.10 |
| 955 | 245.1 | 33.319 | 0.52 | 0.70 | 0.72 | 0.55 | 0.60 | 0.88 | 0.47 | 0.39 | 0.40 |
| 995 | 270.5 | 34.252 | 0.47 | 0.68 | 0.67 | 0.51 | 0.56 | 1.86 | 0.74 | 0.32 | 0.73 |
| 1035 | 289.1 | 34.600 | 0.42 | 0.65 | 0.65 | 0.46 | 0.52 | 2.37 | 0.64 | 0.26 | 0.87 |
| 1074 | 295.1 | 34.614 | 0.31 | 0.59 | 0.59 | 0.39 | 0.45 | 1.68 | 0.48 | 0.26 | 0.91 |
| 1114 | 309.2 | 34.730 | 0.30 | 0.50 | 0.53 | 0.31 | 0.38 | 1.92 | 0.69 | 0.44 | 1.28 |
| 1154 | 342.1 | 35.528 | 0.21 | 0.41 | 0.47 | 0.22 | 0.29 | 2.60 | 1.33 | 0.52 | 1.54 |
| 1194 | 358.8 | 36.559 | 0.09 | 0.25 | 0.29 | 0.10 | 0.16 | 5.14 | 1.95 | 1.08 | 1.85 |
| 1234 | 383.0 | 38.087 | 0.04 | 0.14 | 0.17 | 0.06 | 0.09 | 8.44 | 3.31 | 1.79 | 3.75 |
| 1273 | 396.4 | 38.392 | 0.02 | 0.09 | 0.12 | 0.03 | 0.05 | 10.28 | 4.22 | 2.54 | 6.07 |
| 1313 | 418.4 | 39.166 | 0.02 | 0.09 | 0.10 | 0.03 | 0.05 | 14.04 | 5.16 | 4.15 | 7.16 |
| 1353 | 431.1 | 40.231 | 0.02 | 0.12 | 0.12 | 0.03 | 0.06 | 16.65 | 5.26 | 4.41 | 8.05 |
| 1393 | 447.7 | 41.396 | 0.00 | 0.09 | 0.10 | -0.01 | 0.03 | 18.84 | 5.14 | 5.39 | 11.17 |

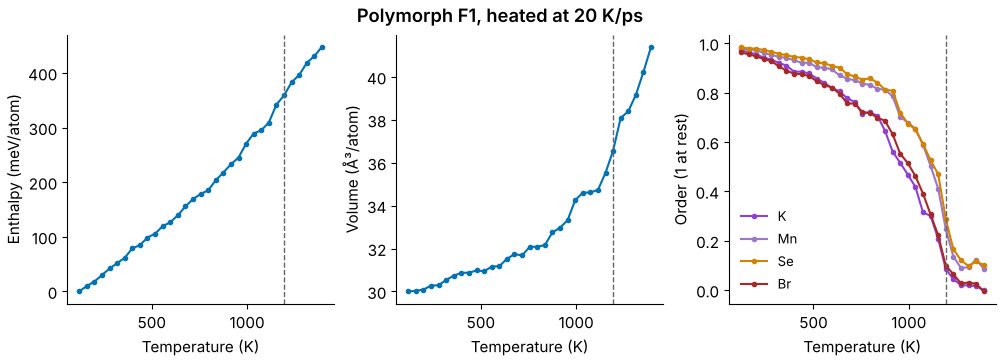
The enthalpy (from the first point), volume and each element's order as polymorph F1 is heated at 20 K/ps in the learned potential. The dashed line, at 1194 K, is where the order's mean over the atoms falls under 0.25 for good.

Heated at 20 K/ps, the crystal lost its order at about 1194 K, and all its atoms flowed from about 1234 K. A perfect crystal with no surface superheats at this rate, so it would melt below where it flowed.



### The crystal beside its own melt

A second copy of the box was melted, and cooled to 880 K. That melt and the crystal were each followed there for 8 ps at zero pressure. The enthalpy is from the crystal at rest. Errors are from five blocks, and are doubled, since blocks so short are correlated.

|  | Enthalpy (meV/atom) | V (Å³/atom) |
| --- | --- | --- |
| Crystal | 263.5 ± 4.7 | 33.361 ± 0.114 |
| Melt | 317.9 ± 5.6 | 37.734 ± 0.490 |

So the heat of melting at that temperature is 317.9 − 263.5 = 54 ± 7 meV per atom, and the volume changes by 37.734/33.361 − 1 = 13%. A melt that is thick at that temperature may not have had time to settle, which those errors leave out.

A surface takes away the barrier to melting, so such a melt was stacked on a slab of the crystal 42.6 Å thick, cut across the b axis where that leaves the least dipole. That gave 1056 atoms, 68.4 Å long, with two interfaces of 541 Å². Copies settled for 4 ps at each temperature and then ran for 40 ps at zero pressure. Melting takes up heat and freezing gives it out, so the enthalpy shows which side grows. The table has it in meV per atom, from the mean of each run's first three values.

| Time (ps) | 690 K | 780 K | 860 K | 950 K | 1040 K | 1120 K |
| --- | --- | --- | --- | --- | --- | --- |
| 1 | 3.2 | 1.3 | -4.4 | -2.6 | -0.9 | -1.3 |
| 3 | 0.3 | -0.1 | 1.9 | -1.5 | -0.2 | 0.0 |
| 5 | -3.5 | -1.2 | 2.5 | 4.0 | 1.2 | 1.2 |
| 7 | -3.5 | 1.7 | 0.4 | 6.0 | 1.3 | 9.0 |
| 9 | -1.9 | -0.2 | 0.2 | 9.0 | 5.8 | 19.9 |
| 11 | -0.9 | -3.6 | -0.2 | 3.2 | 5.9 | 27.9 |
| 13 | -1.5 | -2.1 | 0.5 | 4.4 | 8.1 | 26.5 |
| 15 | -2.2 | -2.2 | 3.0 | 8.1 | 5.7 | 28.9 |
| 17 | -1.5 | -3.0 | -5.7 | 9.6 | 4.1 | 27.6 |
| 19 | 2.4 | 0.5 | -5.9 | 10.3 | 11.7 | 39.5 |
| 21 | -1.0 | -2.3 | -3.9 | 7.9 | 16.7 | 34.7 |
| 23 | -6.0 | -2.1 | -1.8 | 10.7 | 13.9 | 34.2 |
| 25 | -4.3 | -4.5 | 0.4 | 15.6 | 17.0 | 34.8 |
| 27 | -0.4 | -2.2 | 0.0 | 17.4 | 22.5 | 31.2 |
| 29 | -0.3 | -1.9 | 1.4 | 20.6 | 24.7 | 35.0 |
| 31 | 0.1 | 6.5 | 1.0 | 12.6 | 23.1 | 30.0 |
| 33 | -2.6 | -0.3 | -1.1 | 23.3 | 26.2 | 28.3 |
| 35 | 0.1 | 0.4 | 0.7 | 23.1 | 26.5 | 27.4 |
| 37 | -1.1 | 3.9 | 0.4 | 23.4 | 30.0 | 30.1 |
| 39 | -4.3 | -2.0 | 4.8 | 24.4 | 25.4 | 35.0 |

The mean of the last three values, over the heat of melting of 54 meV per atom, is the run's rise, which is about the share of the box that melted between those times. It misses what melted sooner, so it can be small in a hot run whose slab has gone. Its error is from the scatter between successive values, taken 1.6 times since they are correlated. The table also gives the share of each element's atoms in the slab that ended within 1.5 Å of where they began, and the share of the melt's atoms within 0.7 Å of the crystal's lattice, carried on beyond its faces, at the start and at the end. A run melts if its rise is over 6% and over twice its error. If instead no element kept 30% of its places, its slab counts as gone, by melting while it settled, provided that a colder run melted. Otherwise it has only left its places, as sliding would do too. It grows if half the melt ends on the lattice, or if the enthalpy fell by 6% and the share on the lattice rose by 10 points, since a cold melt also gives out heat by relaxing.

| T (K) | Rise (%) | K kept (%) | Mn kept (%) | Se kept (%) | Br kept (%) | Melt on the lattice (%) | Verdict |
| --- | --- | --- | --- | --- | --- | --- | --- |
| 690 | -3 ± 4 | 69 | 86 | 93 | 84 | 2 to 3 | steady |
| 780 | 1 ± 6 | 57 | 86 | 93 | 81 | 3 to 3 | steady |
| 860 | 4 ± 5 | 47 | 74 | 76 | 72 | 1 to 3 | steady |
| 950 | 43 ± 7 | 11 | 38 | 40 | 25 | 2 to 1 | melts |
| 1040 | 50 ± 5 | 1 | 4 | 2 | 3 | 1 to 0 | melts |
| 1120 | 57 ± 8 | 2 | 1 | 3 | 0 | 1 to 2 | melts |

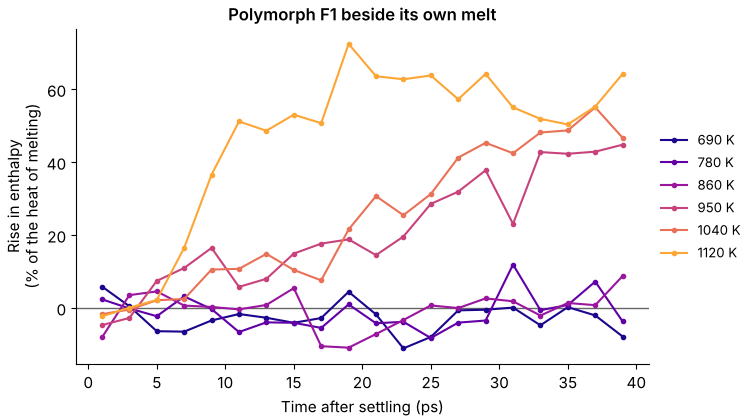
The enthalpy of a box of polymorph F1 and its melt against time, at 6 temperatures, from each run's start and as a share of the heat of melting. A rising line is melting, and a falling one is growth or a relaxing melt. A level line is a slab that neither melts nor grows, or one that has already gone.

Beside its own melt it melted from 950 K, and at 860 K did not clearly melt in 40 ps. It was never seen to grow, so the melting point may be well below 950 K, and below runs in which the slab stood. A complex crystal grows far more slowly than it melts, and a slab this thin can melt a little below the bulk. This is melting to a liquid of the same composition, and a real sample may first split into other compounds, which takes longer than any of these runs.

### Runs at fixed temperatures

Independent runs began from the crystal at rest. Each settled for 10 ps and was measured for 20 ps at zero pressure, and then ran for 20 ps in its mean cell with a weak thermostat, so that the vibrations are undisturbed. The temperatures were chosen from the runs above. The enthalpy is measured from the crystal at rest, and errors are from five blocks.

| T set (K) | T found (K) | Enthalpy (meV/atom) | V (Å³/atom) | a (Å) | b (Å) | c (Å) | α (°) | β (°) | γ (°) |
| --- | --- | --- | --- | --- | --- | --- | --- | --- | --- |
| 300 | 295 | 78.0 ± 0.6 | 30.415 ± 0.025 | 4.200 ± 0.005 | 11.157 ± 0.015 | 15.203 ± 0.026 | 106.66 ± 0.15 | 90.26 ± 0.12 | 100.76 ± 0.06 |
| 450 | 451 | 122.2 ± 1.0 | 31.123 ± 0.051 | 4.242 ± 0.006 | 11.213 ± 0.015 | 15.406 ± 0.029 | 107.74 ± 0.22 | 90.69 ± 0.21 | 100.43 ± 0.18 |
| 600 | 593 | 161.9 ± 1.2 | 31.490 ± 0.068 | 4.273 ± 0.005 | 11.253 ± 0.032 | 15.436 ± 0.021 | 107.64 ± 0.15 | 89.89 ± 0.19 | 101.11 ± 0.20 |
| 725 | 721 | 203.8 ± 1.6 | 32.428 ± 0.102 | 4.283 ± 0.007 | 11.391 ± 0.040 | 15.757 ± 0.019 | 108.73 ± 0.19 | 89.28 ± 0.20 | 101.06 ± 0.22 |
| 875 | 885 | 265.8 ± 2.7 | 33.554 ± 0.131 | 4.300 ± 0.015 | 11.496 ± 0.027 | 15.870 ± 0.053 | 106.49 ± 0.17 | 90.14 ± 0.27 | 100.54 ± 0.31 |

A run that is still changing shows a drift. These are successive tenths of each measured stretch, as the enthalpy in meV per atom and V in Å³ per atom.

| Tenth | 300 K | 450 K | 600 K | 725 K | 875 K |
| --- | --- | --- | --- | --- | --- |
| 1 | 77.1, 30.456 | 123.7, 31.129 | 161.1, 31.563 | 197.8, 31.988 | 275.7, 33.464 |
| 2 | 76.9, 30.314 | 125.7, 31.264 | 167.4, 31.756 | 197.9, 32.358 | 262.4, 33.463 |
| 3 | 78.7, 30.342 | 123.4, 31.317 | 165.1, 31.378 | 201.3, 32.358 | 256.2, 33.190 |
| 4 | 79.7, 30.564 | 123.4, 31.199 | 165.0, 31.517 | 207.2, 32.270 | 254.2, 33.344 |
| 5 | 79.4, 30.513 | 119.7, 31.086 | 159.6, 31.591 | 205.5, 32.760 | 265.8, 33.289 |
| 6 | 79.8, 30.454 | 118.9, 30.981 | 161.1, 31.642 | 206.1, 32.821 | 269.2, 33.379 |
| 7 | 79.3, 30.463 | 119.8, 30.924 | 157.5, 31.612 | 205.3, 32.422 | 271.1, 33.903 |
| 8 | 75.9, 30.220 | 120.6, 31.035 | 161.9, 31.292 | 202.3, 32.446 | 265.4, 34.032 |
| 9 | 75.7, 30.353 | 124.5, 31.223 | 158.2, 31.159 | 208.7, 32.284 | 268.3, 33.802 |
| 10 | 77.7, 30.472 | 122.2, 31.069 | 161.7, 31.393 | 205.6, 32.576 | 269.4, 33.678 |

Straight lines were put through the runs at 300, 450 and 600 K. They take the two coldest runs, and further ones for as long as the framework stands, no element diffuses and the relaxed frame stays within 3 meV per atom of the coldest's (below). A line's slope is Σ (T − T̄) y / Σ (T − T̄)², where T is the temperature found and Σ (T − T̄)² = 44435 K². With y = ln V, the volume's expansion is 5.201/44435 = 117 ± 19 × 10⁻⁶/K. The same for a, b and c gives 58 ± 6, 29 ± 10 and 52 ± 21 × 10⁻⁶/K. With y the enthalpy in meV, the heat capacity is 12503/44435 = 0.2814 meV/K per atom, or 3.27 ± 0.05 k. The errors are from the blocks' errors, or from the points' scatter about the line where that is larger. These are means over that range with classical nuclei, and a classical harmonic crystal has exactly 3 k.

### Whether it survives

The last frame of each run was relaxed at 0 K, cell and all. A crystal that only vibrated returns to its starting energy, one that gathered defects ends above it, and an end below it is a lower structure or distortion that this box can hold. The framework counts as standing if the order's mean over the atoms is over 0.2 and some element's is over 0.3.

| T (K) | K order | Mn order | Se order | Br order | Mean order | Relaxed energy (meV/atom) | Relaxed V (Å³/atom) | Atoms off their sites |
| --- | --- | --- | --- | --- | --- | --- | --- | --- |
| 300 | 0.92 | 0.95 | 0.96 | 0.91 | 0.93 | 0.0 | 29.593 | 0 |
| 450 | 0.88 | 0.92 | 0.94 | 0.87 | 0.89 | 0.5 | 29.640 | 1 K |
| 600 | 0.80 | 0.89 | 0.90 | 0.80 | 0.83 | 1.2 | 29.735 | 3 K |
| 725 | 0.66 | 0.84 | 0.85 | 0.72 | 0.75 | 4.7 | 29.891 | 10 K, 1 Mn |
| 875 | 0.45 | 0.67 | 0.68 | 0.50 | 0.55 | 15.7 | 30.341 | 19 K, 12 Mn, 7 Se, 23 Br |

The framework stood for 50 ps at 300, 450, 600, 725 and 875 K. Relaxed at 0 K, the last frame from 300 K returned to the starting structure. That from 875 K ended 15.7 meV per atom above the starting structure, with 61 atoms more than 0.7 Å from any starting site of their element, and 600 and 725 K gave a higher state too. That from 450 K ended level with the starting structure, with 1 atom more than 0.7 Å from any starting site of its element. K changed place at 875 K without travelling far, whether by hops, by groups that turn or by a part that slid. Most Mn atoms were at some time over 1 Å from their first site at 875 K, though no D was resolved. Wide swings, groups that turn or tilt, and a few hops can each do that. Br changed place at 875 K without travelling far, whether by hops, by groups that turn or by a part that slid.

### Thermal motion

The atoms' paths were followed over the last 40 ps of each run.

The mean squared displacement of K, in Å²:

| Time (ps) | 300 K | 450 K | 600 K | 725 K | 875 K |
| --- | --- | --- | --- | --- | --- |
| 0.05 | 0.045 | 0.067 | 0.089 | 0.110 | 0.134 |
| 0.10 | 0.137 | 0.205 | 0.272 | 0.341 | 0.419 |
| 0.15 | 0.200 | 0.309 | 0.413 | 0.533 | 0.674 |
| 0.26 | 0.199 | 0.336 | 0.473 | 0.672 | 0.940 |
| 0.46 | 0.189 | 0.334 | 0.480 | 0.761 | 1.220 |
| 0.77 | 0.169 | 0.299 | 0.445 | 0.784 | 1.415 |
| 1.33 | 0.168 | 0.304 | 0.453 | 0.828 | 1.675 |
| 2.29 | 0.171 | 0.303 | 0.467 | 0.939 | 1.953 |
| 3.98 | 0.167 | 0.300 | 0.472 | 1.091 | 2.337 |
| 6.02 | 0.176 | 0.311 | 0.486 | 1.179 | 2.842 |
| 8.01 | 0.166 | 0.313 | 0.502 | 1.292 | 3.319 |
| 10.00 | 0.166 | 0.309 | 0.544 | 1.365 | 3.656 |
| 11.98 | 0.171 | 0.312 | 0.541 | 1.411 | 4.018 |
| 13.97 | 0.168 | 0.307 | 0.565 | 1.441 | 4.262 |
| 16.01 | 0.163 | 0.315 | 0.584 | 1.429 | 4.509 |

The mean squared displacement of Mn, in Å²:

| Time (ps) | 300 K | 450 K | 600 K | 725 K | 875 K |
| --- | --- | --- | --- | --- | --- |
| 0.05 | 0.029 | 0.044 | 0.058 | 0.071 | 0.086 |
| 0.10 | 0.073 | 0.108 | 0.145 | 0.179 | 0.216 |
| 0.15 | 0.103 | 0.153 | 0.206 | 0.258 | 0.314 |
| 0.26 | 0.159 | 0.241 | 0.323 | 0.412 | 0.509 |
| 0.46 | 0.155 | 0.255 | 0.343 | 0.471 | 0.647 |
| 0.77 | 0.126 | 0.218 | 0.312 | 0.475 | 0.745 |
| 1.33 | 0.133 | 0.228 | 0.311 | 0.472 | 0.830 |
| 2.29 | 0.129 | 0.213 | 0.296 | 0.458 | 0.870 |
| 3.98 | 0.129 | 0.218 | 0.304 | 0.473 | 0.972 |
| 6.02 | 0.135 | 0.216 | 0.298 | 0.483 | 1.036 |
| 8.01 | 0.129 | 0.214 | 0.307 | 0.484 | 1.099 |
| 10.00 | 0.123 | 0.218 | 0.305 | 0.482 | 1.212 |
| 11.98 | 0.131 | 0.224 | 0.309 | 0.495 | 1.213 |
| 13.97 | 0.125 | 0.223 | 0.316 | 0.478 | 1.218 |
| 16.01 | 0.123 | 0.206 | 0.318 | 0.480 | 1.271 |

The mean squared displacement of Se, in Å²:

| Time (ps) | 300 K | 450 K | 600 K | 725 K | 875 K |
| --- | --- | --- | --- | --- | --- |
| 0.05 | 0.021 | 0.032 | 0.041 | 0.051 | 0.063 |
| 0.10 | 0.056 | 0.084 | 0.112 | 0.140 | 0.172 |
| 0.15 | 0.081 | 0.120 | 0.163 | 0.207 | 0.261 |
| 0.26 | 0.118 | 0.175 | 0.241 | 0.313 | 0.404 |
| 0.46 | 0.123 | 0.195 | 0.272 | 0.378 | 0.530 |
| 0.77 | 0.102 | 0.167 | 0.243 | 0.376 | 0.589 |
| 1.33 | 0.102 | 0.170 | 0.238 | 0.362 | 0.641 |
| 2.29 | 0.100 | 0.154 | 0.221 | 0.343 | 0.637 |
| 3.98 | 0.101 | 0.162 | 0.233 | 0.362 | 0.685 |
| 6.02 | 0.106 | 0.159 | 0.223 | 0.353 | 0.700 |
| 8.01 | 0.100 | 0.156 | 0.228 | 0.371 | 0.720 |
| 10.00 | 0.096 | 0.172 | 0.234 | 0.380 | 0.731 |
| 11.98 | 0.107 | 0.167 | 0.231 | 0.380 | 0.730 |
| 13.97 | 0.094 | 0.168 | 0.240 | 0.365 | 0.726 |
| 16.01 | 0.094 | 0.154 | 0.245 | 0.340 | 0.743 |

The mean squared displacement of Br, in Å²:

| Time (ps) | 300 K | 450 K | 600 K | 725 K | 875 K |
| --- | --- | --- | --- | --- | --- |
| 0.05 | 0.023 | 0.034 | 0.045 | 0.055 | 0.067 |
| 0.10 | 0.073 | 0.109 | 0.145 | 0.180 | 0.222 |
| 0.15 | 0.123 | 0.184 | 0.248 | 0.312 | 0.393 |
| 0.26 | 0.175 | 0.272 | 0.371 | 0.491 | 0.659 |
| 0.46 | 0.161 | 0.274 | 0.385 | 0.567 | 0.866 |
| 0.77 | 0.137 | 0.234 | 0.339 | 0.549 | 0.965 |
| 1.33 | 0.139 | 0.240 | 0.332 | 0.527 | 1.051 |
| 2.29 | 0.136 | 0.226 | 0.324 | 0.523 | 1.137 |
| 3.98 | 0.137 | 0.230 | 0.326 | 0.535 | 1.269 |
| 6.02 | 0.143 | 0.230 | 0.324 | 0.533 | 1.400 |
| 8.01 | 0.137 | 0.229 | 0.322 | 0.538 | 1.545 |
| 10.00 | 0.133 | 0.236 | 0.334 | 0.535 | 1.611 |
| 11.98 | 0.137 | 0.237 | 0.334 | 0.558 | 1.634 |
| 13.97 | 0.137 | 0.244 | 0.333 | 0.526 | 1.635 |
| 16.01 | 0.132 | 0.227 | 0.336 | 0.539 | 1.689 |

U is the variance of an atom's position along one direction, for the atoms that kept to one site, with their mean position over each picosecond within 1 Å of it, and B = 8π²U is the thermal factor that diffraction would measure. Their errors are from the scatter among copies of one site, and from how far the run was off its temperature, and are doubled, since the copies don't move independently. The counts and the furthest move compare an atom's mean position in the last picosecond with that in the first, so they leave out vibration and fast turning. D is a sixth of the slope of the mean squared displacement, between a tenth and four tenths of the run. It is resolved if it's over three times its error, from resampling the atoms, and ten atoms went beyond 2 Å, or if it's over twice its error and five went beyond 6 Å. The element then diffuses if two went beyond 6 Å, and otherwise D is an upper limit. Short of that, it changes place if any atom went beyond 2 Å, and strays if over a quarter of its atoms didn't keep to one site. Otherwise it vibrates, off its site if half its atoms ended over 0.5 Å from any.

| T (K) | Element | Atoms | Kept one site | Median from a site (Å) | U (Å²) | B (Å²) | Over 2 Å | Over 6 Å | Furthest (Å) | D (cm²/s) | Verdict |
| --- | --- | --- | --- | --- | --- | --- | --- | --- | --- | --- | --- |
| 300 | K | 80 | 80 | 0.06 | 0.0284 ± 0.0010 | 2.24 ± 0.08 | 0 | 0 | 0.2 | not resolved | vibrates |
| 300 | Mn | 80 | 80 | 0.06 | 0.0215 ± 0.0007 | 1.70 ± 0.06 | 0 | 0 | 0.3 | not resolved | vibrates |
| 300 | Se | 48 | 48 | 0.07 | 0.0167 ± 0.0006 | 1.32 ± 0.05 | 0 | 0 | 0.1 | not resolved | vibrates |
| 300 | Br | 144 | 144 | 0.07 | 0.0228 ± 0.0007 | 1.80 ± 0.06 | 0 | 0 | 0.2 | not resolved | vibrates |
| 450 | K | 80 | 77 | 0.10 | 0.0487 ± 0.0009 | 3.84 ± 0.07 | 1 | 0 | 2.7 | not resolved | changes place |
| 450 | Mn | 80 | 80 | 0.11 | 0.0362 ± 0.0006 | 2.86 ± 0.04 | 0 | 0 | 0.5 | not resolved | vibrates |
| 450 | Se | 48 | 48 | 0.13 | 0.0271 ± 0.0006 | 2.14 ± 0.05 | 0 | 0 | 0.3 | not resolved | vibrates |
| 450 | Br | 144 | 144 | 0.11 | 0.0386 ± 0.0004 | 3.05 ± 0.04 | 0 | 0 | 0.5 | not resolved | vibrates |
| 600 | K | 80 | 70 | 0.14 | 0.0697 ± 0.0021 | 5.50 ± 0.17 | 3 | 0 | 2.8 | not resolved | changes place |
| 600 | Mn | 80 | 80 | 0.13 | 0.0510 ± 0.0015 | 4.03 ± 0.12 | 0 | 0 | 0.5 | not resolved | vibrates |
| 600 | Se | 48 | 48 | 0.14 | 0.0388 ± 0.0013 | 3.06 ± 0.10 | 0 | 0 | 0.4 | not resolved | vibrates |
| 600 | Br | 144 | 144 | 0.13 | 0.0551 ± 0.0015 | 4.35 ± 0.12 | 0 | 0 | 0.5 | not resolved | vibrates |
| 725 | K | 80 | 51 | 0.30 | 0.1064 ± 0.0030 | 8.40 ± 0.24 | 8 | 0 | 3.3 | not resolved | changes place |
| 725 | Mn | 80 | 74 | 0.22 | 0.0791 ± 0.0022 | 6.25 ± 0.17 | 0 | 0 | 0.9 | not resolved | vibrates |
| 725 | Se | 48 | 47 | 0.20 | 0.0599 ± 0.0016 | 4.73 ± 0.13 | 0 | 0 | 0.4 | not resolved | vibrates |
| 725 | Br | 144 | 143 | 0.26 | 0.0887 ± 0.0018 | 7.01 ± 0.14 | 0 | 0 | 1.0 | not resolved | vibrates |
| 875 | K | 80 | 19 | 0.49 | 0.1736 ± 0.0086 | 13.71 ± 0.68 | 19 | 1 | 7.6 | at most 2.99e-6 ± 6.65e-7 | changes place |
| 875 | Mn | 80 | 36 | 0.43 | 0.1060 ± 0.0048 | 8.37 ± 0.38 | 5 | 0 | 5.1 | not resolved | changes place |
| 875 | Se | 48 | 29 | 0.46 | 0.0880 ± 0.0055 | 6.95 ± 0.43 | 0 | 0 | 1.8 | not resolved | strays |
| 875 | Br | 144 | 68 | 0.48 | 0.1273 ± 0.0037 | 10.05 ± 0.29 | 22 | 0 | 5.4 | at most 5.42e-7 ± 1.52e-7 | changes place |

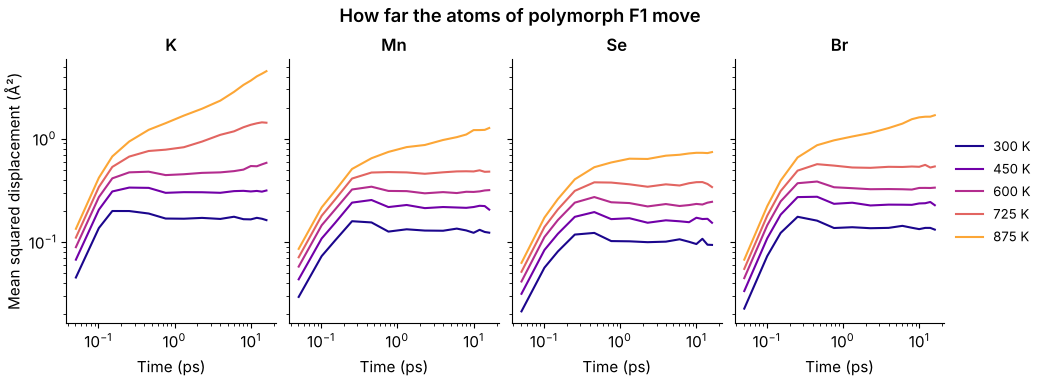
Each element's mean squared displacement against time in polymorph F1, with no defects put in. A level line is bounded motion, such as vibration or a group's turning, and one that keeps rising is hopping, diffusion or the sliding of layers or chains.

### Radial distributions

g(r) is the density of one element's atoms at a distance r from another's, over their mean density. It was gathered in the mean cell in steps of 0.05 Å, and is printed in steps of 0.1 Å from the first that isn't empty.

At 300 K:

| r (Å) | K–K | K–Mn | K–Se | K–Br | Mn–Mn | Mn–Se | Mn–Br | Se–Se | Se–Br | Br–Br |
| --- | --- | --- | --- | --- | --- | --- | --- | --- | --- | --- |
| 2.25 | 0 | 0 | 0 | 0 | 0 | 0.01 | 0 | 0 | 0 | 0 |
| 2.35 | 0 | 0 | 0 | 0 | 0 | 0.49 | 0.07 | 0 | 0 | 0 |
| 2.45 | 0 | 0 | 0 | 0 | 0 | 10.01 | 1.74 | 0 | 0 | 0 |
| 2.55 | 0 | 0 | 0 | 0 | 0 | 22.68 | 5.17 | 0 | 0 | 0 |
| 2.65 | 0 | 0 | 0 | 0 | 0 | 13.70 | 5.34 | 0 | 0 | 0 |
| 2.75 | 0 | 0 | 0 | 0 | 0 | 4.53 | 3.83 | 0 | 0 | 0 |
| 2.85 | 0 | 0 | 0 | 0.08 | 0 | 1.21 | 2.68 | 0 | 0 | 0 |
| 2.95 | 0 | 0 | 0.02 | 0.63 | 0 | 0.40 | 1.86 | 0 | 0 | 0 |
| 3.05 | 0 | 0 | 0.14 | 2.51 | 0 | 0.16 | 1.18 | 0 | 0 | 0 |
| 3.15 | 0 | 0 | 0.80 | 5.28 | 0 | 0.12 | 0.67 | 0 | 0 | 0 |
| 3.25 | 0 | 0 | 1.84 | 6.88 | 0 | 0.15 | 0.52 | 0 | 0 | 0 |
| 3.35 | 0 | 0 | 2.64 | 6.27 | 0.01 | 0.21 | 0.35 | 0 | 0.01 | 0.05 |
| 3.45 | 0 | 0.01 | 3.13 | 4.73 | 0.14 | 0.28 | 0.28 | 0 | 0.07 | 0.35 |
| 3.55 | 0 | 0.06 | 2.53 | 3.02 | 0.48 | 0.36 | 0.24 | 0 | 0.41 | 1.01 |
| 3.65 | 0.04 | 0.12 | 1.79 | 1.78 | 1.43 | 0.40 | 0.18 | 0 | 1.55 | 2.03 |
| 3.75 | 0.16 | 0.34 | 1.02 | 0.89 | 2.77 | 0.40 | 0.13 | 0.21 | 3.13 | 2.84 |
| 3.85 | 0.44 | 0.75 | 0.47 | 0.43 | 4.56 | 0.28 | 0.10 | 0.83 | 4.46 | 3.13 |
| 3.95 | 1.11 | 1.46 | 0.20 | 0.21 | 5.60 | 0.26 | 0.08 | 3.30 | 4.22 | 2.69 |
| 4.05 | 1.89 | 2.36 | 0.10 | 0.07 | 5.77 | 0.10 | 0.08 | 6.34 | 3.28 | 2.26 |
| 4.15 | 2.50 | 3.02 | 0.08 | 0.02 | 5.42 | 0.04 | 0.12 | 8.64 | 2.38 | 2.03 |
| 4.25 | 2.50 | 3.51 | 0.12 | 0.01 | 4.08 | 0.02 | 0.17 | 8.75 | 1.79 | 1.62 |
| 4.35 | 2.14 | 3.39 | 0.22 | 0 | 2.29 | 0.02 | 0.24 | 4.31 | 1.78 | 1.20 |
| 4.45 | 1.48 | 3.05 | 0.43 | 0 | 0.97 | 0.05 | 0.31 | 1.35 | 1.66 | 0.75 |
| 4.55 | 1.35 | 2.44 | 0.66 | 0 | 0.33 | 0.21 | 0.45 | 0.24 | 1.23 | 0.61 |
| 4.65 | 1.73 | 2.09 | 0.93 | 0.01 | 0.08 | 0.51 | 0.75 | 0.03 | 0.64 | 0.52 |
| 4.75 | 2.05 | 1.82 | 1.21 | 0.02 | 0.02 | 1.30 | 1.06 | 0.01 | 0.42 | 0.53 |
| 4.85 | 2.25 | 1.38 | 1.27 | 0.06 | 0.03 | 2.26 | 1.40 | 0.04 | 0.42 | 0.54 |
| 4.95 | 2.41 | 1.03 | 1.25 | 0.14 | 0.14 | 2.63 | 1.58 | 0.12 | 0.44 | 0.53 |
| 5.05 | 1.98 | 0.73 | 1.13 | 0.26 | 0.23 | 2.22 | 1.45 | 0.40 | 0.44 | 0.49 |
| 5.15 | 1.52 | 0.42 | 0.97 | 0.40 | 0.38 | 1.49 | 1.33 | 0.77 | 0.47 | 0.43 |
| 5.25 | 1.07 | 0.21 | 0.91 | 0.59 | 0.37 | 0.79 | 1.05 | 1.14 | 0.48 | 0.65 |
| 5.35 | 0.65 | 0.14 | 0.94 | 0.71 | 0.23 | 0.45 | 0.99 | 0.99 | 0.44 | 0.83 |
| 5.45 | 0.35 | 0.13 | 0.98 | 0.82 | 0.12 | 0.48 | 1.07 | 0.53 | 0.43 | 1.24 |
| 5.55 | 0.15 | 0.21 | 0.92 | 0.82 | 0.05 | 0.57 | 1.19 | 0.20 | 0.53 | 1.57 |
| 5.65 | 0.08 | 0.42 | 0.80 | 0.86 | 0.04 | 0.56 | 1.21 | 0.05 | 0.70 | 1.79 |
| 5.75 | 0.03 | 0.65 | 0.69 | 0.85 | 0.04 | 0.51 | 1.28 | 0.02 | 0.74 | 1.71 |
| 5.85 | 0.03 | 0.86 | 0.56 | 0.89 | 0.04 | 0.54 | 1.37 | 0 | 0.71 | 1.47 |
| 5.95 | 0.05 | 1.03 | 0.48 | 0.96 | 0.08 | 0.55 | 1.43 | 0 | 0.59 | 1.20 |

At 450 K:

| r (Å) | K–K | K–Mn | K–Se | K–Br | Mn–Mn | Mn–Se | Mn–Br | Se–Se | Se–Br | Br–Br |
| --- | --- | --- | --- | --- | --- | --- | --- | --- | --- | --- |
| 2.25 | 0 | 0 | 0 | 0 | 0 | 0.03 | 0.01 | 0 | 0 | 0 |
| 2.35 | 0 | 0 | 0 | 0 | 0 | 1.38 | 0.23 | 0 | 0 | 0 |
| 2.45 | 0 | 0 | 0 | 0 | 0 | 10.58 | 2.06 | 0 | 0 | 0 |
| 2.55 | 0 | 0 | 0 | 0 | 0 | 20.06 | 4.86 | 0 | 0 | 0 |
| 2.65 | 0 | 0 | 0 | 0 | 0 | 14.03 | 5.22 | 0 | 0 | 0 |
| 2.75 | 0 | 0 | 0 | 0.01 | 0 | 5.43 | 3.81 | 0 | 0 | 0 |
| 2.85 | 0 | 0 | 0.01 | 0.16 | 0 | 1.85 | 2.41 | 0 | 0 | 0 |
| 2.95 | 0 | 0 | 0.03 | 1.00 | 0 | 0.65 | 1.77 | 0 | 0 | 0 |
| 3.05 | 0 | 0 | 0.27 | 2.94 | 0 | 0.27 | 1.07 | 0 | 0 | 0 |
| 3.15 | 0 | 0 | 0.87 | 4.94 | 0 | 0.21 | 0.85 | 0 | 0 | 0 |
| 3.25 | 0 | 0.01 | 1.66 | 5.82 | 0.02 | 0.19 | 0.57 | 0 | 0 | 0.01 |
| 3.35 | 0 | 0.01 | 2.29 | 5.38 | 0.09 | 0.24 | 0.44 | 0 | 0.03 | 0.12 |
| 3.45 | 0 | 0.04 | 2.42 | 4.33 | 0.30 | 0.24 | 0.37 | 0 | 0.13 | 0.43 |
| 3.55 | 0.02 | 0.09 | 2.30 | 3.11 | 0.71 | 0.31 | 0.30 | 0.01 | 0.72 | 1.08 |
| 3.65 | 0.07 | 0.21 | 1.73 | 2.13 | 1.57 | 0.37 | 0.24 | 0.07 | 1.69 | 1.86 |
| 3.75 | 0.23 | 0.42 | 1.20 | 1.33 | 2.85 | 0.35 | 0.21 | 0.44 | 2.97 | 2.46 |
| 3.85 | 0.51 | 0.82 | 0.76 | 0.82 | 4.00 | 0.27 | 0.14 | 1.26 | 3.92 | 2.68 |
| 3.95 | 1.05 | 1.39 | 0.48 | 0.51 | 4.91 | 0.22 | 0.12 | 3.20 | 3.84 | 2.52 |
| 4.05 | 1.50 | 1.89 | 0.34 | 0.25 | 5.26 | 0.12 | 0.11 | 5.60 | 3.32 | 2.33 |
| 4.15 | 2.00 | 2.65 | 0.25 | 0.14 | 4.88 | 0.07 | 0.13 | 7.19 | 2.70 | 1.99 |
| 4.25 | 2.17 | 3.04 | 0.28 | 0.09 | 3.94 | 0.05 | 0.17 | 7.72 | 2.09 | 1.71 |
| 4.35 | 2.17 | 3.18 | 0.31 | 0.03 | 2.90 | 0.06 | 0.24 | 5.25 | 1.84 | 1.39 |
| 4.45 | 2.08 | 2.98 | 0.44 | 0.03 | 1.69 | 0.13 | 0.33 | 2.50 | 1.58 | 1.04 |
| 4.55 | 1.79 | 2.59 | 0.62 | 0.02 | 0.74 | 0.31 | 0.54 | 1.05 | 1.25 | 0.76 |
| 4.65 | 1.91 | 2.25 | 0.88 | 0.03 | 0.35 | 0.64 | 0.72 | 0.16 | 0.82 | 0.63 |
| 4.75 | 1.94 | 1.90 | 0.98 | 0.06 | 0.15 | 1.09 | 0.92 | 0.05 | 0.52 | 0.51 |
| 4.85 | 2.16 | 1.47 | 1.07 | 0.10 | 0.14 | 1.77 | 1.21 | 0.14 | 0.39 | 0.50 |
| 4.95 | 2.03 | 1.13 | 1.16 | 0.16 | 0.25 | 2.21 | 1.40 | 0.28 | 0.41 | 0.49 |
| 5.05 | 1.93 | 0.83 | 1.13 | 0.27 | 0.28 | 2.08 | 1.49 | 0.63 | 0.43 | 0.46 |
| 5.15 | 1.48 | 0.63 | 1.00 | 0.38 | 0.30 | 1.64 | 1.37 | 0.79 | 0.42 | 0.50 |
| 5.25 | 1.15 | 0.41 | 1.04 | 0.51 | 0.28 | 1.19 | 1.26 | 0.93 | 0.44 | 0.66 |
| 5.35 | 0.79 | 0.27 | 0.88 | 0.59 | 0.18 | 0.74 | 1.12 | 0.63 | 0.42 | 0.82 |
| 5.45 | 0.53 | 0.26 | 0.89 | 0.74 | 0.14 | 0.62 | 1.14 | 0.60 | 0.41 | 1.13 |
| 5.55 | 0.34 | 0.30 | 0.80 | 0.75 | 0.07 | 0.60 | 1.13 | 0.22 | 0.46 | 1.37 |
| 5.65 | 0.17 | 0.41 | 0.77 | 0.81 | 0.06 | 0.60 | 1.14 | 0.10 | 0.57 | 1.59 |
| 5.75 | 0.13 | 0.62 | 0.71 | 0.83 | 0.07 | 0.60 | 1.18 | 0.04 | 0.61 | 1.60 |
| 5.85 | 0.10 | 0.80 | 0.66 | 0.91 | 0.08 | 0.58 | 1.28 | 0.03 | 0.71 | 1.54 |
| 5.95 | 0.13 | 0.91 | 0.62 | 0.93 | 0.10 | 0.56 | 1.33 | 0 | 0.68 | 1.41 |

At 600 K:

| r (Å) | K–K | K–Mn | K–Se | K–Br | Mn–Mn | Mn–Se | Mn–Br | Se–Se | Se–Br | Br–Br |
| --- | --- | --- | --- | --- | --- | --- | --- | --- | --- | --- |
| 2.25 | 0 | 0 | 0 | 0 | 0 | 0.07 | 0.01 | 0 | 0 | 0 |
| 2.35 | 0 | 0 | 0 | 0 | 0 | 1.85 | 0.44 | 0 | 0 | 0 |
| 2.45 | 0 | 0 | 0 | 0 | 0 | 11.57 | 2.36 | 0 | 0 | 0 |
| 2.55 | 0 | 0 | 0 | 0 | 0 | 18.13 | 4.85 | 0 | 0 | 0 |
| 2.65 | 0 | 0 | 0 | 0 | 0 | 13.18 | 4.85 | 0 | 0 | 0 |
| 2.75 | 0 | 0 | 0 | 0.05 | 0 | 6.16 | 3.69 | 0 | 0 | 0 |
| 2.85 | 0 | 0 | 0.01 | 0.39 | 0 | 2.14 | 2.33 | 0 | 0 | 0 |
| 2.95 | 0 | 0 | 0.08 | 1.48 | 0 | 0.88 | 1.58 | 0 | 0 | 0 |
| 3.05 | 0 | 0 | 0.45 | 3.26 | 0.01 | 0.48 | 1.20 | 0 | 0 | 0 |
| 3.15 | 0 | 0 | 0.87 | 4.62 | 0.02 | 0.33 | 0.67 | 0 | 0 | 0.01 |
| 3.25 | 0 | 0.02 | 1.82 | 5.19 | 0.08 | 0.24 | 0.66 | 0 | 0.01 | 0.04 |
| 3.35 | 0 | 0.02 | 1.98 | 4.80 | 0.18 | 0.23 | 0.49 | 0 | 0.08 | 0.20 |
| 3.45 | 0.02 | 0.07 | 2.03 | 4.01 | 0.48 | 0.31 | 0.38 | 0 | 0.30 | 0.57 |
| 3.55 | 0.05 | 0.14 | 1.84 | 3.10 | 1.00 | 0.38 | 0.35 | 0.11 | 0.88 | 1.14 |
| 3.65 | 0.15 | 0.31 | 1.51 | 2.14 | 1.80 | 0.32 | 0.30 | 0.21 | 1.74 | 1.80 |
| 3.75 | 0.28 | 0.57 | 1.26 | 1.45 | 2.53 | 0.25 | 0.23 | 0.64 | 2.74 | 2.29 |
| 3.85 | 0.51 | 0.96 | 0.91 | 1.00 | 3.51 | 0.25 | 0.19 | 1.64 | 3.28 | 2.43 |
| 3.95 | 0.90 | 1.46 | 0.69 | 0.67 | 4.55 | 0.20 | 0.16 | 2.89 | 3.65 | 2.48 |
| 4.05 | 1.35 | 2.09 | 0.53 | 0.44 | 4.50 | 0.18 | 0.19 | 5.05 | 3.41 | 2.22 |
| 4.15 | 1.80 | 2.36 | 0.42 | 0.27 | 4.64 | 0.12 | 0.16 | 6.34 | 2.76 | 1.94 |
| 4.25 | 1.90 | 2.75 | 0.44 | 0.17 | 3.93 | 0.08 | 0.22 | 6.32 | 2.31 | 1.60 |
| 4.35 | 2.15 | 2.85 | 0.43 | 0.10 | 2.94 | 0.08 | 0.27 | 5.37 | 2.07 | 1.36 |
| 4.45 | 2.04 | 2.87 | 0.56 | 0.08 | 2.06 | 0.18 | 0.41 | 3.49 | 1.60 | 1.11 |
| 4.55 | 2.09 | 2.45 | 0.74 | 0.06 | 1.19 | 0.31 | 0.50 | 1.75 | 1.21 | 0.92 |
| 4.65 | 1.88 | 2.22 | 0.75 | 0.06 | 0.55 | 0.72 | 0.70 | 0.62 | 0.87 | 0.75 |
| 4.75 | 1.89 | 1.80 | 0.98 | 0.09 | 0.35 | 1.05 | 0.87 | 0.16 | 0.62 | 0.61 |
| 4.85 | 1.89 | 1.48 | 1.00 | 0.13 | 0.21 | 1.51 | 1.14 | 0.20 | 0.45 | 0.57 |
| 4.95 | 1.83 | 1.16 | 1.03 | 0.18 | 0.25 | 1.77 | 1.23 | 0.25 | 0.42 | 0.50 |
| 5.05 | 1.65 | 0.93 | 0.99 | 0.26 | 0.24 | 1.77 | 1.30 | 0.59 | 0.39 | 0.54 |
| 5.15 | 1.57 | 0.72 | 0.94 | 0.36 | 0.28 | 1.68 | 1.34 | 0.77 | 0.46 | 0.59 |
| 5.25 | 1.20 | 0.51 | 0.90 | 0.48 | 0.28 | 1.31 | 1.27 | 0.79 | 0.43 | 0.71 |
| 5.35 | 1.00 | 0.46 | 0.93 | 0.58 | 0.19 | 1.00 | 1.24 | 0.61 | 0.42 | 0.84 |
| 5.45 | 0.74 | 0.44 | 0.89 | 0.66 | 0.14 | 0.82 | 1.17 | 0.46 | 0.40 | 1.07 |
| 5.55 | 0.51 | 0.42 | 0.76 | 0.73 | 0.13 | 0.67 | 1.20 | 0.36 | 0.46 | 1.26 |
| 5.65 | 0.36 | 0.51 | 0.76 | 0.79 | 0.10 | 0.63 | 1.15 | 0.19 | 0.48 | 1.37 |
| 5.75 | 0.27 | 0.64 | 0.74 | 0.86 | 0.10 | 0.58 | 1.20 | 0.09 | 0.52 | 1.48 |
| 5.85 | 0.25 | 0.72 | 0.78 | 0.87 | 0.10 | 0.61 | 1.31 | 0.04 | 0.62 | 1.43 |
| 5.95 | 0.26 | 0.83 | 0.77 | 0.94 | 0.13 | 0.61 | 1.37 | 0.03 | 0.62 | 1.38 |

At 725 K:

| r (Å) | K–K | K–Mn | K–Se | K–Br | Mn–Mn | Mn–Se | Mn–Br | Se–Se | Se–Br | Br–Br |
| --- | --- | --- | --- | --- | --- | --- | --- | --- | --- | --- |
| 2.15 | 0 | 0 | 0 | 0 | 0 | 0.01 | 0 | 0 | 0 | 0 |
| 2.25 | 0 | 0 | 0 | 0 | 0 | 0.26 | 0.05 | 0 | 0 | 0 |
| 2.35 | 0 | 0 | 0 | 0 | 0 | 2.80 | 0.70 | 0 | 0 | 0 |
| 2.45 | 0 | 0 | 0 | 0 | 0 | 12.33 | 2.72 | 0 | 0 | 0 |
| 2.55 | 0 | 0 | 0 | 0 | 0 | 16.93 | 4.80 | 0 | 0 | 0 |
| 2.65 | 0 | 0 | 0 | 0.01 | 0 | 12.37 | 4.72 | 0 | 0 | 0 |
| 2.75 | 0 | 0 | 0 | 0.10 | 0 | 6.37 | 3.44 | 0 | 0 | 0 |
| 2.85 | 0 | 0 | 0.03 | 0.65 | 0 | 2.75 | 2.13 | 0 | 0 | 0 |
| 2.95 | 0 | 0 | 0.23 | 1.84 | 0.01 | 1.16 | 1.49 | 0 | 0 | 0 |
| 3.05 | 0 | 0 | 0.64 | 3.33 | 0.04 | 0.81 | 1.09 | 0 | 0 | 0 |
| 3.15 | 0.01 | 0.01 | 0.95 | 4.39 | 0.12 | 0.45 | 0.77 | 0 | 0 | 0.01 |
| 3.25 | 0 | 0.02 | 1.55 | 4.65 | 0.22 | 0.22 | 0.59 | 0 | 0.03 | 0.07 |
| 3.35 | 0.03 | 0.06 | 1.55 | 4.21 | 0.45 | 0.23 | 0.49 | 0 | 0.15 | 0.24 |
| 3.45 | 0.09 | 0.11 | 1.64 | 3.73 | 0.69 | 0.32 | 0.39 | 0 | 0.39 | 0.59 |
| 3.55 | 0.11 | 0.19 | 1.51 | 2.95 | 1.29 | 0.23 | 0.39 | 0.10 | 1.03 | 1.10 |
| 3.65 | 0.28 | 0.40 | 1.29 | 2.25 | 1.99 | 0.30 | 0.36 | 0.46 | 1.71 | 1.60 |
| 3.75 | 0.45 | 0.58 | 1.11 | 1.60 | 2.66 | 0.25 | 0.27 | 1.23 | 2.46 | 1.98 |
| 3.85 | 0.61 | 0.94 | 0.98 | 1.17 | 3.20 | 0.24 | 0.26 | 1.75 | 3.06 | 2.22 |
| 3.95 | 0.92 | 1.38 | 0.80 | 0.83 | 3.66 | 0.20 | 0.28 | 3.17 | 3.38 | 2.29 |
| 4.05 | 1.29 | 1.69 | 0.62 | 0.64 | 3.96 | 0.21 | 0.26 | 4.59 | 3.16 | 2.11 |
| 4.15 | 1.58 | 2.09 | 0.58 | 0.51 | 4.17 | 0.20 | 0.26 | 5.56 | 2.92 | 1.98 |
| 4.25 | 1.78 | 2.36 | 0.43 | 0.37 | 3.82 | 0.16 | 0.31 | 6.07 | 2.58 | 1.70 |
| 4.35 | 1.71 | 2.48 | 0.50 | 0.26 | 3.18 | 0.22 | 0.37 | 5.17 | 2.17 | 1.47 |
| 4.45 | 1.82 | 2.51 | 0.59 | 0.20 | 2.26 | 0.31 | 0.45 | 3.45 | 1.73 | 1.20 |
| 4.55 | 1.71 | 2.30 | 0.62 | 0.17 | 1.60 | 0.47 | 0.56 | 2.15 | 1.34 | 1.03 |
| 4.65 | 1.94 | 2.02 | 0.75 | 0.15 | 0.91 | 0.79 | 0.72 | 1.19 | 0.98 | 0.85 |
| 4.75 | 1.75 | 1.82 | 0.79 | 0.16 | 0.57 | 0.95 | 0.84 | 0.59 | 0.70 | 0.73 |
| 4.85 | 1.76 | 1.61 | 0.85 | 0.18 | 0.38 | 1.33 | 1.00 | 0.36 | 0.54 | 0.65 |
| 4.95 | 1.67 | 1.30 | 0.95 | 0.22 | 0.27 | 1.58 | 1.15 | 0.42 | 0.47 | 0.54 |
| 5.05 | 1.58 | 1.09 | 0.85 | 0.27 | 0.25 | 1.62 | 1.15 | 0.49 | 0.42 | 0.57 |
| 5.15 | 1.44 | 0.91 | 0.88 | 0.32 | 0.31 | 1.54 | 1.22 | 0.68 | 0.46 | 0.62 |
| 5.25 | 1.24 | 0.79 | 0.99 | 0.39 | 0.25 | 1.40 | 1.20 | 0.68 | 0.40 | 0.73 |
| 5.35 | 1.12 | 0.77 | 0.96 | 0.50 | 0.20 | 1.07 | 1.24 | 0.50 | 0.37 | 0.86 |
| 5.45 | 0.97 | 0.67 | 0.92 | 0.54 | 0.24 | 0.97 | 1.15 | 0.40 | 0.38 | 1.00 |
| 5.55 | 0.89 | 0.69 | 0.83 | 0.60 | 0.16 | 0.80 | 1.12 | 0.30 | 0.36 | 1.15 |
| 5.65 | 0.76 | 0.70 | 0.87 | 0.70 | 0.14 | 0.74 | 1.15 | 0.19 | 0.40 | 1.24 |
| 5.75 | 0.63 | 0.73 | 0.79 | 0.76 | 0.14 | 0.65 | 1.21 | 0.16 | 0.43 | 1.35 |
| 5.85 | 0.60 | 0.73 | 0.89 | 0.88 | 0.12 | 0.62 | 1.25 | 0.10 | 0.46 | 1.35 |
| 5.95 | 0.59 | 0.71 | 0.97 | 0.94 | 0.12 | 0.64 | 1.31 | 0.08 | 0.52 | 1.34 |

At 875 K:

| r (Å) | K–K | K–Mn | K–Se | K–Br | Mn–Mn | Mn–Se | Mn–Br | Se–Se | Se–Br | Br–Br |
| --- | --- | --- | --- | --- | --- | --- | --- | --- | --- | --- |
| 2.15 | 0 | 0 | 0 | 0 | 0 | 0.01 | 0 | 0 | 0 | 0 |
| 2.25 | 0 | 0 | 0 | 0 | 0 | 0.50 | 0.09 | 0 | 0 | 0 |
| 2.35 | 0 | 0 | 0 | 0 | 0 | 4.18 | 1.11 | 0 | 0 | 0 |
| 2.45 | 0 | 0 | 0 | 0 | 0 | 12.67 | 3.32 | 0 | 0 | 0 |
| 2.55 | 0 | 0 | 0 | 0.01 | 0 | 16.13 | 4.81 | 0 | 0 | 0 |
| 2.65 | 0 | 0 | 0.01 | 0.03 | 0.02 | 11.85 | 4.45 | 0 | 0 | 0 |
| 2.75 | 0 | 0 | 0.03 | 0.24 | 0.02 | 6.21 | 3.02 | 0 | 0 | 0 |
| 2.85 | 0 | 0 | 0.12 | 0.95 | 0.07 | 3.11 | 2.04 | 0 | 0 | 0 |
| 2.95 | 0 | 0 | 0.45 | 2.03 | 0.18 | 1.41 | 1.39 | 0 | 0 | 0 |
| 3.05 | 0.01 | 0 | 0.76 | 3.21 | 0.23 | 0.68 | 0.90 | 0 | 0 | 0.01 |
| 3.15 | 0.02 | 0.02 | 1.09 | 4.02 | 0.35 | 0.37 | 0.67 | 0 | 0.01 | 0.03 |
| 3.25 | 0.03 | 0.05 | 1.45 | 4.02 | 0.62 | 0.34 | 0.51 | 0.03 | 0.09 | 0.12 |
| 3.35 | 0.10 | 0.11 | 1.60 | 3.93 | 0.68 | 0.29 | 0.43 | 0.04 | 0.25 | 0.33 |
| 3.45 | 0.13 | 0.19 | 1.52 | 3.20 | 1.12 | 0.21 | 0.29 | 0.07 | 0.56 | 0.61 |
| 3.55 | 0.26 | 0.38 | 1.40 | 2.63 | 1.35 | 0.23 | 0.31 | 0.29 | 0.95 | 1.08 |
| 3.65 | 0.34 | 0.53 | 1.38 | 2.10 | 1.93 | 0.18 | 0.31 | 0.75 | 1.62 | 1.42 |
| 3.75 | 0.46 | 0.84 | 1.15 | 1.64 | 2.28 | 0.25 | 0.33 | 1.53 | 2.23 | 1.83 |
| 3.85 | 0.74 | 1.06 | 0.90 | 1.27 | 2.76 | 0.31 | 0.30 | 1.98 | 2.79 | 2.02 |
| 3.95 | 0.82 | 1.36 | 0.86 | 1.07 | 3.11 | 0.26 | 0.33 | 2.96 | 2.86 | 2.03 |
| 4.05 | 1.15 | 1.62 | 0.68 | 0.84 | 3.05 | 0.28 | 0.35 | 3.96 | 2.90 | 1.97 |
| 4.15 | 1.40 | 1.82 | 0.62 | 0.65 | 3.39 | 0.28 | 0.36 | 4.60 | 2.74 | 2.00 |
| 4.25 | 1.60 | 1.96 | 0.63 | 0.58 | 3.26 | 0.36 | 0.46 | 5.01 | 2.61 | 1.70 |
| 4.35 | 1.69 | 1.92 | 0.53 | 0.46 | 2.75 | 0.40 | 0.47 | 4.76 | 2.23 | 1.52 |
| 4.45 | 1.69 | 2.04 | 0.54 | 0.40 | 2.32 | 0.44 | 0.60 | 3.80 | 1.81 | 1.31 |
| 4.55 | 1.79 | 1.98 | 0.68 | 0.38 | 1.81 | 0.57 | 0.65 | 3.10 | 1.42 | 1.18 |
| 4.65 | 1.63 | 1.78 | 0.69 | 0.32 | 1.36 | 0.72 | 0.73 | 1.76 | 1.15 | 1.04 |
| 4.75 | 1.68 | 1.71 | 0.64 | 0.34 | 0.97 | 0.90 | 0.83 | 1.16 | 0.91 | 0.92 |
| 4.85 | 1.61 | 1.54 | 0.70 | 0.33 | 0.69 | 1.13 | 0.92 | 0.84 | 0.67 | 0.85 |
| 4.95 | 1.49 | 1.34 | 0.73 | 0.36 | 0.56 | 1.28 | 1.02 | 0.46 | 0.55 | 0.78 |
| 5.05 | 1.45 | 1.19 | 0.77 | 0.38 | 0.46 | 1.28 | 1.10 | 0.44 | 0.51 | 0.74 |
| 5.15 | 1.38 | 1.19 | 0.83 | 0.38 | 0.40 | 1.37 | 1.12 | 0.56 | 0.46 | 0.78 |
| 5.25 | 1.15 | 1.02 | 0.82 | 0.48 | 0.37 | 1.24 | 1.12 | 0.42 | 0.46 | 0.84 |
| 5.35 | 1.19 | 1.00 | 0.84 | 0.50 | 0.29 | 1.03 | 1.13 | 0.35 | 0.43 | 0.80 |
| 5.45 | 1.07 | 0.90 | 0.89 | 0.56 | 0.23 | 1.01 | 1.15 | 0.25 | 0.42 | 0.89 |
| 5.55 | 1.09 | 0.90 | 0.85 | 0.61 | 0.24 | 0.85 | 1.18 | 0.22 | 0.43 | 0.89 |
| 5.65 | 0.94 | 0.91 | 0.92 | 0.67 | 0.19 | 0.80 | 1.22 | 0.18 | 0.42 | 0.96 |
| 5.75 | 0.85 | 0.90 | 0.96 | 0.75 | 0.20 | 0.76 | 1.22 | 0.13 | 0.47 | 1.02 |
| 5.85 | 0.93 | 0.89 | 1.07 | 0.79 | 0.18 | 0.67 | 1.28 | 0.13 | 0.48 | 1.06 |
| 5.95 | 0.85 | 0.88 | 1.16 | 0.83 | 0.20 | 0.72 | 1.31 | 0.10 | 0.51 | 1.15 |

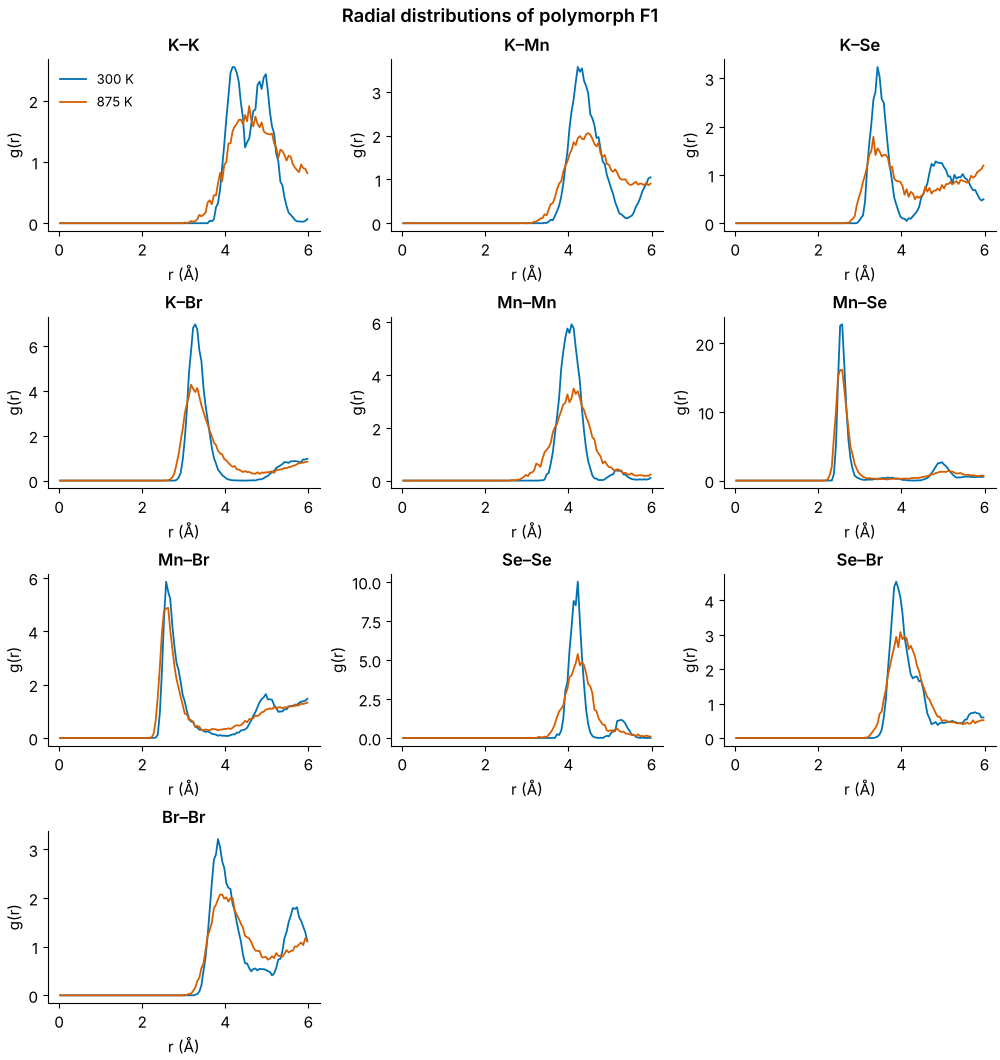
The radial distribution of each pair of elements in polymorph F1, at 300 and 875 K.

The number of neighbours is the integral of 4πr²ρ g(r) out to the minimum after the first peak, on the finer steps. A peak under 0.8 doesn't count, and a pair is left out unless g(r), smoothed, then falls to under 1 and under 0.6 of the peak within the range gathered.

| T (K) | Pair | Peak (Å) | Height | Minimum (Å) | Of the second round the first | Of the first round the second |
| --- | --- | --- | --- | --- | --- | --- |
| 450 | K–K | 4.28 | 2.2 | 5.85 | 5.61 | 5.61 |
| 600 | K–K | 4.33 | 2.2 | 5.85 | 5.62 | 5.62 |
| 875 | K–K | 4.58 | 1.9 | 5.80 | 5.33 | 5.33 |
| 300 | K–Mn | 4.23 | 3.6 | 5.45 | 5.21 | 5.21 |
| 450 | K–Mn | 4.38 | 3.2 | 5.45 | 5.17 | 5.17 |
| 600 | K–Mn | 4.42 | 3.0 | 5.55 | 5.26 | 5.26 |
| 725 | K–Mn | 4.48 | 2.6 | 5.55 | 5.15 | 5.15 |
| 875 | K–Mn | 4.48 | 2.1 | 5.85 | 5.69 | 5.69 |
| 300 | K–Se | 3.43 | 3.2 | 4.15 | 1.00 | 1.67 |
| 450 | K–Se | 3.43 | 2.4 | 4.25 | 1.01 | 1.68 |
| 600 | K–Se | 3.43 | 2.1 | 4.20 | 0.98 | 1.64 |
| 725 | K–Se | 3.43 | 1.7 | 4.30 | 0.94 | 1.56 |
| 875 | K–Se | 3.33 | 1.8 | 4.40 | 1.00 | 1.67 |
| 300 | K–Br | 3.28 | 7.0 | 4.45 | 6.20 | 3.44 |
| 450 | K–Br | 3.28 | 5.9 | 4.55 | 6.20 | 3.45 |
| 600 | K–Br | 3.28 | 5.3 | 4.60 | 6.23 | 3.46 |
| 725 | K–Br | 3.23 | 4.7 | 4.70 | 6.32 | 3.51 |
| 875 | K–Br | 3.18 | 4.3 | 4.75 | 6.31 | 3.51 |
| 300 | Mn–Mn | 4.08 | 5.9 | 4.80 | 5.20 | 5.20 |
| 450 | Mn–Mn | 4.08 | 5.3 | 5.65 | 5.61 | 5.61 |
| 600 | Mn–Mn | 4.12 | 4.9 | 5.75 | 5.62 | 5.62 |
| 875 | Mn–Mn | 4.12 | 3.5 | 5.85 | 5.57 | 5.57 |
| 300 | Mn–Se | 2.58 | 22.8 | 4.30 | 2.20 | 3.67 |
| 450 | Mn–Se | 2.58 | 20.3 | 4.30 | 2.20 | 3.66 |
| 600 | Mn–Se | 2.58 | 18.5 | 4.30 | 2.20 | 3.67 |
| 725 | Mn–Se | 2.53 | 17.3 | 4.30 | 2.20 | 3.67 |
| 875 | Mn–Se | 2.53 | 16.1 | 3.65 | 2.03 | 3.38 |
| 300 | Mn–Br | 2.58 | 5.9 | 4.05 | 3.21 | 1.78 |
| 450 | Mn–Br | 2.62 | 5.7 | 4.05 | 3.21 | 1.78 |
| 600 | Mn–Br | 2.58 | 5.2 | 4.00 | 3.17 | 1.76 |
| 725 | Mn–Br | 2.62 | 5.0 | 4.10 | 3.19 | 1.77 |
| 875 | Mn–Br | 2.62 | 4.9 | 3.55 | 2.63 | 1.46 |
| 300 | Se–Se | 4.23 | 10.0 | 4.75 | 3.33 | 3.33 |
| 450 | Se–Se | 4.28 | 7.8 | 4.80 | 3.34 | 3.34 |
| 875 | Se–Se | 4.23 | 5.4 | 5.85 | 3.80 | 3.80 |
| 300 | Se–Br | 3.88 | 4.5 | 4.90 | 7.69 | 2.56 |
| 450 | Se–Br | 3.88 | 4.2 | 4.95 | 7.73 | 2.58 |
| 600 | Se–Br | 3.93 | 3.8 | 5.45 | 8.64 | 2.88 |
| 725 | Se–Br | 3.93 | 3.4 | 5.55 | 8.71 | 2.90 |
| 875 | Se–Br | 3.98 | 3.1 | 5.50 | 8.40 | 2.80 |
| 300 | Br–Br | 3.83 | 3.2 | 5.15 | 6.61 | 6.61 |
| 450 | Br–Br | 3.83 | 2.7 | 5.05 | 6.27 | 6.27 |
| 600 | Br–Br | 3.93 | 2.5 | 5.00 | 6.14 | 6.14 |
| 725 | Br–Br | 3.93 | 2.4 | 5.00 | 5.99 | 5.99 |
| 875 | Br–Br | 3.93 | 2.1 | 5.05 | 6.14 | 6.14 |

### Vibrational spectra

Each element's spectrum is the power of the Fourier transform of its velocities, in overlapping windows of 4 ps, with the frequencies corrected for the time step. For comparison the 1056 harmonic modes of the same box were found at 0 K by finite displacements, up to 7.6 THz, and none is imaginary beyond 0.3i THz. The difference between the two is from expansion and anharmonic motion.

The spectrum of K in 1/THz, smoothed by a Gaussian of σ = 0.15 THz, up to 8.6 THz and without the empty rows:

| THz | Harmonic | 300 K | 450 K | 600 K | 725 K | 875 K |
| --- | --- | --- | --- | --- | --- | --- |
| 0.12 | 0.003 | 0.001 | 0.003 | 0.004 | 0.010 | 0.030 |
| 0.38 | 0.003 | 0.006 | 0.010 | 0.014 | 0.027 | 0.057 |
| 0.62 | 0.011 | 0.021 | 0.027 | 0.036 | 0.057 | 0.093 |
| 0.88 | 0.025 | 0.048 | 0.057 | 0.070 | 0.094 | 0.133 |
| 1.12 | 0.061 | 0.086 | 0.099 | 0.111 | 0.135 | 0.170 |
| 1.38 | 0.101 | 0.135 | 0.153 | 0.157 | 0.182 | 0.199 |
| 1.62 | 0.155 | 0.174 | 0.198 | 0.192 | 0.215 | 0.218 |
| 1.88 | 0.160 | 0.192 | 0.214 | 0.213 | 0.228 | 0.232 |
| 2.12 | 0.155 | 0.214 | 0.221 | 0.239 | 0.241 | 0.241 |
| 2.38 | 0.207 | 0.248 | 0.251 | 0.269 | 0.265 | 0.251 |
| 2.62 | 0.246 | 0.283 | 0.295 | 0.298 | 0.285 | 0.261 |
| 2.88 | 0.344 | 0.313 | 0.327 | 0.319 | 0.296 | 0.265 |
| 3.12 | 0.376 | 0.345 | 0.345 | 0.316 | 0.298 | 0.264 |
| 3.38 | 0.392 | 0.355 | 0.338 | 0.304 | 0.289 | 0.255 |
| 3.62 | 0.383 | 0.337 | 0.319 | 0.297 | 0.274 | 0.238 |
| 3.88 | 0.361 | 0.327 | 0.294 | 0.276 | 0.242 | 0.209 |
| 4.12 | 0.413 | 0.287 | 0.245 | 0.229 | 0.194 | 0.174 |
| 4.38 | 0.274 | 0.207 | 0.175 | 0.169 | 0.149 | 0.142 |
| 4.62 | 0.169 | 0.130 | 0.114 | 0.120 | 0.112 | 0.114 |
| 4.88 | 0.079 | 0.078 | 0.076 | 0.084 | 0.084 | 0.091 |
| 5.12 | 0.029 | 0.052 | 0.053 | 0.061 | 0.064 | 0.072 |
| 5.38 | 0.014 | 0.037 | 0.039 | 0.046 | 0.050 | 0.055 |
| 5.62 | 0.010 | 0.027 | 0.029 | 0.035 | 0.040 | 0.043 |
| 5.88 | 0.004 | 0.020 | 0.023 | 0.028 | 0.032 | 0.034 |
| 6.12 | 0.004 | 0.015 | 0.018 | 0.022 | 0.025 | 0.027 |
| 6.38 | 0.003 | 0.012 | 0.015 | 0.018 | 0.021 | 0.022 |
| 6.62 | 0.002 | 0.010 | 0.013 | 0.015 | 0.017 | 0.018 |
| 6.88 | 0.003 | 0.009 | 0.010 | 0.012 | 0.013 | 0.014 |
| 7.12 | 0.003 | 0.007 | 0.008 | 0.009 | 0.010 | 0.011 |
| 7.38 | 0.002 | 0.005 | 0.006 | 0.007 | 0.008 | 0.009 |
| 7.62 | 0.001 | 0.003 | 0.004 | 0.005 | 0.006 | 0.007 |
| 7.88 | 0.000 | 0.002 | 0.003 | 0.004 | 0.005 | 0.006 |
| 8.12 | 0.000 | 0.002 | 0.002 | 0.003 | 0.004 | 0.005 |
| 8.38 | 0.000 | 0.001 | 0.002 | 0.003 | 0.003 | 0.004 |
| 8.62 | 0.000 | 0.001 | 0.001 | 0.002 | 0.003 | 0.003 |

The spectrum of Mn in 1/THz, smoothed by a Gaussian of σ = 0.15 THz, up to 8.6 THz and without the empty rows:

| THz | Harmonic | 300 K | 450 K | 600 K | 725 K | 875 K |
| --- | --- | --- | --- | --- | --- | --- |
| 0.12 | 0.005 | 0.002 | 0.003 | 0.005 | 0.009 | 0.021 |
| 0.38 | 0.005 | 0.010 | 0.014 | 0.020 | 0.028 | 0.045 |
| 0.62 | 0.021 | 0.035 | 0.042 | 0.049 | 0.063 | 0.076 |
| 0.88 | 0.055 | 0.087 | 0.092 | 0.093 | 0.105 | 0.108 |
| 1.12 | 0.132 | 0.144 | 0.142 | 0.136 | 0.138 | 0.132 |
| 1.38 | 0.173 | 0.180 | 0.169 | 0.160 | 0.160 | 0.148 |
| 1.62 | 0.210 | 0.192 | 0.180 | 0.170 | 0.174 | 0.162 |
| 1.88 | 0.207 | 0.190 | 0.179 | 0.178 | 0.183 | 0.173 |
| 2.12 | 0.174 | 0.181 | 0.172 | 0.178 | 0.176 | 0.173 |
| 2.38 | 0.154 | 0.163 | 0.159 | 0.164 | 0.156 | 0.165 |
| 2.62 | 0.143 | 0.148 | 0.146 | 0.152 | 0.142 | 0.150 |
| 2.88 | 0.147 | 0.132 | 0.129 | 0.135 | 0.127 | 0.128 |
| 3.12 | 0.112 | 0.110 | 0.106 | 0.108 | 0.103 | 0.106 |
| 3.38 | 0.084 | 0.092 | 0.095 | 0.091 | 0.088 | 0.091 |
| 3.62 | 0.067 | 0.089 | 0.093 | 0.089 | 0.089 | 0.089 |
| 3.88 | 0.087 | 0.090 | 0.091 | 0.095 | 0.097 | 0.094 |
| 4.12 | 0.097 | 0.095 | 0.097 | 0.106 | 0.104 | 0.100 |
| 4.38 | 0.093 | 0.107 | 0.108 | 0.113 | 0.112 | 0.107 |
| 4.62 | 0.105 | 0.116 | 0.117 | 0.116 | 0.120 | 0.118 |
| 4.88 | 0.115 | 0.121 | 0.124 | 0.120 | 0.127 | 0.128 |
| 5.12 | 0.124 | 0.129 | 0.128 | 0.125 | 0.132 | 0.138 |
| 5.38 | 0.145 | 0.132 | 0.127 | 0.130 | 0.140 | 0.150 |
| 5.62 | 0.147 | 0.130 | 0.130 | 0.141 | 0.155 | 0.163 |
| 5.88 | 0.137 | 0.134 | 0.155 | 0.173 | 0.174 | 0.174 |
| 6.12 | 0.136 | 0.169 | 0.203 | 0.209 | 0.195 | 0.176 |
| 6.38 | 0.160 | 0.203 | 0.239 | 0.227 | 0.206 | 0.169 |
| 6.62 | 0.201 | 0.214 | 0.238 | 0.213 | 0.187 | 0.151 |
| 6.88 | 0.210 | 0.217 | 0.194 | 0.164 | 0.144 | 0.125 |
| 7.12 | 0.282 | 0.173 | 0.124 | 0.104 | 0.096 | 0.096 |
| 7.38 | 0.181 | 0.094 | 0.062 | 0.059 | 0.059 | 0.071 |
| 7.62 | 0.081 | 0.037 | 0.029 | 0.033 | 0.037 | 0.052 |
| 7.88 | 0.006 | 0.015 | 0.018 | 0.022 | 0.026 | 0.037 |
| 8.12 | 0.000 | 0.010 | 0.013 | 0.016 | 0.020 | 0.027 |
| 8.38 | 0.000 | 0.007 | 0.010 | 0.013 | 0.016 | 0.021 |
| 8.62 | 0.000 | 0.006 | 0.008 | 0.010 | 0.013 | 0.016 |

The spectrum of Se in 1/THz, smoothed by a Gaussian of σ = 0.15 THz, up to 8.6 THz and without the empty rows:

| THz | Harmonic | 300 K | 450 K | 600 K | 725 K | 875 K |
| --- | --- | --- | --- | --- | --- | --- |
| 0.12 | 0.007 | 0.002 | 0.003 | 0.006 | 0.010 | 0.022 |
| 0.38 | 0.008 | 0.012 | 0.016 | 0.024 | 0.032 | 0.051 |
| 0.62 | 0.032 | 0.046 | 0.049 | 0.059 | 0.075 | 0.091 |
| 0.88 | 0.080 | 0.105 | 0.102 | 0.111 | 0.123 | 0.136 |
| 1.12 | 0.147 | 0.154 | 0.150 | 0.161 | 0.157 | 0.164 |
| 1.38 | 0.173 | 0.177 | 0.173 | 0.181 | 0.173 | 0.175 |
| 1.62 | 0.188 | 0.183 | 0.175 | 0.173 | 0.175 | 0.178 |
| 1.88 | 0.191 | 0.184 | 0.169 | 0.171 | 0.185 | 0.184 |
| 2.12 | 0.186 | 0.185 | 0.171 | 0.180 | 0.191 | 0.192 |
| 2.38 | 0.160 | 0.183 | 0.180 | 0.183 | 0.182 | 0.191 |
| 2.62 | 0.179 | 0.193 | 0.196 | 0.189 | 0.182 | 0.186 |
| 2.88 | 0.201 | 0.186 | 0.185 | 0.181 | 0.169 | 0.172 |
| 3.12 | 0.154 | 0.142 | 0.142 | 0.147 | 0.135 | 0.147 |
| 3.38 | 0.091 | 0.100 | 0.112 | 0.121 | 0.117 | 0.125 |
| 3.62 | 0.062 | 0.088 | 0.108 | 0.121 | 0.122 | 0.125 |
| 3.88 | 0.060 | 0.110 | 0.127 | 0.135 | 0.138 | 0.134 |
| 4.12 | 0.125 | 0.153 | 0.169 | 0.160 | 0.159 | 0.141 |
| 4.38 | 0.195 | 0.196 | 0.196 | 0.177 | 0.168 | 0.145 |
| 4.62 | 0.258 | 0.199 | 0.183 | 0.161 | 0.155 | 0.141 |
| 4.88 | 0.196 | 0.158 | 0.150 | 0.130 | 0.138 | 0.129 |
| 5.12 | 0.119 | 0.119 | 0.117 | 0.114 | 0.122 | 0.121 |
| 5.38 | 0.077 | 0.105 | 0.104 | 0.112 | 0.113 | 0.120 |
| 5.62 | 0.097 | 0.110 | 0.106 | 0.118 | 0.115 | 0.121 |
| 5.88 | 0.126 | 0.117 | 0.124 | 0.133 | 0.126 | 0.121 |
| 6.12 | 0.137 | 0.134 | 0.148 | 0.146 | 0.135 | 0.119 |
| 6.38 | 0.135 | 0.144 | 0.155 | 0.146 | 0.140 | 0.113 |
| 6.62 | 0.143 | 0.135 | 0.149 | 0.135 | 0.129 | 0.100 |
| 6.88 | 0.129 | 0.131 | 0.127 | 0.108 | 0.100 | 0.082 |
| 7.12 | 0.163 | 0.109 | 0.085 | 0.071 | 0.066 | 0.063 |
| 7.38 | 0.112 | 0.063 | 0.042 | 0.039 | 0.039 | 0.046 |
| 7.62 | 0.056 | 0.025 | 0.018 | 0.020 | 0.023 | 0.033 |
| 7.88 | 0.004 | 0.009 | 0.010 | 0.013 | 0.016 | 0.023 |
| 8.12 | 0.000 | 0.006 | 0.007 | 0.010 | 0.012 | 0.016 |
| 8.38 | 0.000 | 0.004 | 0.006 | 0.008 | 0.009 | 0.012 |
| 8.62 | 0.000 | 0.003 | 0.004 | 0.006 | 0.007 | 0.009 |

The spectrum of Br in 1/THz, smoothed by a Gaussian of σ = 0.15 THz, up to 8.6 THz and without the empty rows:

| THz | Harmonic | 300 K | 450 K | 600 K | 725 K | 875 K |
| --- | --- | --- | --- | --- | --- | --- |
| 0.12 | 0.007 | 0.002 | 0.005 | 0.007 | 0.014 | 0.037 |
| 0.38 | 0.007 | 0.014 | 0.020 | 0.029 | 0.047 | 0.085 |
| 0.62 | 0.028 | 0.051 | 0.062 | 0.076 | 0.110 | 0.155 |
| 0.88 | 0.079 | 0.128 | 0.140 | 0.150 | 0.186 | 0.225 |
| 1.12 | 0.184 | 0.217 | 0.226 | 0.231 | 0.256 | 0.281 |
| 1.38 | 0.261 | 0.298 | 0.305 | 0.307 | 0.316 | 0.321 |
| 1.62 | 0.350 | 0.367 | 0.365 | 0.355 | 0.347 | 0.338 |
| 1.88 | 0.386 | 0.380 | 0.364 | 0.352 | 0.338 | 0.331 |
| 2.12 | 0.348 | 0.340 | 0.317 | 0.322 | 0.308 | 0.305 |
| 2.38 | 0.302 | 0.293 | 0.284 | 0.291 | 0.280 | 0.274 |
| 2.62 | 0.265 | 0.260 | 0.271 | 0.273 | 0.257 | 0.244 |
| 2.88 | 0.270 | 0.242 | 0.252 | 0.255 | 0.231 | 0.211 |
| 3.12 | 0.256 | 0.224 | 0.219 | 0.219 | 0.199 | 0.174 |
| 3.38 | 0.217 | 0.195 | 0.187 | 0.183 | 0.169 | 0.142 |
| 3.62 | 0.160 | 0.165 | 0.160 | 0.157 | 0.146 | 0.121 |
| 3.88 | 0.148 | 0.144 | 0.140 | 0.138 | 0.130 | 0.108 |
| 4.12 | 0.157 | 0.134 | 0.133 | 0.126 | 0.119 | 0.098 |
| 4.38 | 0.132 | 0.126 | 0.123 | 0.111 | 0.106 | 0.088 |
| 4.62 | 0.136 | 0.105 | 0.101 | 0.088 | 0.087 | 0.076 |
| 4.88 | 0.089 | 0.076 | 0.074 | 0.065 | 0.067 | 0.062 |
| 5.12 | 0.055 | 0.052 | 0.051 | 0.048 | 0.050 | 0.050 |
| 5.38 | 0.037 | 0.035 | 0.033 | 0.035 | 0.038 | 0.041 |
| 5.62 | 0.031 | 0.023 | 0.024 | 0.027 | 0.031 | 0.035 |
| 5.88 | 0.011 | 0.016 | 0.019 | 0.023 | 0.026 | 0.031 |
| 6.12 | 0.007 | 0.015 | 0.020 | 0.023 | 0.024 | 0.027 |
| 6.38 | 0.006 | 0.016 | 0.021 | 0.022 | 0.022 | 0.023 |
| 6.62 | 0.011 | 0.018 | 0.021 | 0.020 | 0.018 | 0.020 |
| 6.88 | 0.015 | 0.018 | 0.016 | 0.015 | 0.014 | 0.016 |
| 7.12 | 0.020 | 0.014 | 0.011 | 0.010 | 0.010 | 0.012 |
| 7.38 | 0.013 | 0.008 | 0.006 | 0.007 | 0.008 | 0.009 |
| 7.62 | 0.005 | 0.004 | 0.004 | 0.005 | 0.006 | 0.007 |
| 7.88 | 0.000 | 0.002 | 0.003 | 0.004 | 0.005 | 0.006 |
| 8.12 | 0.000 | 0.002 | 0.003 | 0.003 | 0.004 | 0.005 |
| 8.38 | 0.000 | 0.001 | 0.002 | 0.003 | 0.003 | 0.004 |
| 8.62 | 0.000 | 0.001 | 0.002 | 0.002 | 0.003 | 0.003 |

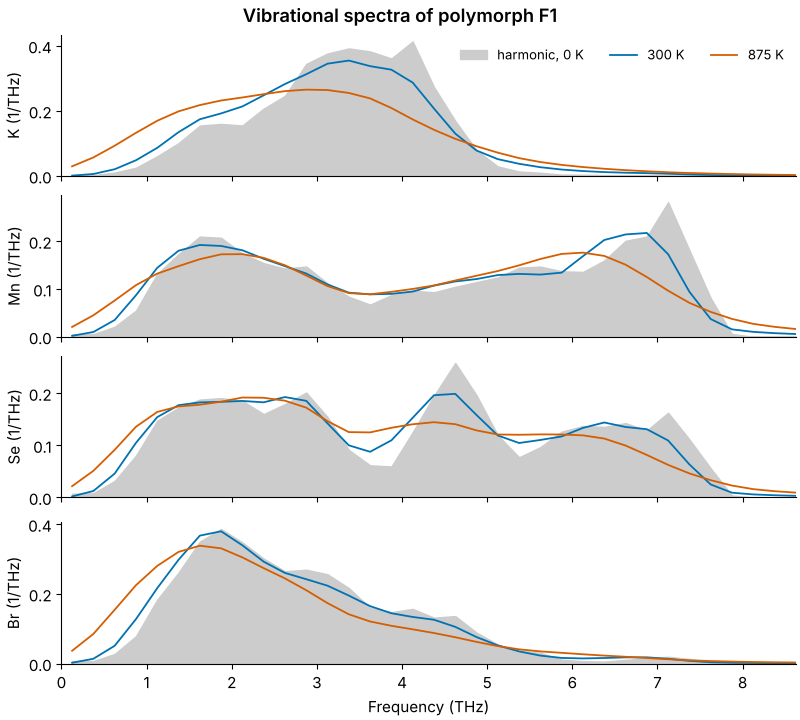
Each element's vibrational spectrum in polymorph F1, from its velocities at 300 and 875 K, over the harmonic spectrum of the same box at 0 K (grey). Each curve has an area of 1.

Each element's mean frequency is the first moment of its spectrum before smoothing, from 0.2 THz to a quarter above the highest harmonic mode. Broad tails count in it, so it can rise while the peaks fall. The table has it in THz, with the error from the scatter between parts of the run, and its change from the harmonic one.

| Element | Harmonic | 300 K | 450 K | 600 K | 725 K | 875 K |
| --- | --- | --- | --- | --- | --- | --- |
| K | 3.26 | 3.18 ± 0.01 (−2.3%) | 3.12 ± 0.02 (−4.3%) | 3.11 ± 0.02 (−4.5%) | 3.04 ± 0.01 (−6.7%) | 2.96 ± 0.01 (−9.3%) |
| Mn | 4.36 | 4.23 ± 0.03 (−3.0%) | 4.24 ± 0.05 (−2.8%) | 4.21 ± 0.02 (−3.4%) | 4.17 ± 0.02 (−4.5%) | 4.15 ± 0.03 (−4.9%) |
| Se | 4.01 | 3.89 ± 0.02 (−3.1%) | 3.88 ± 0.04 (−3.1%) | 3.81 ± 0.04 (−4.9%) | 3.77 ± 0.03 (−5.9%) | 3.68 ± 0.04 (−8.4%) |
| Br | 2.78 | 2.70 ± 0.01 (−2.8%) | 2.69 ± 0.02 (−3.2%) | 2.66 ± 0.02 (−4.2%) | 2.61 ± 0.01 (−6.0%) | 2.51 ± 0.01 (−9.6%) |

In the runs beside the melt the potential warned, for 2% of the configurations, that its answers are less reliable.

## The melt of K5Mn5Se3Br9

Classical molecular dynamics of the melt in a learned interatomic potential, with diffusion from mean squared displacements and viscosity from the Green–Kubo relation. A melt has no memory of a polymorph, so this holds for the composition. The box holds 352 atoms for 82 ps, so the melt cannot part into two liquids or lose a gas as a real one might, and diffusion in so small a box is somewhat too slow. The nuclei are classical, and the potential has no explicit electrons.

A box of 352 atoms was melted at 1434 K and drawn out into a cube. Copies were run at 1.05, 1.2 and 1.35 times 950 K, from which a slab of polymorph F1 showed signs of melting beside its melt in the runs on the crystal. The melting point may lie well below that. Each settled for 12 ps and was measured for 20 ps at zero pressure, and then ran for 50 ps at its mean volume with a weak thermostat. The time step was 3 fs.

A run is left out if it swelled to over 2.5 times the volume of the crystal at rest, as when something boils off, or if its volume drifted steadily by over 6% from the first three tenths of the measured stretch to the last three. So is any run hotter than one that swelled.

| T (K) | Volume over the crystal's | Drift (%) | Kept |
| --- | --- | --- | --- |
| 1000 | 1.33 ± 0.01 | -0.7 | yes |
| 1140 | 1.39 ± 0.03 | 3.9 | yes |
| 1280 | 1.39 ± 0.01 | 0.9 | yes |

At 1140 K the volume still changed by over 3%, so the values there are rough.

### Density and heat capacity

The enthalpy is measured from the crystal at rest, whose volume is 29.59 Å³ per atom. Errors are from five blocks, and are doubled, since a melt's blocks are correlated. The density is 1.66054 × 64.829/V, where 64.829 is the mean atomic mass.

| T set (K) | T found (K) | Enthalpy (meV/atom) | V (Å³/atom) | Density (g/cm³) |
| --- | --- | --- | --- | --- |
| 1000 | 1027 | 370.8 ± 6.8 | 39.21 ± 0.16 | 2.745 ± 0.011 |
| 1140 | 1135 | 413.3 ± 7.8 | 41.19 ± 0.96 | 2.614 ± 0.061 |
| 1280 | 1294 | 462.8 ± 6.0 | 41.26 ± 0.37 | 2.609 ± 0.024 |

A melt that is still settling, or boiling, shows a drift. These are successive tenths of each measured stretch, as the enthalpy and V.

| Tenth | 1000 K | 1140 K | 1280 K |
| --- | --- | --- | --- |
| 1 | 362.7, 39.28 | 415.4, 41.60 | 463.7, 41.01 |
| 2 | 376.7, 39.32 | 397.5, 40.96 | 469.1, 41.87 |
| 3 | 380.0, 39.22 | 400.6, 39.38 | 460.0, 41.19 |
| 4 | 377.6, 39.49 | 410.4, 39.72 | 454.2, 40.72 |
| 5 | 361.0, 39.45 | 409.5, 40.61 | 466.8, 40.84 |
| 6 | 365.4, 39.17 | 415.0, 41.10 | 453.9, 40.76 |
| 7 | 381.3, 39.20 | 412.8, 41.79 | 466.0, 40.97 |
| 8 | 375.6, 38.62 | 417.7, 42.23 | 479.6, 41.51 |
| 9 | 364.2, 38.89 | 435.4, 42.55 | 468.9, 42.12 |
| 10 | 363.5, 39.48 | 418.9, 41.95 | 446.2, 41.60 |

A straight line's slope is Σ (T − T̄) y / Σ (T − T̄)², with the temperatures found, and its error is from the points' errors or their scatter, whichever is larger. With y = ln V the expansion is 6.40/36078 = 177 ± 122 × 10⁻⁶/K, and with y the enthalpy the heat capacity is 12345/36078 = 0.3422 meV/K per atom, or 3.97 ± 0.39 k.

### Structure

g(r) is the density of one element's atoms at a distance r from another's, over their mean density. It was gathered in steps of 0.05 Å, and is printed in steps of 0.1 Å from the first that isn't empty.

At 1000 K:

| r (Å) | K–K | K–Mn | K–Se | K–Br | Mn–Mn | Mn–Se | Mn–Br | Se–Se | Se–Br | Br–Br |
| --- | --- | --- | --- | --- | --- | --- | --- | --- | --- | --- |
| 2.05 | 0 | 0 | 0 | 0 | 0 | 0.01 | 0 | 0 | 0 | 0 |
| 2.15 | 0 | 0 | 0 | 0 | 0 | 0.06 | 0.02 | 0 | 0 | 0 |
| 2.25 | 0 | 0 | 0 | 0 | 0 | 1.04 | 0.39 | 0 | 0 | 0 |
| 2.35 | 0 | 0 | 0 | 0 | 0 | 6.66 | 2.40 | 0 | 0 | 0 |
| 2.45 | 0 | 0 | 0 | 0 | 0 | 14.85 | 5.08 | 0 | 0 | 0 |
| 2.55 | 0 | 0 | 0 | 0 | 0.07 | 17.28 | 5.68 | 0 | 0 | 0 |
| 2.65 | 0 | 0 | 0.02 | 0.07 | 0.20 | 12.25 | 4.32 | 0 | 0 | 0 |
| 2.75 | 0 | 0 | 0.06 | 0.36 | 0.39 | 6.93 | 2.58 | 0 | 0 | 0 |
| 2.85 | 0 | 0 | 0.28 | 1.05 | 0.78 | 3.51 | 1.45 | 0.01 | 0 | 0 |
| 2.95 | 0 | 0 | 0.65 | 2.04 | 1.13 | 1.65 | 0.81 | 0 | 0 | 0 |
| 3.05 | 0.01 | 0.03 | 1.07 | 2.99 | 1.68 | 0.91 | 0.52 | 0 | 0.01 | 0.03 |
| 3.15 | 0.01 | 0.06 | 1.43 | 3.38 | 1.94 | 0.46 | 0.36 | 0.02 | 0.04 | 0.06 |
| 3.25 | 0.05 | 0.11 | 1.59 | 3.48 | 2.19 | 0.33 | 0.28 | 0.16 | 0.09 | 0.17 |
| 3.35 | 0.07 | 0.19 | 1.70 | 3.12 | 2.47 | 0.30 | 0.24 | 0.25 | 0.24 | 0.40 |
| 3.45 | 0.09 | 0.30 | 1.60 | 2.73 | 2.17 | 0.26 | 0.23 | 0.72 | 0.50 | 0.63 |
| 3.55 | 0.16 | 0.52 | 1.46 | 2.39 | 2.08 | 0.23 | 0.25 | 1.14 | 0.84 | 0.93 |
| 3.65 | 0.24 | 0.68 | 1.25 | 1.89 | 2.10 | 0.24 | 0.23 | 1.90 | 1.27 | 1.25 |
| 3.75 | 0.29 | 0.91 | 1.09 | 1.60 | 1.97 | 0.26 | 0.25 | 3.26 | 1.60 | 1.51 |
| 3.85 | 0.44 | 1.11 | 0.89 | 1.35 | 1.83 | 0.31 | 0.31 | 3.97 | 1.98 | 1.64 |
| 3.95 | 0.57 | 1.28 | 0.89 | 1.17 | 1.91 | 0.34 | 0.32 | 4.58 | 2.31 | 1.77 |
| 4.05 | 0.68 | 1.35 | 0.81 | 1.03 | 1.87 | 0.40 | 0.37 | 4.87 | 2.33 | 1.81 |
| 4.15 | 0.83 | 1.50 | 0.72 | 0.91 | 1.77 | 0.43 | 0.44 | 4.74 | 2.37 | 1.74 |
| 4.25 | 0.93 | 1.53 | 0.67 | 0.85 | 1.59 | 0.53 | 0.46 | 4.03 | 2.35 | 1.72 |
| 4.35 | 1.12 | 1.56 | 0.59 | 0.75 | 1.55 | 0.63 | 0.51 | 3.27 | 2.06 | 1.56 |
| 4.45 | 1.23 | 1.54 | 0.61 | 0.73 | 1.45 | 0.73 | 0.58 | 2.78 | 1.92 | 1.46 |
| 4.55 | 1.29 | 1.56 | 0.55 | 0.68 | 1.35 | 0.78 | 0.65 | 2.31 | 1.63 | 1.31 |
| 4.65 | 1.31 | 1.59 | 0.58 | 0.64 | 1.19 | 0.89 | 0.71 | 2.02 | 1.40 | 1.22 |
| 4.75 | 1.45 | 1.47 | 0.59 | 0.65 | 1.07 | 0.89 | 0.76 | 1.50 | 1.13 | 1.13 |
| 4.85 | 1.35 | 1.45 | 0.60 | 0.61 | 0.92 | 1.03 | 0.83 | 1.18 | 0.95 | 1.04 |
| 4.95 | 1.52 | 1.42 | 0.66 | 0.62 | 0.81 | 1.06 | 0.88 | 0.88 | 0.83 | 1.02 |
| 5.05 | 1.50 | 1.37 | 0.65 | 0.64 | 0.69 | 1.06 | 0.94 | 0.62 | 0.70 | 0.93 |
| 5.15 | 1.40 | 1.33 | 0.65 | 0.64 | 0.65 | 1.17 | 1.01 | 0.53 | 0.61 | 0.91 |
| 5.25 | 1.39 | 1.29 | 0.68 | 0.62 | 0.48 | 1.18 | 1.08 | 0.47 | 0.60 | 0.88 |
| 5.35 | 1.42 | 1.30 | 0.78 | 0.67 | 0.48 | 1.16 | 1.11 | 0.27 | 0.54 | 0.86 |
| 5.45 | 1.32 | 1.25 | 0.81 | 0.69 | 0.44 | 1.18 | 1.17 | 0.30 | 0.55 | 0.88 |
| 5.55 | 1.30 | 1.22 | 0.85 | 0.75 | 0.42 | 1.17 | 1.18 | 0.31 | 0.58 | 0.83 |
| 5.65 | 1.23 | 1.22 | 0.89 | 0.74 | 0.42 | 1.09 | 1.21 | 0.28 | 0.56 | 0.86 |
| 5.75 | 1.29 | 1.19 | 0.93 | 0.80 | 0.43 | 1.10 | 1.23 | 0.25 | 0.55 | 0.88 |
| 5.85 | 1.24 | 1.06 | 1.02 | 0.84 | 0.46 | 1.13 | 1.26 | 0.27 | 0.62 | 0.87 |
| 5.95 | 1.12 | 0.99 | 1.14 | 0.90 | 0.48 | 1.19 | 1.30 | 0.31 | 0.62 | 0.88 |

At 1140 K:

| r (Å) | K–K | K–Mn | K–Se | K–Br | Mn–Mn | Mn–Se | Mn–Br | Se–Se | Se–Br | Br–Br |
| --- | --- | --- | --- | --- | --- | --- | --- | --- | --- | --- |
| 2.15 | 0 | 0 | 0 | 0 | 0 | 0.07 | 0.05 | 0 | 0 | 0 |
| 2.25 | 0 | 0 | 0 | 0 | 0 | 1.57 | 0.56 | 0 | 0 | 0 |
| 2.35 | 0 | 0 | 0 | 0 | 0.01 | 7.67 | 2.63 | 0 | 0 | 0 |
| 2.45 | 0 | 0 | 0 | 0 | 0.01 | 14.96 | 5.00 | 0 | 0 | 0 |
| 2.55 | 0 | 0 | 0 | 0.01 | 0.06 | 16.48 | 5.59 | 0 | 0 | 0 |
| 2.65 | 0 | 0 | 0.02 | 0.10 | 0.18 | 12.36 | 4.10 | 0 | 0 | 0 |
| 2.75 | 0 | 0 | 0.11 | 0.46 | 0.50 | 7.60 | 2.60 | 0 | 0 | 0 |
| 2.85 | 0 | 0 | 0.32 | 1.22 | 0.84 | 3.89 | 1.57 | 0 | 0 | 0 |
| 2.95 | 0 | 0.01 | 0.68 | 2.26 | 1.34 | 2.26 | 1.02 | 0.01 | 0 | 0.01 |
| 3.05 | 0.02 | 0.03 | 1.05 | 2.95 | 1.67 | 1.18 | 0.64 | 0.03 | 0.02 | 0.02 |
| 3.15 | 0.03 | 0.08 | 1.35 | 3.43 | 2.11 | 0.81 | 0.44 | 0.07 | 0.06 | 0.08 |
| 3.25 | 0.05 | 0.13 | 1.50 | 3.36 | 2.33 | 0.53 | 0.31 | 0.23 | 0.16 | 0.20 |
| 3.35 | 0.12 | 0.22 | 1.52 | 3.03 | 2.27 | 0.45 | 0.29 | 0.50 | 0.31 | 0.43 |
| 3.45 | 0.16 | 0.39 | 1.45 | 2.63 | 2.43 | 0.40 | 0.28 | 1.08 | 0.57 | 0.69 |
| 3.55 | 0.20 | 0.51 | 1.23 | 2.24 | 2.43 | 0.38 | 0.26 | 1.81 | 0.86 | 0.92 |
| 3.65 | 0.32 | 0.69 | 1.10 | 1.83 | 2.36 | 0.34 | 0.29 | 2.73 | 1.22 | 1.21 |
| 3.75 | 0.41 | 0.84 | 1.00 | 1.64 | 2.19 | 0.35 | 0.29 | 3.44 | 1.62 | 1.49 |
| 3.85 | 0.50 | 1.06 | 0.90 | 1.35 | 2.16 | 0.43 | 0.29 | 4.83 | 1.85 | 1.65 |
| 3.95 | 0.66 | 1.19 | 0.76 | 1.25 | 2.07 | 0.46 | 0.32 | 5.22 | 2.10 | 1.77 |
| 4.05 | 0.83 | 1.26 | 0.66 | 1.04 | 1.93 | 0.58 | 0.37 | 5.70 | 2.14 | 1.76 |
| 4.15 | 0.91 | 1.29 | 0.68 | 0.91 | 1.90 | 0.61 | 0.40 | 4.88 | 2.22 | 1.73 |
| 4.25 | 1.11 | 1.35 | 0.62 | 0.81 | 1.79 | 0.75 | 0.47 | 4.60 | 2.09 | 1.65 |
| 4.35 | 1.14 | 1.38 | 0.57 | 0.79 | 1.71 | 0.78 | 0.49 | 3.90 | 1.93 | 1.56 |
| 4.45 | 1.20 | 1.38 | 0.53 | 0.77 | 1.56 | 0.87 | 0.54 | 3.18 | 1.75 | 1.43 |
| 4.55 | 1.23 | 1.43 | 0.54 | 0.70 | 1.41 | 1.02 | 0.60 | 2.77 | 1.48 | 1.33 |
| 4.65 | 1.32 | 1.35 | 0.51 | 0.69 | 1.39 | 1.07 | 0.66 | 2.43 | 1.41 | 1.19 |
| 4.75 | 1.31 | 1.31 | 0.55 | 0.65 | 1.24 | 1.10 | 0.70 | 2.05 | 1.10 | 1.13 |
| 4.85 | 1.48 | 1.30 | 0.56 | 0.66 | 1.12 | 1.21 | 0.75 | 1.59 | 0.92 | 1.09 |
| 4.95 | 1.44 | 1.26 | 0.58 | 0.64 | 0.99 | 1.27 | 0.82 | 1.20 | 0.80 | 1.00 |
| 5.05 | 1.49 | 1.25 | 0.56 | 0.65 | 0.99 | 1.32 | 0.88 | 0.96 | 0.72 | 1.00 |
| 5.15 | 1.46 | 1.20 | 0.60 | 0.66 | 0.86 | 1.34 | 0.96 | 0.87 | 0.65 | 0.94 |
| 5.25 | 1.46 | 1.24 | 0.63 | 0.67 | 0.68 | 1.49 | 1.01 | 0.68 | 0.60 | 0.91 |
| 5.35 | 1.34 | 1.24 | 0.62 | 0.70 | 0.68 | 1.45 | 1.07 | 0.55 | 0.55 | 0.90 |
| 5.45 | 1.36 | 1.21 | 0.71 | 0.71 | 0.64 | 1.48 | 1.12 | 0.55 | 0.53 | 0.88 |
| 5.55 | 1.32 | 1.19 | 0.75 | 0.73 | 0.59 | 1.53 | 1.16 | 0.43 | 0.57 | 0.86 |
| 5.65 | 1.26 | 1.11 | 0.83 | 0.77 | 0.58 | 1.51 | 1.16 | 0.47 | 0.60 | 0.89 |
| 5.75 | 1.29 | 1.06 | 0.93 | 0.82 | 0.56 | 1.41 | 1.24 | 0.45 | 0.56 | 0.91 |
| 5.85 | 1.24 | 1.02 | 0.98 | 0.86 | 0.67 | 1.40 | 1.24 | 0.47 | 0.64 | 0.90 |
| 5.95 | 1.21 | 0.94 | 1.03 | 0.93 | 0.63 | 1.41 | 1.23 | 0.53 | 0.63 | 0.90 |

At 1280 K:

| r (Å) | K–K | K–Mn | K–Se | K–Br | Mn–Mn | Mn–Se | Mn–Br | Se–Se | Se–Br | Br–Br |
| --- | --- | --- | --- | --- | --- | --- | --- | --- | --- | --- |
| 2.05 | 0 | 0 | 0 | 0 | 0 | 0.01 | 0 | 0 | 0 | 0 |
| 2.15 | 0 | 0 | 0 | 0 | 0 | 0.17 | 0.06 | 0 | 0 | 0 |
| 2.25 | 0 | 0 | 0 | 0 | 0 | 1.97 | 0.60 | 0 | 0 | 0 |
| 2.35 | 0 | 0 | 0 | 0 | 0.01 | 7.86 | 2.79 | 0 | 0 | 0 |
| 2.45 | 0 | 0 | 0 | 0 | 0.02 | 14.40 | 5.01 | 0 | 0 | 0 |
| 2.55 | 0 | 0 | 0 | 0.01 | 0.09 | 15.28 | 5.33 | 0 | 0 | 0 |
| 2.65 | 0 | 0 | 0.03 | 0.15 | 0.24 | 12.00 | 4.08 | 0 | 0 | 0 |
| 2.75 | 0 | 0 | 0.14 | 0.54 | 0.60 | 7.24 | 2.54 | 0 | 0 | 0 |
| 2.85 | 0.01 | 0 | 0.40 | 1.25 | 0.90 | 4.28 | 1.61 | 0 | 0 | 0 |
| 2.95 | 0.02 | 0.02 | 0.81 | 2.18 | 1.36 | 2.30 | 1.00 | 0.03 | 0 | 0.01 |
| 3.05 | 0.02 | 0.05 | 1.12 | 2.95 | 1.88 | 1.34 | 0.64 | 0.04 | 0.02 | 0.04 |
| 3.15 | 0.04 | 0.11 | 1.49 | 3.24 | 2.20 | 0.79 | 0.45 | 0.07 | 0.06 | 0.11 |
| 3.25 | 0.09 | 0.17 | 1.54 | 3.18 | 2.17 | 0.57 | 0.38 | 0.30 | 0.13 | 0.26 |
| 3.35 | 0.11 | 0.25 | 1.72 | 2.94 | 2.30 | 0.45 | 0.30 | 0.48 | 0.31 | 0.47 |
| 3.45 | 0.13 | 0.44 | 1.48 | 2.59 | 2.36 | 0.40 | 0.29 | 1.04 | 0.56 | 0.73 |
| 3.55 | 0.23 | 0.55 | 1.36 | 2.18 | 2.22 | 0.36 | 0.27 | 2.03 | 0.83 | 0.95 |
| 3.65 | 0.26 | 0.68 | 1.28 | 1.91 | 2.08 | 0.34 | 0.26 | 2.58 | 1.17 | 1.25 |
| 3.75 | 0.41 | 0.92 | 1.07 | 1.56 | 2.01 | 0.35 | 0.28 | 3.31 | 1.47 | 1.48 |
| 3.85 | 0.46 | 1.06 | 0.92 | 1.40 | 1.98 | 0.42 | 0.30 | 4.34 | 1.82 | 1.58 |
| 3.95 | 0.65 | 1.23 | 0.82 | 1.22 | 1.77 | 0.44 | 0.34 | 5.04 | 1.98 | 1.83 |
| 4.05 | 0.70 | 1.34 | 0.66 | 1.05 | 1.68 | 0.50 | 0.36 | 5.45 | 2.08 | 1.75 |
| 4.15 | 0.81 | 1.45 | 0.69 | 0.95 | 1.59 | 0.55 | 0.40 | 5.02 | 2.00 | 1.73 |
| 4.25 | 0.96 | 1.47 | 0.64 | 0.87 | 1.53 | 0.70 | 0.43 | 4.39 | 1.97 | 1.59 |
| 4.35 | 1.03 | 1.48 | 0.58 | 0.81 | 1.43 | 0.78 | 0.48 | 3.80 | 1.93 | 1.57 |
| 4.45 | 1.15 | 1.46 | 0.60 | 0.74 | 1.47 | 0.85 | 0.57 | 3.33 | 1.69 | 1.42 |
| 4.55 | 1.27 | 1.44 | 0.57 | 0.71 | 1.32 | 0.95 | 0.58 | 2.78 | 1.47 | 1.32 |
| 4.65 | 1.31 | 1.45 | 0.55 | 0.67 | 1.32 | 0.97 | 0.64 | 2.31 | 1.32 | 1.23 |
| 4.75 | 1.31 | 1.43 | 0.58 | 0.70 | 1.11 | 0.98 | 0.69 | 1.97 | 1.13 | 1.17 |
| 4.85 | 1.37 | 1.41 | 0.59 | 0.68 | 1.11 | 1.09 | 0.73 | 1.61 | 0.95 | 1.09 |
| 4.95 | 1.42 | 1.31 | 0.62 | 0.65 | 0.92 | 1.12 | 0.83 | 1.23 | 0.85 | 1.00 |
| 5.05 | 1.41 | 1.31 | 0.62 | 0.67 | 0.90 | 1.17 | 0.88 | 0.98 | 0.77 | 0.99 |
| 5.15 | 1.37 | 1.29 | 0.68 | 0.69 | 0.80 | 1.27 | 0.95 | 0.74 | 0.63 | 0.92 |
| 5.25 | 1.35 | 1.31 | 0.68 | 0.66 | 0.62 | 1.28 | 0.99 | 0.69 | 0.61 | 0.94 |
| 5.35 | 1.30 | 1.31 | 0.74 | 0.71 | 0.63 | 1.33 | 1.05 | 0.54 | 0.58 | 0.90 |
| 5.45 | 1.31 | 1.27 | 0.77 | 0.73 | 0.61 | 1.32 | 1.10 | 0.52 | 0.58 | 0.88 |
| 5.55 | 1.26 | 1.20 | 0.83 | 0.74 | 0.57 | 1.34 | 1.15 | 0.48 | 0.60 | 0.89 |
| 5.65 | 1.29 | 1.16 | 0.88 | 0.79 | 0.52 | 1.36 | 1.18 | 0.42 | 0.57 | 0.92 |
| 5.75 | 1.21 | 1.16 | 0.96 | 0.83 | 0.55 | 1.29 | 1.18 | 0.45 | 0.59 | 0.86 |
| 5.85 | 1.19 | 1.05 | 1.01 | 0.87 | 0.57 | 1.31 | 1.23 | 0.42 | 0.61 | 0.89 |
| 5.95 | 1.17 | 1.01 | 1.09 | 0.90 | 0.58 | 1.29 | 1.22 | 0.49 | 0.63 | 0.90 |

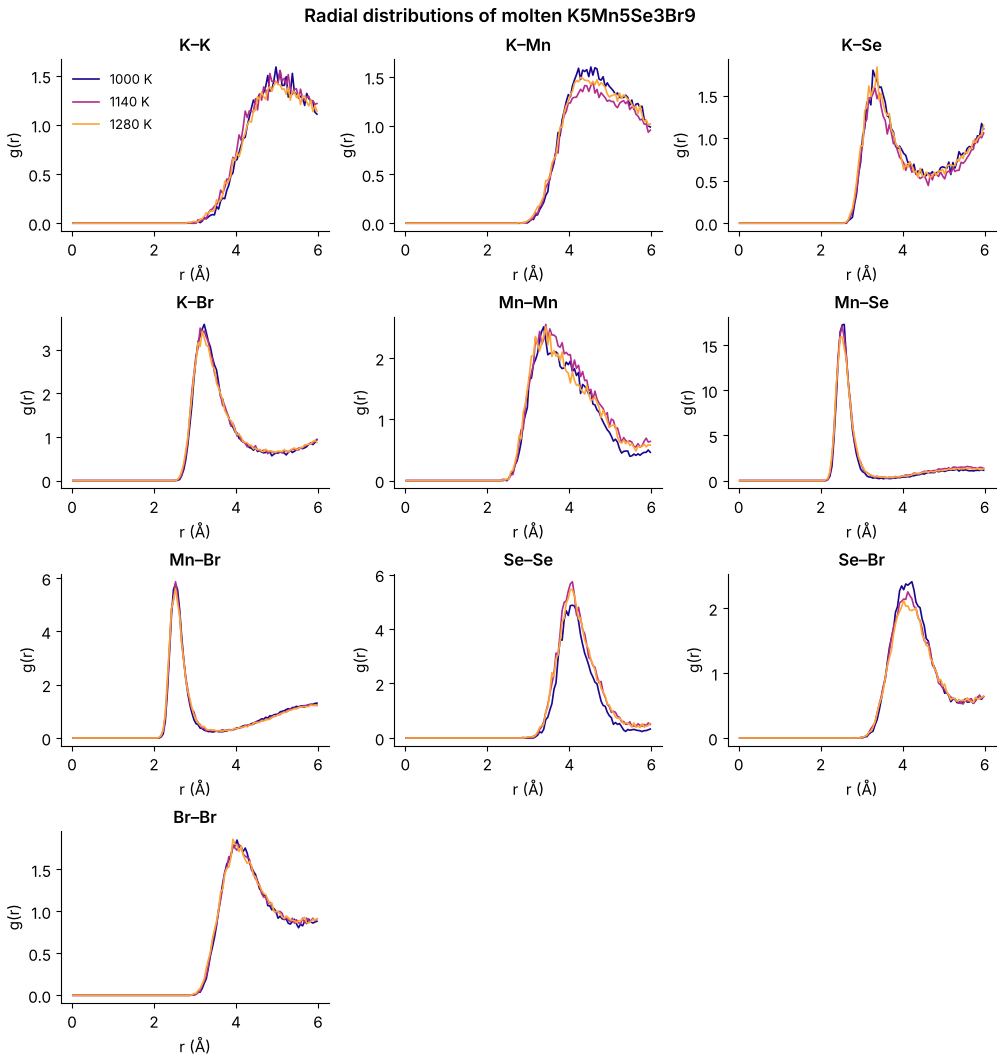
The radial distribution of each pair of elements in molten K5Mn5Se3Br9, at 1000, 1140 and 1280 K.

The number of neighbours is the integral of 4πr²ρ g(r) out to the minimum after the first peak, on the finer steps. A peak under 0.8 doesn't count, and a pair is left out unless g(r), smoothed, then falls to under 1 and under 0.6 of the peak within the range gathered.

| T (K) | Pair | Peak (Å) | Height | Minimum (Å) | Of the second round the first | Of the first round the second |
| --- | --- | --- | --- | --- | --- | --- |
| 1000 | K–Se | 3.28 | 1.8 | 4.60 | 1.04 | 1.73 |
| 1140 | K–Se | 3.33 | 1.6 | 4.65 | 0.93 | 1.55 |
| 1280 | K–Se | 3.38 | 1.8 | 4.70 | 1.02 | 1.71 |
| 1000 | K–Br | 3.23 | 3.6 | 4.95 | 5.93 | 3.29 |
| 1140 | K–Br | 3.12 | 3.5 | 5.00 | 5.79 | 3.22 |
| 1280 | K–Br | 3.18 | 3.4 | 5.00 | 5.76 | 3.20 |
| 1000 | Mn–Mn | 3.38 | 2.5 | 5.60 | 4.56 | 4.56 |
| 1140 | Mn–Mn | 3.43 | 2.6 | 5.70 | 5.10 | 5.10 |
| 1280 | Mn–Mn | 3.43 | 2.5 | 5.65 | 4.67 | 4.67 |
| 1000 | Mn–Se | 2.58 | 17.3 | 3.65 | 1.98 | 3.30 |
| 1140 | Mn–Se | 2.53 | 17.1 | 3.65 | 2.02 | 3.36 |
| 1280 | Mn–Se | 2.53 | 15.9 | 3.70 | 1.99 | 3.31 |
| 1000 | Mn–Br | 2.53 | 5.8 | 3.45 | 2.19 | 1.21 |
| 1140 | Mn–Br | 2.53 | 5.9 | 3.55 | 2.19 | 1.22 |
| 1280 | Mn–Br | 2.53 | 5.6 | 3.65 | 2.24 | 1.24 |
| 1000 | Se–Se | 4.08 | 4.9 | 5.80 | 3.68 | 3.68 |
| 1140 | Se–Se | 4.08 | 5.7 | 5.65 | 4.25 | 4.25 |
| 1280 | Se–Se | 4.03 | 5.5 | 5.75 | 4.21 | 4.21 |
| 1000 | Se–Br | 4.23 | 2.4 | 5.40 | 6.85 | 2.28 |
| 1140 | Se–Br | 4.12 | 2.3 | 5.45 | 6.34 | 2.11 |
| 1280 | Se–Br | 4.03 | 2.1 | 5.70 | 6.76 | 2.25 |
| 1000 | Br–Br | 4.03 | 1.9 | 5.60 | 7.11 | 7.11 |
| 1140 | Br–Br | 4.08 | 1.8 | 5.55 | 6.65 | 6.65 |
| 1280 | Br–Br | 3.93 | 1.9 | 5.80 | 7.57 | 7.57 |

### Diffusion

The mean squared displacement of K, in Å²:

| Time (ps) | 1000 K | 1140 K | 1280 K |
| --- | --- | --- | --- |
| 0.1 | 0.49 | 0.55 | 0.60 |
| 0.2 | 1.18 | 1.38 | 1.51 |
| 0.3 | 1.69 | 2.06 | 2.27 |
| 0.4 | 2.13 | 2.67 | 2.95 |
| 0.7 | 3.20 | 4.21 | 4.74 |
| 1.2 | 4.61 | 6.43 | 7.43 |
| 1.9 | 6.37 | 9.25 | 10.97 |
| 3.1 | 9.07 | 13.89 | 16.84 |
| 5.0 | 13.04 | 21.51 | 26.22 |
| 7.5 | 18.10 | 32.12 | 39.03 |
| 10.0 | 22.77 | 42.35 | 51.08 |
| 12.5 | 27.04 | 51.44 | 62.63 |
| 15.0 | 31.99 | 60.78 | 74.69 |
| 17.5 | 37.02 | 69.24 | 86.06 |
| 20.0 | 41.75 | 77.95 | 98.01 |

The mean squared displacement of Mn, in Å²:

| Time (ps) | 1000 K | 1140 K | 1280 K |
| --- | --- | --- | --- |
| 0.1 | 0.23 | 0.27 | 0.30 |
| 0.2 | 0.48 | 0.57 | 0.64 |
| 0.3 | 0.68 | 0.82 | 0.93 |
| 0.4 | 0.84 | 1.03 | 1.17 |
| 0.7 | 1.31 | 1.66 | 1.92 |
| 1.2 | 1.92 | 2.56 | 3.03 |
| 1.9 | 2.58 | 3.70 | 4.41 |
| 3.1 | 3.52 | 5.50 | 6.52 |
| 5.0 | 4.79 | 8.25 | 9.80 |
| 7.5 | 6.41 | 11.80 | 14.06 |
| 10.0 | 7.84 | 14.68 | 18.14 |
| 12.5 | 9.32 | 17.30 | 21.80 |
| 15.0 | 10.77 | 19.67 | 25.70 |
| 17.5 | 12.15 | 22.24 | 29.26 |
| 20.0 | 13.40 | 24.90 | 32.85 |

The mean squared displacement of Se, in Å²:

| Time (ps) | 1000 K | 1140 K | 1280 K |
| --- | --- | --- | --- |
| 0.1 | 0.19 | 0.22 | 0.25 |
| 0.2 | 0.41 | 0.47 | 0.54 |
| 0.3 | 0.59 | 0.69 | 0.79 |
| 0.4 | 0.73 | 0.86 | 1.00 |
| 0.7 | 1.16 | 1.38 | 1.64 |
| 1.2 | 1.70 | 2.12 | 2.52 |
| 1.9 | 2.26 | 3.05 | 3.60 |
| 3.1 | 3.06 | 4.54 | 5.30 |
| 5.0 | 4.14 | 6.73 | 7.93 |
| 7.5 | 5.41 | 9.63 | 11.56 |
| 10.0 | 6.40 | 12.07 | 15.18 |
| 12.5 | 7.32 | 14.24 | 18.76 |
| 15.0 | 8.26 | 15.81 | 22.02 |
| 17.5 | 9.07 | 17.05 | 25.00 |
| 20.0 | 9.85 | 19.06 | 27.38 |

The mean squared displacement of Br, in Å²:

| Time (ps) | 1000 K | 1140 K | 1280 K |
| --- | --- | --- | --- |
| 0.1 | 0.25 | 0.28 | 0.31 |
| 0.2 | 0.68 | 0.79 | 0.86 |
| 0.3 | 1.08 | 1.27 | 1.40 |
| 0.4 | 1.41 | 1.70 | 1.86 |
| 0.7 | 2.21 | 2.79 | 3.11 |
| 1.2 | 3.25 | 4.31 | 4.92 |
| 1.9 | 4.42 | 6.19 | 7.12 |
| 3.1 | 6.18 | 9.21 | 10.53 |
| 5.0 | 8.64 | 13.55 | 15.91 |
| 7.5 | 11.65 | 19.19 | 22.82 |
| 10.0 | 14.17 | 24.18 | 29.61 |
| 12.5 | 17.00 | 28.87 | 36.06 |
| 15.0 | 19.61 | 33.82 | 43.33 |
| 17.5 | 22.12 | 39.01 | 49.93 |
| 20.0 | 24.92 | 44.06 | 57.22 |

D is a sixth of the slope between a tenth and four tenths of the run, with an error from resampling the atoms. The table has it in 10⁻⁵ cm²/s, which is a tenth of an Å²/ps.

| Element | 1000 K | 1140 K | 1280 K |
| --- | --- | --- | --- |
| K | 3.16 ± 0.22 | 6.22 ± 0.53 | 7.91 ± 0.52 |
| Mn | 0.96 ± 0.09 | 1.80 ± 0.16 | 2.54 ± 0.18 |
| Se | 0.62 ± 0.06 | 1.32 ± 0.15 | 2.19 ± 0.18 |
| Br | 1.79 ± 0.11 | 3.34 ± 0.22 | 4.56 ± 0.25 |

### Viscosity

The viscosity is V/kT times the integral of a shear stress's correlation with itself. Five independent shear stresses were followed, each in two halves of the run, and the error is the standard error of those ten. The table has the integral in mPa s against its upper limit.

| Limit (ps) | 1000 K | 1140 K | 1280 K |
| --- | --- | --- | --- |
| 0.2 | 0.87 ± 0.06 | 0.75 ± 0.03 | 0.71 ± 0.02 |
| 0.4 | 1.07 ± 0.10 | 0.89 ± 0.07 | 0.80 ± 0.06 |
| 0.6 | 1.27 ± 0.14 | 1.03 ± 0.10 | 0.90 ± 0.09 |
| 0.8 | 1.44 ± 0.18 | 1.08 ± 0.13 | 0.95 ± 0.11 |
| 1.0 | 1.57 ± 0.21 | 1.10 ± 0.15 | 1.01 ± 0.13 |
| 1.2 | 1.66 ± 0.26 | 1.14 ± 0.17 | 1.05 ± 0.14 |
| 1.4 | 1.75 ± 0.29 | 1.16 ± 0.18 | 1.06 ± 0.15 |
| 1.6 | 1.84 ± 0.31 | 1.18 ± 0.19 | 1.08 ± 0.16 |
| 1.8 | 1.89 ± 0.34 | 1.17 ± 0.20 | 1.09 ± 0.16 |
| 2.0 | 1.96 ± 0.37 | 1.19 ± 0.21 | 1.10 ± 0.15 |
| 2.2 | 2.02 ± 0.41 | 1.20 ± 0.22 | 1.10 ± 0.15 |
| 2.4 | 2.08 ± 0.44 | 1.25 ± 0.21 | 1.09 ± 0.15 |
| 2.6 | 2.13 ± 0.49 | 1.22 ± 0.23 | 1.11 ± 0.18 |
| 2.8 | 2.17 ± 0.53 | 1.20 ± 0.24 | 1.10 ± 0.20 |
| 3.0 | 2.26 ± 0.58 | 1.18 ± 0.24 | 1.11 ± 0.21 |
| 3.2 | 2.33 ± 0.63 | 1.18 ± 0.23 | 1.13 ± 0.25 |
| 3.4 | 2.36 ± 0.68 | 1.19 ± 0.24 | 1.17 ± 0.27 |
| 3.6 | 2.38 ± 0.74 | 1.15 ± 0.24 | 1.19 ± 0.29 |
| 3.8 | 2.35 ± 0.79 | 1.15 ± 0.23 | 1.16 ± 0.32 |
| 4.0 | 2.30 ± 0.83 | 1.20 ± 0.23 | 1.14 ± 0.35 |

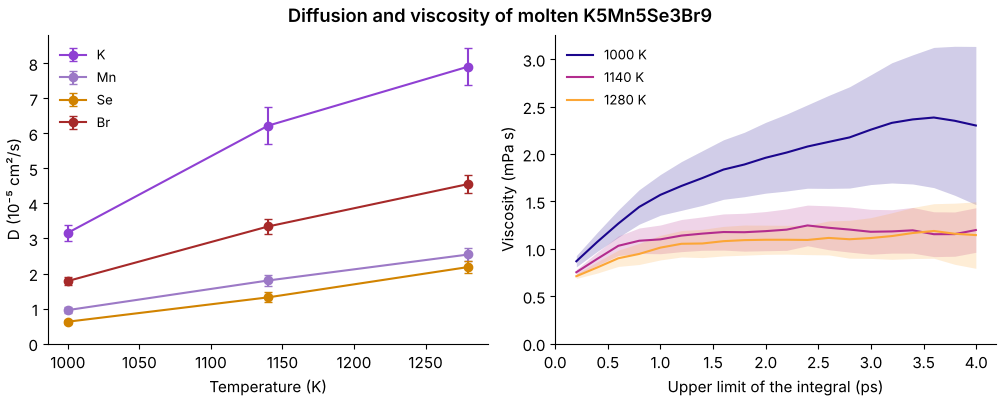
Each element's diffusion coefficient in molten K5Mn5Se3Br9 against temperature (left), and the Green–Kubo integral of its shear stress with its standard error (right). Its noise grows with the limit, so a viscosity is read from the first stretch that rises by under 15%, if there is one, and leaves out any later drift.

Noise grows with the limit, so the value taken is the mean over the first stretch, from 0.6, 1, 1.4 or 2 ps to twice that, in which the integral rises by under 15%. Half that stretch's change is added to its error in quadrature. Failing such a stretch the last is used, and gives only a lower limit if the rise is larger than the error. At 1000 K it is 2.21 ± 0.61 mPa s, from 2 to 4 ps. At 1140 K it is 1.09 ± 0.15 mPa s, from 0.6 to 1.2 ps. At 1280 K it is 1.06 ± 0.15 mPa s, from 1 to 2 ps.

In the runs of the melt the potential warned, for 3% of the configurations, that its answers are less reliable.

## Ion migration in K5Mn5Se3Br9, polymorph F1

Barriers to a vacancy's hops by the climbing-image nudged elastic band, and its diffusion by molecular dynamics, in a learned interatomic potential that is given the cell's charge. It asks whether any ion moves easily enough to conduct. Only single vacancies are followed. Interstitials, the cost of making a vacancy, its trapping by dopants, grain boundaries and electronic conduction are left out, and the nuclei are classical. Runs with vacancies were made only for K, which needn't be the most mobile ion. One hop of K was checked in DFT.

Polymorph F1 has several orderings. Only F1-1 was run, and it stands for orderings that have 100% of the weight at 300 K. No run is long enough for the orderings to come to equilibrium, so each keeps the one that it began with unless atoms are seen to move.

### The cell

The hops below are between the numbered atoms of the cell as the potential relaxed it.

Relaxed again in the learned potential, the cell has 22 atoms, with a = 4.154, b = 11.061 and c = 15.066 Å, α = 106.5°, β = 90.0° and γ = 100.8°. Its volume is 29.592 Å³ per atom, 0.1% less than in r²SCAN+rVV10. This is the smallest cell with its shortest edges, and all directions below refer to it.

(This table is printed above, under “Molecular dynamics of K5Mn5Se3Br9, polymorph F1”.)

### Hops of a K vacancy

Taking out one K ion leaves a cell of charge -1, by the nominal charges, and that was given to the potential. The box was 3×2×1 cells, with 132 sites and a width of 12.2 Å. All energies are differences at one charge. In Cm the cell's 5 K sites are of 5 kinds, with 15 distinct hops of up to 6.5 Å. The shortest, and any others needed to join the sites, were calculated, 13 in all. A longer hop, or a way through another element's sites, can be easier, so the barriers below are upper bounds in that respect.

For each hop both ends were relaxed, and a band of seven images between them was relaxed with its highest image climbing to the saddle, until no nudged force was over 0.03 eV/Å. Each band follows, with the moving ion's fractional coordinates. Energies are measured from the lowest point of all the bands, which is the vacancy's lowest form and can lie between two sites. A band can settle on a ridge or fail to converge, so those that failed, and those within 0.25 eV of the highest crossing, were tried twice more from other starts. The lowest is kept.

Hop 1 takes the ion from the site of atom 1 in cell [−1 0 0] to that of atom 1. At the highest image its neighbours are Br at 2.99, Br at 3.08, Se at 3.11, Br at 3.78, Br at 3.79, Mn at 3.96 Å. The tries that converged had saddles at 0.603, 0.603 and 0.603 eV.

| Path (Å) | x | y | z | Energy (eV) |
| --- | --- | --- | --- | --- |
| 0.00 | -0.124 | 0.666 | 0.653 | 0.149 |
| 0.56 | -0.044 | 0.668 | 0.659 | 0.196 |
| 1.14 | 0.078 | 0.678 | 0.665 | 0.363 |
| 1.72 | 0.211 | 0.685 | 0.670 | 0.537 |
| 2.29 | 0.346 | 0.689 | 0.672 | 0.603 |
| 2.88 | 0.481 | 0.685 | 0.670 | 0.532 |
| 3.46 | 0.608 | 0.677 | 0.665 | 0.353 |
| 4.04 | 0.721 | 0.668 | 0.658 | 0.189 |
| 4.61 | 0.793 | 0.666 | 0.653 | 0.151 |

Hop 2 takes the ion from the site of atom 2 in cell [−1 0 0] to that of atom 2. At the highest image its neighbours are Br at 2.94, Br at 3.03, Br at 3.04, Br at 3.41, Br at 3.41, Mn at 3.71 Å. The tries that converged had saddles at 0.599, 0.598 and 0.599 eV.

| Path (Å) | x | y | z | Energy (eV) |
| --- | --- | --- | --- | --- |
| 0.00 | -0.208 | 0.529 | 0.925 | 0.002 |
| 0.60 | -0.126 | 0.539 | 0.926 | 0.061 |
| 1.21 | 0.002 | 0.553 | 0.932 | 0.292 |
| 1.82 | 0.142 | 0.566 | 0.939 | 0.521 |
| 2.43 | 0.287 | 0.573 | 0.942 | 0.598 |
| 3.05 | 0.425 | 0.566 | 0.939 | 0.520 |
| 3.66 | 0.553 | 0.553 | 0.933 | 0.288 |
| 4.27 | 0.668 | 0.539 | 0.926 | 0.059 |
| 4.86 | 0.735 | 0.530 | 0.925 | 0.001 |

Hop 3 takes the ion from the site of atom 3 in cell [−1 0 0] to that of atom 3. At the highest image its neighbours are Br at 2.97, Br at 2.97, Br at 2.98, Br at 3.02, Mn at 3.92, Mn at 4.22 Å. The tries that converged had saddles at 1.111, 1.110 and 1.112 eV.

| Path (Å) | x | y | z | Energy (eV) |
| --- | --- | --- | --- | --- |
| 0.00 | -0.364 | 0.215 | 0.422 | 0.378 |
| 0.57 | -0.284 | 0.216 | 0.423 | 0.440 |
| 1.14 | -0.169 | 0.217 | 0.421 | 0.669 |
| 1.73 | -0.038 | 0.217 | 0.420 | 0.963 |
| 2.32 | 0.101 | 0.217 | 0.419 | 1.110 |
| 2.91 | 0.240 | 0.217 | 0.420 | 0.991 |
| 3.51 | 0.374 | 0.217 | 0.421 | 0.699 |
| 4.09 | 0.493 | 0.216 | 0.423 | 0.452 |
| 4.68 | 0.581 | 0.215 | 0.423 | 0.374 |

Hop 4 takes the ion from the site of atom 4 in cell [−1 0 0] to that of atom 4. At the highest image its neighbours are Br at 3.02, Se at 3.07, Br at 3.12, Br at 3.34, Br at 3.34, K at 3.93 Å. The tries that converged had saddles at 0.453, 0.461 and 0.455 eV.

| Path (Å) | x | y | z | Energy (eV) |
| --- | --- | --- | --- | --- |
| 0.00 | -0.581 | 0.757 | 0.208 | 0.081 |
| 0.60 | -0.517 | 0.748 | 0.208 | 0.113 |
| 1.20 | -0.405 | 0.732 | 0.200 | 0.275 |
| 1.82 | -0.282 | 0.716 | 0.191 | 0.419 |
| 2.44 | -0.149 | 0.706 | 0.187 | 0.453 |
| 3.05 | -0.009 | 0.715 | 0.191 | 0.423 |
| 3.65 | 0.129 | 0.731 | 0.199 | 0.287 |
| 4.25 | 0.256 | 0.747 | 0.207 | 0.121 |
| 4.84 | 0.337 | 0.756 | 0.208 | 0.079 |

Hop 5 takes the ion from the site of atom 5 in cell [−1 0 0] to that of atom 5. At the highest image its neighbours are Br at 2.89, Br at 2.94, Br at 3.08, Mn at 3.39, Se at 3.46, Se at 3.48 Å. The tries that converged had saddles at 0.876, 0.874 and 0.874 eV.

| Path (Å) | x | y | z | Energy (eV) |
| --- | --- | --- | --- | --- |
| 0.00 | -0.432 | 0.086 | 0.711 | 0.073 |
| 0.64 | -0.361 | 0.073 | 0.704 | 0.155 |
| 1.29 | -0.249 | 0.055 | 0.696 | 0.451 |
| 1.92 | -0.120 | 0.040 | 0.690 | 0.761 |
| 2.55 | 0.022 | 0.032 | 0.687 | 0.874 |
| 3.20 | 0.173 | 0.041 | 0.690 | 0.741 |
| 3.82 | 0.315 | 0.056 | 0.696 | 0.424 |
| 4.44 | 0.438 | 0.073 | 0.704 | 0.149 |
| 5.04 | 0.517 | 0.085 | 0.711 | 0.073 |

Hop 6 takes the ion from the site of atom 4 in cell [0 0 1] to that of atom 2. At the highest image its neighbours are Br at 2.97, Br at 3.03, Br at 3.26, Se at 3.53, K at 3.54, Mn at 4.07 Å. The tries that converged had saddles at 0.849, 0.849 and 0.848 eV.

| Path (Å) | x | y | z | Energy (eV) |
| --- | --- | --- | --- | --- |
| 0.00 | 0.384 | 0.755 | 1.202 | 0.000 |
| 0.83 | 0.435 | 0.745 | 1.189 | 0.064 |
| 1.66 | 0.536 | 0.715 | 1.161 | 0.379 |
| 2.49 | 0.638 | 0.674 | 1.127 | 0.720 |
| 3.30 | 0.694 | 0.632 | 1.082 | 0.848 |
| 4.07 | 0.707 | 0.602 | 1.031 | 0.674 |
| 4.84 | 0.729 | 0.571 | 0.985 | 0.329 |
| 5.60 | 0.753 | 0.545 | 0.948 | 0.107 |
| 6.35 | 0.762 | 0.534 | 0.932 | 0.083 |

Hop 7 takes the ion from the site of atom 2 in cell [0 0 0] to that of atom 1. At the highest image its neighbours are Br at 3.02, Br at 3.02, Br at 3.12, Br at 3.12, Br at 4.06, K at 4.41 Å. The tries that converged had saddles at 0.369, 0.369 and 0.369 eV.

| Path (Å) | x | y | z | Energy (eV) |
| --- | --- | --- | --- | --- |
| 0.00 | 0.765 | 0.530 | 0.922 | 0.149 |
| 0.76 | 0.760 | 0.520 | 0.878 | 0.254 |
| 1.52 | 0.752 | 0.503 | 0.826 | 0.369 |
| 2.24 | 0.743 | 0.486 | 0.778 | 0.266 |
| 2.96 | 0.736 | 0.472 | 0.733 | 0.066 |
| 3.69 | 0.745 | 0.491 | 0.695 | 0.032 |
| 4.43 | 0.774 | 0.548 | 0.681 | 0.121 |
| 5.16 | 0.803 | 0.607 | 0.668 | 0.080 |
| 5.89 | 0.831 | 0.662 | 0.657 | 0.001 |

Hop 8 takes the ion from the site of atom 5 in cell [0 1 0] to that of atom 1. At the highest image its neighbours are Br at 2.96, Se at 3.02, Br at 3.34, Br at 3.54, Mn at 3.66, K at 3.70 Å. The tries that converged had saddles at 0.936, 0.937 and 0.937 eV.

| Path (Å) | x | y | z | Energy (eV) |
| --- | --- | --- | --- | --- |
| 0.00 | 0.542 | 1.076 | 0.709 | 0.149 |
| 0.74 | 0.547 | 1.037 | 0.705 | 0.236 |
| 1.47 | 0.562 | 0.982 | 0.697 | 0.526 |
| 2.18 | 0.585 | 0.924 | 0.692 | 0.819 |
| 2.89 | 0.620 | 0.865 | 0.685 | 0.936 |
| 3.62 | 0.690 | 0.810 | 0.674 | 0.786 |
| 4.35 | 0.754 | 0.757 | 0.665 | 0.447 |
| 5.07 | 0.804 | 0.709 | 0.657 | 0.157 |
| 5.80 | 0.832 | 0.674 | 0.652 | 0.073 |

Hop 9 takes the ion from the site of atom 5 in cell [0 0 0] to that of atom 3. At the highest image its neighbours are Br at 2.95, Br at 2.95, Br at 3.10, Br at 3.10, Se at 4.25, K at 4.37 Å. The tries that converged had saddles at 0.751, 0.754 and 0.751 eV.

| Path (Å) | x | y | z | Energy (eV) |
| --- | --- | --- | --- | --- |
| 0.00 | 0.543 | 0.087 | 0.709 | 0.377 |
| 0.89 | 0.572 | 0.143 | 0.693 | 0.547 |
| 1.78 | 0.607 | 0.214 | 0.678 | 0.751 |
| 2.67 | 0.642 | 0.284 | 0.664 | 0.585 |
| 3.57 | 0.668 | 0.335 | 0.643 | 0.470 |
| 4.47 | 0.651 | 0.302 | 0.589 | 0.643 |
| 5.37 | 0.636 | 0.272 | 0.528 | 0.604 |
| 6.26 | 0.621 | 0.241 | 0.470 | 0.243 |
| 7.14 | 0.606 | 0.214 | 0.424 | 0.074 |

Hop 10 takes the ion from the site of atom 5 in cell [0 0 0] to that of atom 2. At the highest image its neighbours are Br at 3.02, Br at 3.02, Br at 3.13, Br at 3.13, K at 3.96, Br at 4.38 Å. The tries that converged had saddles at 0.390, 0.390 and 0.393 eV.

| Path (Å) | x | y | z | Energy (eV) |
| --- | --- | --- | --- | --- |
| 0.00 | 0.546 | 0.091 | 0.713 | 0.001 |
| 0.93 | 0.580 | 0.159 | 0.710 | 0.187 |
| 1.87 | 0.619 | 0.239 | 0.703 | 0.365 |
| 2.79 | 0.658 | 0.315 | 0.696 | 0.185 |
| 3.70 | 0.688 | 0.377 | 0.701 | 0.084 |
| 4.62 | 0.712 | 0.424 | 0.754 | 0.231 |
| 5.54 | 0.732 | 0.464 | 0.814 | 0.390 |
| 6.48 | 0.750 | 0.499 | 0.876 | 0.219 |
| 7.42 | 0.761 | 0.522 | 0.923 | 0.073 |

Hop 11 takes the ion from the site of atom 4 in cell [0 −1 0] to that of atom 3. At the highest image its neighbours are Br at 3.03, Br at 3.03, Br at 3.19, Br at 3.19, Mn at 4.06, Se at 4.31 Å. The tries that converged had saddles at 0.627, 0.627 and 0.627 eV.

| Path (Å) | x | y | z | Energy (eV) |
| --- | --- | --- | --- | --- |
| 0.00 | 0.381 | -0.237 | 0.210 | 0.374 |
| 0.75 | 0.408 | -0.183 | 0.205 | 0.492 |
| 1.48 | 0.440 | -0.120 | 0.202 | 0.627 |
| 2.41 | 0.482 | -0.036 | 0.202 | 0.437 |
| 3.34 | 0.512 | 0.024 | 0.207 | 0.293 |
| 4.27 | 0.536 | 0.072 | 0.259 | 0.492 |
| 5.20 | 0.559 | 0.119 | 0.320 | 0.583 |
| 6.11 | 0.583 | 0.165 | 0.376 | 0.248 |
| 7.01 | 0.603 | 0.208 | 0.418 | 0.080 |

Hop 12 takes the ion from the site of atom 3 in cell [0 0 0] to that of atom 1. At the highest image its neighbours are Br at 3.01, Br at 3.01, Br at 3.11, Br at 3.11, K at 4.13, Br at 4.61 Å. The tries that converged had saddles at 0.642, 0.641 and 0.641 eV.

| Path (Å) | x | y | z | Energy (eV) |
| --- | --- | --- | --- | --- |
| 0.00 | 0.612 | 0.222 | 0.423 | 0.149 |
| 0.76 | 0.629 | 0.258 | 0.461 | 0.275 |
| 1.51 | 0.647 | 0.295 | 0.508 | 0.537 |
| 2.25 | 0.665 | 0.331 | 0.557 | 0.641 |
| 3.15 | 0.686 | 0.373 | 0.614 | 0.516 |
| 4.06 | 0.712 | 0.426 | 0.659 | 0.450 |
| 4.97 | 0.753 | 0.508 | 0.665 | 0.538 |
| 5.90 | 0.793 | 0.587 | 0.656 | 0.499 |
| 6.83 | 0.829 | 0.660 | 0.650 | 0.377 |

Hop 13 takes the ion from the site of atom 2 in cell [−1 0 0] to that of atom 1. At the highest image its neighbours are Br at 2.98, Br at 2.98, Br at 3.03, Br at 3.13, K at 3.71, K at 4.14 Å. The tries that converged had saddles at 0.879, 0.879 and 0.879 eV.

| Path (Å) | x | y | z | Energy (eV) |
| --- | --- | --- | --- | --- |
| 0.00 | -0.236 | 0.531 | 0.926 | 0.151 |
| 1.43 | -0.259 | 0.498 | 0.843 | 0.510 |
| 2.85 | -0.321 | 0.450 | 0.753 | 0.550 |
| 4.27 | -0.147 | 0.416 | 0.702 | 0.534 |
| 5.70 | 0.174 | 0.423 | 0.691 | 0.879 |
| 6.94 | 0.458 | 0.433 | 0.685 | 0.548 |
| 8.17 | 0.715 | 0.467 | 0.684 | 0.245 |
| 9.41 | 0.774 | 0.570 | 0.671 | 0.220 |
| 10.65 | 0.832 | 0.668 | 0.655 | 0.000 |

A hop's forward barrier is its saddle less its start, and its backward one the saddle less its end. The last column is the furthest that any other atom ends from where it began, which is large when the hop rearranges its surroundings.

| Hop | Length (Å) | Start (eV) | Saddle (eV) | End (eV) | Forward (eV) | Back (eV) | Steps | Others move (Å) |
| --- | --- | --- | --- | --- | --- | --- | --- | --- |
| 1 | 4.15 | 0.149 | 0.603 | 0.151 | 0.454 | 0.452 | 49 | 0.34 |
| 2 | 4.15 | 0.002 | 0.598 | 0.001 | 0.596 | 0.598 | 43 | 0.24 |
| 3 | 4.15 | 0.378 | 1.110 | 0.374 | 0.732 | 0.736 | 47 | 0.24 |
| 4 | 4.15 | 0.081 | 0.453 | 0.079 | 0.373 | 0.375 | 43 | 0.33 |
| 5 | 4.15 | 0.073 | 0.874 | 0.073 | 0.800 | 0.801 | 45 | 0.20 |
| 6 | 4.73 | 0.000 | 0.848 | 0.083 | 0.848 | 0.765 | 50 | 0.16 |
| 7 | 4.77 | 0.149 | 0.369 | 0.001 | 0.220 | 0.368 | 42 | 0.17 |
| 8 | 4.84 | 0.149 | 0.936 | 0.073 | 0.787 | 0.863 | 46 | 0.18 |
| 9 | 4.97 | 0.377 | 0.751 | 0.074 | 0.374 | 0.677 | 36 | 0.18 |
| 10 | 4.98 | 0.001 | 0.390 | 0.073 | 0.389 | 0.316 | 33 | 0.13 |
| 11 | 5.08 | 0.374 | 0.627 | 0.080 | 0.253 | 0.547 | 43 | 0.21 |
| 12 | 5.13 | 0.149 | 0.641 | 0.377 | 0.492 | 0.264 | 54 | 0.18 |
| 13 | 6.33 | 0.151 | 0.879 | 0.000 | 0.728 | 0.879 | 67 | 0.19 |

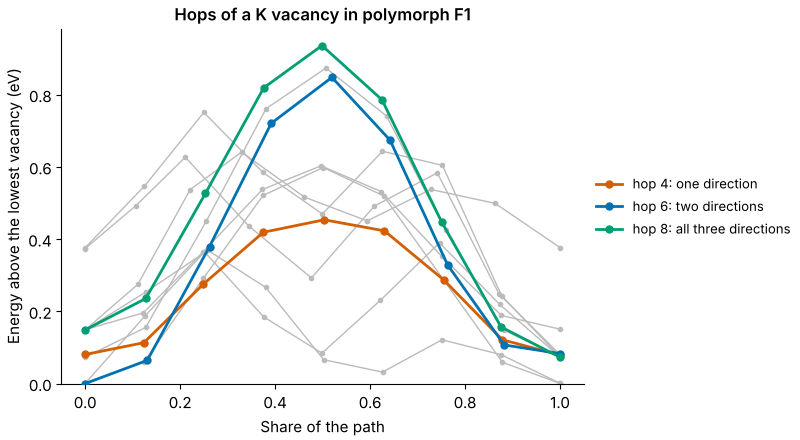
The energy along the ten lowest hops of a K vacancy in polymorph F1, and 1 more that opens a way across, with a point for each image of the band. The coloured ones are those that first open a way across the crystal.

The ends also give a vacancy's energy on each kind of site. Where the lowest and highest differ, the vacancy can relax in more than one way.

| Atoms | Lowest end (eV) | Highest end (eV) |
| --- | --- | --- |
| 2 | 0.000 | 0.002 |
| 5 | 0.073 | 0.074 |
| 4 | 0.079 | 0.083 |
| 1 | 0.149 | 0.151 |
| 3 | 0.374 | 0.378 |

An easy hop may only rattle a vacancy between two sites. So the hops and their copies under the symmetry were added in order of their saddles, until they joined a site to its own image in another cell. That saddle, measured from the lowest vacancy, is the barrier to crossing the crystal.

| Crosses | Barrier (eV) | Set by hop |
| --- | --- | --- |
| along [1 0 0] | 0.453 | 4 |
| within the (0 1 −1) planes | 0.848 | 6 |
| in all three directions | 0.936 | 8 |

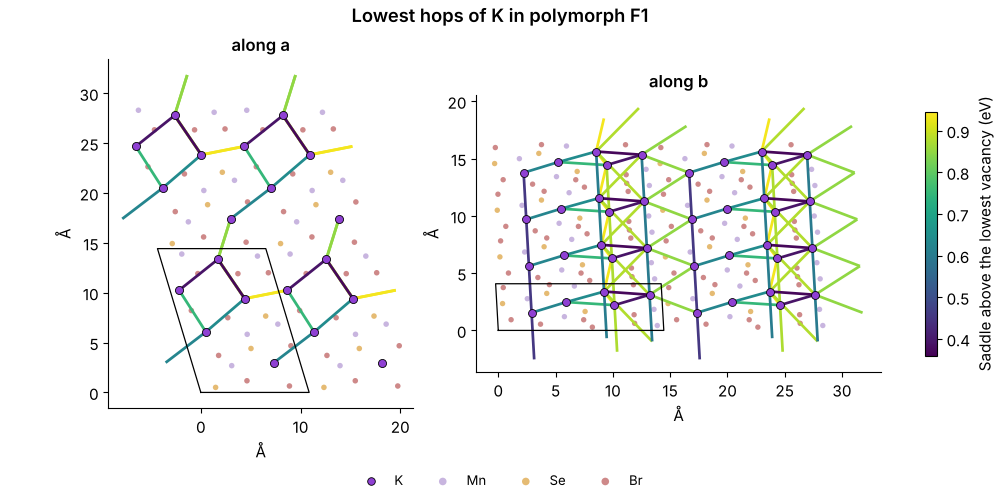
The K sites of polymorph F1 (outlined) and the hops between them whose saddles lie at most 0.94 eV above the lowest vacancy, drawn as straight lines and coloured by that height. They cross the crystal in all three directions. The black outline is the smallest cell (a, b, c = 4.15, 11.06, 15.07 Å; α, β, γ = 106°, 90°, 101°), whose axes needn't be the conventional cell's. Hops that overlap in projection may lie at different depths.

A vacancy's strain and charge reach its images, so the limiting hops were found again in 4×2×2 cells (352 sites, 16.3 Å wide). The largest of the changes in a hop's forward barrier, its backward barrier and its saddle's height above the band's lowest point is taken as the error, or 0.01 eV if it's less.

| Hop | The band's energies in the larger box (eV) | Forward and back there (eV) | In the first box (eV) |
| --- | --- | --- | --- |
| 4 | 0.000, 0.029, 0.182, 0.312, 0.341, 0.308, 0.164, 0.018, 0.004 | 0.341, 0.336 | 0.373, 0.375 |
| 6 | 0.000, 0.064, 0.377, 0.725, 0.861, 0.715, 0.369, 0.118, 0.086 | 0.861, 0.775 | 0.848, 0.765 |
| 8 | 0.000, 0.058, 0.338, 0.663, 0.798, 0.638, 0.291, 0.001, -0.075 | 0.798, 0.873 | 0.787, 0.863 |

A K vacancy crosses the crystal along [1 0 0] over 0.45 ± 0.04 eV, within the (0 1 −1) planes over 0.85 ± 0.01 eV and in all three directions over 0.94 ± 0.01 eV. The error is the change in the limiting hop's own barrier in a larger box,
  though a way in more directions may need an earlier row's hop too, and share its error. It leaves out any change in that hop's height above the lowest vacancy, and the potential's own error.

With no vacancies put in, the molecular dynamics of the perfect crystal resolved a D for K at 875 K (only as an upper limit at 875 K). At 875 K it was at most 3.0 × 10⁻⁶ cm²/s, with 19 of 80 atoms beyond 2 Å and 1 beyond 6 Å. Of the other atoms 10% went beyond 2 Å.

### A check in DFT

Hop 4, which sets a crossing, was found again in 2×1×1 cells (43 atoms, 8.1 Å wide). VASP then gave the energies of its lower end and its saddle in r²SCAN+rVV10+U, at 600 eV on a 2×2×1 mesh, with the same charge and without relaxing again. It had collinear spins with a net moment of 30.0 μB in the small box and U = 1.6 eV on Mn (the U at which r²SCAN+U gives the shell the same moment as HSE06). The forces that DFT finds there show how far the geometries are from its own.

| Point | Energy (eV) | Gap (eV) | Largest force (eV/Å) | Root mean square (eV/Å) | On the ion (eV/Å) |
| --- | --- | --- | --- | --- | --- |
| Lower end | -607.1285 | 2.25 | 0.119 | 0.072 | 0.024 |
| Saddle | -606.6347 | 2.27 | 0.148 | 0.074 | 0.014 |

In the potential, that box's band has energies of 0.000, 0.034, 0.213, 0.432, 0.477, 0.420, 0.195, 0.031, 0.002 eV, so its barrier is 0.477 − (0.000) = 0.477 eV. DFT's is -606.6347 − (-607.1285) = 0.494 eV.

For one limiting hop in a box of 43 atoms, r²SCAN+rVV10+U gives 0.49 eV at the potential's geometries, where the potential gives 0.48. This is the hop's own barrier, from its lower end, which in the first box was 0.37 eV.

### Hops of a Br vacancy

Taking out one Br ion leaves a cell of charge +1, by the nominal charges, and that was given to the potential. The box was 3×2×1 cells, with 132 sites and a width of 12.2 Å. All energies are differences at one charge. In Cm the cell's 9 Br sites are of 9 kinds, with 50 distinct hops of up to 6.5 Å. The shortest, and any others needed to join the sites, were calculated, 26 in all. A longer hop, or a way through another element's sites, can be easier, so the barriers below are upper bounds in that respect.

For each hop both ends were relaxed, and a band of seven images between them was relaxed with its highest image climbing to the saddle, until no nudged force was over 0.03 eV/Å. Each band follows, with the moving ion's fractional coordinates. Energies are measured from the lowest point of all the bands, which is the vacancy's lowest form and can lie between two sites. A band can settle on a ridge or fail to converge, so those that failed, and those within 0.25 eV of the highest crossing, were tried twice more from other starts. The lowest is kept.

Hop 1 takes the ion from the site of atom 22 in cell [1 1 0] to that of atom 15. At the highest image its neighbours are Mn at 2.52, K at 3.16, K at 3.17, Se at 3.92, Se at 3.92, K at 3.95 Å. The tries that converged had saddles at 0.277, 0.277 and 0.276 eV.

| Path (Å) | x | y | z | Energy (eV) |
| --- | --- | --- | --- | --- |
| 0.00 | 1.037 | 1.072 | 0.492 | 0.276 |
| 0.32 | 1.031 | 1.062 | 0.472 | 0.276 |
| 0.62 | 1.026 | 1.051 | 0.453 | 0.267 |
| 0.92 | 1.020 | 1.039 | 0.434 | 0.236 |
| 1.21 | 1.014 | 1.027 | 0.415 | 0.185 |
| 1.49 | 1.008 | 1.014 | 0.398 | 0.119 |
| 1.76 | 1.001 | 1.001 | 0.381 | 0.055 |
| 2.03 | 0.996 | 0.989 | 0.365 | 0.012 |
| 2.30 | 0.991 | 0.982 | 0.353 | 0.000 |

Hop 2 takes the ion from the site of atom 18 in cell [0 0 0] to that of atom 14. At the highest image its neighbours are Mn at 2.52, K at 3.16, K at 3.51, Br at 3.53, Br at 3.72, Br at 3.80 Å. The tries that converged had saddles at 0.832, 0.833 and 0.833 eV.

| Path (Å) | x | y | z | Energy (eV) |
| --- | --- | --- | --- | --- |
| 0.00 | 0.921 | 0.940 | 0.833 | 0.666 |
| 0.52 | 0.861 | 0.920 | 0.829 | 0.690 |
| 1.04 | 0.787 | 0.898 | 0.824 | 0.741 |
| 1.56 | 0.698 | 0.866 | 0.819 | 0.800 |
| 2.09 | 0.610 | 0.829 | 0.816 | 0.832 |
| 2.59 | 0.540 | 0.792 | 0.818 | 0.820 |
| 3.10 | 0.480 | 0.755 | 0.823 | 0.758 |
| 3.61 | 0.420 | 0.722 | 0.828 | 0.686 |
| 4.13 | 0.379 | 0.698 | 0.828 | 0.664 |

Hop 3 takes the ion from the site of atom 19 in cell [0 0 1] to that of atom 16. At the highest image its neighbours are Mn at 2.48, K at 3.03, K at 3.04, Se at 4.01, Se at 4.01, Br at 4.17 Å. The tries that converged had saddles at 0.907, 0.907 and 0.907 eV.

| Path (Å) | x | y | z | Energy (eV) |
| --- | --- | --- | --- | --- |
| 0.00 | 0.220 | 0.440 | 1.044 | 0.746 |
| 0.45 | 0.218 | 0.438 | 1.036 | 0.740 |
| 0.90 | 0.212 | 0.424 | 1.012 | 0.782 |
| 1.36 | 0.202 | 0.404 | 0.983 | 0.862 |
| 1.83 | 0.191 | 0.383 | 0.953 | 0.907 |
| 2.32 | 0.180 | 0.360 | 0.921 | 0.867 |
| 2.82 | 0.169 | 0.338 | 0.890 | 0.765 |
| 3.32 | 0.160 | 0.321 | 0.863 | 0.680 |
| 3.84 | 0.159 | 0.317 | 0.849 | 0.668 |

Hop 4 takes the ion from the site of atom 22 in cell [0 0 0] to that of atom 20. At the highest image its neighbours are K at 3.20, K at 3.20, K at 3.48, K at 3.51, Br at 3.73, K at 4.28 Å. The tries that converged had saddles at 0.634, 0.631 and 0.634 eV.

| Path (Å) | x | y | z | Energy (eV) |
| --- | --- | --- | --- | --- |
| 0.00 | 0.077 | 0.154 | 0.564 | 0.477 |
| 0.76 | 0.086 | 0.169 | 0.563 | 0.611 |
| 1.52 | 0.116 | 0.230 | 0.576 | 0.614 |
| 2.30 | 0.149 | 0.292 | 0.584 | 0.631 |
| 2.91 | 0.175 | 0.337 | 0.582 | 0.610 |
| 3.53 | 0.192 | 0.377 | 0.571 | 0.507 |
| 4.16 | 0.205 | 0.407 | 0.549 | 0.354 |
| 4.80 | 0.217 | 0.432 | 0.527 | 0.072 |
| 5.44 | 0.223 | 0.445 | 0.520 | 0.000 |

Hop 5 takes the ion from the site of atom 17 in cell [1 1 0] to that of atom 15. At the highest image its neighbours are K at 3.16, K at 3.18, K at 3.74, Br at 3.84, Mn at 3.89, K at 3.93 Å. The tries that converged had saddles at 0.989, 0.988 and 0.988 eV.

| Path (Å) | x | y | z | Energy (eV) |
| --- | --- | --- | --- | --- |
| 0.00 | 1.125 | 1.251 | 0.256 | 0.276 |
| 0.55 | 1.118 | 1.229 | 0.254 | 0.313 |
| 1.10 | 1.061 | 1.194 | 0.253 | 0.497 |
| 1.67 | 1.044 | 1.155 | 0.254 | 0.854 |
| 2.24 | 1.042 | 1.114 | 0.259 | 0.988 |
| 3.00 | 1.025 | 1.057 | 0.271 | 0.895 |
| 3.77 | 1.007 | 1.016 | 0.293 | 0.748 |
| 4.54 | 0.991 | 0.983 | 0.314 | 0.419 |
| 5.30 | 0.989 | 0.975 | 0.322 | 0.345 |

Hop 6 takes the ion from the site of atom 22 in cell [0 0 0] to that of atom 16. At the highest image its neighbours are K at 3.07, K at 3.07, Br at 3.63, K at 3.76, K at 3.78, Br at 4.46 Å. The tries that converged had saddles at 0.975, 0.975 and 0.980 eV.

| Path (Å) | x | y | z | Energy (eV) |
| --- | --- | --- | --- | --- |
| 0.00 | 0.073 | 0.147 | 0.583 | 0.742 |
| 0.76 | 0.075 | 0.152 | 0.589 | 0.879 |
| 1.54 | 0.100 | 0.203 | 0.619 | 0.941 |
| 2.32 | 0.124 | 0.254 | 0.661 | 0.975 |
| 2.99 | 0.138 | 0.284 | 0.700 | 0.880 |
| 3.64 | 0.148 | 0.300 | 0.740 | 0.673 |
| 4.29 | 0.148 | 0.297 | 0.774 | 0.439 |
| 4.93 | 0.145 | 0.291 | 0.803 | 0.075 |
| 5.57 | 0.149 | 0.296 | 0.814 | 0.000 |

Hop 7 takes the ion from the site of atom 18 in cell [−1 −1 0] to that of atom 16. At the highest image its neighbours are Mn at 2.47, K at 3.01, K at 3.01, Br at 3.91, Se at 3.93, Se at 3.93 Å. The tries that converged had saddles at 1.026, 1.026 and 1.027 eV.

| Path (Å) | x | y | z | Energy (eV) |
| --- | --- | --- | --- | --- |
| 0.00 | -0.002 | -0.006 | 0.837 | 0.743 |
| 0.61 | 0.017 | 0.032 | 0.835 | 0.812 |
| 1.21 | 0.041 | 0.081 | 0.833 | 0.963 |
| 1.80 | 0.067 | 0.133 | 0.833 | 1.026 |
| 2.22 | 0.086 | 0.171 | 0.833 | 0.973 |
| 2.64 | 0.104 | 0.206 | 0.833 | 0.866 |
| 3.07 | 0.120 | 0.239 | 0.833 | 0.750 |
| 3.49 | 0.133 | 0.266 | 0.830 | 0.680 |
| 3.93 | 0.141 | 0.281 | 0.826 | 0.664 |

Hop 8 takes the ion from the site of atom 21 in cell [0 0 1] to that of atom 18. At the highest image its neighbours are Mn at 2.57, Mn at 2.57, Mn at 3.18, Br at 3.45, Br at 3.45, Se at 3.52 Å. The tries that converged had saddles at 1.490, 1.492 and 1.490 eV.

| Path (Å) | x | y | z | Energy (eV) |
| --- | --- | --- | --- | --- |
| 0.00 | 0.920 | 0.842 | 1.049 | 0.664 |
| 0.61 | 0.928 | 0.853 | 1.029 | 0.738 |
| 1.23 | 0.934 | 0.866 | 1.002 | 0.978 |
| 1.86 | 0.943 | 0.883 | 0.971 | 1.308 |
| 2.51 | 0.953 | 0.904 | 0.937 | 1.490 |
| 3.06 | 0.962 | 0.921 | 0.908 | 1.372 |
| 3.63 | 0.969 | 0.936 | 0.878 | 1.124 |
| 4.20 | 0.976 | 0.948 | 0.852 | 0.915 |
| 4.79 | 0.980 | 0.957 | 0.832 | 0.848 |

Hop 9 takes the ion from the site of atom 19 in cell [0 0 0] to that of atom 17. At the highest image its neighbours are Mn at 2.57, Mn at 2.57, Mn at 2.91, Se at 3.42, Se at 3.42, Se at 3.60 Å. The tries that converged had saddles at 1.194, 1.194 and 1.195 eV.

| Path (Å) | x | y | z | Energy (eV) |
| --- | --- | --- | --- | --- |
| 0.00 | 0.227 | 0.455 | 0.084 | 0.346 |
| 0.71 | 0.218 | 0.436 | 0.101 | 0.425 |
| 1.41 | 0.203 | 0.407 | 0.125 | 0.699 |
| 2.10 | 0.186 | 0.372 | 0.151 | 1.049 |
| 2.77 | 0.168 | 0.335 | 0.178 | 1.194 |
| 3.36 | 0.156 | 0.313 | 0.206 | 1.070 |
| 3.93 | 0.147 | 0.295 | 0.231 | 0.851 |
| 4.50 | 0.138 | 0.276 | 0.249 | 0.704 |
| 5.09 | 0.129 | 0.258 | 0.255 | 0.666 |

Hop 10 takes the ion from the site of atom 21 in cell [0 0 1] to that of atom 14. At the highest image its neighbours are Mn at 2.48, K at 3.05, K at 3.31, Br at 3.67, Br at 3.74, Br at 3.87 Å. The tries that converged had saddles at 0.931, 0.932 and 0.931 eV.

| Path (Å) | x | y | z | Energy (eV) |
| --- | --- | --- | --- | --- |
| 0.00 | 0.881 | 0.827 | 1.038 | 0.664 |
| 0.63 | 0.820 | 0.819 | 1.028 | 0.697 |
| 1.26 | 0.735 | 0.803 | 1.019 | 0.748 |
| 1.91 | 0.633 | 0.778 | 1.001 | 0.811 |
| 2.55 | 0.543 | 0.750 | 0.969 | 0.880 |
| 3.21 | 0.484 | 0.729 | 0.929 | 0.931 |
| 3.85 | 0.434 | 0.712 | 0.892 | 0.906 |
| 4.51 | 0.387 | 0.695 | 0.859 | 0.857 |
| 5.16 | 0.359 | 0.679 | 0.839 | 0.852 |

Hop 11 takes the ion from the site of atom 20 in cell [0 0 0] to that of atom 17. At the highest image its neighbours are Mn at 2.50, K at 3.07, K at 3.07, Se at 3.87, Se at 3.87, Mn at 4.05 Å. The tries that converged had saddles at 0.669, 0.669 and 0.669 eV.

| Path (Å) | x | y | z | Energy (eV) |
| --- | --- | --- | --- | --- |
| 0.00 | 0.223 | 0.448 | 0.509 | 0.346 |
| 0.46 | 0.221 | 0.443 | 0.500 | 0.349 |
| 0.92 | 0.214 | 0.427 | 0.476 | 0.410 |
| 1.37 | 0.204 | 0.407 | 0.450 | 0.522 |
| 1.82 | 0.195 | 0.388 | 0.421 | 0.623 |
| 2.28 | 0.185 | 0.369 | 0.392 | 0.669 |
| 2.82 | 0.176 | 0.349 | 0.356 | 0.633 |
| 3.38 | 0.169 | 0.333 | 0.322 | 0.532 |
| 3.95 | 0.159 | 0.318 | 0.294 | 0.477 |

Hop 12 takes the ion from the site of atom 16 in cell [0 0 0] to that of atom 14. At the highest image its neighbours are K at 3.08, K at 3.09, K at 3.73, Br at 3.75, K at 3.83, K at 4.08 Å. The tries that converged had saddles at 1.302, 1.302 and 1.302 eV.

| Path (Å) | x | y | z | Energy (eV) |
| --- | --- | --- | --- | --- |
| 0.00 | 0.157 | 0.313 | 0.826 | 0.666 |
| 0.70 | 0.172 | 0.341 | 0.815 | 0.873 |
| 1.38 | 0.192 | 0.375 | 0.793 | 1.212 |
| 2.05 | 0.218 | 0.418 | 0.777 | 1.302 |
| 2.68 | 0.239 | 0.466 | 0.771 | 1.230 |
| 3.31 | 0.262 | 0.517 | 0.775 | 1.118 |
| 3.95 | 0.288 | 0.572 | 0.789 | 1.032 |
| 4.59 | 0.313 | 0.625 | 0.808 | 0.888 |
| 5.23 | 0.333 | 0.666 | 0.825 | 0.743 |

Hop 13 takes the ion from the site of atom 21 in cell [0 0 0] to that of atom 15. At the highest image its neighbours are K at 3.01, K at 3.01, Br at 3.63, K at 4.10, K at 4.10, Mn at 4.29 Å. The tries that converged had saddles at 1.448, 1.448 and 1.447 eV.

| Path (Å) | x | y | z | Energy (eV) |
| --- | --- | --- | --- | --- |
| 0.00 | 0.920 | 0.839 | 0.048 | 0.276 |
| 0.78 | 0.927 | 0.855 | 0.064 | 0.334 |
| 1.55 | 0.941 | 0.880 | 0.108 | 0.780 |
| 2.33 | 0.956 | 0.910 | 0.156 | 1.254 |
| 3.10 | 0.969 | 0.937 | 0.206 | 1.447 |
| 3.72 | 0.973 | 0.946 | 0.245 | 1.372 |
| 4.35 | 0.972 | 0.944 | 0.279 | 1.087 |
| 4.98 | 0.974 | 0.948 | 0.303 | 0.886 |
| 5.61 | 0.976 | 0.953 | 0.315 | 0.847 |

Hop 14 takes the ion from the site of atom 17 in cell [−1 0 0] to that of atom 17. At the highest image its neighbours are Mn at 2.44, K at 2.98, Se at 3.49, Br at 3.88, Se at 3.88, Br at 3.89 Å. The tries that converged had saddles at 1.141, 1.141 and 1.140 eV.

| Path (Å) | x | y | z | Energy (eV) |
| --- | --- | --- | --- | --- |
| 0.00 | -0.868 | 0.263 | 0.257 | 0.346 |
| 0.64 | -0.782 | 0.260 | 0.255 | 0.465 |
| 1.28 | -0.668 | 0.248 | 0.259 | 0.810 |
| 1.93 | -0.536 | 0.235 | 0.259 | 1.047 |
| 2.58 | -0.390 | 0.228 | 0.258 | 1.140 |
| 3.22 | -0.238 | 0.234 | 0.259 | 1.057 |
| 3.87 | -0.090 | 0.247 | 0.259 | 0.824 |
| 4.53 | 0.039 | 0.260 | 0.255 | 0.474 |
| 5.19 | 0.132 | 0.262 | 0.256 | 0.346 |

Hop 15 takes the ion from the site of atom 14 in cell [−1 0 0] to that of atom 14. At the highest image its neighbours are K at 2.95, K at 2.97, Br at 3.47, Br at 3.66, Mn at 3.84, Mn at 3.84 Å.

| Path (Å) | x | y | z | Energy (eV) |
| --- | --- | --- | --- | --- |
| 0.00 | -0.644 | 0.666 | 0.823 | 0.665 |
| 0.62 | -0.568 | 0.665 | 0.823 | 0.744 |
| 1.25 | -0.449 | 0.661 | 0.820 | 1.098 |
| 1.90 | -0.320 | 0.649 | 0.813 | 1.580 |
| 2.55 | -0.179 | 0.640 | 0.809 | 1.774 |
| 3.21 | -0.028 | 0.649 | 0.813 | 1.576 |
| 3.86 | 0.114 | 0.661 | 0.820 | 1.091 |
| 4.50 | 0.237 | 0.665 | 0.823 | 0.740 |
| 5.12 | 0.313 | 0.666 | 0.824 | 0.666 |

Hop 16 takes the ion from the site of atom 15 in cell [−1 0 0] to that of atom 15. At the highest image its neighbours are Mn at 2.73, Mn at 2.77, K at 2.95, K at 3.20, Br at 3.60, Br at 3.61 Å. The tries that converged had saddles at 0.689, 0.690 and 0.690 eV.

| Path (Å) | x | y | z | Energy (eV) |
| --- | --- | --- | --- | --- |
| 0.00 | 0.013 | 0.964 | 0.327 | 0.277 |
| 0.66 | 0.117 | 0.958 | 0.328 | 0.344 |
| 1.32 | 0.244 | 0.953 | 0.336 | 0.529 |
| 1.97 | 0.365 | 0.946 | 0.347 | 0.674 |
| 2.62 | 0.464 | 0.941 | 0.354 | 0.689 |
| 3.29 | 0.569 | 0.945 | 0.349 | 0.678 |
| 3.95 | 0.699 | 0.953 | 0.337 | 0.540 |
| 4.63 | 0.836 | 0.958 | 0.328 | 0.348 |
| 5.31 | 0.950 | 0.964 | 0.327 | 0.277 |

Hop 17 takes the ion from the site of atom 16 in cell [−1 0 0] to that of atom 16. At the highest image its neighbours are Mn at 2.57, K at 3.03, K at 3.04, Mn at 3.28, Br at 3.73, Br at 3.75 Å. The tries that converged had saddles at 1.100, 1.100 and 1.099 eV.

| Path (Å) | x | y | z | Energy (eV) |
| --- | --- | --- | --- | --- |
| 0.00 | -0.824 | 0.301 | 0.826 | 0.742 |
| 0.67 | -0.728 | 0.297 | 0.832 | 0.806 |
| 1.34 | -0.598 | 0.290 | 0.841 | 0.998 |
| 2.01 | -0.473 | 0.280 | 0.854 | 1.098 |
| 2.68 | -0.358 | 0.275 | 0.863 | 1.053 |
| 3.34 | -0.237 | 0.281 | 0.853 | 1.099 |
| 4.01 | -0.103 | 0.290 | 0.841 | 0.985 |
| 4.67 | 0.031 | 0.297 | 0.832 | 0.798 |
| 5.33 | 0.124 | 0.301 | 0.826 | 0.743 |

Hop 18 takes the ion from the site of atom 18 in cell [−1 0 0] to that of atom 18. At the highest image its neighbours are Mn at 2.54, K at 3.00, Br at 3.41, Se at 3.63, K at 3.71, K at 3.76 Å. The tries that converged had saddles at 1.367, 1.366 and 1.366 eV.

| Path (Å) | x | y | z | Energy (eV) |
| --- | --- | --- | --- | --- |
| 0.00 | -0.037 | 0.958 | 0.832 | 0.664 |
| 0.71 | 0.054 | 0.961 | 0.828 | 0.751 |
| 1.42 | 0.183 | 0.963 | 0.820 | 0.969 |
| 2.14 | 0.327 | 0.957 | 0.810 | 1.256 |
| 2.86 | 0.486 | 0.951 | 0.805 | 1.366 |
| 3.55 | 0.642 | 0.956 | 0.810 | 1.236 |
| 4.23 | 0.784 | 0.963 | 0.819 | 0.962 |
| 4.93 | 0.905 | 0.961 | 0.828 | 0.753 |
| 5.64 | 0.994 | 0.958 | 0.832 | 0.664 |

Hop 19 takes the ion from the site of atom 19 in cell [−1 0 0] to that of atom 19. At the highest image its neighbours are Mn at 2.59, K at 3.07, K at 3.42, K at 3.45, Se at 3.57, Se at 3.69 Å. The tries that converged had saddles at 1.046, 1.043 and 1.044 eV.

| Path (Å) | x | y | z | Energy (eV) |
| --- | --- | --- | --- | --- |
| 0.00 | -0.775 | 0.458 | 0.079 | 0.670 |
| 0.69 | -0.677 | 0.460 | 0.075 | 0.705 |
| 1.38 | -0.549 | 0.463 | 0.072 | 0.827 |
| 2.06 | -0.407 | 0.478 | 0.074 | 0.995 |
| 2.75 | -0.253 | 0.489 | 0.078 | 1.043 |
| 3.44 | -0.113 | 0.477 | 0.074 | 0.992 |
| 4.12 | 0.016 | 0.463 | 0.072 | 0.822 |
| 4.81 | 0.140 | 0.460 | 0.075 | 0.703 |
| 5.50 | 0.230 | 0.458 | 0.079 | 0.672 |

Hop 20 takes the ion from the site of atom 20 in cell [−1 0 0] to that of atom 20. At the highest image its neighbours are Mn at 2.63, K at 3.10, K at 3.12, Mn at 3.20, Se at 3.81, Br at 3.82 Å. The tries that converged had saddles at 0.713, 0.712 and 0.713 eV.

| Path (Å) | x | y | z | Energy (eV) |
| --- | --- | --- | --- | --- |
| 0.00 | -0.725 | 0.456 | 0.517 | 0.477 |
| 0.62 | -0.609 | 0.458 | 0.511 | 0.537 |
| 1.23 | -0.481 | 0.464 | 0.501 | 0.654 |
| 1.83 | -0.359 | 0.472 | 0.490 | 0.711 |
| 2.42 | -0.266 | 0.476 | 0.485 | 0.696 |
| 3.00 | -0.173 | 0.472 | 0.490 | 0.712 |
| 3.62 | -0.055 | 0.463 | 0.501 | 0.656 |
| 4.24 | 0.068 | 0.458 | 0.511 | 0.538 |
| 4.86 | 0.182 | 0.456 | 0.517 | 0.477 |

Hop 21 takes the ion from the site of atom 21 in cell [−1 0 0] to that of atom 21. At the highest image its neighbours are Mn at 2.52, K at 3.07, K at 3.47, K at 3.47, Br at 3.54, Se at 3.92 Å. The tries that converged had saddles at 1.209, 1.210 and 1.211 eV.

| Path (Å) | x | y | z | Energy (eV) |
| --- | --- | --- | --- | --- |
| 0.00 | -0.084 | 0.841 | 0.045 | 0.849 |
| 0.65 | 0.015 | 0.833 | 0.047 | 0.969 |
| 1.30 | 0.133 | 0.820 | 0.052 | 1.105 |
| 1.94 | 0.260 | 0.807 | 0.051 | 1.189 |
| 2.57 | 0.399 | 0.800 | 0.049 | 1.209 |
| 3.21 | 0.547 | 0.807 | 0.051 | 1.189 |
| 3.85 | 0.688 | 0.820 | 0.052 | 1.103 |
| 4.51 | 0.821 | 0.833 | 0.047 | 0.964 |
| 5.17 | 0.923 | 0.841 | 0.045 | 0.851 |

Hop 22 takes the ion from the site of atom 22 in cell [−1 0 0] to that of atom 22. At the highest image its neighbours are K at 2.90, K at 2.95, Se at 3.95, Br at 4.02, Br at 4.03, Br at 4.08 Å. The tries that converged had saddles at 0.871, 0.870 and 0.867 eV.

| Path (Å) | x | y | z | Energy (eV) |
| --- | --- | --- | --- | --- |
| 0.00 | -0.902 | 0.141 | 0.568 | 0.001 |
| 0.68 | -0.834 | 0.130 | 0.563 | 0.060 |
| 1.37 | -0.703 | 0.136 | 0.564 | 0.396 |
| 2.05 | -0.565 | 0.160 | 0.571 | 0.752 |
| 2.72 | -0.411 | 0.173 | 0.575 | 0.867 |
| 3.41 | -0.265 | 0.163 | 0.572 | 0.744 |
| 4.09 | -0.154 | 0.138 | 0.564 | 0.392 |
| 4.76 | -0.035 | 0.132 | 0.563 | 0.058 |
| 5.43 | 0.042 | 0.141 | 0.568 | 0.000 |

Hop 23 takes the ion from the site of atom 20 in cell [0 0 0] to that of atom 14. At the highest image its neighbours are K at 3.03, K at 3.03, Br at 3.62, Br at 3.89, K at 4.17, K at 4.18 Å. The tries that converged had saddles at 1.391, 1.390 and 1.391 eV.

| Path (Å) | x | y | z | Energy (eV) |
| --- | --- | --- | --- | --- |
| 0.00 | 0.230 | 0.460 | 0.524 | 0.664 |
| 0.77 | 0.233 | 0.467 | 0.549 | 0.794 |
| 1.54 | 0.234 | 0.468 | 0.594 | 1.243 |
| 2.30 | 0.240 | 0.479 | 0.642 | 1.390 |
| 3.01 | 0.252 | 0.503 | 0.685 | 1.274 |
| 3.71 | 0.270 | 0.540 | 0.728 | 1.028 |
| 4.43 | 0.296 | 0.591 | 0.766 | 0.845 |
| 5.16 | 0.321 | 0.642 | 0.799 | 0.607 |
| 5.88 | 0.335 | 0.671 | 0.822 | 0.476 |

Hop 24 takes the ion from the site of atom 21 in cell [−1 0 0] to that of atom 19. At the highest image its neighbours are K at 2.97, K at 2.98, K at 3.33, K at 3.57, Br at 3.93, Br at 3.98 Å.

| Path (Å) | x | y | z | Energy (eV) |
| --- | --- | --- | --- | --- |
| 0.00 | -0.083 | 0.834 | 0.043 | 0.670 |
| 0.91 | -0.008 | 0.801 | 0.046 | 0.814 |
| 1.81 | 0.069 | 0.752 | 0.048 | 1.091 |
| 2.69 | 0.080 | 0.688 | 0.053 | 1.479 |
| 3.57 | 0.079 | 0.618 | 0.059 | 1.564 |
| 4.31 | 0.102 | 0.562 | 0.065 | 1.459 |
| 5.04 | 0.119 | 0.510 | 0.071 | 1.173 |
| 5.76 | 0.168 | 0.473 | 0.076 | 0.903 |
| 6.47 | 0.228 | 0.460 | 0.081 | 0.852 |

Hop 25 takes the ion from the site of atom 21 in cell [−1 −1 0] to that of atom 17. At the highest image its neighbours are Mn at 2.46, Br at 3.30, K at 3.38, K at 3.43, Se at 3.56, Br at 3.82 Å.

| Path (Å) | x | y | z | Energy (eV) |
| --- | --- | --- | --- | --- |
| 0.00 | -0.082 | -0.164 | 0.046 | 0.345 |
| 1.00 | -0.055 | -0.140 | 0.059 | 0.454 |
| 2.00 | 0.015 | -0.099 | 0.090 | 0.912 |
| 2.99 | 0.125 | -0.047 | 0.126 | 1.455 |
| 3.95 | 0.233 | 0.007 | 0.160 | 1.783 |
| 4.91 | 0.294 | 0.055 | 0.186 | 1.844 |
| 6.75 | 0.230 | 0.179 | 0.221 | 1.512 |
| 8.57 | 0.133 | 0.259 | 0.250 | 0.931 |
| 10.40 | 0.131 | 0.263 | 0.253 | 0.849 |

Hop 26 takes the ion from the site of atom 22 in cell [1 1 0] to that of atom 18. At the highest image its neighbours are Mn at 2.62, K at 2.89, K at 2.89, K at 3.42, Se at 3.44, Se at 3.44 Å.

| Path (Å) | x | y | z | Energy (eV) |
| --- | --- | --- | --- | --- |
| 0.00 | 1.069 | 1.139 | 0.571 | 0.664 |
| 1.06 | 1.052 | 1.103 | 0.582 | 0.846 |
| 2.12 | 1.024 | 1.048 | 0.609 | 1.440 |
| 3.17 | 0.993 | 0.986 | 0.645 | 1.767 |
| 4.01 | 0.976 | 0.953 | 0.678 | 1.631 |
| 4.84 | 0.970 | 0.941 | 0.718 | 1.382 |
| 5.66 | 0.973 | 0.948 | 0.764 | 0.770 |
| 6.49 | 0.979 | 0.960 | 0.810 | 0.156 |
| 7.34 | 0.977 | 0.954 | 0.830 | 0.001 |

A hop's forward barrier is its saddle less its start, and its backward one the saddle less its end. The last column is the furthest that any other atom ends from where it began, which is large when the hop rearranges its surroundings.

| Hop | Length (Å) | Start (eV) | Saddle (eV) | End (eV) | Forward (eV) | Back (eV) | Steps | Others move (Å) |
| --- | --- | --- | --- | --- | --- | --- | --- | --- |
| 1 | 3.64 | 0.276 | 0.276 | 0.000 | 0.000 | 0.276 | 38 | 0.28 |
| 2 | 3.70 | 0.666 | 0.832 | 0.664 | 0.166 | 0.168 | 38 | 0.41 |
| 3 | 3.72 | 0.746 | 0.907 | 0.668 | 0.161 | 0.238 | 50 | 0.50 |
| 4 | 3.73 | 0.477 | 0.631 | 0.000 | 0.154 | 0.630 | 52 | 0.93 |
| 5 | 3.74 | 0.276 | 0.988 | 0.345 | 0.712 | 0.643 | 74 | 1.18 |
| 6 | 3.76 | 0.742 | 0.975 | 0.000 | 0.232 | 0.975 | 55 | 0.95 |
| 7 | 3.79 | 0.743 | 1.026 | 0.664 | 0.283 | 0.362 | 59 | 0.57 |
| 8 | 3.79 | 0.664 | 1.490 | 0.848 | 0.826 | 0.643 | 75 | 0.62 |
| 9 | 3.81 | 0.346 | 1.194 | 0.666 | 0.849 | 0.528 | 46 | 0.57 |
| 10 | 3.87 | 0.664 | 0.931 | 0.852 | 0.267 | 0.079 | 45 | 0.61 |
| 11 | 3.89 | 0.346 | 0.669 | 0.477 | 0.323 | 0.192 | 53 | 0.43 |
| 12 | 4.02 | 0.666 | 1.302 | 0.743 | 0.636 | 0.558 | 43 | 0.56 |
| 13 | 4.04 | 0.276 | 1.447 | 0.847 | 1.172 | 0.600 | 58 | 1.06 |
| 14 | 4.15 | 0.346 | 1.140 | 0.346 | 0.793 | 0.794 | 50 | 0.63 |
| 15 | 4.15 | 0.665 | 1.774 | 0.666 | 1.110 | 1.109 | 42 | 0.46 |
| 16 | 4.15 | 0.277 | 0.689 | 0.277 | 0.412 | 0.412 | 39 | 1.12 |
| 17 | 4.15 | 0.742 | 1.099 | 0.743 | 0.357 | 0.355 | 50 | 0.57 |
| 18 | 4.15 | 0.664 | 1.366 | 0.664 | 0.702 | 0.702 | 43 | 0.41 |
| 19 | 4.15 | 0.670 | 1.043 | 0.672 | 0.373 | 0.371 | 44 | 0.38 |
| 20 | 4.15 | 0.477 | 0.712 | 0.477 | 0.235 | 0.235 | 44 | 0.62 |
| 21 | 4.15 | 0.849 | 1.209 | 0.851 | 0.360 | 0.358 | 42 | 0.68 |
| 22 | 4.15 | 0.001 | 0.867 | 0.000 | 0.866 | 0.866 | 74 | 0.86 |
| 23 | 4.53 | 0.664 | 1.390 | 0.476 | 0.726 | 0.914 | 42 | 0.63 |
| 24 | 4.77 | 0.670 | 1.564 | 0.852 | 0.894 | 0.713 | 48 | 0.44 |
| 25 | 4.85 | 0.345 | 1.844 | 0.849 | 1.500 | 0.995 | 141 | 0.49 |
| 26 | 4.92 | 0.664 | 1.767 | 0.001 | 1.102 | 1.766 | 58 | 0.86 |

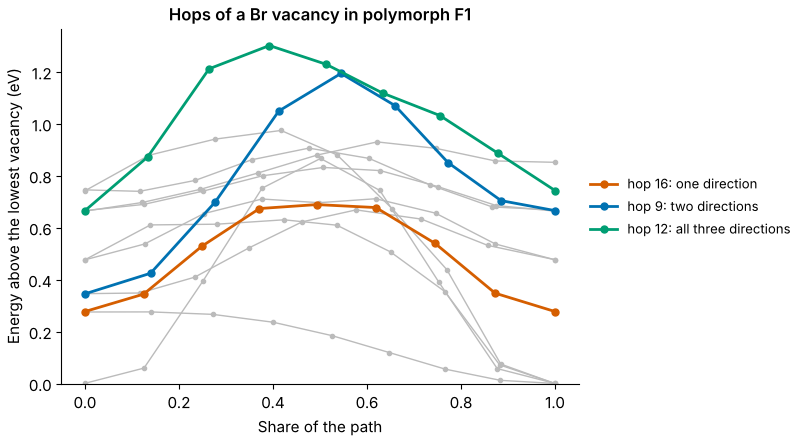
The energy along the ten lowest hops of a Br vacancy in polymorph F1, and 2 more that open a way across, with a point for each image of the band. The coloured ones are those that first open a way across the crystal.

The ends also give a vacancy's energy on each kind of site. Where the lowest and highest differ, the vacancy can relax in more than one way.

| Atoms | Lowest end (eV) | Highest end (eV) |
| --- | --- | --- |
| 22 | 0.000 | 0.001 |
| 15 | 0.276 | 0.277 |
| 17 | 0.345 | 0.346 |
| 20 | 0.476 | 0.477 |
| 18 | 0.664 | 0.664 |
| 14 | 0.664 | 0.666 |
| 19 | 0.666 | 0.672 |
| 16 | 0.742 | 0.746 |
| 21 | 0.847 | 0.852 |

An easy hop may only rattle a vacancy between two sites. So the hops and their copies under the symmetry were added in order of their saddles, until they joined a site to its own image in another cell. That saddle, measured from the lowest vacancy, is the barrier to crossing the crystal.

| Crosses | Barrier (eV) | Set by hop |
| --- | --- | --- |
| along [1 0 0] | 0.689 | 16 |
| within the (0 1 0) planes | 1.194 | 9 |
| in all three directions | 1.302 | 12 |

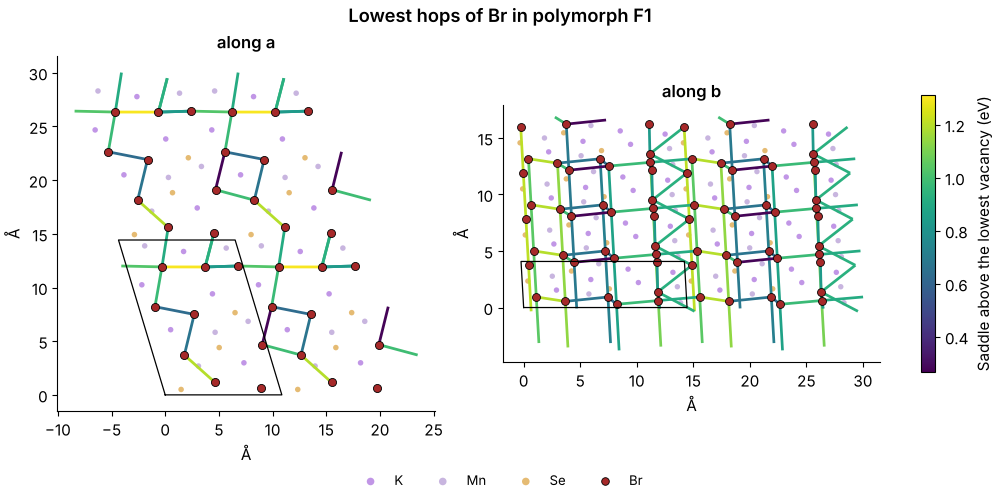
The Br sites of polymorph F1 (outlined) and the hops between them whose saddles lie at most 1.30 eV above the lowest vacancy, drawn as straight lines and coloured by that height. They cross the crystal in all three directions. The black outline is the smallest cell (a, b, c = 4.15, 11.06, 15.07 Å; α, β, γ = 106°, 90°, 101°), whose axes needn't be the conventional cell's. Hops that overlap in projection may lie at different depths.

A vacancy's strain and charge reach its images, so the limiting hops were found again in 4×2×2 cells (352 sites, 16.3 Å wide). The largest of the changes in a hop's forward barrier, its backward barrier and its saddle's height above the band's lowest point is taken as the error, or 0.01 eV if it's less.

| Hop | The band's energies in the larger box (eV) | Forward and back there (eV) | In the first box (eV) |
| --- | --- | --- | --- |
| 9 | 0.000, 0.069, 0.306, 0.642, 0.817, 0.733, 0.533, 0.380, 0.341 | 0.817, 0.475 | 0.849, 0.528 |
| 12 | 0.000, 0.212, 0.558, 0.636, 0.552, 0.447, 0.359, 0.202, 0.078 | 0.636, 0.558 | 0.636, 0.558 |
| 16 | 0.000, 0.068, 0.252, 0.376, 0.383, 0.363, 0.228, 0.060, 0.000 | 0.383, 0.382 | 0.412, 0.412 |

A Br vacancy crosses the crystal along [1 0 0] over 0.69 ± 0.03 eV, within the (0 1 0) planes over 1.19 ± 0.05 eV and in all three directions over 1.30 ± 0.01 eV. The error is the change in the limiting hop's own barrier in a larger box,
  though a way in more directions may need an earlier row's hop too, and share its error. It leaves out any change in that hop's height above the lowest vacancy, and the potential's own error.

With no vacancies put in, the molecular dynamics of the perfect crystal resolved a D for Br at 875 K (only as an upper limit at 875 K). At 875 K it was at most 5.4 × 10⁻⁷ cm²/s, with 22 of 144 atoms beyond 2 Å and 0 beyond 6 Å. Of the other atoms 12% went beyond 2 Å, so this may be a part of the box that slid, and not this ion's own motion.

### Hops of an Mn vacancy

Taking out one Mn ion leaves a cell of charge -2, by the nominal charges, and that was given to the potential. The box was 3×2×1 cells, with 132 sites and a width of 12.2 Å. All energies are differences at one charge. In Cm the cell's 5 Mn sites are of 5 kinds, with 11 distinct hops of up to 6.5 Å. All were calculated. A longer hop, or a way through another element's sites, can be easier, so the barriers below are upper bounds in that respect.

For each hop both ends were relaxed, and a band of seven images between them was relaxed with its highest image climbing to the saddle, until no nudged force was over 0.03 eV/Å. Each band follows, with the moving ion's fractional coordinates. Energies are measured from the lowest point of all the bands, which is the vacancy's lowest form and can lie between two sites. A band can settle on a ridge or fail to converge, so those that failed, and those within 0.25 eV of the highest crossing, were tried twice more from other starts. The lowest is kept.

Hop 1 takes the ion from the site of atom 8 in cell [1 0 0] to that of atom 7. At the highest image its neighbours are Se at 2.43, Se at 2.49, Br at 2.65, Se at 3.28, Mn at 3.50, K at 3.59 Å.

| Path (Å) | x | y | z | Energy (eV) |
| --- | --- | --- | --- | --- |
| 0.00 | 1.300 | 0.604 | 0.412 | 1.523 |
| 0.85 | 1.273 | 0.629 | 0.412 | 1.640 |
| 1.70 | 1.231 | 0.679 | 0.407 | 2.149 |
| 2.58 | 1.145 | 0.736 | 0.410 | 2.316 |
| 3.24 | 1.041 | 0.762 | 0.427 | 2.095 |
| 3.90 | 0.978 | 0.791 | 0.436 | 1.854 |
| 4.58 | 0.951 | 0.816 | 0.442 | 1.776 |
| 5.25 | 0.955 | 0.857 | 0.457 | 1.753 |
| 5.91 | 0.967 | 0.893 | 0.475 | 1.748 |

Hop 2 takes the ion from the site of atom 10 in cell [1 1 0] to that of atom 9. At the highest image its neighbours are Se at 2.42, Br at 2.52, Br at 2.57, Br at 3.38, Mn at 3.47, Se at 3.48 Å.

| Path (Å) | x | y | z | Energy (eV) |
| --- | --- | --- | --- | --- |
| 0.00 | 1.085 | 1.186 | 0.960 | 0.001 |
| 0.62 | 1.044 | 1.152 | 0.959 | 0.069 |
| 1.24 | 1.009 | 1.111 | 0.970 | 0.439 |
| 1.86 | 0.980 | 1.073 | 0.984 | 0.627 |
| 2.48 | 0.943 | 1.046 | 0.983 | 0.708 |
| 3.13 | 0.857 | 1.010 | 0.973 | 0.969 |
| 3.76 | 0.734 | 0.972 | 0.960 | 1.201 |
| 4.52 | 0.599 | 0.935 | 0.946 | 1.002 |
| 5.25 | 0.483 | 0.919 | 0.946 | 0.931 |

Hop 3 takes the ion from the site of atom 10 in cell [1 0 −1] to that of atom 6. At the highest image its neighbours are Se at 2.42, Br at 2.50, Br at 2.54, Br at 3.39, Se at 3.45, Mn at 3.59 Å.

| Path (Å) | x | y | z | Energy (eV) |
| --- | --- | --- | --- | --- |
| 0.00 | 1.096 | 0.222 | -0.020 | 0.337 |
| 0.76 | 1.078 | 0.238 | 0.011 | 0.442 |
| 1.52 | 1.067 | 0.244 | 0.055 | 0.710 |
| 2.27 | 1.048 | 0.250 | 0.080 | 0.792 |
| 3.03 | 0.992 | 0.265 | 0.100 | 1.005 |
| 3.78 | 0.869 | 0.290 | 0.126 | 1.304 |
| 4.50 | 0.757 | 0.314 | 0.147 | 1.108 |
| 5.22 | 0.718 | 0.346 | 0.163 | 1.003 |
| 5.94 | 0.700 | 0.354 | 0.174 | 0.931 |

Hop 4 takes the ion from the site of atom 8 in cell [1 0 0] to that of atom 6. At the highest image its neighbours are Se at 2.42, Br at 2.50, Br at 2.72, Br at 2.95, Se at 3.45, Mn at 3.73 Å.

| Path (Å) | x | y | z | Energy (eV) |
| --- | --- | --- | --- | --- |
| 0.00 | 1.296 | 0.581 | 0.406 | 0.338 |
| 0.75 | 1.257 | 0.541 | 0.378 | 0.470 |
| 1.49 | 1.211 | 0.505 | 0.349 | 0.671 |
| 2.22 | 1.153 | 0.483 | 0.311 | 1.166 |
| 2.95 | 1.085 | 0.467 | 0.272 | 1.582 |
| 3.68 | 0.936 | 0.437 | 0.253 | 1.911 |
| 4.43 | 0.812 | 0.413 | 0.231 | 1.825 |
| 5.20 | 0.726 | 0.395 | 0.208 | 1.757 |
| 5.97 | 0.686 | 0.368 | 0.196 | 1.748 |

Hop 5 takes the ion from the site of atom 6 in cell [−1 0 0] to that of atom 6. At the highest image its neighbours are Br at 2.40, Se at 2.48, Br at 2.52, Mn at 3.26, Se at 3.52, Br at 3.78 Å. The tries that converged had saddles at 0.891, 0.890 and 0.891 eV.

| Path (Å) | x | y | z | Energy (eV) |
| --- | --- | --- | --- | --- |
| 0.00 | -0.303 | 0.372 | 0.191 | 0.340 |
| 0.69 | -0.240 | 0.376 | 0.197 | 0.400 |
| 1.38 | -0.123 | 0.403 | 0.208 | 0.691 |
| 2.06 | 0.017 | 0.432 | 0.223 | 0.890 |
| 2.93 | 0.194 | 0.465 | 0.243 | 0.641 |
| 3.80 | 0.330 | 0.451 | 0.234 | 0.776 |
| 4.65 | 0.476 | 0.415 | 0.213 | 0.819 |
| 5.50 | 0.598 | 0.381 | 0.199 | 0.441 |
| 6.33 | 0.675 | 0.372 | 0.191 | 0.339 |

Hop 6 takes the ion from the site of atom 7 in cell [−1 0 0] to that of atom 7. At the highest image its neighbours are Se at 2.43, Br at 2.56, Br at 2.59, Br at 2.68, K at 3.54, Mn at 3.63 Å.

| Path (Å) | x | y | z | Energy (eV) |
| --- | --- | --- | --- | --- |
| 0.00 | -0.040 | 0.901 | 0.480 | 1.521 |
| 0.79 | 0.023 | 0.907 | 0.474 | 1.634 |
| 1.59 | 0.165 | 0.924 | 0.462 | 2.111 |
| 2.39 | 0.332 | 0.946 | 0.453 | 2.157 |
| 3.20 | 0.445 | 0.970 | 0.465 | 2.098 |
| 4.03 | 0.540 | 0.967 | 0.464 | 2.113 |
| 4.85 | 0.632 | 0.942 | 0.452 | 2.157 |
| 6.01 | 0.838 | 0.912 | 0.469 | 1.812 |
| 7.15 | 0.942 | 0.902 | 0.480 | 1.524 |

Hop 7 takes the ion from the site of atom 8 in cell [−1 0 0] to that of atom 8. At the highest image its neighbours are Se at 2.45, Br at 2.64, Se at 2.67, Br at 2.77, K at 3.35, Mn at 3.46 Å.

| Path (Å) | x | y | z | Energy (eV) |
| --- | --- | --- | --- | --- |
| 0.00 | -0.701 | 0.590 | 0.402 | 1.748 |
| 0.96 | -0.651 | 0.588 | 0.404 | 1.812 |
| 1.90 | -0.527 | 0.588 | 0.419 | 2.258 |
| 2.84 | -0.348 | 0.586 | 0.441 | 2.517 |
| 3.75 | -0.210 | 0.612 | 0.451 | 2.484 |
| 4.65 | -0.094 | 0.592 | 0.444 | 2.520 |
| 5.59 | 0.090 | 0.591 | 0.422 | 2.332 |
| 6.53 | 0.232 | 0.589 | 0.405 | 1.834 |
| 7.47 | 0.290 | 0.591 | 0.402 | 1.749 |

Hop 8 takes the ion from the site of atom 9 in cell [−1 0 0] to that of atom 9. At the highest image its neighbours are Br at 2.45, Br at 2.46, Br at 2.54, Br at 3.25, Se at 3.45, K at 3.77 Å. The tries that converged had saddles at 0.686, 0.686 and 0.684 eV.

| Path (Å) | x | y | z | Energy (eV) |
| --- | --- | --- | --- | --- |
| 0.00 | -0.534 | 0.898 | 0.950 | 0.000 |
| 0.69 | -0.452 | 0.895 | 0.948 | 0.094 |
| 1.39 | -0.343 | 0.885 | 0.936 | 0.374 |
| 2.11 | -0.246 | 0.850 | 0.919 | 0.684 |
| 3.02 | -0.136 | 0.804 | 0.896 | 0.481 |
| 3.94 | -0.021 | 0.820 | 0.904 | 0.540 |
| 4.84 | 0.152 | 0.868 | 0.927 | 0.582 |
| 5.73 | 0.318 | 0.893 | 0.945 | 0.141 |
| 6.60 | 0.430 | 0.898 | 0.950 | 0.001 |

Hop 9 takes the ion from the site of atom 10 in cell [−1 0 0] to that of atom 10. At the highest image its neighbours are Se at 2.40, Br at 2.60, Br at 2.61, Br at 3.07, Br at 3.08, K at 3.28 Å.

| Path (Å) | x | y | z | Energy (eV) |
| --- | --- | --- | --- | --- |
| 0.00 | -0.895 | 0.206 | 0.966 | 0.930 |
| 0.87 | -0.828 | 0.214 | 0.962 | 1.046 |
| 1.75 | -0.700 | 0.231 | 0.955 | 1.518 |
| 2.61 | -0.515 | 0.252 | 0.944 | 1.883 |
| 3.46 | -0.373 | 0.267 | 0.948 | 1.976 |
| 4.34 | -0.236 | 0.252 | 0.944 | 1.885 |
| 5.21 | -0.071 | 0.231 | 0.955 | 1.524 |
| 6.08 | 0.040 | 0.214 | 0.962 | 1.049 |
| 6.94 | 0.101 | 0.206 | 0.966 | 0.930 |

Hop 11 takes the ion from the site of atom 7 in cell [0 0 0] to that of atom 6. At the highest image its neighbours are Se at 2.40, Br at 2.46, Br at 2.47, Mn at 2.78, Mn at 2.79, K at 3.23 Å.

| Path (Å) | x | y | z | Energy (eV) |
| --- | --- | --- | --- | --- |
| 0.00 | 0.928 | 0.857 | 0.454 | 0.338 |
| 1.49 | 0.881 | 0.764 | 0.457 | 1.186 |
| 2.98 | 0.828 | 0.657 | 0.484 | 2.939 |
| 4.45 | 0.767 | 0.542 | 0.464 | 3.714 |
| 5.53 | 0.734 | 0.470 | 0.418 | 3.383 |
| 6.60 | 0.711 | 0.423 | 0.363 | 2.615 |
| 7.66 | 0.700 | 0.400 | 0.299 | 2.343 |
| 8.72 | 0.690 | 0.379 | 0.235 | 1.844 |
| 9.78 | 0.677 | 0.355 | 0.190 | 1.522 |

A hop's forward barrier is its saddle less its start, and its backward one the saddle less its end. The last column is the furthest that any other atom ends from where it began, which is large when the hop rearranges its surroundings.

| Hop | Length (Å) | Start (eV) | Saddle (eV) | End (eV) | Forward (eV) | Back (eV) | Steps | Others move (Å) |
| --- | --- | --- | --- | --- | --- | --- | --- | --- |
| 1 | 3.85 | 1.523 | 2.316 | 1.748 | 0.793 | 0.568 | 70 | 0.63 |
| 2 | 3.88 | 0.001 | 1.201 | 0.931 | 1.200 | 0.270 | 57 | 0.64 |
| 3 | 3.90 | 0.337 | 1.304 | 0.931 | 0.967 | 0.373 | 92 | 0.67 |
| 4 | 4.08 | 0.338 | 1.911 | 1.748 | 1.573 | 0.163 | 89 | 0.46 |
| 5 | 4.15 | 0.340 | 0.890 | 0.339 | 0.550 | 0.551 | 69 | 0.42 |
| 6 | 4.15 | 1.521 | 2.157 | 1.524 | 0.636 | 0.633 | 72 | 0.35 |
| 7 | 4.15 | 1.748 | 2.520 | 1.749 | 0.772 | 0.771 | 67 | 0.63 |
| 8 | 4.15 | 0.000 | 0.684 | 0.001 | 0.684 | 0.684 | 85 | 0.58 |
| 9 | 4.15 | 0.930 | 1.976 | 0.930 | 1.047 | 1.046 | 47 | 0.62 |
| 10 | 5.22 | did not converge |  |  |  |  |  |  |
| 11 | 6.23 | 0.338 | 3.714 | 1.522 | 3.376 | 2.193 | 65 | 0.60 |

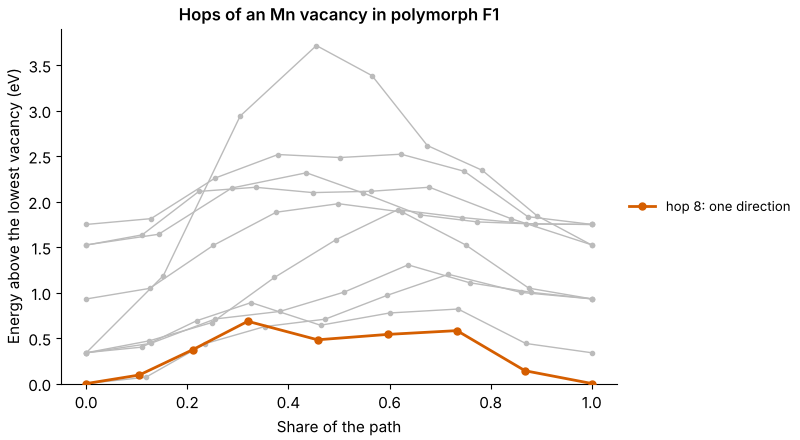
The energy along 10 hops of an Mn vacancy in polymorph F1, with a point for each image of the band. The coloured ones are those that first open a way across the crystal.

The ends also give a vacancy's energy on each kind of site. Where the lowest and highest differ, the vacancy can relax in more than one way.

| Atoms | Lowest end (eV) | Highest end (eV) |
| --- | --- | --- |
| 9 | 0.000 | 0.001 |
| 6 | 0.337 | 0.340 |
| 10 | 0.930 | 0.931 |
| 7 | 1.521 | 1.524 |
| 8 | 1.748 | 1.749 |

An easy hop may only rattle a vacancy between two sites. So the hops and their copies under the symmetry were added in order of their saddles, until they joined a site to its own image in another cell. That saddle, measured from the lowest vacancy, is the barrier to crossing the crystal.

| Crosses | Barrier (eV) | Set by hop |
| --- | --- | --- |
| along [1 0 0] | 0.684 | 8 |

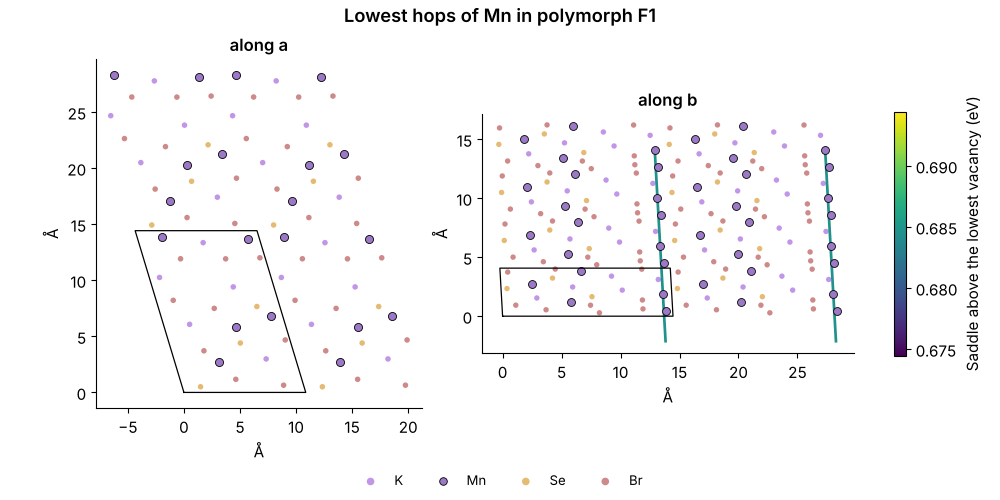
The Mn sites of polymorph F1 (outlined) and the hops between them whose saddles lie at most 0.68 eV above the lowest vacancy, drawn as straight lines and coloured by that height. They cross the crystal along [1 0 0]. The black outline is the smallest cell (a, b, c = 4.15, 11.06, 15.07 Å; α, β, γ = 106°, 90°, 101°), whose axes needn't be the conventional cell's. Hops that overlap in projection may lie at different depths.

A vacancy's strain and charge reach its images, so the limiting hop was found again in 4×2×2 cells (352 sites, 16.3 Å wide). The largest of the changes in a hop's forward barrier, its backward barrier and its saddle's height above the band's lowest point is taken as the error, or 0.01 eV if it's less.

| Hop | The band's energies in the larger box (eV) | Forward and back there (eV) | In the first box (eV) |
| --- | --- | --- | --- |
| 8 | 0.000, 0.075, 0.241, 0.496, 0.279, 0.345, 0.425, 0.120, 0.000 | 0.496, 0.496 | 0.684, 0.684 |

An Mn vacancy crosses the crystal along [1 0 0] over 0.68 ± 0.19 eV. The error is the change in the limiting hop's own barrier in a larger box,
  though a way in more directions may need an earlier row's hop too, and share its error. It leaves out any change in that hop's height above the lowest vacancy, and the potential's own error. No chain of the hops tried crosses it in another direction. Of the 11 bands, 1 did not converge and is left out, so an easier way may exist.

With no vacancies put in, no diffusion of Mn through the framework was resolved in 40 ps at up to 875 K.

### Hops of an Se vacancy

Taking out one Se ion leaves a cell of charge +2, by the nominal charges, and that was given to the potential. The box was 3×2×1 cells, with 132 sites and a width of 12.2 Å. All energies are differences at one charge. In Cm the cell's 3 Se sites are of 3 kinds, with 5 distinct hops of up to 6.5 Å. All were calculated. A longer hop, or a way through another element's sites, can be easier, so the barriers below are upper bounds in that respect.

For each hop both ends were relaxed, and a band of seven images between them was relaxed with its highest image climbing to the saddle, until no nudged force was over 0.03 eV/Å. Each band follows, with the moving ion's fractional coordinates. Energies are measured from the lowest point of all the bands, which is the vacancy's lowest form and can lie between two sites. A band can settle on a ridge or fail to converge, so those that failed, and those within 0.25 eV of the highest crossing, were tried twice more from other starts. The lowest is kept.

Hop 1 takes the ion from the site of atom 12 in cell [−1 0 0] to that of atom 11. At the highest image its neighbours are Mn at 2.46, Mn at 2.51, Mn at 3.14, Mn at 3.19, K at 3.53, K at 3.74 Å. The tries that converged had saddles at 1.758, 1.758 and 1.757 eV.

| Path (Å) | x | y | z | Energy (eV) |
| --- | --- | --- | --- | --- |
| 0.00 | -0.191 | 0.620 | 0.320 | 0.988 |
| 0.84 | -0.154 | 0.639 | 0.336 | 1.051 |
| 1.67 | -0.095 | 0.663 | 0.363 | 1.211 |
| 2.48 | -0.019 | 0.687 | 0.397 | 1.465 |
| 3.28 | 0.109 | 0.721 | 0.423 | 1.757 |
| 4.12 | 0.229 | 0.751 | 0.449 | 1.493 |
| 4.95 | 0.299 | 0.770 | 0.478 | 1.235 |
| 5.76 | 0.355 | 0.784 | 0.503 | 1.061 |
| 6.56 | 0.401 | 0.798 | 0.523 | 1.018 |

Hop 3 takes the ion from the site of atom 11 in cell [−1 0 0] to that of atom 11. At the highest image its neighbours are Mn at 2.46, Mn at 2.60, Mn at 2.62, K at 3.24, Br at 3.68, Se at 3.69 Å. The tries that converged had saddles at 1.797 and 1.796 eV.

| Path (Å) | x | y | z | Energy (eV) |
| --- | --- | --- | --- | --- |
| 0.00 | -0.619 | 0.799 | 0.533 | 0.987 |
| 1.88 | -0.586 | 0.804 | 0.533 | 0.794 |
| 3.76 | -0.592 | 0.814 | 0.532 | 0.000 |
| 5.64 | -0.499 | 0.787 | 0.531 | 0.601 |
| 7.52 | -0.274 | 0.742 | 0.528 | 1.706 |
| 9.39 | -0.104 | 0.732 | 0.527 | 1.796 |
| 11.98 | 0.269 | 0.785 | 0.533 | 0.772 |
| 14.57 | 0.415 | 0.810 | 0.531 | 0.438 |
| 17.18 | 0.419 | 0.798 | 0.533 | 0.987 |

Hop 4 takes the ion from the site of atom 12 in cell [−1 0 0] to that of atom 12. At the highest image its neighbours are Mn at 2.41, Mn at 2.61, Mn at 2.61, K at 3.24, Br at 3.26, Br at 3.64 Å.

| Path (Å) | x | y | z | Energy (eV) |
| --- | --- | --- | --- | --- |
| 0.00 | -0.215 | 0.595 | 0.298 | 1.014 |
| 1.82 | -0.202 | 0.586 | 0.296 | 1.033 |
| 3.64 | -0.158 | 0.566 | 0.295 | 0.766 |
| 5.46 | 0.020 | 0.543 | 0.275 | 1.990 |
| 7.30 | 0.266 | 0.533 | 0.269 | 2.338 |
| 9.13 | 0.522 | 0.543 | 0.274 | 1.989 |
| 10.96 | 0.724 | 0.565 | 0.295 | 0.768 |
| 12.77 | 0.788 | 0.586 | 0.296 | 1.032 |
| 14.59 | 0.810 | 0.594 | 0.298 | 1.014 |

A hop's forward barrier is its saddle less its start, and its backward one the saddle less its end. The last column is the furthest that any other atom ends from where it began, which is large when the hop rearranges its surroundings.

| Hop | Length (Å) | Start (eV) | Saddle (eV) | End (eV) | Forward (eV) | Back (eV) | Steps | Others move (Å) |
| --- | --- | --- | --- | --- | --- | --- | --- | --- |
| 1 | 4.13 | 0.988 | 1.757 | 1.018 | 0.769 | 0.740 | 62 | 0.80 |
| 2 | 4.15 | did not converge |  |  |  |  |  |  |
| 3 | 4.15 | 0.987 | 1.796 | 0.987 | 0.809 | 0.809 | 143 | 0.88 |
| 4 | 4.15 | 1.014 | 2.338 | 1.014 | 1.324 | 1.324 | 125 | 0.91 |
| 5 | 5.27 | did not converge |  |  |  |  |  |  |

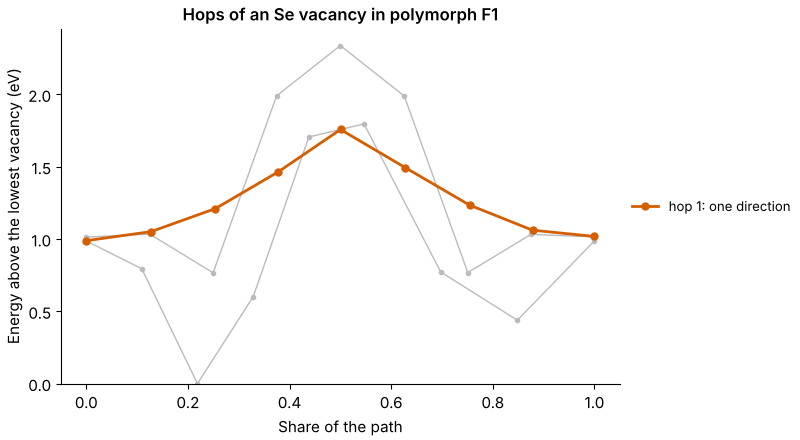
The energy along 3 hops of an Se vacancy in polymorph F1, with a point for each image of the band. The coloured ones are those that first open a way across the crystal.

The ends also give a vacancy's energy on each kind of site. Where the lowest and highest differ, the vacancy can relax in more than one way.

| Atoms | Lowest end (eV) | Highest end (eV) |
| --- | --- | --- |
| 11 | 0.987 | 0.988 |
| 12 | 1.014 | 1.018 |

An easy hop may only rattle a vacancy between two sites. So the hops and their copies under the symmetry were added in order of their saddles, until they joined a site to its own image in another cell. That saddle, measured from the lowest vacancy, is the barrier to crossing the crystal.

| Crosses | Barrier (eV) | Set by hop |
| --- | --- | --- |
| along [1 0 0] | 1.757 | 1 |

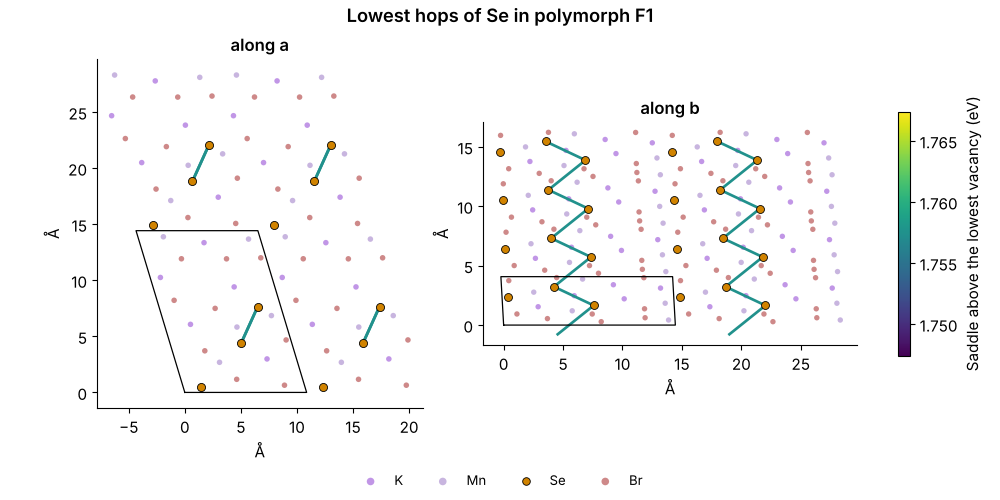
The Se sites of polymorph F1 (outlined) and the hops between them whose saddles lie at most 1.76 eV above the lowest vacancy, drawn as straight lines and coloured by that height. They cross the crystal along [1 0 0]. The black outline is the smallest cell (a, b, c = 4.15, 11.06, 15.07 Å; α, β, γ = 106°, 90°, 101°), whose axes needn't be the conventional cell's. Hops that overlap in projection may lie at different depths.

A vacancy's strain and charge reach its images, so the limiting hop was found again in 4×2×2 cells (352 sites, 16.3 Å wide). The largest of the changes in a hop's forward barrier, its backward barrier and its saddle's height above the band's lowest point is taken as the error, or 0.01 eV if it's less.

| Hop | The band's energies in the larger box (eV) | Forward and back there (eV) | In the first box (eV) |
| --- | --- | --- | --- |
| 1 | 0.000, 0.054, 0.199, 0.470, 0.814, 0.515, 0.255, 0.078, 0.024 | 0.814, 0.790 | 0.769, 0.740 |

An Se vacancy crosses the crystal along [1 0 0] over 1.76 ± 0.05 eV. The error is the change in the limiting hop's own barrier in a larger box,
  though a way in more directions may need an earlier row's hop too, and share its error. It leaves out any change in that hop's height above the lowest vacancy, and the potential's own error. No chain of the hops tried crosses it in another direction. Of the 5 bands, 2 did not converge and are left out, so an easier way may exist.

With no vacancies put in, no diffusion of Se through the framework was resolved in 40 ps at up to 875 K.

### Diffusion of K with vacancies

A perfect crystal this small has no vacancies, so 2 of its 80 K ions were taken out, the first at random and the rest far from it, and the cell was given a charge of -2. That stands for a doped sample whose dopants don't trap the vacancies. Each run had the lattice of the perfect crystal at its temperature, settled for 10 ps and was followed for 120 ps. D is a sixth of the slope of the mean squared displacement, between a tenth and four tenths of the run, with an error from resampling the ions. A hop is a move of over 1.8 Å in 2 ps. A run counts if under a tenth of the other atoms ended over 2 Å from where they began, and either D is over three times its error with ten ions beyond 2 Å, or over twice its error with five beyond 6 Å.

| Time (ps) | 620 K (Å²) | 680 K (Å²) | 750 K (Å²) | 810 K (Å²) | 880 K (Å²) |
| --- | --- | --- | --- | --- | --- |
| 0.1 | 0.282 | 0.303 | 0.346 | 0.369 | 0.404 |
| 0.2 | 0.516 | 0.569 | 0.671 | 0.740 | 0.833 |
| 0.3 | 0.551 | 0.623 | 0.759 | 0.875 | 1.024 |
| 0.6 | 0.558 | 0.668 | 0.874 | 1.068 | 1.344 |
| 1.1 | 0.565 | 0.700 | 0.957 | 1.214 | 1.604 |
| 2.0 | 0.580 | 0.754 | 1.090 | 1.413 | 1.984 |
| 3.7 | 0.646 | 0.870 | 1.270 | 1.721 | 2.464 |
| 6.6 | 0.717 | 0.978 | 1.501 | 2.149 | 3.181 |
| 12.0 | 0.855 | 1.142 | 1.784 | 2.722 | 4.319 |
| 18.0 | 0.967 | 1.251 | 1.941 | 3.248 | 5.377 |
| 24.0 | 1.120 | 1.449 | 2.153 | 3.661 | 6.400 |
| 30.0 | 1.215 | 1.615 | 2.243 | 4.206 | 7.295 |
| 36.0 | 1.376 | 1.759 | 2.405 | 4.643 | 8.270 |
| 42.0 | 1.415 | 1.848 | 2.398 | 5.380 | 9.149 |
| 48.0 | 1.503 | 2.008 | 2.548 | 5.890 | 10.122 |

The Nernst–Einstein conductivity is σ = n q² D / kT, which takes the ions to move independently. The second conductivity uses the displacement of all the ions together over 5 ps, which includes their correlations but is noisier, and counts hops that are later undone. Where under two ions went beyond 6 Å, the motion may be only local, and both are upper limits.

| T (K) | Hops | Ions beyond 2 Å | Beyond 6 Å | Other atoms moved (%) | D (cm²/s) | Principal values of D (cm²/s) | σ, independent (S/cm) | σ, together (S/cm) |
| --- | --- | --- | --- | --- | --- | --- | --- | --- |
| 620 | 52 | 6 | 0 | 0 | not resolved |  |  |  |
| 680 | 95 | 11 | 0 | 0 | not resolved |  |  |  |
| 750 | 176 | 12 | 0 | 1 | at most 3.43e-7 ± 8.15e-8 | 7.07e-7, 2.51e-7, 6.95e-8 | 5.77e-3 | 3.87e-2 ± 6.37e-3 |
| 810 | 239 | 26 | 4 | 1 | not resolved |  |  |  |
| 880 | 401 | 48 | 14 | 14 | not given |  |  |  |

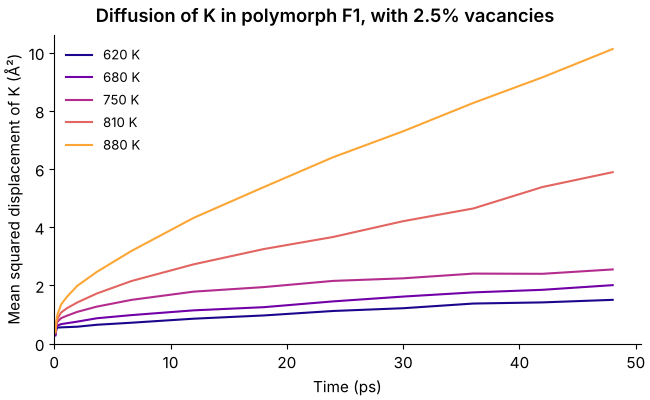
The mean squared displacement of K in polymorph F1 with 2.5% of its sites empty.

At 750 K the slope is 0.02055 Å²/ps, so D = 0.02055/6 Å²/ps = 3.43 × 10⁻⁷ cm²/s. There n = 78/11471 Å³ = 6.80 × 10²¹ cm⁻³, q = e and kT = 0.0646 eV. So σ = 6.80 × 10²¹ × 1.602 × 10⁻¹⁹ × 3.43 × 10⁻⁷ / 0.0646 = 5.77 × 10⁻³ S/cm.

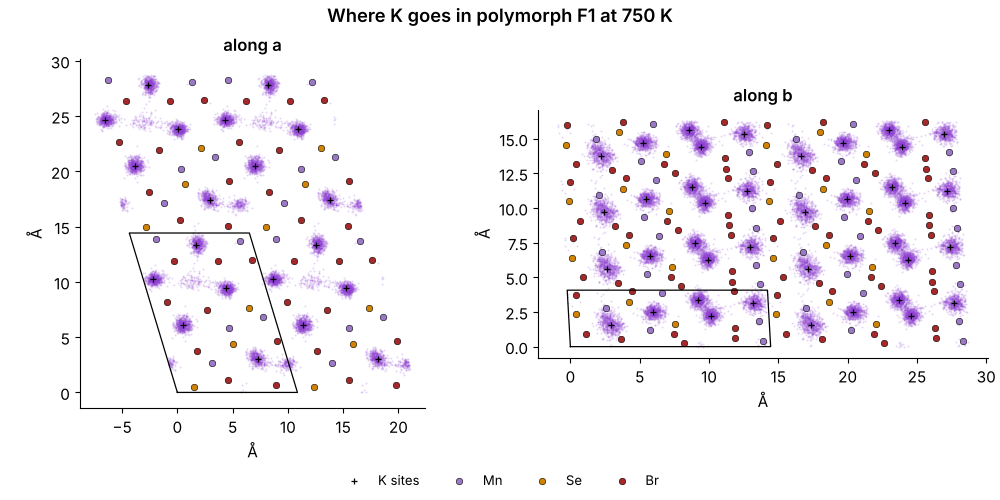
The positions that K took in polymorph F1 at 750 K (small dots), from 41 frames folded into one cell and repeated. Crosses are its sites at rest, and circles the other atoms.

With 2 vacancies on 80 K sites (2.5%), K has a D of at most 3.4 × 10⁻⁷ cm²/s at 750 K, which by Nernst and Einstein is a conductivity of at most 5.8 × 10⁻³ S/cm. Under three of the runs that count showed ions travelling beyond 6 Å, which is too few for an activation energy. In no run that counts did two ions go beyond 6 Å, so transport over long distances wasn't shown, and the conductivity may be only an upper limit. The number of vacancies was chosen and not calculated.

## Field gradients and hyperfine fields at the nuclei of K5Mn5Se3Br9, polymorph F1

A nucleus with a spin above 1/2 isn't spherical, so its energy depends on its direction in the gradient of the electric field at its site. That gradient is a traceless tensor, zero at a cubic site, and comes mostly from the atom's own p and d electrons close to the nucleus. It is therefore a sensitive mark of how a site is bonded. Its principal values are ordered so that |Vxx| ≤ |Vyy| ≤ |Vzz|, and it is described by Vzz and the asymmetry η = |Vxx − Vyy|/|Vzz|. The sign of Vzz means little where η is near 1.

VASP finds the tensor from the all-electron density that the PAW method rebuilds inside each atom. The structures are held as they were relaxed in r²SCAN+rVV10, and the dispersion term, which hardly touches the density, is left out here. Each run is made in r²SCAN+U and again in LAK, a meta-GGA of another design, and the difference is the error bar. Each functional has its own zero of total energy, so the two energies can't be compared. The bar shows how far a value hangs on the functional, and leaves out the error of the structure, vibrations and spin–orbit coupling. Like atoms' values are averaged. A gradient under 0.005×10²¹ V/m² is within the numerical noise, and gets no η or coupling.

The coupling C_Q = eQVzz/h sets the levels of H = h C_Q [3Iz² − I(I + 1) + η(Ix² − Iy²)]/(4I(2I − 1)), whose transitions in no magnetic field are the lines of quadrupole resonance. Nuclear constants, which are inputs: ³⁹K, spin 3/2, Q = 60.3 mb; ⁵⁵Mn, spin 5/2, Q = 330 mb; ⁷⁹Br, spin 3/2, Q = 308.7 mb. The usual NMR nuclei of Se have no quadrupole moment, so their gradients split no NMR line.

In a magnet, the spin density at and around a nucleus gives it a field. The contact part has a share from the valence electrons and one from the core, which their exchange polarises. VASP estimates the core's share afterwards, and in PBE whatever the valence's functional. The field at an ion with a large moment also hangs strongly on how exchange is treated, so it is far less sure than the change between two meta-GGAs says. The core here is only what the PAW file freezes, so a semicore s shell that the file treats as valence counts in the valence share. The two shares have opposite signs at an ion with a large moment. The dipolar part, from the spin density round the nucleus, is a traceless tensor, of which the principal value of largest size is given. The orbital part is left out.

Ordering of polymorph F1: F1-1, Cm, 22 atoms, standing for orderings with 100% of the polymorph's weight at 300 K. Taken as metals: MnSe.

Spins in F1-1 are collinear and opposed, the lowest order found in this cell; in KMnBr3 are parallel (ferromagnetic), as relaxed, which need not be the lowest order; in MnSe are parallel (ferromagnetic), as relaxed, which need not be the lowest order. The atoms of F1-1 stay where they were relaxed with parallel spins, and ± leaves out relaxing them again. U − J is 1.6 eV on Mn (set by HSE06's moment), in r²SCAN and LAK alike. The orbitals' filling isn't controlled, so a shell that can be filled in several ways need not be in the lowest, or in the same one in every run. There is no Hubbard U in MnSe, since metals and phases without spin get none, so a comparison between a phase with it and one without mixes two methods, which ± leaves out.

For reference, KMnBr3, MnSe and KBr are relaxed in the same way and put through the same calculation, but for the U. They made up the lowest mixture of competing phases at 0 K in the learned potential of the structure search. DFT may favour another mixture, so a sample that split could hold other phases, with other spectra.

### K5Mn5Se3Br9, polymorph F1, ordering F1-1

Within 0.02 Å its space group is Cm, and its cell of 22 atoms has these vectors in Å, which fix x, y and z: a₁ = (0.0000, -4.1905, 0.0000); a₂ = (-10.8351, 2.0953, -0.0073); a₃ = (4.3262, 0.0000, -14.3560). Each atom's number in VASP's tables for this cell (a supercell has its own), its site and its fractional coordinates are:

```
  1 K1    0.16540 0.33079 0.34880
  2 K2    0.23544 0.47088 0.07282
  3 K3    0.39235 0.78471 0.58000
  4 K4    0.62212 0.24423 0.79093
  5 K5    0.45800 0.91599 0.28845
  6 Mn1   0.32146 0.64293 0.81391
  7 Mn2   0.04888 0.09776 0.52427
  8 Mn3   0.70618 0.41235 0.59582
  9 Mn4   0.54824 0.09647 0.05113
 10 Mn5   0.89461 0.78921 0.03887
 11 Se1   0.59415 0.18829 0.47089
 12 Se2   0.20977 0.41953 0.69360
 13 Se3   0.42406 0.84812 0.96724
 14 Br1   0.66243 0.32487 0.17301
 15 Br2   0.01990 0.03980 0.67554
 16 Br3   0.84747 0.69494 0.17501
 17 Br4   0.86867 0.73734 0.74444
 18 Br5   0.02122 0.04243 0.16835
 19 Br6   0.77065 0.54130 0.91944
 20 Br7   0.77173 0.54347 0.47916
 21 Br8   0.08031 0.16063 0.95339
 22 Br9   0.92958 0.85916 0.43007
```

| Site | Atoms in the cell | Neighbours (within 1.2 times either atom's nearest, as they are or scaled by covalent radii, with no atom but hydrogen between; a cation among anions lists only those) |
| --- | --- | --- |
| K1 | 1 | 5 Br at 3.31–3.49 Å; 2 Se at 3.43 Å |
| K2 | 1 | 7 Br at 3.24–3.36 Å |
| K3 | 1 | 8 Br at 3.34–3.44 Å |
| K4 | 1 | 5 Br at 3.18–3.52 Å; 2 Se at 3.42 Å |
| K5 | 1 | 6 Br at 3.17–3.31 Å; 1 Se at 3.40 Å |
| Mn1 | 1 | 2 Se at 2.57–2.70 Å; 4 Br at 2.67–3.02 Å |
| Mn2 | 1 | 2 Br at 2.52–2.56 Å; 2 Se at 2.54 Å |
| Mn3 | 1 | 3 Se at 2.55–2.60 Å; 1 Br at 2.55 Å |
| Mn4 | 1 | 5 Br at 2.62–2.90 Å; 1 Se at 2.62 Å |
| Mn5 | 1 | 2 Se at 2.52 Å; 3 Br at 2.53–2.87 Å |
| Se1 | 1 | 3 Mn at 2.54–2.60 Å; 3 K at 3.40–3.43 Å |
| Se2 | 1 | 3 Mn at 2.55–2.57 Å; 2 K at 3.42 Å |
| Se3 | 1 | 4 Mn at 2.52–2.70 Å |
| Br1 | 1 | 1 Mn at 2.62 Å; 4 K at 3.24–3.35 Å |
| Br2 | 1 | 1 Mn at 2.52 Å; 4 K at 3.18–3.44 Å |
| Br3 | 1 | 1 Mn at 2.53 Å; 4 K at 3.24–3.27 Å |
| Br4 | 1 | 2 Mn at 2.67 Å; 2 K at 3.39 Å |
| Br5 | 1 | 3 Mn at 2.87–2.90 Å; 3 K at 3.31–3.49 Å |
| Br6 | 1 | 3 Mn at 2.77–3.02 Å; 3 K at 3.24–3.36 Å |
| Br7 | 1 | 1 Mn at 2.55 Å; 4 K at 3.31–3.35 Å |
| Br8 | 1 | 2 Mn at 2.76 Å; 3 K at 3.32–3.52 Å |
| Br9 | 1 | 1 Mn at 2.56 Å; 4 K at 3.17–3.34 Å |

The main run is in r²SCAN+U, on a 6×3×2 mesh of k-points. Its settings, its last cycles and its gradients are:

```
ENCUT = 600
LASPH = True
EDIFF = 4.4e-06
ISMEAR = 0
SIGMA = 0.03
ISPIN = 2
LDAU = True
LDAUL = -1 2 -1 -1
LDAUU = 0.0 1.6 0.0 0.0
METAGGA = R2SCAN
LEFG = True
LHYPERFINE = True
NGYROMAG = 1 1 1 1

       N       E                     dE             d eps       ncg     rms          rms(c)
DAV:  20    -0.316321573858E+03    0.84933E-05   -0.13290E-04 15800   0.157E-01    0.124E-02
DAV:  21    -0.316321583165E+03   -0.93065E-05   -0.10674E-04 14408   0.791E-02    0.119E-02
DAV:  22    -0.316321581351E+03    0.18135E-05   -0.24215E-05 10688   0.565E-02
   1 F= -.31632158E+03 E0= -.31632158E+03  d E =-.233027E-18  mag=    15.0000

Electric field gradients (V/A^2)
---------------------------------------------------------------------
 ion       V_xx      V_yy      V_zz      V_xy      V_xz      V_yz
---------------------------------------------------------------------
   1       6.110    -0.952    -5.157    -0.000    -1.303    -0.000
   2      -6.375     0.210     6.165    -0.000     0.141    -0.000
   3       1.289    -1.705     0.417    -0.000    -1.275    -0.000
   4      -6.932     0.272     6.660    -0.000    -7.004    -0.000
   5       3.865    -0.974    -2.891    -0.000     1.421    -0.000
   6     -10.790    17.760    -6.971     0.002   -50.696     0.000
   7       2.203   -18.429    16.225     0.001    24.228    -0.000
   8      24.325   -15.688    -8.637     0.001     7.756     0.000
   9     -24.895    19.756     5.139     0.001   -38.356    -0.000
  10      22.460   -37.784    15.324     0.001    38.346    -0.000
  11     -23.868    40.994   -17.126     0.000     7.702    -0.000
  12     -44.059    23.719    20.340    -0.000    38.439     0.000
  13      31.147   -18.218   -12.929     0.000    44.193    -0.000
  14      29.270   -84.641    55.371    -0.000    82.201     0.000
  15     -10.936   -42.367    53.303    -0.000   -77.081    -0.000
  16      16.547   -38.392    21.845    -0.000   -91.932     0.000
  17     -61.049   132.733   -71.684     0.000   -87.193    -0.000
  18     -44.555    26.690    17.866     0.000    -8.422     0.000
  19      33.906     1.587   -35.493     0.000     3.842     0.000
  20      21.145   -50.628    29.483    -0.000   -74.637    -0.000
  21     -52.265   111.666   -59.401     0.000   -94.711    -0.000
  22      70.959   -46.425   -24.533    -0.000    49.615     0.000
```

For an error bar it is repeated in LAK+U, on a 6×3×2 mesh of k-points. Its settings, its last cycles and its gradients are:

```
ENCUT = 600
LASPH = True
EDIFF = 4.4e-06
ISMEAR = 0
SIGMA = 0.03
ISPIN = 2
LDAU = True
LDAUL = -1 2 -1 -1
LDAUU = 0.0 1.6 0.0 0.0
METAGGA = LAK
LEFG = True
LHYPERFINE = True
NGYROMAG = 1 1 1 1

       N       E                     dE             d eps       ncg     rms          rms(c)
DAV:  21     0.167464724136E+03    0.18166E-04   -0.46502E-05 13152   0.635E-02    0.158E-02
DAV:  22     0.167464731845E+03    0.77089E-05   -0.20027E-05 10088   0.117E-01    0.548E-03
DAV:  23     0.167464735449E+03    0.36037E-05   -0.25678E-05 10304   0.682E-02
   1 F= 0.16746474E+03 E0= 0.16746474E+03  d E =-.270532E-12  mag=    14.9998

Electric field gradients (V/A^2)
---------------------------------------------------------------------
 ion       V_xx      V_yy      V_zz      V_xy      V_xz      V_yz
---------------------------------------------------------------------
   1       5.318    -1.104    -4.214    -0.000    -1.129    -0.000
   2      -5.595     0.171     5.424    -0.000    -0.002    -0.000
   3       1.767    -1.675    -0.092    -0.000    -1.537    -0.000
   4      -6.960    -0.124     7.084    -0.000    -7.152    -0.000
   5       3.138    -0.905    -2.233    -0.000     1.429     0.000
   6     -12.653    20.183    -7.530     0.003   -53.953     0.000
   7       3.482   -21.206    17.724     0.001    26.242    -0.000
   8      26.622   -17.983    -8.639     0.001     8.087     0.000
   9     -26.199    21.634     4.565     0.001   -40.156    -0.000
  10      24.678   -41.509    16.831     0.001    41.090    -0.000
  11     -25.613    38.418   -12.805     0.000     5.825    -0.000
  12     -42.344    22.721    19.623    -0.000    34.456     0.000
  13      31.257   -17.876   -13.381     0.000    39.656    -0.000
  14      26.402   -81.300    54.897     0.000    78.628     0.000
  15     -12.868   -35.268    48.135     0.000   -75.081    -0.000
  16      14.470   -31.508    17.038     0.000   -90.457     0.000
  17     -59.572   128.589   -69.017     0.000   -82.991    -0.000
  18     -44.863    26.160    18.703     0.000    -8.970     0.000
  19      35.078     2.218   -37.296     0.000     2.413     0.000
  20      12.720   -43.926    31.206     0.000   -71.200     0.000
  21     -47.528   105.913   -58.385     0.000   -89.071    -0.000
  22      65.460   -39.972   -25.488     0.000    46.901     0.000
```

VASP's hyperfine couplings need a net moment, so for those the cell is run in r²SCAN with its spins parallel, as a strong field would leave them.

```
       N       E                     dE             d eps       ncg     rms          rms(c)
DAV:  22    -0.316258931852E+03    0.44965E-05   -0.22765E-05 11760   0.545E-02    0.693E-03
DAV:  23    -0.316258926015E+03    0.58372E-05   -0.40593E-06  9112   0.602E-02    0.472E-03
DAV:  24    -0.316258928074E+03   -0.20593E-05   -0.24882E-05 11104   0.333E-02
   1 F= -.31625893E+03 E0= -.31625893E+03  d E =-.166671E-62  mag=    25.0001
```

In r²SCAN, every nucleus was given a gyromagnetic ratio of 1 MHz/T, so a coupling in MHz, times half of the cell's moment of 25.000 μB, is a field in tesla.

```
Fermi contact (isotropic) hyperfine coupling parameter (MHz)
 -------------------------------------------------------------
  ion      A_pw      A_1PS     A_1AE     A_1c      A_tot
 -------------------------------------------------------------
   1       0.001     0.001     0.056    -0.000     0.056
   2       0.001     0.001     0.047    -0.000     0.047
   3       0.001     0.001     0.042    -0.000     0.042
   4       0.002     0.002     0.083    -0.001     0.083
   5       0.001     0.001     0.059    -0.000     0.059
   6       4.642     4.643     6.823    -7.681     6.823
   7       4.576     4.577     6.421    -7.579     6.421
   8       4.571     4.571     6.557    -7.569     6.557
   9       4.665     4.665     6.257    -7.726     6.256
  10       4.584     4.584     6.758    -7.586     6.758
  11      -0.001    -0.001     1.297     0.004     1.297
  12      -0.000     0.000     1.408     0.006     1.408
  13       0.002     0.002     1.679     0.008     1.679
  14      -0.002    -0.002     0.491    -0.000     0.491
  15      -0.003    -0.003     0.481    -0.001     0.481
  16      -0.003    -0.003     0.444    -0.001     0.444
  17      -0.008    -0.008     1.420    -0.001     1.420
  18      -0.008    -0.008     1.557    -0.000     1.557
  19      -0.007    -0.007     1.612     0.000     1.612
  20      -0.003    -0.004     0.545    -0.001     0.545
  21      -0.005    -0.005     1.146     0.000     1.146
  22      -0.005    -0.006     0.615    -0.002     0.615

Dipolar hyperfine coupling parameters (MHz)
 ---------------------------------------------------------------------
  ion      A_xx      A_yy      A_zz      A_xy      A_xz      A_yz
 ---------------------------------------------------------------------
   1      -0.013    -0.009     0.022     0.000    -0.002     0.000
   2       0.022    -0.009    -0.013     0.000    -0.010     0.000
   3       0.018    -0.009    -0.009     0.000    -0.015    -0.000
   4       0.009    -0.011     0.002     0.000    -0.012    -0.000
   5      -0.019    -0.009     0.028    -0.000     0.003     0.000
   6       0.000    -0.004     0.004     0.000     0.091     0.000
   7      -0.007     0.048    -0.041     0.000    -0.017     0.000
   8      -0.046     0.045     0.002     0.000     0.023     0.000
   9       0.035    -0.005    -0.030     0.000     0.057    -0.000
  10      -0.048     0.088    -0.040     0.000    -0.044     0.000
  11       0.025    -0.108     0.083    -0.000     0.030     0.000
  12       0.125    -0.084    -0.041    -0.000    -0.029    -0.000
  13      -0.050     0.010     0.041    -0.000    -0.050     0.000
  14       0.017    -0.008    -0.009     0.000     0.001     0.000
  15      -0.016     0.054    -0.038    -0.000     0.027     0.000
  16      -0.037     0.068    -0.031    -0.000     0.033     0.000
  17       0.038     0.022    -0.061     0.000     0.025    -0.000
  18      -0.038     0.011     0.027    -0.000     0.044     0.000
  19       0.014     0.006    -0.020    -0.000     0.024     0.000
  20       0.013     0.032    -0.045    -0.000     0.016    -0.000
  21      -0.024     0.048    -0.023    -0.000    -0.045    -0.000
  22       0.037    -0.024    -0.014    -0.000     0.040    -0.000
```

VASP's hyperfine couplings need a net moment, so for those the cell is run in LAK with its spins parallel, as a strong field would leave them.

```
       N       E                     dE             d eps       ncg     rms          rms(c)
DAV:  22     0.167528686849E+03    0.14353E-04   -0.25226E-05 11304   0.528E-02    0.818E-03
DAV:  23     0.167528697423E+03    0.10574E-04   -0.16313E-05 10216   0.775E-02    0.377E-03
DAV:  24     0.167528696735E+03   -0.68749E-06   -0.21054E-05 10672   0.502E-02
   1 F= 0.16752870E+03 E0= 0.16752870E+03  d E =-.100203E-70  mag=    25.0002
```

In LAK, every nucleus was given a gyromagnetic ratio of 1 MHz/T, so a coupling in MHz, times half of the cell's moment of 25.000 μB, is a field in tesla.

```
Fermi contact (isotropic) hyperfine coupling parameter (MHz)
 -------------------------------------------------------------
  ion      A_pw      A_1PS     A_1AE     A_1c      A_tot
 -------------------------------------------------------------
   1       0.002     0.001     0.067    -0.000     0.067
   2       0.001     0.001     0.052    -0.000     0.052
   3       0.001     0.001     0.048    -0.000     0.048
   4       0.002     0.002     0.098    -0.001     0.099
   5       0.002     0.001     0.068    -0.000     0.068
   6       4.667     4.667     7.079    -7.695     7.079
   7       4.608     4.607     6.795    -7.599     6.796
   8       4.602     4.601     6.895    -7.590     6.896
   9       4.686     4.686     6.465    -7.736     6.465
  10       4.615     4.614     7.086    -7.606     7.087
  11      -0.005    -0.005     1.313     0.001     1.313
  12      -0.003    -0.003     1.395     0.003     1.395
  13      -0.002    -0.001     1.693     0.006     1.692
  14      -0.004    -0.003     0.537    -0.000     0.536
  15      -0.005    -0.005     0.535    -0.002     0.534
  16      -0.005    -0.005     0.495    -0.002     0.494
  17      -0.011    -0.010     1.582    -0.002     1.580
  18      -0.011    -0.010     1.716    -0.001     1.714
  19      -0.011    -0.010     1.774    -0.000     1.773
  20      -0.005    -0.005     0.610    -0.002     0.610
  21      -0.008    -0.007     1.301    -0.001     1.300
  22      -0.008    -0.007     0.693    -0.003     0.693

Dipolar hyperfine coupling parameters (MHz)
 ---------------------------------------------------------------------
  ion      A_xx      A_yy      A_zz      A_xy      A_xz      A_yz
 ---------------------------------------------------------------------
   1      -0.012    -0.009     0.021     0.000    -0.002     0.000
   2       0.021    -0.009    -0.012     0.000    -0.010     0.000
   3       0.016    -0.009    -0.008     0.000    -0.015    -0.000
   4       0.009    -0.011     0.002     0.000    -0.012    -0.000
   5      -0.018    -0.010     0.027    -0.000     0.003     0.000
   6       0.004    -0.012     0.008     0.000     0.110     0.000
   7      -0.005     0.051    -0.046     0.000    -0.023     0.000
   8      -0.054     0.047     0.007     0.000     0.022     0.000
   9       0.047    -0.015    -0.032     0.000     0.073    -0.000
  10      -0.052     0.096    -0.043     0.000    -0.055     0.000
  11       0.017    -0.088     0.071    -0.000     0.038     0.000
  12       0.097    -0.063    -0.034    -0.000    -0.016    -0.000
  13      -0.043     0.008     0.035    -0.000    -0.044     0.000
  14       0.031    -0.033     0.002     0.000     0.035     0.000
  15      -0.009     0.026    -0.018     0.000    -0.016     0.000
  16      -0.032     0.043    -0.011    -0.000    -0.012     0.000
  17       0.018     0.074    -0.092     0.000     0.000    -0.000
  18      -0.042     0.027     0.016    -0.000     0.046     0.000
  19       0.008     0.015    -0.022    -0.000     0.034     0.000
  20       0.026     0.004    -0.030    -0.000    -0.028    -0.000
  21      -0.050     0.096    -0.046     0.000    -0.070    -0.000
  22       0.075    -0.050    -0.026    -0.000     0.071    -0.000
```

At Br4, atom 17 of the table, the tensor's principal values are 20.99, 132.73 and -153.72 V/Å². As 1 V/Å² is 10²⁰ V/m², Vzz = -15.372×10²¹ V/m², and η = |2.099 − (13.273)|/15.372 = 0.73. Its coupling is C_Q = eQVzz/h = 0.02418 × (308.7) × (-15.372) = -114.743 MHz.

| Site | Atoms | Vzz (10²¹ V/m²) | η |
| --- | --- | --- | --- |
| K1 | 1 | +0.626 ± 0.081 | 0.70 ± 0.10 |
| K2 | 1 | -0.638 ± 0.078 | 0.93 ± <0.01 |
| K3 | 1 | +0.220 ± 0.043 | 0.55 ± 0.28 |
| K4 | 1 | -0.990 ± 0.019 | 0.95 ± 0.03 |
| K5 | 1 | +0.415 ± 0.066 | 0.53 ± 0.05 |
| Mn1 | 1 | -5.961 ± 0.449 | 0.40 ± 0.03 |
| Mn2 | 1 | +3.444 ± 0.336 | 0.07 ± 0.05 |
| Mn3 | 1 | +2.606 ± 0.233 | 0.20 ± 0.06 |
| Mn4 | 1 | -5.107 ± 0.275 | 0.23 ± 0.03 |
| Mn5 | 1 | +5.740 ± 0.463 | 0.32 ± 0.02 |
| Se1 | 1 | +4.099 ± 0.258 | 0.41 ± 0.04 |
| Se2 | 1 | -6.200 ± 0.430 | 0.23 ± 0.02 |
| Se3 | 1 | +5.849 ± 0.405 | 0.38 ± 0.03 |
| Br1 | 1 | +12.555 ± 0.499 | 0.35 ± <0.01 |
| Br2 | 1 | +10.469 ± 0.602 | 0.19 ± 0.09 |
| Br3 | 1 | +11.117 ± 0.495 | 0.31 ± 0.10 |
| Br4 | 1 | -15.372 ± 0.630 | 0.73 ± 0.02 |
| Br5 | 1 | -4.567 ± 0.043 | 0.17 ± 0.03 |
| Br6 | 1 | -3.571 ± 0.167 | 0.91 ± 0.03 |
| Br7 | 1 | +10.007 ± 0.631 | 0.01 ± 0.05 |
| Br8 | 1 | -15.061 ± 0.842 | 0.48 ± 0.01 |
| Br9 | 1 | +9.207 ± 0.676 | 0.01 ± 0.05 |

| Site | Nucleus | C_Q (MHz) | Lines with no applied or hyperfine field (MHz) |
| --- | --- | --- | --- |
| K1 | ³⁹K | +0.913 ± 0.118 | 0.492 |
| K2 | ³⁹K | -0.930 ± 0.114 | 0.528 |
| K3 | ³⁹K | +0.321 ± 0.063 | 0.168 |
| K4 | ³⁹K | -1.44 ± 0.03 | 0.82 |
| K5 | ³⁹K | +0.605 ± 0.096 | 0.317 |
| Mn1 | ⁵⁵Mn | -47.6 ± 3.6 | 8.3, 13.8 |
| Mn2 | ⁵⁵Mn | +27.48 ± 2.68 | 4.14, 8.24 |
| Mn3 | ⁵⁵Mn | +20.79 ± 1.86 | 3.26, 6.19 |
| Mn4 | ⁵⁵Mn | -40.7 ± 2.2 | 6.4, 12.1 |
| Mn5 | ⁵⁵Mn | +45.8 ± 3.7 | 7.6, 13.5 |
| Br1 | ⁷⁹Br | +93.7 ± 3.7 | 47.8 |
| Br2 | ⁷⁹Br | +78.1 ± 4.5 | 39.3 |
| Br3 | ⁷⁹Br | +83.0 ± 3.7 | 42.1 |
| Br4 | ⁷⁹Br | -114.7 ± 4.7 | 62.2 |
| Br5 | ⁷⁹Br | -34.1 ± 0.3 | 17.1 |
| Br6 | ⁷⁹Br | -26.65 ± 1.25 | 15.06 |
| Br7 | ⁷⁹Br | +74.7 ± 4.7 | 37.3 |
| Br8 | ⁷⁹Br | -112.4 ± 6.3 | 58.4 |
| Br9 | ⁷⁹Br | +68.7 ± 5.0 | 34.4 |

A contact field is the valence coupling A_tot and the core's A_1c together. The table's values are r²SCAN's, but for its last column. At Mn4 the field is (6.256 + (-7.726)) × 12.500 = -18.38 T. A negative field opposes the cell's net magnetic moment. Moments are those inside a sphere round each atom.

| Site | Moment (μB) | Valence part (T) | Core part (T) | Contact field (T) | Largest dipolar part (T) | Contact field in LAK (T) |
| --- | --- | --- | --- | --- | --- | --- |
| K1 | +0.003 | +0.70 | +0.00 | +0.70 ± 0.14 | +0.28 | +0.84 |
| K2 | +0.003 | +0.59 | +0.00 | +0.59 ± 0.06 | +0.31 | +0.65 |
| K3 | +0.002 | +0.53 | +0.00 | +0.53 ± 0.08 | +0.31 | +0.60 |
| K4 | +0.005 | +1.04 | -0.01 | +1.03 ± 0.20 | +0.23 | +1.23 |
| K5 | +0.003 | +0.74 | +0.00 | +0.74 ± 0.11 | +0.35 | +0.85 |
| Mn1 | +4.495 | +85.29 | -96.01 | -10.73 ± 3.02 | +1.16 | -7.70 |
| Mn2 | +4.436 | +80.26 | -94.74 | -14.48 ± 4.44 | -0.60 | -10.04 |
| Mn3 | +4.436 | +81.96 | -94.61 | -12.65 ± 3.97 | -0.69 | -8.68 |
| Mn4 | +4.506 | +78.20 | -96.58 | -18.38 ± 2.49 | +0.85 | -15.89 |
| Mn5 | +4.445 | +84.48 | -94.83 | -10.35 ± 3.86 | -1.10 | -6.49 |
| Se1 | +0.040 | +16.21 | +0.05 | +16.26 ± 0.16 | -1.35 | +16.43 |
| Se2 | +0.034 | +17.60 | +0.08 | +17.68 ± 0.20 | +1.62 | +17.48 |
| Se3 | +0.028 | +20.99 | +0.10 | +21.09 ± 0.14 | -0.90 | +21.23 |
| Br1 | +0.018 | +6.14 | +0.00 | +6.14 ± 0.56 | +0.21 | +6.70 |
| Br2 | +0.025 | +6.01 | -0.01 | +6.00 ± 0.65 | -0.70 | +6.65 |
| Br3 | +0.024 | +5.55 | -0.01 | +5.54 ± 0.61 | +0.85 | +6.15 |
| Br4 | +0.058 | +17.75 | -0.01 | +17.74 ± 1.99 | -0.84 | +19.73 |
| Br5 | +0.059 | +19.46 | +0.00 | +19.46 ± 1.95 | -0.75 | +21.41 |
| Br6 | +0.057 | +20.15 | +0.00 | +20.15 ± 2.01 | -0.41 | +22.16 |
| Br7 | +0.026 | +6.81 | -0.01 | +6.80 ± 0.80 | -0.61 | +7.60 |
| Br8 | +0.040 | +14.33 | +0.00 | +14.33 ± 1.91 | -0.86 | +16.24 |
| Br9 | +0.036 | +7.69 | -0.03 | +7.66 ± 0.96 | +0.74 | +8.63 |

### KMnBr3, a competing phase

Within 0.02 Å its space group is Pnma, and its cell of 20 atoms has these vectors in Å, which fix x, y and z: a₁ = (0.0000, -4.0359, 0.0000); a₂ = (-9.2160, 0.0000, 0.0000); a₃ = (0.0000, 0.0000, -14.9902). Each atom's number in VASP's tables for this cell (a supercell has its own), its site and its fractional coordinates are:

```
  1 K1    0.25000 0.93430 0.32490
  2 K1    0.75000 0.06570 0.67510
  3 K1    0.25000 0.43430 0.17510
  4 K1    0.75000 0.56570 0.82490
  5 Mn1   0.75000 0.33537 0.44449
  6 Mn1   0.25000 0.66463 0.55551
  7 Mn1   0.75000 0.83537 0.05551
  8 Mn1   0.25000 0.16463 0.94449
  9 Br1   0.75000 0.21592 0.28985
 10 Br1   0.25000 0.78408 0.71015
 11 Br1   0.75000 0.71592 0.21015
 12 Br1   0.25000 0.28408 0.78985
 13 Br2   0.25000 0.16946 0.50744
 14 Br2   0.75000 0.83054 0.49256
 15 Br2   0.25000 0.66946 0.99256
 16 Br2   0.75000 0.33054 0.00744
 17 Br3   0.75000 0.47702 0.60311
 18 Br3   0.25000 0.52298 0.39689
 19 Br3   0.75000 0.97702 0.89689
 20 Br3   0.25000 0.02298 0.10311
```

| Site | Atoms in the cell | Neighbours (within 1.2 times either atom's nearest, as they are or scaled by covalent radii, with no atom but hydrogen between; a cation among anions lists only those) |
| --- | --- | --- |
| K1 | 4 | 8 Br at 3.33–3.49 Å; 1 Br at 3.94 Å |
| Mn1 | 4 | 6 Br at 2.57–2.75 Å |
| Br1 | 4 | 1 Mn at 2.57 Å; 4 K at 3.33 Å |
| Br2 | 4 | 2 Mn at 2.70 Å; 3 K at 3.36–3.49 Å |
| Br3 | 4 | 3 Mn at 2.71–2.75 Å; 1 K at 3.42 Å; 1 K at 3.94 Å |

The main run is in r²SCAN+U, on a 6×3×2 mesh of k-points. Its settings, its last cycles and its gradients are:

```
ENCUT = 600
LASPH = True
EDIFF = 4e-06
ISMEAR = 0
SIGMA = 0.03
ISPIN = 2
LDAU = True
LDAUL = -1 2 -1
LDAUU = 0.0 1.6 0.0
METAGGA = R2SCAN
LEFG = True
LHYPERFINE = True
NGYROMAG = 1 1 1

       N       E                     dE             d eps       ncg     rms          rms(c)
DAV:  20    -0.288112940035E+03    0.71563E-05   -0.39600E-06  6704   0.327E-02    0.472E-03
DAV:  21    -0.288112934814E+03    0.52204E-05   -0.29259E-06  6656   0.248E-02    0.221E-03
DAV:  22    -0.288112938281E+03   -0.34664E-05   -0.20850E-06  6624   0.273E-02
   1 F= -.28811294E+03 E0= -.28811294E+03  d E =-.629290E-12  mag=    20.0000

Electric field gradients (V/A^2)
---------------------------------------------------------------------
 ion       V_xx      V_yy      V_zz      V_xy      V_xz      V_yz
---------------------------------------------------------------------
   1      -5.258     6.507    -1.249    -0.000    -3.215     0.000
   2      -5.258     6.507    -1.249    -0.000    -3.215    -0.000
   3      -5.258     6.507    -1.249    -0.000     3.215     0.000
   4      -5.258     6.507    -1.249     0.000     3.215     0.000
   5      11.369     4.360   -15.729    -0.000   -15.185    -0.000
   6      11.369     4.360   -15.729    -0.000   -15.185    -0.000
   7      11.369     4.360   -15.729    -0.000    15.185     0.000
   8      11.369     4.360   -15.729     0.000    15.185    -0.000
   9      12.155   -98.337    86.181     0.000    46.003     0.000
  10      12.155   -98.337    86.181    -0.000    46.003    -0.000
  11      12.155   -98.337    86.181     0.000   -46.003    -0.000
  12      12.155   -98.337    86.181    -0.000   -46.003     0.000
  13     -44.484   102.322   -57.839    -0.000   -75.372    -0.000
  14     -44.484   102.322   -57.839    -0.000   -75.372    -0.000
  15     -44.484   102.322   -57.839    -0.000    75.372    -0.000
  16     -44.484   102.322   -57.839     0.000    75.372     0.000
  17     -11.218    23.585   -12.366    -0.000    31.475     0.000
  18     -11.218    23.585   -12.366    -0.000    31.475    -0.000
  19     -11.218    23.585   -12.366     0.000   -31.475     0.000
  20     -11.218    23.585   -12.366     0.000   -31.475    -0.000
```

For an error bar it is repeated in LAK+U, on a 6×3×2 mesh of k-points. Its settings, its last cycles and its gradients are:

```
ENCUT = 600
LASPH = True
EDIFF = 4e-06
ISMEAR = 0
SIGMA = 0.03
ISPIN = 2
LDAU = True
LDAUL = -1 2 -1
LDAUU = 0.0 1.6 0.0
METAGGA = LAK
LEFG = True
LHYPERFINE = True
NGYROMAG = 1 1 1

       N       E                     dE             d eps       ncg     rms          rms(c)
DAV:  20     0.176128775006E+03   -0.22237E-04   -0.60650E-06  6912   0.347E-02    0.284E-03
DAV:  21     0.176128761661E+03   -0.13345E-04   -0.28134E-06  6656   0.357E-02    0.151E-03
DAV:  22     0.176128760603E+03   -0.10573E-05   -0.22469E-06  6656   0.282E-02
   1 F= 0.17612876E+03 E0= 0.17612876E+03  d E =-.120892E-16  mag=    20.0000

Electric field gradients (V/A^2)
---------------------------------------------------------------------
 ion       V_xx      V_yy      V_zz      V_xy      V_xz      V_yz
---------------------------------------------------------------------
   1      -5.163     6.056    -0.894    -0.000    -3.050     0.000
   2      -5.163     6.056    -0.894    -0.000    -3.050    -0.000
   3      -5.163     6.056    -0.894     0.000     3.050    -0.000
   4      -5.163     6.056    -0.894     0.000     3.050     0.000
   5      11.059     5.520   -16.580    -0.000   -15.173     0.000
   6      11.059     5.520   -16.580    -0.000   -15.173     0.000
   7      11.059     5.520   -16.580    -0.000    15.173     0.000
   8      11.059     5.520   -16.580     0.000    15.173    -0.000
   9      14.286   -95.322    81.036     0.000    40.782     0.000
  10      14.286   -95.322    81.036    -0.000    40.782    -0.000
  11      14.286   -95.322    81.036     0.000   -40.782    -0.000
  12      14.286   -95.322    81.036    -0.000   -40.782     0.000
  13     -45.200    96.129   -50.929    -0.000   -71.368    -0.000
  14     -45.200    96.129   -50.929    -0.000   -71.368    -0.000
  15     -45.200    96.129   -50.929    -0.000    71.368    -0.000
  16     -45.200    96.129   -50.929    -0.000    71.368     0.000
  17     -11.889    23.930   -12.041    -0.000    30.188     0.000
  18     -11.889    23.930   -12.041    -0.000    30.188    -0.000
  19     -11.889    23.930   -12.041     0.000   -30.188     0.000
  20     -11.889    23.930   -12.041     0.000   -30.188    -0.000
```

In r²SCAN, every nucleus was given a gyromagnetic ratio of 1 MHz/T, so a coupling in MHz, times half of the cell's moment of 20.000 μB, is a field in tesla.

```
Fermi contact (isotropic) hyperfine coupling parameter (MHz)
 -------------------------------------------------------------
  ion      A_pw      A_1PS     A_1AE     A_1c      A_tot
 -------------------------------------------------------------
   1       0.002     0.001     0.065    -0.000     0.065
   2       0.002     0.001     0.065    -0.000     0.065
   3       0.002     0.001     0.065    -0.000     0.065
   4       0.002     0.001     0.065    -0.000     0.065
   5       5.824     5.825     7.089    -9.654     7.089
   6       5.824     5.825     7.089    -9.654     7.089
   7       5.824     5.825     7.089    -9.654     7.089
   8       5.824     5.825     7.089    -9.654     7.089
   9      -0.005    -0.005     0.668    -0.002     0.668
  10      -0.005    -0.005     0.668    -0.002     0.668
  11      -0.005    -0.005     0.668    -0.002     0.668
  12      -0.005    -0.005     0.668    -0.002     0.668
  13      -0.007    -0.007     1.418    -0.001     1.418
  14      -0.007    -0.007     1.418    -0.001     1.418
  15      -0.007    -0.007     1.418    -0.001     1.418
  16      -0.007    -0.007     1.418    -0.001     1.418
  17      -0.009    -0.009     1.903    -0.001     1.903
  18      -0.009    -0.009     1.903    -0.001     1.903
  19      -0.009    -0.009     1.903    -0.001     1.903
  20      -0.009    -0.009     1.903    -0.001     1.903

Dipolar hyperfine coupling parameters (MHz)
 ---------------------------------------------------------------------
  ion      A_xx      A_yy      A_zz      A_xy      A_xz      A_yz
 ---------------------------------------------------------------------
   1       0.000    -0.013     0.013    -0.000    -0.001     0.000
   2       0.000    -0.013     0.013    -0.000    -0.001     0.000
   3       0.000    -0.013     0.013    -0.000     0.001    -0.000
   4       0.000    -0.013     0.013    -0.000     0.001    -0.000
   5      -0.025     0.023     0.002    -0.000     0.035    -0.000
   6      -0.025     0.023     0.002    -0.000     0.035    -0.000
   7      -0.025     0.023     0.002     0.000    -0.035    -0.000
   8      -0.025     0.023     0.002     0.000    -0.035    -0.000
   9      -0.016    -0.007     0.023     0.000     0.035    -0.000
  10      -0.016    -0.007     0.023     0.000     0.035    -0.000
  11      -0.016    -0.007     0.023    -0.000    -0.035    -0.000
  12      -0.016    -0.007     0.023    -0.000    -0.035     0.000
  13       0.033     0.056    -0.089     0.000    -0.051     0.000
  14       0.033     0.056    -0.089    -0.000    -0.051     0.000
  15       0.033     0.056    -0.089    -0.000     0.051     0.000
  16       0.033     0.056    -0.089     0.000     0.051     0.000
  17       0.016     0.030    -0.046    -0.000    -0.015    -0.000
  18       0.016     0.030    -0.046     0.000    -0.015     0.000
  19       0.016     0.030    -0.046    -0.000     0.015    -0.000
  20       0.016     0.030    -0.046    -0.000     0.015     0.000
```

In LAK, every nucleus was given a gyromagnetic ratio of 1 MHz/T, so a coupling in MHz, times half of the cell's moment of 20.000 μB, is a field in tesla.

```
Fermi contact (isotropic) hyperfine coupling parameter (MHz)
 -------------------------------------------------------------
  ion      A_pw      A_1PS     A_1AE     A_1c      A_tot
 -------------------------------------------------------------
   1       0.002     0.002     0.071    -0.000     0.071
   2       0.002     0.002     0.071    -0.000     0.071
   3       0.002     0.002     0.071    -0.000     0.071
   4       0.002     0.002     0.071    -0.000     0.071
   5       5.861     5.859     7.590    -9.673     7.592
   6       5.861     5.859     7.590    -9.673     7.592
   7       5.861     5.859     7.590    -9.673     7.592
   8       5.861     5.859     7.590    -9.673     7.592
   9      -0.007    -0.006     0.746    -0.002     0.745
  10      -0.007    -0.006     0.746    -0.002     0.745
  11      -0.007    -0.006     0.746    -0.002     0.745
  12      -0.007    -0.006     0.746    -0.002     0.745
  13      -0.011    -0.010     1.572    -0.002     1.571
  14      -0.011    -0.010     1.572    -0.002     1.571
  15      -0.011    -0.010     1.572    -0.002     1.571
  16      -0.011    -0.010     1.572    -0.002     1.571
  17      -0.015    -0.013     2.080    -0.002     2.078
  18      -0.015    -0.013     2.080    -0.002     2.078
  19      -0.015    -0.013     2.080    -0.002     2.078
  20      -0.015    -0.013     2.080    -0.002     2.078

Dipolar hyperfine coupling parameters (MHz)
 ---------------------------------------------------------------------
  ion      A_xx      A_yy      A_zz      A_xy      A_xz      A_yz
 ---------------------------------------------------------------------
   1      -0.001    -0.014     0.014    -0.000    -0.002     0.000
   2      -0.001    -0.014     0.014     0.000    -0.002     0.000
   3      -0.001    -0.014     0.014    -0.000     0.002    -0.000
   4      -0.001    -0.014     0.014    -0.000     0.002    -0.000
   5      -0.034     0.026     0.008    -0.000     0.042     0.000
   6      -0.034     0.026     0.008    -0.000     0.042    -0.000
   7      -0.034     0.026     0.008     0.000    -0.042     0.000
   8      -0.034     0.026     0.008    -0.000    -0.042    -0.000
   9      -0.030    -0.042     0.071     0.000     0.074     0.000
  10      -0.030    -0.042     0.071     0.000     0.074     0.000
  11      -0.030    -0.042     0.071     0.000    -0.074    -0.000
  12      -0.030    -0.042     0.071     0.000    -0.074     0.000
  13       0.020     0.114    -0.134     0.000    -0.075     0.000
  14       0.020     0.114    -0.134     0.000    -0.075     0.000
  15       0.020     0.114    -0.134     0.000     0.075     0.000
  16       0.020     0.114    -0.134    -0.000     0.075    -0.000
  17       0.011     0.059    -0.069    -0.000     0.004    -0.000
  18       0.011     0.059    -0.069    -0.000     0.004    -0.000
  19       0.011     0.059    -0.069    -0.000    -0.004    -0.000
  20       0.011     0.059    -0.069     0.000    -0.004    -0.000
```

At Br2, atom 13 of the table, the tensor's principal values are 24.51, 102.32 and -126.83 V/Å². As 1 V/Å² is 10²⁰ V/m², Vzz = -12.683×10²¹ V/m², and η = |2.451 − (10.232)|/12.683 = 0.61. Its coupling is C_Q = eQVzz/h = 0.02418 × (308.7) × (-12.683) = -94.669 MHz.

| Site | Atoms | Vzz (10²¹ V/m²) | η |
| --- | --- | --- | --- |
| K1 | 4 | -0.704 ± 0.029 | 0.85 ± 0.05 |
| Mn1 | 4 | -2.253 ± 0.075 | 0.61 ± 0.09 |
| Br1 | 4 | +10.821 ± 0.785 | 0.82 ± 0.08 |
| Br2 | 4 | -12.683 ± 0.734 | 0.61 ± <0.01 |
| Br3 | 4 | -4.327 ± 0.112 | 0.09 ± 0.05 |

| Site | Nucleus | C_Q (MHz) | Lines with no applied or hyperfine field (MHz) |
| --- | --- | --- | --- |
| K1 | ³⁹K | -1.03 ± 0.04 | 0.57 |
| Mn1 | ⁵⁵Mn | -17.98 ± 0.60 | 3.63, 5.07 |
| Br1 | ⁷⁹Br | +80.8 ± 5.9 | 44.7 |
| Br2 | ⁷⁹Br | -94.7 ± 5.5 | 50.2 |
| Br3 | ⁷⁹Br | -32.3 ± 0.8 | 16.2 |

A contact field is the valence coupling A_tot and the core's A_1c together. The table's values are r²SCAN's, but for its last column. At Mn1 the field is (7.089 + (-9.654)) × 10.000 = -25.65 T. A negative field opposes the cell's net magnetic moment. Moments are those inside a sphere round each atom.

| Site | Moment (μB) | Valence part (T) | Core part (T) | Contact field (T) | Largest dipolar part (T) | Contact field in LAK (T) |
| --- | --- | --- | --- | --- | --- | --- |
| K1 | +0.003 | +0.65 | +0.00 | +0.65 ± 0.06 | +0.13 | +0.71 |
| Mn1 | +4.514 | +70.89 | -96.54 | -25.65 ± 4.84 | -0.49 | -20.81 |
| Br1 | +0.028 | +6.68 | -0.02 | +6.66 ± 0.77 | +0.44 | +7.43 |
| Br2 | +0.045 | +14.18 | -0.01 | +14.17 ± 1.52 | -1.08 | +15.69 |
| Br3 | +0.059 | +19.03 | -0.01 | +19.02 ± 1.74 | -0.49 | +20.76 |

### MnSe, a competing phase

Within 0.02 Å its space group is Fm-3m, and its cell of 2 atoms has these vectors in Å, which fix x, y and z: a₁ = (0.0000, 2.7274, 2.7274); a₂ = (2.7274, 0.0000, 2.7274); a₃ = (2.7274, 2.7274, 0.0000). Each atom's number in VASP's tables for this cell (a supercell has its own), its site and its fractional coordinates are:

```
  1 Mn1   0.00000 0.00000 0.00000
  2 Se1   0.50000 0.50000 0.50000
```

| Site | Atoms in the cell | Neighbours (within 1.2 times either atom's nearest, as they are or scaled by covalent radii, with no atom but hydrogen between; a cation among anions lists only those) |
| --- | --- | --- |
| Mn1 | 1 | 6 Se at 2.73 Å |
| Se1 | 1 | 6 Mn at 2.73 Å |

The main run is in r²SCAN, on a 13×13×13 mesh of k-points. Its settings, its last cycles and its gradients are:

```
ENCUT = 600
LASPH = True
EDIFF = 4e-07
ISMEAR = 0
SIGMA = 0.1
ISPIN = 2
METAGGA = R2SCAN
LEFG = True
LHYPERFINE = True
NGYROMAG = 1 1

       N       E                     dE             d eps       ncg     rms          rms(c)
DAV:  18    -0.324926824887E+02   -0.16892E-05   -0.24860E-07  7240   0.131E-02    0.822E-04
DAV:  19    -0.324926868667E+02   -0.43780E-05   -0.94621E-08  5112   0.463E-03    0.494E-04
DAV:  20    -0.324926869032E+02   -0.36439E-07   -0.50029E-08  5048   0.620E-03
   1 F= -.32492687E+02 E0= -.32492323E+02  d E =-.727826E-03  mag=     4.9920

Electric field gradients (V/A^2)
---------------------------------------------------------------------
 ion       V_xx      V_yy      V_zz      V_xy      V_xz      V_yz
---------------------------------------------------------------------
   1       0.000     0.000    -0.000    -0.001    -0.001    -0.001
   2       0.000     0.000    -0.000    -0.000    -0.000    -0.000
```

For an error bar it is repeated in LAK, on a 13×13×13 mesh of k-points. Its settings, its last cycles and its gradients are:

```
ENCUT = 600
LASPH = True
EDIFF = 4e-07
ISMEAR = 0
SIGMA = 0.1
ISPIN = 2
METAGGA = LAK
LEFG = True
LHYPERFINE = True
NGYROMAG = 1 1

       N       E                     dE             d eps       ncg     rms          rms(c)
DAV:  18     0.125287820964E+02   -0.23278E-04   -0.15173E-06 11424   0.248E-02    0.169E-03
DAV:  19     0.125287802226E+02   -0.18738E-05   -0.28233E-07  6552   0.651E-03    0.834E-04
DAV:  20     0.125287803970E+02    0.17438E-06   -0.11310E-07  6776   0.452E-03
   1 F= 0.12528780E+02 E0= 0.12528799E+02  d E =-.375438E-04  mag=     4.9998

Electric field gradients (V/A^2)
---------------------------------------------------------------------
 ion       V_xx      V_yy      V_zz      V_xy      V_xz      V_yz
---------------------------------------------------------------------
   1       0.000     0.000    -0.000    -0.001    -0.001    -0.001
   2       0.000     0.000    -0.000    -0.000    -0.000    -0.000
```

In r²SCAN, every nucleus was given a gyromagnetic ratio of 1 MHz/T, so a coupling in MHz, times half of the cell's moment of 4.992 μB, is a field in tesla.

```
Fermi contact (isotropic) hyperfine coupling parameter (MHz)
 -------------------------------------------------------------
  ion      A_pw      A_1PS     A_1AE     A_1c      A_tot
 -------------------------------------------------------------
   1      22.758    22.758    35.685   -37.611    35.685
   2      -0.035    -0.033    22.211     0.063    22.209

Dipolar hyperfine coupling parameters (MHz)
 ---------------------------------------------------------------------
  ion      A_xx      A_yy      A_zz      A_xy      A_xz      A_yz
 ---------------------------------------------------------------------
   1      -0.000    -0.000     0.000    -0.000    -0.000    -0.000
   2      -0.000    -0.000     0.000     0.000     0.000     0.000
```

In LAK, every nucleus was given a gyromagnetic ratio of 1 MHz/T, so a coupling in MHz, times half of the cell's moment of 5.000 μB, is a field in tesla.

```
Fermi contact (isotropic) hyperfine coupling parameter (MHz)
 -------------------------------------------------------------
  ion      A_pw      A_1PS     A_1AE     A_1c      A_tot
 -------------------------------------------------------------
   1      22.958    22.949    37.385   -37.773    37.394
   2      -0.067    -0.061    22.042     0.046    22.036

Dipolar hyperfine coupling parameters (MHz)
 ---------------------------------------------------------------------
  ion      A_xx      A_yy      A_zz      A_xy      A_xz      A_yz
 ---------------------------------------------------------------------
   1      -0.000    -0.000     0.000    -0.000    -0.000    -0.000
   2      -0.000    -0.000     0.000    -0.000    -0.000    -0.000
```

Every gradient is under 0.005×10²¹ V/m², which is the numerical noise.

| Site | Atoms | Vzz (10²¹ V/m²) | η |
| --- | --- | --- | --- |
| Mn1 | 1 | +0.000 ± <0.001 | none |
| Se1 | 1 | +0.000 ± <0.001 | none |

A contact field is the valence coupling A_tot and the core's A_1c together. The table's values are r²SCAN's, but for its last column. At Mn1 the field is (35.685 + (-37.611)) × 2.496 = -4.81 T. A negative field opposes the cell's net magnetic moment. Moments are those inside a sphere round each atom.

| Site | Moment (μB) | Valence part (T) | Core part (T) | Contact field (T) | Largest dipolar part (T) | Contact field in LAK (T) |
| --- | --- | --- | --- | --- | --- | --- |
| Mn1 | +4.524 | +89.07 | -93.88 | -4.81 ± 3.86 | +0.00 | -0.95 |
| Se1 | +0.145 | +55.43 | +0.16 | +55.59 ± 0.39 | +0.00 | +55.20 |

### KBr, a competing phase

Within 0.02 Å its space group is Fm-3m, and its cell of 2 atoms has these vectors in Å, which fix x, y and z: a₁ = (0.0000, 3.2697, 3.2697); a₂ = (3.2697, 0.0000, 3.2697); a₃ = (3.2697, 3.2697, 0.0000). Each atom's number in VASP's tables for this cell (a supercell has its own), its site and its fractional coordinates are:

```
  1 K1    0.00000 0.00000 0.00000
  2 Br1   0.50000 0.50000 0.50000
```

| Site | Atoms in the cell | Neighbours (within 1.2 times either atom's nearest, as they are or scaled by covalent radii, with no atom but hydrogen between; a cation among anions lists only those) |
| --- | --- | --- |
| K1 | 1 | 6 Br at 3.27 Å |
| Br1 | 1 | 6 K at 3.27 Å |

The main run is in r²SCAN, on a 6×6×6 mesh of k-points. Its settings, its last cycles and its gradients are:

```
ENCUT = 600
LASPH = True
EDIFF = 4e-07
ISMEAR = 0
SIGMA = 0.03
METAGGA = R2SCAN
LEFG = True

       N       E                     dE             d eps       ncg     rms          rms(c)
DAV:   6    -0.257019933796E+02   -0.14973E-05   -0.38378E-06   896   0.145E-02    0.135E-02
DAV:   7    -0.257019939040E+02   -0.52440E-06   -0.68750E-07   672   0.595E-03    0.207E-03
DAV:   8    -0.257019940648E+02   -0.16075E-06   -0.17557E-07   800   0.340E-03
   1 F= -.25701994E+02 E0= -.25701994E+02  d E =-.145680E-14

Electric field gradients (V/A^2)
---------------------------------------------------------------------
 ion       V_xx      V_yy      V_zz      V_xy      V_xz      V_yz
---------------------------------------------------------------------
   1       0.000     0.000    -0.000     0.000     0.000     0.000
   2       0.000     0.000    -0.000     0.000     0.000     0.000
```

For an error bar it is repeated in LAK, on a 6×6×6 mesh of k-points. Its settings, its last cycles and its gradients are:

```
ENCUT = 600
LASPH = True
EDIFF = 4e-07
ISMEAR = 0
SIGMA = 0.03
METAGGA = LAK
LEFG = True

       N       E                     dE             d eps       ncg     rms          rms(c)
DAV:   6     0.133239619098E+02   -0.81503E-06   -0.37066E-06   944   0.164E-02    0.392E-03
DAV:   7     0.133239608975E+02   -0.10123E-05   -0.78166E-07   576   0.771E-03    0.364E-03
DAV:   8     0.133239605989E+02   -0.29859E-06   -0.16264E-07   752   0.433E-03
   1 F= 0.13323961E+02 E0= 0.13323961E+02  d E =-.242787E-19

Electric field gradients (V/A^2)
---------------------------------------------------------------------
 ion       V_xx      V_yy      V_zz      V_xy      V_xz      V_yz
---------------------------------------------------------------------
   1       0.000     0.000    -0.000     0.000     0.000     0.000
   2       0.000     0.000    -0.000     0.000     0.000     0.000
```

Every gradient is under 0.005×10²¹ V/m², which is the numerical noise.

| Site | Atoms | Vzz (10²¹ V/m²) | η |
| --- | --- | --- | --- |
| K1 | 1 | +0.000 ± <0.001 | none |
| Br1 | 1 | +0.000 ± <0.001 | none |

### Pictures

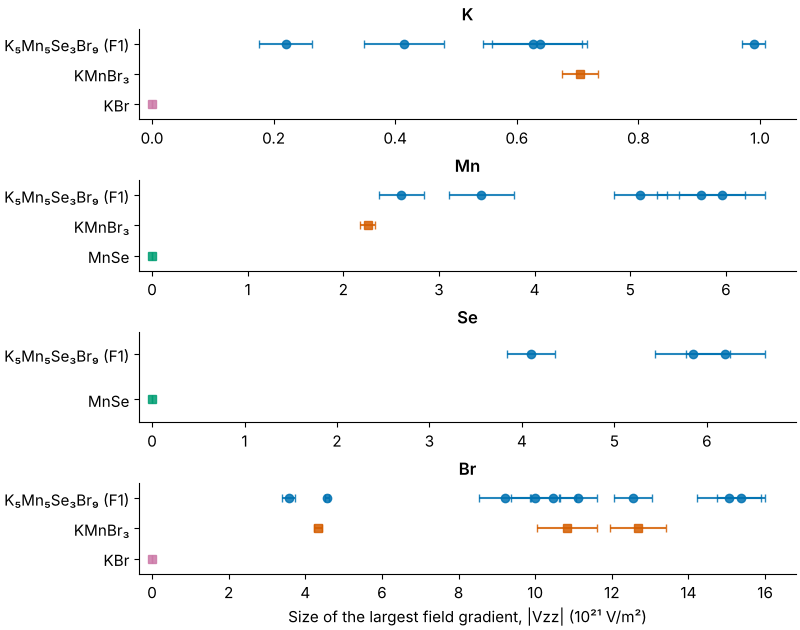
The size of the largest principal field gradient, |Vzz|, at each site of K5Mn5Se3Br9 (F1), as circles, and of its competing phases, as squares, in VASP's r²SCAN+U (with no U in MnSe). A bar is the change to LAK. Each element has its own scale.


Each is the whole time from the start to the converged result. Like runs can differ several times over from one machine to another.

```
```

Further known sources of error: the PAW files or their frozen cores.

## Core-level photoemission of K5Mn5Se3Br9, polymorph F1

A core electron's binding energy is the cost of taking it out, and has two parts. The first is the depth of its level in the ground state, which follows the electrostatic potential at the atom. The second is the energy that the other electrons gain as they screen the hole. The second's change between crystals can outweigh the first's, so both are calculated. What the hole adds to the depth is E(hole) − E(ground) + the level in that supercell + the images' correction, or in a metal less the Fermi level in place of that correction. Softer PAW files move the zero of all levels, so a supercell's level differs from that in the crystal's own cell.

The depths come from the crystal's own cell, in r²SCAN+U at a cutoff of 500 eV, on the structure that r²SCAN+rVV10 relaxed. They are repeated in LAK, a meta-GGA of another design, for an error bar. A level includes exchange and correlation, and feels the potential over its own shell, so its shifts differ from shell to shell, and from those of the electrostatic potential at the core. The holes are made one at a time in supercells, in the same functional at 450 eV with the atoms held, and with softer PAW files for the atoms that only screen. They are made on sites that are picked to differ in depth and in neighbours, and each other site takes the screening of the one that is most like it in both.

Every energy with a hole holds a constant of that atom's PAW file, so the sums below aren't binding energies, and only their differences between crystals or sites have meaning. Each crystal's energies are counted from its own valence top, or from its Fermi level if it has no gap. A spectrometer counts from the Fermi level, whose place in a gap depends on the sample, so a measurement would shift all of one insulator's lines together, and their spacings are the safer test. Spin–orbit partners, multiplets and satellites aren't calculated.

Ordering of polymorph F1: F1-1, Cm, 22 atoms, standing for orderings with 100% of the polymorph's weight at 300 K. Taken as metals: MnSe.

Spins in F1-1 are collinear and opposed, the lowest order found in this cell; in KMnBr3 are parallel (ferromagnetic), as relaxed, which need not be the lowest order; in MnSe are parallel (ferromagnetic), as relaxed, which need not be the lowest order. The atoms of F1-1 stay where they were relaxed with parallel spins, and ± leaves out relaxing them again. A hole's supercell may have them parallel. U − J is 1.6 eV on Mn (set by HSE06's moment), in r²SCAN and LAK alike. The orbitals' filling isn't controlled, so a shell that can be filled in several ways need not be in the lowest, or in the same one in every run. There is no Hubbard U in MnSe, since metals and phases without spin get none, so a comparison between a phase with it and one without mixes two methods, which ± leaves out.

For reference, KMnBr3, MnSe and KBr are relaxed in the same way and put through the same calculation, but for the U. They made up the lowest mixture of competing phases at 0 K in the learned potential of the structure search. DFT may favour another mixture, so a sample that split could hold other phases, with other spectra.

### K5Mn5Se3Br9, polymorph F1, ordering F1-1

Within 0.02 Å its space group is Cm, and its cell of 22 atoms has these vectors in Å, which fix x, y and z: a₁ = (0.0000, -4.1905, 0.0000); a₂ = (-10.8351, 2.0953, -0.0073); a₃ = (4.3262, 0.0000, -14.3560). Each atom's number in VASP's tables for this cell (a supercell has its own), its site and its fractional coordinates are:

(This output is printed above, under “Field gradients and hyperfine fields at the nuclei of K5Mn5Se3Br9, polymorph F1”.)

(This table is printed above, under “Field gradients and hyperfine fields at the nuclei of K5Mn5Se3Br9, polymorph F1”.)

The ground state in r²SCAN+U, on a 6×3×2 mesh, where the highest filled level is at 1.8333 and the lowest empty one at 4.3549 eV. Its core levels, by atom, are:

```
       N       E                     dE             d eps       ncg     rms          rms(c)
DAV:  23    -0.316282511847E+03   -0.18253E-05   -0.54766E-06  8224   0.461E-02
   1 F= -.31628251E+03 E0= -.31628251E+03  d E =-.104873E-21  mag=    15.0002

the core state eigenenergies are
   1-  1s  -3553.1347  2s   -357.6334  2p   -284.5879
   2-  1s  -3553.1119  2s   -357.6181  2p   -284.5718
   3-  1s  -3552.9477  2s   -357.4455  2p   -284.4001
   4-  1s  -3553.0607  2s   -357.5627  2p   -284.5169
   5-  1s  -3552.9343  2s   -357.4420  2p   -284.3956
   6-  1s  -6472.8977  2s   -751.4227  2p   -638.5720
   7-  1s  -6472.5032  2s   -751.1070  2p   -638.2497
   8-  1s  -6472.3469  2s   -750.9554  2p   -638.0979
   9-  1s  -6473.3193  2s   -751.8254  2p   -638.9761
  10-  1s  -6472.7165  2s   -751.3149  2p   -638.4578
  11-  1s -12569.4156  2s  -1623.4590  2p  -1431.3552  3s   -215.4804  3p   -154.1696
       3d    -52.4280
  12-  1s -12569.2396  2s  -1623.2823  2p  -1431.1786  3s   -215.3033  3p   -153.9925
       3d    -52.2507
  13-  1s -12569.5820  2s  -1623.6332  2p  -1431.5282  3s   -215.6734  3p   -154.3632
       3d    -52.6235
  14-  1s -13385.5251  2s  -1751.0412  2p  -1548.0484  3s   -241.1800  3p   -175.8293
       3d    -67.2467
  15-  1s -13385.3622  2s  -1750.8819  2p  -1547.8885  3s   -241.0297  3p   -175.6793
       3d    -67.0973
  16-  1s -13385.6102  2s  -1751.1305  2p  -1548.1370  3s   -241.2795  3p   -175.9291
       3d    -67.3472
  17-  1s -13385.5225  2s  -1751.0371  2p  -1548.0444  3s   -241.1773  3p   -175.8267
       3d    -67.2438
  18-  1s -13385.9730  2s  -1751.4879  2p  -1548.4952  3s   -241.6276  3p   -176.2770
       3d    -67.6942
  19-  1s -13385.8910  2s  -1751.4051  2p  -1548.4126  3s   -241.5429  3p   -176.1923
       3d    -67.6094
  20-  1s -13385.3282  2s  -1750.8425  2p  -1547.8499  3s   -240.9801  3p   -175.6294
       3d    -67.0465
  21-  1s -13385.8908  2s  -1751.3965  2p  -1548.4051  3s   -241.5182  3p   -176.1669
       3d    -67.5827
  22-  1s -13385.2426  2s  -1750.7647  2p  -1547.7710  3s   -240.9162  3p   -175.5659
       3d    -66.9843
```

The ground state in LAK+U, on a 6×3×2 mesh, where the highest filled level is at 1.9200 and the lowest empty one at 4.6212 eV. Its core levels, by atom, are:

```
       N       E                     dE             d eps       ncg     rms          rms(c)
DAV:  22     0.167546409678E+03   -0.57671E-06   -0.26450E-05 10376   0.938E-02
   1 F= 0.16754641E+03 E0= 0.16754641E+03  d E =-.354707E-19  mag=    14.9998

the core state eigenenergies are
   1-  1s  -3559.1285  2s   -360.5826  2p   -287.5794
   2-  1s  -3559.1134  2s   -360.5752  2p   -287.5713
   3-  1s  -3558.9531  2s   -360.4059  2p   -287.4028
   4-  1s  -3559.0617  2s   -360.5199  2p   -287.5163
   5-  1s  -3558.9457  2s   -360.4095  2p   -287.4054
   6-  1s  -6482.2879  2s   -755.6546  2p   -643.3204
   7-  1s  -6481.8757  2s   -755.3190  2p   -642.9799
   8-  1s  -6481.7056  2s   -755.1539  2p   -642.8148
   9-  1s  -6482.7226  2s   -756.0727  2p   -643.7392
  10-  1s  -6482.0954  2s   -755.5340  2p   -643.1948
  11-  1s -12583.6685  2s  -1630.6793  2p  -1439.3978  3s   -218.8888  3p   -157.2769
       3d    -54.7706
  12-  1s -12583.4715  2s  -1630.4835  2p  -1439.2019  3s   -218.6962  3p   -157.0845
       3d    -54.5782
  13-  1s -12583.8340  2s  -1630.8549  2p  -1439.5719  3s   -219.0877  3p   -157.4766
       3d    -54.9721
  14-  1s -13400.5793  2s  -1758.8354  2p  -1556.6809  3s   -244.9302  3p   -179.2953
       3d    -70.0136
  15-  1s -13400.4117  2s  -1758.6720  2p  -1556.5168  3s   -244.7766  3p   -179.1420
       3d    -69.8610
  16-  1s -13400.6585  2s  -1758.9193  2p  -1556.7640  3s   -245.0248  3p   -179.3903
       3d    -70.1093
  17-  1s -13400.5260  2s  -1758.7853  2p  -1556.6302  3s   -244.8893  3p   -179.2548
       3d    -69.9739
  18-  1s -13400.9831  2s  -1759.2432  2p  -1557.0881  3s   -245.3475  3p   -179.7130
       3d    -70.4323
  19-  1s -13400.8981  2s  -1759.1573  2p  -1557.0023  3s   -245.2595  3p   -179.6250
       3d    -70.3441
  20-  1s -13400.3722  2s  -1758.6270  2p  -1556.4726  3s   -244.7213  3p   -179.0864
       3d    -69.8046
  21-  1s -13400.9384  2s  -1759.1863  2p  -1557.0328  3s   -245.2675  3p   -179.6323
       3d    -70.3494
  22-  1s -13400.2656  2s  -1758.5289  2p  -1556.3733  3s   -244.6383  3p   -179.0039
       3d    -69.7234
```

A level's depth is the highest filled level less its own energy:

| Site | Shell | Depth in r²SCAN (eV) | Depth in LAK (eV) |
| --- | --- | --- | --- |
| K1 | 2p | 286.421 | 289.499 |
| K2 | 2p | 286.405 | 289.491 |
| K3 | 2p | 286.233 | 289.323 |
| K4 | 2p | 286.350 | 289.436 |
| K5 | 2p | 286.229 | 289.325 |
| Mn1 | 2p | 640.405 | 645.240 |
| Mn2 | 2p | 640.083 | 644.900 |
| Mn3 | 2p | 639.931 | 644.735 |
| Mn4 | 2p | 640.809 | 645.659 |
| Mn5 | 2p | 640.291 | 645.115 |
| Se1 | 3d | 54.261 | 56.691 |
| Se2 | 3d | 54.084 | 56.498 |
| Se3 | 3d | 54.457 | 56.892 |
| Br1 | 3d | 69.080 | 71.934 |
| Br2 | 3d | 68.931 | 71.781 |
| Br3 | 3d | 69.180 | 72.029 |
| Br4 | 3d | 69.077 | 71.894 |
| Br5 | 3d | 69.527 | 72.352 |
| Br6 | 3d | 69.443 | 72.264 |
| Br7 | 3d | 68.880 | 71.725 |
| Br8 | 3d | 69.416 | 72.269 |
| Br9 | 3d | 68.818 | 71.643 |

Its holes are made in a supercell of 66 atoms, in which a hole's images lie at least 12.5 Å away. The electron leaves the cell, whose charge a uniform background cancels.

The charge's images are screened by the electrons' permittivity, which r²SCAN gives, for independent particles and at zero frequency, as:

```
  frequency dependent      REAL DIELECTRIC FUNCTION (independent particle, no local field effects) density-density
     E(ev)        X           Y           Z
  ------------------------------------------------
    0.000000    3.735494    3.775382    3.716925
```

Only the diagonal is shown and used.

With it, Ewald's sum for a point charge in this supercell gives 0.434 eV, which the images have taken off the hole's energy and is added back.

A hole in K4's 2p shell, on a 2×2×2 mesh, with a net moment of 75 μB before it. The net moment is held, since making a hole flips no spin. The settings with the hole are below, and then the last cycles without it and with it.

```
ENCUT = 450
LREAL = Auto
NBANDS = 335
ISMEAR = 0
SIGMA = 0.03
ISPIN = 2
LDAU = True
LDAUL = -1 -1 2 -1 -1
LDAUU = 0.0 0.0 1.6 0.0 0.0
NELECT = 575.0
METAGGA = R2SCAN
ICORELEVEL = 2
CLNT = 1
CLN = 2
CLL = 1
CLZ = 1
NUPDOWN = 75

       N       E                     dE             d eps       ncg     rms          rms(c)
DAV:  20    -0.913244991106E+03   -0.59295E-05   -0.85391E-04 15368   0.156E-01    0.496E-02
DAV:  21    -0.913244932579E+03    0.58528E-04   -0.54905E-05  7880   0.111E-01
   1 F= -.91324493E+03 E0= -.91324493E+03  d E =-.272071E-46  mag=    74.9994
the core state eigenenergies are
   1-  1s  -3554.1971  2s   -358.7058  2p   -285.6593

       N       E                     dE             d eps       ncg     rms          rms(c)
DAV:  15    -0.105079816315E+04   -0.14612E-03   -0.21727E-03 16784   0.179E-01    0.107E-01
DAV:  16    -0.105079813150E+04    0.31656E-04   -0.92670E-05  8016   0.911E-02
   1 F= -.10507981E+04 E0= -.10507981E+04  d E =-.560171E-31  mag=    75.0000
```

VASP's list of core levels for the supercell without the hole has it at -285.6593 eV. So the hole adds (-1050.798) − (-913.245) + (-285.659) + 0.434 = -422.779 eV to the level's depth.

A hole in K5's 2p shell, on a 2×2×2 mesh, with a net moment of 75 μB before it. The net moment is held, since making a hole flips no spin. The settings with the hole are below, and then the last cycles without it and with it.

```
ENCUT = 450
LREAL = Auto
NBANDS = 335
ISMEAR = 0
SIGMA = 0.03
ISPIN = 2
LDAU = True
LDAUL = -1 -1 2 -1 -1
LDAUU = 0.0 0.0 1.6 0.0 0.0
NELECT = 575.0
METAGGA = R2SCAN
ICORELEVEL = 2
CLNT = 1
CLN = 2
CLL = 1
CLZ = 1
NUPDOWN = 75

       N       E                     dE             d eps       ncg     rms          rms(c)
DAV:  19    -0.913253371179E+03    0.19256E-03   -0.15164E-03 16760   0.168E-01    0.511E-02
DAV:  20    -0.913253345021E+03    0.26158E-04   -0.28259E-04 10752   0.116E-01
   1 F= -.91325335E+03 E0= -.91325335E+03  d E =-.931288E-60  mag=    74.9993
the core state eigenenergies are
   1-  1s  -3554.0654  2s   -358.5803  2p   -285.5331

       N       E                     dE             d eps       ncg     rms          rms(c)
DAV:  13    -0.105095311570E+04    0.11573E-03   -0.42596E-03 17504   0.203E-01    0.160E-01
DAV:  14    -0.105095311074E+04    0.49575E-05   -0.55605E-04 12128   0.122E-01
   1 F= -.10509531E+04 E0= -.10509531E+04  d E =-.148008E-16  mag=    75.0000
```

VASP's list of core levels for the supercell without the hole has it at -285.5331 eV. So the hole adds (-1050.953) − (-913.253) + (-285.533) + 0.434 = -422.799 eV to the level's depth.

A hole in Mn3's 2p shell, on a 2×2×2 mesh, with a net moment of 75 μB before it. The atom's own moment goes from 4.44 to 3.86 μB. The net moment is held, since making a hole flips no spin. The settings with the hole are below, and then the last cycles without it and with it.

```
ENCUT = 450
LREAL = Auto
NBANDS = 334
ISMEAR = 0
SIGMA = 0.1
ISPIN = 2
LDAU = True
LDAUL = -1 2 2 -1 -1
LDAUU = 0.0 1.6 1.6 0.0 0.0
METAGGA = R2SCAN
ICORELEVEL = 2
CLNT = 2
CLN = 2
CLL = 1
CLZ = 1
NELECT = 573.0
NUPDOWN = 75

       N       E                     dE             d eps       ncg     rms          rms(c)
DAV:  18    -0.910736150378E+03    0.27953E-03   -0.22134E-03 16376   0.254E-01    0.639E-02
DAV:  19    -0.910736121218E+03    0.29160E-04   -0.38530E-04 11456   0.136E-01
   1 F= -.91073612E+03 E0= -.91073612E+03  d E =-.148049E-20  mag=    74.9988
the core state eigenenergies are
  16-  1s  -6473.5488  2s   -752.1853  2p   -639.3238

       N       E                     dE             d eps       ncg     rms          rms(c)
DAV:  25    -0.129865680914E+04   -0.10459E-03   -0.14108E-04  9000   0.118E-01    0.178E-01
DAV:  26    -0.129865679097E+04    0.18173E-04   -0.34067E-04 10312   0.168E-01
   1 F= -.12986568E+04 E0= -.12986568E+04  d E =-.773938E-13  mag=    75.0000
```

VASP's list of core levels for the supercell without the hole has it at -639.3238 eV. So the hole adds (-1298.657) − (-910.736) + (-639.324) + 0.434 = -1026.811 eV to the level's depth.

A hole in Mn5's 2p shell, on a 2×2×2 mesh, with a net moment of 75 μB before it. The atom's own moment goes from 4.45 to 3.88 μB. The net moment is held, since making a hole flips no spin. The settings with the hole are below, and then the last cycles without it and with it.

```
ENCUT = 450
LREAL = Auto
NBANDS = 334
ISMEAR = 0
SIGMA = 0.1
ISPIN = 2
LDAU = True
LDAUL = -1 2 2 -1 -1
LDAUU = 0.0 1.6 1.6 0.0 0.0
METAGGA = R2SCAN
ICORELEVEL = 2
CLNT = 2
CLN = 2
CLL = 1
CLZ = 1
NELECT = 573.0
NUPDOWN = 75

       N       E                     dE             d eps       ncg     rms          rms(c)
DAV:  18    -0.910736150378E+03    0.27953E-03   -0.22134E-03 16376   0.254E-01    0.639E-02
DAV:  19    -0.910736121218E+03    0.29160E-04   -0.38530E-04 11456   0.136E-01
   1 F= -.91073612E+03 E0= -.91073612E+03  d E =-.148049E-20  mag=    74.9988
the core state eigenenergies are
  16-  1s  -6473.8871  2s   -752.5075  2p   -639.6472

       N       E                     dE             d eps       ncg     rms          rms(c)
DAV:  32    -0.129823370149E+04   -0.33453E-04   -0.12895E-03 13800   0.108E-01    0.119E-01
DAV:  33    -0.129823373023E+04   -0.28732E-04   -0.55772E-05  7424   0.728E-02
   1 F= -.12982337E+04 E0= -.12982337E+04  d E =-.489226E-04  mag=    75.0000
```

VASP's list of core levels for the supercell without the hole has it at -639.6472 eV. So the hole adds (-1298.234) − (-910.736) + (-639.647) + 0.434 = -1026.711 eV to the level's depth.

A hole in Se1's 3d shell, on a 2×2×2 mesh, with a net moment of 75 μB before it. The net moment is held, since making a hole flips no spin. The settings with the hole are below, and then the last cycles without it and with it.

```
ENCUT = 450
LREAL = Auto
NBANDS = 334
ISMEAR = 0
SIGMA = 0.03
ISPIN = 2
LDAU = True
LDAUL = -1 2 -1 -1 -1
LDAUU = 0.0 1.6 0.0 0.0 0.0
METAGGA = R2SCAN
ICORELEVEL = 2
CLNT = 3
CLN = 3
CLL = 2
CLZ = 1
NELECT = 573.0
NUPDOWN = 75

       N       E                     dE             d eps       ncg     rms          rms(c)
DAV:  18    -0.910740788492E+03    0.25435E-03   -0.23112E-03 16464   0.259E-01    0.630E-02
DAV:  19    -0.910740744056E+03    0.44436E-04   -0.39107E-04 11464   0.136E-01
   1 F= -.91074074E+03 E0= -.91074074E+03  d E =-.126630E-67  mag=    74.9985
the core state eigenenergies are
  31-  1s -12570.6176  2s  -1624.6646  2p  -1432.5603  3s   -216.6917  3p   -155.3811
       3d    -53.6404

       N       E                     dE             d eps       ncg     rms          rms(c)
DAV:  17    -0.957840418250E+03   -0.14396E-03   -0.27984E-03 16200   0.142E-01    0.979E-02
DAV:  18    -0.957840408761E+03    0.94888E-05   -0.29636E-04 10112   0.946E-02
   1 F= -.95784041E+03 E0= -.95784041E+03  d E =-.848368E-20  mag=    75.0000
```

VASP's list of core levels for the supercell without the hole has it at -53.6404 eV. So the hole adds (-957.840) − (-910.741) + (-53.640) + 0.434 = -100.306 eV to the level's depth.

A hole in Se3's 3d shell, on a 2×2×2 mesh, with a net moment of 75 μB before it. The net moment is held, since making a hole flips no spin. The settings with the hole are below, and then the last cycles without it and with it.

```
ENCUT = 450
LREAL = Auto
NBANDS = 334
ISMEAR = 0
SIGMA = 0.03
ISPIN = 2
LDAU = True
LDAUL = -1 2 -1 -1 -1
LDAUU = 0.0 1.6 0.0 0.0 0.0
METAGGA = R2SCAN
ICORELEVEL = 2
CLNT = 3
CLN = 3
CLL = 2
CLZ = 1
NELECT = 573.0
NUPDOWN = 75

       N       E                     dE             d eps       ncg     rms          rms(c)
DAV:  18    -0.910741582396E+03    0.25163E-03   -0.24006E-03 16504   0.266E-01    0.628E-02
DAV:  19    -0.910741547111E+03    0.35285E-04   -0.41239E-04 11544   0.141E-01
   1 F= -.91074155E+03 E0= -.91074155E+03  d E =-.172779E-67  mag=    74.9986
the core state eigenenergies are
  31-  1s -12570.8122  2s  -1624.8633  2p  -1432.7583  3s   -216.9032  3p   -155.5930
       3d    -53.8533

       N       E                     dE             d eps       ncg     rms          rms(c)
DAV:  15    -0.957651688964E+03    0.70348E-04   -0.14401E-04  8480   0.139E-01    0.374E-02
DAV:  16    -0.957651707606E+03   -0.18642E-04   -0.58730E-04 11504   0.108E-01
   1 F= -.95765171E+03 E0= -.95765171E+03  d E =-.825877E-12  mag=    75.0000
```

VASP's list of core levels for the supercell without the hole has it at -53.8533 eV. So the hole adds (-957.652) − (-910.742) + (-53.853) + 0.434 = -100.330 eV to the level's depth.

A hole in Br1's 3d shell, on a 2×2×2 mesh, with a net moment of 75 μB before it. The net moment is held, since making a hole flips no spin. The settings with the hole are below, and then the last cycles without it and with it.

```
ENCUT = 450
LREAL = Auto
NBANDS = 334
ISMEAR = 0
SIGMA = 0.03
ISPIN = 2
LDAU = True
LDAUL = -1 2 -1 -1 -1
LDAUU = 0.0 1.6 0.0 0.0 0.0
METAGGA = R2SCAN
ICORELEVEL = 2
CLNT = 4
CLN = 3
CLL = 2
CLZ = 1
NELECT = 573.0
NUPDOWN = 75

       N       E                     dE             d eps       ncg     rms          rms(c)
DAV:  18    -0.910741433722E+03    0.25529E-03   -0.22990E-03 16368   0.261E-01    0.629E-02
DAV:  19    -0.910741394139E+03    0.39583E-04   -0.40424E-04 11424   0.138E-01
   1 F= -.91074139E+03 E0= -.91074139E+03  d E =-.658286E-67  mag=    74.9985
the core state eigenenergies are
  40-  1s -13386.7458  2s  -1752.2614  2p  -1549.2687  3s   -242.3995  3p   -177.0488
       3d    -68.4662

       N       E                     dE             d eps       ncg     rms          rms(c)
DAV:  17    -0.976388886860E+03   -0.22079E-03   -0.22435E-03 14904   0.108E-01    0.944E-02
DAV:  18    -0.976388834248E+03    0.52612E-04   -0.70425E-05  7528   0.955E-02
   1 F= -.97638883E+03 E0= -.97638883E+03  d E =-.365809E-14  mag=    75.0000
```

VASP's list of core levels for the supercell without the hole has it at -68.4662 eV. So the hole adds (-976.389) − (-910.741) + (-68.466) + 0.434 = -133.680 eV to the level's depth.

A hole in Br5's 3d shell, on a 2×2×2 mesh, with a net moment of 75 μB before it. The net moment is held, since making a hole flips no spin. The settings with the hole are below, and then the last cycles without it and with it.

```
ENCUT = 450
LREAL = Auto
NBANDS = 334
ISMEAR = 0
SIGMA = 0.03
ISPIN = 2
LDAU = True
LDAUL = -1 2 -1 -1 -1
LDAUU = 0.0 1.6 0.0 0.0 0.0
METAGGA = R2SCAN
ICORELEVEL = 2
CLNT = 4
CLN = 3
CLL = 2
CLZ = 1
NELECT = 573.0
NUPDOWN = 75

       N       E                     dE             d eps       ncg     rms          rms(c)
DAV:  18    -0.910741717897E+03    0.28492E-03   -0.24443E-03 16528   0.263E-01    0.637E-02
DAV:  19    -0.910741707542E+03    0.10355E-04   -0.41642E-04 11616   0.143E-01
   1 F= -.91074171E+03 E0= -.91074171E+03  d E =-.318930E-67  mag=    74.9989
the core state eigenenergies are
  40-  1s -13387.2011  2s  -1752.7155  2p  -1549.7229  3s   -242.8544  3p   -177.5038
       3d    -68.9210

       N       E                     dE             d eps       ncg     rms          rms(c)
DAV:  16    -0.976195769617E+03    0.12567E-04   -0.15926E-03 15200   0.187E-01    0.539E-02
DAV:  17    -0.976195793646E+03   -0.24029E-04   -0.21043E-04  8576   0.103E-01
   1 F= -.97619579E+03 E0= -.97619579E+03  d E =-.289410E-27  mag=    75.0000
```

VASP's list of core levels for the supercell without the hole has it at -68.9210 eV. So the hole adds (-976.196) − (-910.742) + (-68.921) + 0.434 = -133.941 eV to the level's depth.

| Site | Depth (eV) | Hole taken from | What it adds (eV) | Sum (eV) |
| --- | --- | --- | --- | --- |
| K1 | 286.421 | K4 | -422.779 | -136.358 |
| K2 | 286.405 | K5 | -422.799 | -136.394 |
| K3 | 286.233 | K4 | -422.779 | -136.545 |
| K4 | 286.350 | K4 | -422.779 | -136.429 |
| K5 | 286.229 | K5 | -422.799 | -136.570 |
| Mn1 | 640.405 | Mn5 | -1026.711 | -386.306 |
| Mn2 | 640.083 | Mn5 | -1026.711 | -386.628 |
| Mn3 | 639.931 | Mn3 | -1026.811 | -386.880 |
| Mn4 | 640.809 | Mn5 | -1026.711 | -385.902 |
| Mn5 | 640.291 | Mn5 | -1026.711 | -386.420 |
| Se1 | 54.261 | Se1 | -100.306 | -46.045 |
| Se2 | 54.084 | Se1 | -100.306 | -46.222 |
| Se3 | 54.457 | Se3 | -100.330 | -45.873 |
| Br1 | 69.080 | Br1 | -133.680 | -64.600 |
| Br2 | 68.931 | Br1 | -133.680 | -64.749 |
| Br3 | 69.180 | Br1 | -133.680 | -64.499 |
| Br4 | 69.077 | Br1 | -133.680 | -64.603 |
| Br5 | 69.527 | Br5 | -133.941 | -64.414 |
| Br6 | 69.443 | Br5 | -133.941 | -64.499 |
| Br7 | 68.880 | Br1 | -133.680 | -64.800 |
| Br8 | 69.416 | Br5 | -133.941 | -64.525 |
| Br9 | 68.818 | Br1 | -133.680 | -64.862 |

### KMnBr3, a competing phase

Within 0.02 Å its space group is Pnma, and its cell of 20 atoms has these vectors in Å, which fix x, y and z: a₁ = (0.0000, -4.0359, 0.0000); a₂ = (-9.2160, 0.0000, 0.0000); a₃ = (0.0000, 0.0000, -14.9902). Each atom's number in VASP's tables for this cell (a supercell has its own), its site and its fractional coordinates are:

(This output is printed above, under “Field gradients and hyperfine fields at the nuclei of K5Mn5Se3Br9, polymorph F1”.)

(This table is printed above, under “Field gradients and hyperfine fields at the nuclei of K5Mn5Se3Br9, polymorph F1”.)

The ground state in r²SCAN+U, on a 6×3×2 mesh, where the highest filled level is at 1.3187 and the lowest empty one at 4.7987 eV. Its core levels, by atom, are:

```
       N       E                     dE             d eps       ncg     rms          rms(c)
DAV:  21    -0.288077469279E+03   -0.66039E-06   -0.40261E-06  6800   0.260E-02
   1 F= -.28807747E+03 E0= -.28807747E+03  d E =-.218596E-19  mag=    20.0000

the core state eigenenergies are
   1-  1s  -3552.6136  2s   -357.1122  2p   -284.0667
   2-  1s  -3552.6136  2s   -357.1122  2p   -284.0667
   3-  1s  -3552.6136  2s   -357.1122  2p   -284.0667
   4-  1s  -3552.6136  2s   -357.1122  2p   -284.0667
   5-  1s  -6472.6185  2s   -751.1183  2p   -638.2694
   6-  1s  -6472.6185  2s   -751.1183  2p   -638.2694
   7-  1s  -6472.6185  2s   -751.1183  2p   -638.2694
   8-  1s  -6472.6185  2s   -751.1183  2p   -638.2694
   9-  1s -13384.9199  2s  -1750.4362  2p  -1547.4434  3s   -240.5766  3p   -175.2259
       3d    -66.6434
  10-  1s -13384.9199  2s  -1750.4362  2p  -1547.4434  3s   -240.5766  3p   -175.2259
       3d    -66.6434
  11-  1s -13384.9199  2s  -1750.4362  2p  -1547.4434  3s   -240.5766  3p   -175.2259
       3d    -66.6434
  12-  1s -13384.9199  2s  -1750.4362  2p  -1547.4434  3s   -240.5766  3p   -175.2259
       3d    -66.6434
  13-  1s -13385.2483  2s  -1750.7646  2p  -1547.7717  3s   -240.9072  3p   -175.5566
       3d    -66.9741
  14-  1s -13385.2483  2s  -1750.7646  2p  -1547.7717  3s   -240.9072  3p   -175.5566
       3d    -66.9741
  15-  1s -13385.2483  2s  -1750.7646  2p  -1547.7717  3s   -240.9072  3p   -175.5566
       3d    -66.9741
  16-  1s -13385.2483  2s  -1750.7646  2p  -1547.7717  3s   -240.9072  3p   -175.5566
       3d    -66.9741
  17-  1s -13385.5057  2s  -1751.0219  2p  -1548.0289  3s   -241.1679  3p   -175.8175
       3d    -67.2350
  18-  1s -13385.5057  2s  -1751.0219  2p  -1548.0289  3s   -241.1679  3p   -175.8175
       3d    -67.2350
  19-  1s -13385.5057  2s  -1751.0219  2p  -1548.0289  3s   -241.1679  3p   -175.8175
       3d    -67.2350
  20-  1s -13385.5057  2s  -1751.0219  2p  -1548.0289  3s   -241.1679  3p   -175.8175
       3d    -67.2350
```

The ground state in LAK+U, on a 6×3×2 mesh, where the highest filled level is at 1.3534 and the lowest empty one at 5.0901 eV. Its core levels, by atom, are:

```
       N       E                     dE             d eps       ncg     rms          rms(c)
DAV:  22     0.176209477527E+03   -0.84410E-06   -0.17760E-06  6656   0.259E-02
   1 F= 0.17620948E+03 E0= 0.17620948E+03  d E =-.111143E-38  mag=    20.0000

the core state eigenenergies are
   1-  1s  -3558.6059  2s   -360.0595  2p   -287.0564
   2-  1s  -3558.6059  2s   -360.0595  2p   -287.0564
   3-  1s  -3558.6059  2s   -360.0595  2p   -287.0564
   4-  1s  -3558.6059  2s   -360.0595  2p   -287.0564
   5-  1s  -6482.0098  2s   -755.3447  2p   -643.0123
   6-  1s  -6482.0098  2s   -755.3447  2p   -643.0123
   7-  1s  -6482.0098  2s   -755.3447  2p   -643.0123
   8-  1s  -6482.0098  2s   -755.3447  2p   -643.0123
   9-  1s -13399.9513  2s  -1758.2083  2p  -1556.0536  3s   -244.3057  3p   -178.6709
       3d    -69.3893
  10-  1s -13399.9513  2s  -1758.2083  2p  -1556.0536  3s   -244.3057  3p   -178.6709
       3d    -69.3893
  11-  1s -13399.9513  2s  -1758.2083  2p  -1556.0536  3s   -244.3057  3p   -178.6709
       3d    -69.3893
  12-  1s -13399.9513  2s  -1758.2083  2p  -1556.0536  3s   -244.3057  3p   -178.6709
       3d    -69.3893
  13-  1s -13400.2513  2s  -1758.5113  2p  -1556.3561  3s   -244.6158  3p   -178.9813
       3d    -69.7003
  14-  1s -13400.2513  2s  -1758.5113  2p  -1556.3561  3s   -244.6158  3p   -178.9813
       3d    -69.7003
  15-  1s -13400.2513  2s  -1758.5113  2p  -1556.3561  3s   -244.6158  3p   -178.9813
       3d    -69.7003
  16-  1s -13400.2513  2s  -1758.5113  2p  -1556.3561  3s   -244.6158  3p   -178.9813
       3d    -69.7003
  17-  1s -13400.4908  2s  -1758.7532  2p  -1556.5976  3s   -244.8654  3p   -179.2312
       3d    -69.9510
  18-  1s -13400.4908  2s  -1758.7532  2p  -1556.5976  3s   -244.8654  3p   -179.2312
       3d    -69.9510
  19-  1s -13400.4908  2s  -1758.7532  2p  -1556.5976  3s   -244.8654  3p   -179.2312
       3d    -69.9510
  20-  1s -13400.4908  2s  -1758.7532  2p  -1556.5976  3s   -244.8654  3p   -179.2312
       3d    -69.9510
```

A level's depth is the highest filled level less its own energy:

| Site | Shell | Depth in r²SCAN (eV) | Depth in LAK (eV) |
| --- | --- | --- | --- |
| K1 | 2p | 285.385 | 288.410 |
| Mn1 | 2p | 639.588 | 644.366 |
| Br1 | 3d | 67.962 | 70.743 |
| Br2 | 3d | 68.293 | 71.054 |
| Br3 | 3d | 68.554 | 71.304 |

Its holes are made in a supercell of 60 atoms, in which a hole's images lie at least 10.1 Å away. The electron leaves the cell, whose charge a uniform background cancels.

The charge's images are screened by the electrons' permittivity, which r²SCAN gives, for independent particles and at zero frequency, as:

```
  frequency dependent      REAL DIELECTRIC FUNCTION (independent particle, no local field effects) density-density
     E(ev)        X           Y           Z          XY          YZ          ZX
  --------------------------------------------------------------------------------------------------------------
    0.000000    3.544929    3.606067    3.569817    0.000000    0.000000    0.000000
```

With it, Ewald's sum for a point charge in this supercell gives 0.461 eV, which the images have taken off the hole's energy and is added back.

A hole in K1's 2p shell, on a 2×2×1 mesh, with a net moment of 60 μB before it. The net moment is held, since making a hole flips no spin. The settings with the hole are below, and then the last cycles without it and with it.

```
ENCUT = 450
LREAL = Auto
NBANDS = 298
ISMEAR = 0
SIGMA = 0.03
ISPIN = 2
LDAU = True
LDAUL = -1 -1 2 -1
LDAUU = 0.0 0.0 1.6 0.0
NELECT = 518.0
METAGGA = R2SCAN
ICORELEVEL = 2
CLNT = 1
CLN = 2
CLL = 1
CLZ = 1
NUPDOWN = 60

       N       E                     dE             d eps       ncg     rms          rms(c)
DAV:  19    -0.836437884582E+03   -0.25906E-04   -0.80994E-04  6208   0.149E-01    0.431E-02
DAV:  20    -0.836437853029E+03    0.31554E-04   -0.13158E-04  3652   0.876E-02
   1 F= -.83643785E+03 E0= -.83643785E+03  d E =-.229371E-60  mag=    60.0002
the core state eigenenergies are
   1-  1s  -3553.6636  2s   -358.1700  2p   -285.1237

       N       E                     dE             d eps       ncg     rms          rms(c)
DAV:  43    -0.974447309399E+03    0.76591E-04   -0.30422E-04  3648   0.720E-02    0.110E-01
DAV:  44    -0.974447301241E+03    0.81577E-05   -0.36761E-04  4256   0.927E-02
   1 F= -.97444730E+03 E0= -.97444730E+03  d E =-.218031E-12  mag=    60.0000
```

VASP's list of core levels for the supercell without the hole has it at -285.1237 eV. So the hole adds (-974.447) − (-836.438) + (-285.124) + 0.461 = -422.672 eV to the level's depth.

A hole in Mn1's 2p shell, on a 2×2×1 mesh, with a net moment of 60 μB before it. The atom's own moment goes from 4.52 to 3.93 μB. The net moment is held, since making a hole flips no spin. The settings with the hole are below, and then the last cycles without it and with it.

```
ENCUT = 450
LREAL = Auto
NBANDS = 297
ISMEAR = 0
SIGMA = 0.1
ISPIN = 2
LDAU = True
LDAUL = -1 2 2 -1
LDAUU = 0.0 1.6 1.6 0.0
METAGGA = R2SCAN
ICORELEVEL = 2
CLNT = 2
CLN = 2
CLL = 1
CLZ = 1
NELECT = 516.0
NUPDOWN = 60

       N       E                     dE             d eps       ncg     rms          rms(c)
DAV:  18    -0.833935238291E+03    0.12005E-03   -0.61813E-05  3424   0.994E-02    0.276E-02
DAV:  19    -0.833935268663E+03   -0.30373E-04   -0.88224E-05  3648   0.819E-02
   1 F= -.83393527E+03 E0= -.83393527E+03  d E =-.105871E-23  mag=    60.0001
the core state eigenenergies are
  13-  1s  -6473.7092  2s   -752.2339  2p   -639.3812

       N       E                     dE             d eps       ncg     rms          rms(c)
DAV:  23    -0.122137239088E+04   -0.18389E-02   -0.75673E-03  7552   0.340E-01    0.469E-01
DAV:  24    -0.122137237092E+04    0.19968E-04   -0.50636E-04  5648   0.136E-01
   1 F= -.12213724E+04 E0= -.12213721E+04  d E =-.453830E-03  mag=    60.0000
```

VASP's list of core levels for the supercell without the hole has it at -639.3812 eV. So the hole adds (-1221.372) − (-833.935) + (-639.381) + 0.461 = -1026.357 eV to the level's depth.

A hole in Br1's 3d shell, on a 2×2×1 mesh, with a net moment of 60 μB before it. The net moment is held, since making a hole flips no spin. The settings with the hole are below, and then the last cycles without it and with it.

```
ENCUT = 450
LREAL = Auto
NBANDS = 297
ISMEAR = 0
SIGMA = 0.03
ISPIN = 2
LDAU = True
LDAUL = -1 2 -1 -1
LDAUU = 0.0 1.6 0.0 0.0
METAGGA = R2SCAN
ICORELEVEL = 2
CLNT = 3
CLN = 3
CLL = 2
CLZ = 1
NELECT = 516.0
NUPDOWN = 60

       N       E                     dE             d eps       ncg     rms          rms(c)
DAV:  18    -0.833940833018E+03    0.11589E-03   -0.60415E-05  3424   0.996E-02    0.273E-02
DAV:  19    -0.833940864691E+03   -0.31673E-04   -0.81587E-05  3616   0.846E-02
   1 F= -.83394086E+03 E0= -.83394086E+03  d E =-.188829E-16  mag=    60.0001
the core state eigenenergies are
  25-  1s -13386.0675  2s  -1751.5844  2p  -1548.5914  3s   -241.7256  3p   -176.3750
       3d    -67.7925

       N       E                     dE             d eps       ncg     rms          rms(c)
DAV:  15    -0.900317605601E+03    0.57603E-04   -0.81634E-04  5736   0.148E-01    0.389E-02
DAV:  16    -0.900317653721E+03   -0.48120E-04   -0.37216E-04  4264   0.107E-01
   1 F= -.90031765E+03 E0= -.90031765E+03  d E =-.543838E-41  mag=    60.0000
```

VASP's list of core levels for the supercell without the hole has it at -67.7925 eV. So the hole adds (-900.318) − (-833.941) + (-67.793) + 0.461 = -133.708 eV to the level's depth.

A hole in Br2's 3d shell, on a 2×2×1 mesh, with a net moment of 60 μB before it. The net moment is held, since making a hole flips no spin. The settings with the hole are below, and then the last cycles without it and with it.

```
ENCUT = 450
LREAL = Auto
NBANDS = 297
ISMEAR = 0
SIGMA = 0.03
ISPIN = 2
LDAU = True
LDAUL = -1 2 -1 -1
LDAUU = 0.0 1.6 0.0 0.0
METAGGA = R2SCAN
ICORELEVEL = 2
CLNT = 3
CLN = 3
CLL = 2
CLZ = 1
NELECT = 516.0
NUPDOWN = 60

       N       E                     dE             d eps       ncg     rms          rms(c)
DAV:  18    -0.833941104579E+03    0.12156E-03   -0.69369E-05  3456   0.102E-01    0.268E-02
DAV:  19    -0.833941135753E+03   -0.31174E-04   -0.91868E-05  3656   0.808E-02
   1 F= -.83394114E+03 E0= -.83394114E+03  d E =-.645785E-15  mag=    60.0001
the core state eigenenergies are
  25-  1s -13386.4005  2s  -1751.9168  2p  -1548.9239  3s   -242.0594  3p   -176.7089
       3d    -68.1263

       N       E                     dE             d eps       ncg     rms          rms(c)
DAV:  17    -0.900080008050E+03   -0.85315E-04   -0.17800E-04  3728   0.128E-01    0.423E-02
DAV:  18    -0.900080025545E+03   -0.17495E-04   -0.57519E-05  3048   0.105E-01
   1 F= -.90008003E+03 E0= -.90008003E+03  d E =-.345997E-33  mag=    60.0000
```

VASP's list of core levels for the supercell without the hole has it at -68.1263 eV. So the hole adds (-900.080) − (-833.941) + (-68.126) + 0.461 = -133.804 eV to the level's depth.

| Site | Depth (eV) | Hole taken from | What it adds (eV) | Sum (eV) |
| --- | --- | --- | --- | --- |
| K1 | 285.385 | K1 | -422.672 | -137.287 |
| Mn1 | 639.588 | Mn1 | -1026.357 | -386.769 |
| Br1 | 67.962 | Br1 | -133.708 | -65.746 |
| Br2 | 68.293 | Br2 | -133.804 | -65.511 |
| Br3 | 68.554 | Br2 | -133.804 | -65.251 |

### MnSe, a competing phase

Within 0.02 Å its space group is Fm-3m, and its cell of 2 atoms has these vectors in Å, which fix x, y and z: a₁ = (0.0000, 2.7274, 2.7274); a₂ = (2.7274, 0.0000, 2.7274); a₃ = (2.7274, 2.7274, 0.0000). Each atom's number in VASP's tables for this cell (a supercell has its own), its site and its fractional coordinates are:

```
  1 Mn1   0.00000 0.00000 0.00000
  2 Se1   0.50000 0.50000 0.50000
```

| Site | Atoms in the cell | Neighbours (within 1.2 times either atom's nearest, as they are or scaled by covalent radii, with no atom but hydrogen between; a cation among anions lists only those) |
| --- | --- | --- |
| Mn1 | 1 | 6 Se at 2.73 Å |
| Se1 | 1 | 6 Mn at 2.73 Å |

The ground state in r²SCAN, on a 11×11×11 mesh, where the Fermi level is at 5.6726 eV. Its core levels, by atom, are:

```
       N       E                     dE             d eps       ncg     rms          rms(c)
DAV:  20    -0.324819426677E+02   -0.26369E-06   -0.48980E-08  3304   0.554E-03
   1 F= -.32481943E+02 E0= -.32481574E+02  d E =-.737613E-03  mag=     4.9911

the core state eigenenergies are
   1-  1s  -6470.1544  2s   -748.6975  2p   -635.8467
   2-  1s -12567.1042  2s  -1621.1548  2p  -1429.0497  3s   -213.1986  3p   -151.8887
       3d    -50.1487
```

The ground state in LAK, on a 11×11×11 mesh, where the Fermi level is at 5.9112 eV. Its core levels, by atom, are:

```
       N       E                     dE             d eps       ncg     rms          rms(c)
DAV:  22     0.125482413860E+02    0.23238E-06   -0.16414E-08  3160   0.242E-03
   1 F= 0.12548241E+02 E0= 0.12548266E+02  d E =-.491604E-04  mag=     4.9997

the core state eigenenergies are
   1-  1s  -6479.4367  2s   -752.8033  2p   -640.4717
   2-  1s -12581.1707  2s  -1628.1971  2p  -1436.9134  3s   -216.4423  3p   -154.8318
       3d    -52.3294
```

A level's depth is the Fermi level less its own energy:

| Site | Shell | Depth in r²SCAN (eV) | Depth in LAK (eV) |
| --- | --- | --- | --- |
| Mn1 | 2p | 641.519 | 646.383 |
| Se1 | 3d | 55.821 | 58.241 |

Its holes are made in a supercell of 26 atoms, in which a hole's images lie at least 8.6 Å away. It has no gap, so the electron stays in the cell, at the Fermi level.

The hole in Mn1 gave nothing, since the electrons didn't settle.

A hole in Se1's 3d shell, on a 4×4×4 mesh, with a net moment of 65 μB before it. The settings with the hole are below, and then the last cycles without it and with it.

```
ENCUT = 450
LREAL = Auto
NBANDS = 168
ISMEAR = 0
SIGMA = 0.1
ISPIN = 2
METAGGA = R2SCAN
ICORELEVEL = 2
CLNT = 2
CLN = 3
CLL = 2
CLZ = 1
NELECT = 248.0

       N       E                     dE             d eps       ncg     rms          rms(c)
DAV:  17    -0.401050123227E+03   -0.29302E-04   -0.11320E-04  9064   0.470E-02    0.685E-03
DAV:  18    -0.401050124447E+03   -0.12202E-05   -0.76974E-06  5256   0.955E-03
   1 F= -.40105012E+03 E0= -.40104579E+03  d E =-.867511E-02  mag=    64.8849
the core state eigenenergies are
  14-  1s -12567.1538  2s  -1621.2037  2p  -1429.0987  3s   -213.2463  3p   -151.9362
       3d    -50.1961

       N       E                     dE             d eps       ncg     rms          rms(c)
DAV:  11    -0.446165934020E+03   -0.63723E-04   -0.36999E-04  9120   0.511E-02    0.338E-02
DAV:  12    -0.446165948526E+03   -0.14506E-04   -0.26037E-05  6096   0.138E-02
   1 F= -.44616595E+03 E0= -.44615809E+03  d E =-.157113E-01  mag=    64.0907
```

VASP's list of core levels for the supercell without the hole has it at -50.1961 eV, and that run has its Fermi level at 5.6002 eV. So the hole adds (-446.158) − (-401.046) + (-50.196) − (5.600) = -100.909 eV to the level's depth.

| Site | Depth (eV) | Hole taken from | What it adds (eV) | Sum (eV) |
| --- | --- | --- | --- | --- |
| Se1 | 55.821 | Se1 | -100.909 | -45.087 |

### KBr, a competing phase

Within 0.02 Å its space group is Fm-3m, and its cell of 2 atoms has these vectors in Å, which fix x, y and z: a₁ = (0.0000, 3.2697, 3.2697); a₂ = (3.2697, 0.0000, 3.2697); a₃ = (3.2697, 3.2697, 0.0000). Each atom's number in VASP's tables for this cell (a supercell has its own), its site and its fractional coordinates are:

```
  1 K1    0.00000 0.00000 0.00000
  2 Br1   0.50000 0.50000 0.50000
```

| Site | Atoms in the cell | Neighbours (within 1.2 times either atom's nearest, as they are or scaled by covalent radii, with no atom but hydrogen between; a cation among anions lists only those) |
| --- | --- | --- |
| K1 | 1 | 6 Br at 3.27 Å |
| Br1 | 1 | 6 K at 3.27 Å |

The ground state in r²SCAN, on a 6×6×6 mesh, where the highest filled level is at -0.8664 and the lowest empty one at 4.2903 eV. Its core levels, by atom, are:

```
       N       E                     dE             d eps       ncg     rms          rms(c)
DAV:   8    -0.257001278848E+02   -0.18508E-06   -0.15987E-07   768   0.303E-03
   1 F= -.25700128E+02 E0= -.25700128E+02  d E =-.103949E-14

the core state eigenenergies are
   1-  1s  -3553.6012  2s   -358.1094  2p   -285.0630
   2-  1s -13385.9433  2s  -1751.4542  2p  -1548.4622  3s   -241.5784  3p   -176.2272
       3d    -67.6438
```

The ground state in LAK, on a 6×6×6 mesh, where the highest filled level is at -0.8934 and the lowest empty one at 4.1936 eV. Its core levels, by atom, are:

```
       N       E                     dE             d eps       ncg     rms          rms(c)
DAV:   7     0.133250775059E+02    0.32584E-06   -0.84016E-07   544   0.748E-03
   1 F= 0.13325078E+02 E0= 0.13325078E+02  d E =-.126062E-19

the core state eigenenergies are
   1-  1s  -3559.6433  2s   -361.1063  2p   -288.1022
   2-  1s -13401.1131  2s  -1759.3600  2p  -1557.2069  3s   -245.4333  3p   -179.7977
       3d    -70.5154
```

A level's depth is the highest filled level less its own energy:

| Site | Shell | Depth in r²SCAN (eV) | Depth in LAK (eV) |
| --- | --- | --- | --- |
| K1 | 2p | 284.197 | 287.209 |
| Br1 | 3d | 66.777 | 69.622 |

Its holes are made in a supercell of 26 atoms, in which a hole's images lie at least 10.3 Å away. The electron leaves the cell, whose charge a uniform background cancels.

The charge's images are screened by the electrons' permittivity, which r²SCAN gives, for independent particles and at zero frequency, as:

```
  frequency dependent      REAL DIELECTRIC FUNCTION (independent particle, no local field effects) density-density
     E(ev)        X           Y           Z          XY          YZ          ZX
  --------------------------------------------------------------------------------------------------------------
    0.000000    2.679189    2.679189    2.679189    0.000000    0.000000    0.000000
```

With it, Ewald's sum for a point charge in this supercell gives 0.800 eV, which the images have taken off the hole's energy and is added back.

A hole in K1's 2p shell, on a 2×2×2 mesh. The settings with the hole are below, and then the last cycles without it and with it.

```
ENCUT = 450
LREAL = Auto
NBANDS = 100
ISMEAR = 0
SIGMA = 0.03
NELECT = 184.0
METAGGA = R2SCAN
ICORELEVEL = 2
CLNT = 1
CLN = 2
CLL = 1
CLZ = 1

       N       E                     dE             d eps       ncg     rms          rms(c)
DAV:   6    -0.303926134764E+03   -0.42630E-04   -0.24376E-04  1072   0.661E-02    0.465E-02
DAV:   7    -0.303926159411E+03   -0.24648E-04   -0.19550E-04   784   0.523E-02
   1 F= -.30392616E+03 E0= -.30392616E+03  d E =-.133199E-22
the core state eigenenergies are
   1-  1s  -3555.7022  2s   -360.2197  2p   -287.1724

       N       E                     dE             d eps       ncg     rms          rms(c)
DAV:  13    -0.439969628384E+03    0.75144E-04   -0.26088E-04   736   0.693E-02    0.409E-02
DAV:  14    -0.439969647526E+03   -0.19141E-04   -0.22686E-04   800   0.678E-02
   1 F= -.43996965E+03 E0= -.43996965E+03  d E =-.334794E-13
```

VASP's list of core levels for the supercell without the hole has it at -287.1724 eV. So the hole adds (-439.970) − (-303.926) + (-287.172) + 0.800 = -422.416 eV to the level's depth.

A hole in Br1's 3d shell, on a 2×2×2 mesh. The settings with the hole are below, and then the last cycles without it and with it.

```
ENCUT = 450
LREAL = Auto
NBANDS = 99
ISMEAR = 0
SIGMA = 0.03
METAGGA = R2SCAN
ICORELEVEL = 2
CLNT = 2
CLN = 3
CLL = 2
CLZ = 1
NELECT = 182.0

       N       E                     dE             d eps       ncg     rms          rms(c)
DAV:   5    -0.301422809774E+03   -0.42327E-03   -0.17955E-04   700   0.467E-02    0.178E-02
DAV:   6    -0.301422799476E+03    0.10298E-04   -0.10719E-05   520   0.117E-02
   1 F= -.30142280E+03 E0= -.30142280E+03  d E =-.341613E-18
the core state eigenenergies are
  14-  1s -13388.2444  2s  -1753.7558  2p  -1550.7638  3s   -243.8809  3p   -178.5298
       3d    -69.9464

       N       E                     dE             d eps       ncg     rms          rms(c)
DAV:  12    -0.365605435028E+03    0.12135E-03   -0.17578E-04   672   0.321E-02    0.211E-02
DAV:  13    -0.365605422211E+03    0.12817E-04   -0.16709E-05   512   0.134E-02
   1 F= -.36560542E+03 E0= -.36560542E+03  d E =-.117350E-14
```

VASP's list of core levels for the supercell without the hole has it at -69.9464 eV. So the hole adds (-365.605) − (-301.423) + (-69.946) + 0.800 = -133.329 eV to the level's depth.

| Site | Depth (eV) | Hole taken from | What it adds (eV) | Sum (eV) |
| --- | --- | --- | --- | --- |
| K1 | 284.197 | K1 | -422.416 | -138.219 |
| Br1 | 66.777 | Br1 | -133.329 | -66.551 |

### Shifts

The mean of K's sums in KMnBr3, weighted by atoms, is -137.287 eV. So K1's line lies at -136.358 − (-137.287) = +0.93 eV from it. The column without the hole is the same difference of the depths alone, and the error bar is how much that changes in LAK.

| Element | Reference | Mean of its sums (eV) |
| --- | --- | --- |
| K | KMnBr3 | -137.287 |
| Mn | KMnBr3 | -386.769 |
| Se | MnSe | -45.087 |
| Br | KMnBr3 | -65.503 |

| Line | Phase | Site | Atoms | Reference | Shift (eV) | That shell's level, without the hole (eV) | Own hole |
| --- | --- | --- | --- | --- | --- | --- | --- |
| K 2p | F1-1 | K1 | 1 | KMnBr3 | +0.93 ± 0.05 | +1.04 | no |
| K 2p | F1-1 | K2 | 1 | KMnBr3 | +0.89 ± 0.06 | +1.02 | no |
| K 2p | F1-1 | K3 | 1 | KMnBr3 | +0.74 ± 0.06 | +0.85 | no |
| K 2p | F1-1 | K4 | 1 | KMnBr3 | +0.86 ± 0.06 | +0.96 | yes |
| K 2p | F1-1 | K5 | 1 | KMnBr3 | +0.72 ± 0.07 | +0.84 | yes |
| K 2p | KBr | K1 | 1 | KMnBr3 | -0.93 ± 0.01 | -1.19 | yes |
| Mn 2p | F1-1 | Mn1 | 1 | KMnBr3 | +0.46 ± 0.06 | +0.82 | no |
| Mn 2p | F1-1 | Mn2 | 1 | KMnBr3 | +0.14 ± 0.04 | +0.49 | no |
| Mn 2p | F1-1 | Mn3 | 1 | KMnBr3 | -0.11 ± 0.03 | +0.34 | yes |
| Mn 2p | F1-1 | Mn4 | 1 | KMnBr3 | +0.87 ± 0.07 | +1.22 | no |
| Mn 2p | F1-1 | Mn5 | 1 | KMnBr3 | +0.35 ± 0.05 | +0.70 | yes |
| Se 3d | F1-1 | Se1 | 1 | MnSe | -0.96 ± 0.01 | -1.56 | yes |
| Se 3d | F1-1 | Se2 | 1 | MnSe | -1.13 ± 0.01 | -1.74 | no |
| Se 3d | F1-1 | Se3 | 1 | MnSe | -0.79 ± 0.02 | -1.36 | yes |
| Br 3d | F1-1 | Br1 | 1 | KMnBr3 | +0.90 ± 0.09 | +0.81 | yes |
| Br 3d | F1-1 | Br2 | 1 | KMnBr3 | +0.75 ± 0.09 | +0.66 | no |
| Br 3d | F1-1 | Br3 | 1 | KMnBr3 | +1.00 ± 0.08 | +0.91 | no |
| Br 3d | F1-1 | Br4 | 1 | KMnBr3 | +0.90 ± 0.05 | +0.81 | no |
| Br 3d | F1-1 | Br5 | 1 | KMnBr3 | +1.09 ± 0.06 | +1.26 | yes |
| Br 3d | F1-1 | Br6 | 1 | KMnBr3 | +1.00 ± 0.06 | +1.17 | no |
| Br 3d | F1-1 | Br7 | 1 | KMnBr3 | +0.70 ± 0.08 | +0.61 | no |
| Br 3d | F1-1 | Br8 | 1 | KMnBr3 | +0.98 ± 0.09 | +1.15 | no |
| Br 3d | F1-1 | Br9 | 1 | KMnBr3 | +0.64 ± 0.06 | +0.55 | no |
| Br 3d | KMnBr3 | Br1 | 4 | KMnBr3 | -0.24 ± 0.02 | -0.31 | yes |
| Br 3d | KMnBr3 | Br2 | 4 | KMnBr3 | -0.01 ± <0.01 | +0.02 | yes |
| Br 3d | KMnBr3 | Br3 | 4 | KMnBr3 | +0.25 ± 0.01 | +0.28 | no |
| Br 3d | KBr | Br1 | 1 | KMnBr3 | -1.05 ± 0.08 | -1.49 | yes |

The spacing of two elements' lines needs no valence top, and no correction for images while both holes stay compact, so its change from a competing phase is the surer mark. Its error bar is how much the same change, taken from the depths alone, differs in LAK.

| Lines | Phase | Competing phase | Difference of the mean sums (eV) | The same in the competing phase (eV) | Change (eV) |
| --- | --- | --- | --- | --- | --- |
| Mn 2p − K 2p | F1-1 | KMnBr3 | -249.968 | -249.482 | -0.49 ± 0.01 |
| Br 3d − K 2p | F1-1 | KMnBr3 | 71.842 | 71.784 | +0.06 ± 0.01 |
| Br 3d − K 2p | F1-1 | KBr | 71.842 | 71.668 | +0.17 ± 0.08 |
| Br 3d − Mn 2p | F1-1 | KMnBr3 | 321.810 | 321.266 | +0.54 ± 0.03 |

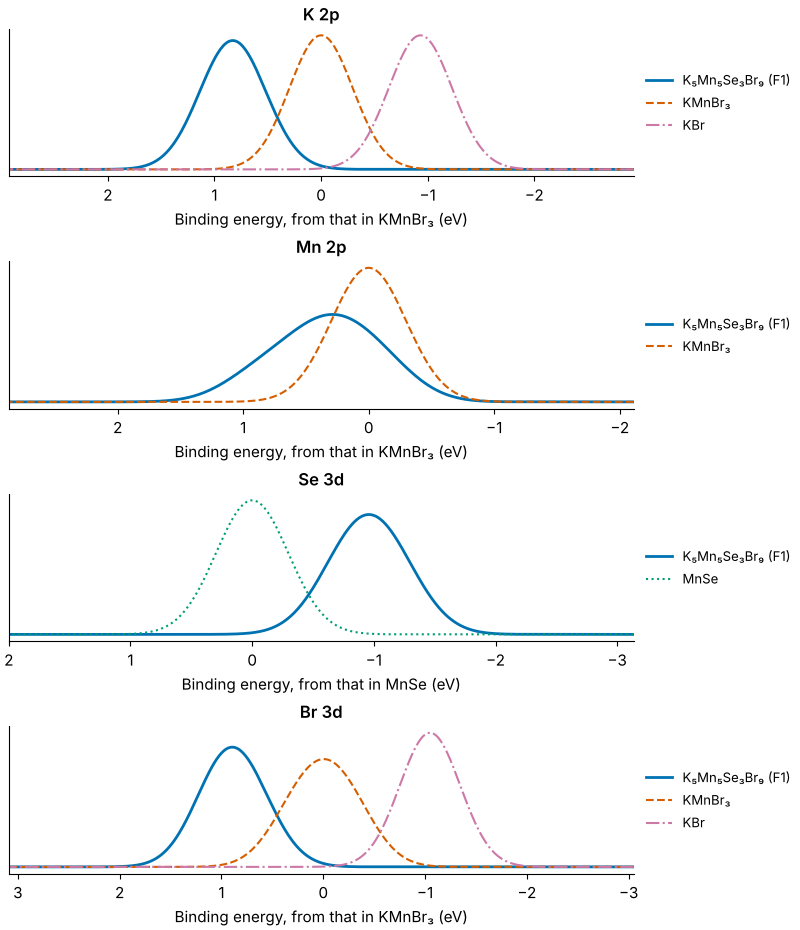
The core-level photoemission lines of K5Mn5Se3Br9 (F1) and of its competing phases, with a core hole, in r²SCAN+U (with no U in MnSe). Each crystal's energies are counted from its own valence top, or Fermi level if it has no gap, so unless both are metals, an offset between two crystals' lines includes the difference between those zeros. Each panel's zero is the mean line of the phase that its axis names. Lines are drawn 0.7 eV wide, without spin–orbit partners or satellites.


Each is the whole time from the start to the converged result. Like runs can differ several times over from one machine to another.

```
```

Further known sources of error: a numerical error that none of the above covers.

## Valence photoemission of K5Mn5Se3Br9, polymorph F1

An X-ray ejects a valence electron from close to a nucleus, where its orbital is much as in the free atom. So the spectrum is the density of filled states, with each element's s, p, d and f parts weighted by that atomic shell's cross-section: I(E) = Σ (σ/s) × D(E), with s the share that is explained below. The weights fall at different rates as the photons harden, so two photon energies tell the orbitals apart.

The states are from r²SCAN+U, at a cutoff of 500 eV, on the structure that r²SCAN+rVV10 relaxed, and are repeated in LAK, a meta-GGA of another design, for an error bar. Their energies are Kohn–Sham levels, which put localised bands at too small a binding energy. Spin–orbit splitting, satellites, lifetimes and the angle of emission are left out. Spectra are broadened to 0.6 eV at half height.

A cross-section is for a whole electron, while D(E) counts only the part of each state that lies inside the atoms' spheres. So each cross-section is divided by the share of the free atom's orbital that lies inside the same sphere. That is rough where the share is small, as for a cation's empty outer shells.

Nothing bound by more than 34 eV is shown.

Ordering of polymorph F1: F1-1, Cm, 22 atoms, standing for orderings with 100% of the polymorph's weight at 300 K. Taken as metals: MnSe.

Spins in F1-1 are collinear and opposed, the lowest order found in this cell; in KMnBr3 are parallel (ferromagnetic), as relaxed, which need not be the lowest order; in MnSe are parallel (ferromagnetic), as relaxed, which need not be the lowest order. The atoms of F1-1 stay where they were relaxed with parallel spins, and ± leaves out relaxing them again. U − J is 1.6 eV on Mn (set by HSE06's moment), in r²SCAN and LAK alike. The orbitals' filling isn't controlled, so a shell that can be filled in several ways need not be in the lowest, or in the same one in every run. There is no Hubbard U in MnSe, since metals and phases without spin get none, so a comparison between a phase with it and one without mixes two methods, which ± leaves out.

For reference, KMnBr3, MnSe and KBr are relaxed in the same way and put through the same calculation, but for the U. They made up the lowest mixture of competing phases at 0 K in the learned potential of the structure search. DFT may favour another mixture, so a sample that split could hold other phases, with other spectra.

The cross-sections are calculated for free atoms in their ground configurations, in the Hartree–Fock–Slater model, without relativity. For each electron of a shell l they are σ = (4π²αω/3)[l R(l − 1)² + (l + 1) R(l + 1)²]/(2l + 1), with R the radial dipole integral to the continuum. Each orbital is given the cross-section of the element's outermost shell of that kind. Where the filled s or p shell beneath is in the valence too, states within 6 eV of that deep band's peak are given the deep shell's cross-section instead. A d or f part with no such shell in the valence is mostly the neighbours' tails, and gets no weight.

| Shell | Level in the free atom (eV) | Barns per electron at 1.5 keV | Barns per electron at 6 keV | Radius set for the sphere (Å) | Share inside it |
| --- | --- | --- | --- | --- | --- |
| K 4s | -4.2 | 92.7 | 3.65 | 1.45 | 0.0918 |
| K 3s | -40.2 | 1890 | 75.2 | 1.45 | 0.992 |
| K 4p | -2.7 | 19.1 | 0.226 | 1.45 | 0.0236 |
| K 3p | -23.6 | 799 | 9.34 | 1.45 | 0.975 |
| K 3d | -1.8 | 2.96 | 0.00784 | 1.45 | 0.185 |
| Mn 4s | -7.2 | 308 | 14.9 | 1.39 | 0.402 |
| Mn 4p | -3.6 | 81 | 1.36 | 1.39 | 0.135 |
| Mn 3d | -12.1 | 278 | 1.03 | 1.39 | 0.973 |
| Se 4s | -20.4 | 1070 | 63.6 | 1.2 | 0.805 |
| Se 4p | -9.6 | 695 | 18 | 1.2 | 0.602 |
| Br 4s | -23.4 | 1240 | 75.1 | 1.2 | 0.854 |
| Br 4p | -11.2 | 868 | 23.5 | 1.2 | 0.684 |

### K5Mn5Se3Br9, polymorph F1, ordering F1-1

In r²SCAN+U, on a 7×3×2 mesh, the highest filled level is at 1.8289 eV. The settings and the last cycles are below, and then, as a sample of VASP's projections, those of the highest filled band of spin up at the first k-point. The atoms are 5 K, 5 Mn, 3 Se, 9 Br, in that order.

```
ENCUT = 500
ISMEAR = 0
SIGMA = 0.03
ISPIN = 2
LDAU = True
LDAUL = -1 2 -1 -1
LDAUU = 0.0 1.6 0.0 0.0
METAGGA = R2SCAN
LORBIT = 1
RWIGS = 1.45 1.39 1.2 1.2

       N       E                     dE             d eps       ncg     rms          rms(c)
DAV:  18    -0.316283036150E+03   -0.10805E-04   -0.11904E-03 19808   0.220E-01    0.519E-02
DAV:  19    -0.316283056248E+03   -0.20098E-04   -0.15426E-04 13976   0.127E-01
   1 F= -.31628306E+03 E0= -.31628306E+03  d E =-.252824E-24  mag=    14.9992

band   108 # energy    1.68787338 # occ.  1.00000000
ion      s     py     pz     px    dxy    dyz    dz2    dxz  x2-y2  fy3x2   fxyz   fyz2    fz3   fxz2   fzx2    fx3    tot
    1  0.000  0.000  0.000  0.000  0.000  0.000  0.000  0.000  0.000  0.000  0.000  0.000  0.000  0.000  0.000  0.000  0.000
    2  0.000  0.000  0.000  0.000  0.000  0.000  0.000  0.000  0.000  0.000  0.000  0.000  0.000  0.000  0.000  0.000  0.000
    3  0.000  0.000  0.000  0.000  0.000  0.000  0.000  0.000  0.000  0.000  0.000  0.000  0.000  0.000  0.000  0.000  0.000
    4  0.000  0.000  0.000  0.000  0.000  0.000  0.000  0.000  0.000  0.000  0.000  0.000  0.000  0.000  0.000  0.000  0.000
    5  0.000  0.000  0.000  0.000  0.000  0.000  0.000  0.000  0.000  0.000  0.000  0.000  0.000  0.000  0.000  0.000  0.000
    6  0.000  0.000  0.000  0.000  0.002  0.009  0.000  0.000  0.000  0.000  0.000  0.000  0.000  0.000  0.000  0.000  0.012
    7  0.000  0.001  0.000  0.000  0.004  0.001  0.000  0.000  0.000  0.000  0.000  0.000  0.000  0.000  0.000  0.000  0.006
    8  0.000  0.000  0.000  0.000  0.000  0.000  0.000  0.000  0.000  0.000  0.000  0.000  0.000  0.000  0.000  0.000  0.000
    9  0.000  0.001  0.000  0.000  0.009  0.003  0.000  0.000  0.000  0.000  0.000  0.000  0.000  0.000  0.000  0.000  0.013
   10  0.000  0.057  0.000  0.000  0.100  0.116  0.000  0.000  0.000  0.000  0.002  0.000  0.000  0.000  0.000  0.000  0.275
   11  0.000  0.007  0.000  0.000  0.000  0.000  0.000  0.000  0.000  0.000  0.000  0.000  0.000  0.000  0.000  0.000  0.007
   12  0.000  0.000  0.000  0.000  0.000  0.000  0.000  0.000  0.000  0.000  0.000  0.000  0.000  0.000  0.000  0.000  0.000
   13  0.000  0.336  0.000  0.000  0.000  0.000  0.000  0.000  0.000  0.000  0.000  0.000  0.000  0.000  0.000  0.000  0.336
   14  0.000  0.000  0.000  0.000  0.000  0.000  0.000  0.000  0.000  0.000  0.000  0.000  0.000  0.000  0.000  0.000  0.000
   15  0.000  0.001  0.000  0.000  0.000  0.000  0.000  0.000  0.000  0.000  0.000  0.000  0.000  0.000  0.000  0.000  0.001
   16  0.000  0.024  0.000  0.000  0.000  0.000  0.000  0.000  0.000  0.000  0.000  0.000  0.000  0.000  0.000  0.000  0.025
   17  0.000  0.005  0.000  0.000  0.000  0.000  0.000  0.000  0.000  0.000  0.000  0.000  0.000  0.000  0.000  0.000  0.005
   18  0.000  0.008  0.000  0.000  0.000  0.000  0.000  0.000  0.000  0.000  0.000  0.000  0.000  0.000  0.000  0.000  0.008
   19  0.000  0.008  0.000  0.000  0.000  0.000  0.000  0.000  0.000  0.000  0.000  0.000  0.000  0.000  0.000  0.000  0.008
   20  0.000  0.000  0.000  0.000  0.000  0.000  0.000  0.000  0.000  0.000  0.000  0.000  0.000  0.000  0.000  0.000  0.000
   21  0.000  0.003  0.000  0.000  0.000  0.000  0.000  0.000  0.000  0.000  0.000  0.000  0.000  0.000  0.000  0.000  0.003
   22  0.000  0.000  0.000  0.000  0.000  0.000  0.000  0.000  0.000  0.000  0.000  0.000  0.000  0.000  0.000  0.000  0.001
tot    0.000  0.450  0.000  0.000  0.116  0.130  0.000  0.000  0.000  0.000  0.003  0.000  0.000  0.000  0.000  0.000  0.701
```

In LAK+U, on a 7×3×2 mesh, the highest filled level is at 1.9199 eV. The settings and the last cycles are below, and then, as a sample of VASP's projections, those of the highest filled band of spin up at the first k-point. The atoms are 5 K, 5 Mn, 3 Se, 9 Br, in that order.

```
ENCUT = 500
ISMEAR = 0
SIGMA = 0.03
ISPIN = 2
LDAU = True
LDAUL = -1 2 -1 -1
LDAUU = 0.0 1.6 0.0 0.0
METAGGA = LAK
LORBIT = 1
RWIGS = 1.45 1.39 1.2 1.2

       N       E                     dE             d eps       ncg     rms          rms(c)
DAV:  21     0.167546015395E+03    0.36618E-04   -0.61118E-05 10992   0.860E-02    0.114E-02
DAV:  22     0.167546023848E+03    0.84527E-05   -0.46716E-05 10512   0.112E-01
   1 F= 0.16754602E+03 E0= 0.16754602E+03  d E =-.674766E-14  mag=    14.9995

band   108 # energy    1.75418409 # occ.  1.00000000
ion      s     py     pz     px    dxy    dyz    dz2    dxz  x2-y2  fy3x2   fxyz   fyz2    fz3   fxz2   fzx2    fx3    tot
    1  0.000  0.001  0.000  0.000  0.001  0.001  0.000  0.000  0.000  0.000  0.000  0.000  0.000  0.000  0.000  0.000  0.003
    2  0.000  0.000  0.000  0.000  0.000  0.000  0.000  0.000  0.000  0.000  0.000  0.000  0.000  0.000  0.000  0.000  0.000
    3  0.000  0.000  0.000  0.000  0.000  0.000  0.000  0.000  0.000  0.000  0.000  0.000  0.000  0.000  0.000  0.000  0.000
    4  0.000  0.000  0.000  0.000  0.000  0.000  0.000  0.000  0.000  0.000  0.000  0.000  0.000  0.000  0.000  0.000  0.000
    5  0.000  0.000  0.000  0.000  0.000  0.000  0.000  0.000  0.000  0.000  0.000  0.000  0.000  0.000  0.000  0.000  0.000
    6  0.000  0.000  0.000  0.000  0.000  0.001  0.000  0.000  0.000  0.000  0.000  0.000  0.000  0.000  0.000  0.000  0.001
    7  0.000  0.044  0.000  0.000  0.172  0.059  0.000  0.000  0.000  0.000  0.002  0.000  0.000  0.000  0.000  0.000  0.278
    8  0.000  0.001  0.000  0.000  0.006  0.009  0.000  0.000  0.000  0.000  0.000  0.000  0.000  0.000  0.000  0.000  0.016
    9  0.000  0.000  0.000  0.000  0.001  0.000  0.000  0.000  0.000  0.000  0.000  0.000  0.000  0.000  0.000  0.000  0.001
   10  0.000  0.002  0.000  0.000  0.004  0.004  0.000  0.000  0.000  0.000  0.000  0.000  0.000  0.000  0.000  0.000  0.010
   11  0.000  0.316  0.000  0.000  0.000  0.000  0.000  0.000  0.000  0.000  0.000  0.000  0.000  0.000  0.000  0.000  0.316
   12  0.000  0.002  0.000  0.000  0.000  0.000  0.000  0.000  0.000  0.000  0.000  0.000  0.000  0.000  0.000  0.000  0.002
   13  0.000  0.012  0.000  0.000  0.000  0.000  0.000  0.000  0.000  0.000  0.000  0.000  0.000  0.000  0.000  0.000  0.012
   14  0.000  0.000  0.000  0.000  0.000  0.000  0.000  0.000  0.000  0.000  0.000  0.000  0.000  0.000  0.000  0.000  0.000
   15  0.000  0.022  0.000  0.000  0.000  0.000  0.000  0.000  0.000  0.000  0.000  0.000  0.000  0.000  0.000  0.000  0.023
   16  0.000  0.001  0.000  0.000  0.000  0.000  0.000  0.000  0.000  0.000  0.000  0.000  0.000  0.000  0.000  0.000  0.001
   17  0.000  0.000  0.000  0.000  0.000  0.000  0.000  0.000  0.000  0.000  0.000  0.000  0.000  0.000  0.000  0.000  0.000
   18  0.000  0.000  0.000  0.000  0.000  0.000  0.000  0.000  0.000  0.000  0.000  0.000  0.000  0.000  0.000  0.000  0.000
   19  0.000  0.000  0.000  0.000  0.000  0.000  0.000  0.000  0.000  0.000  0.000  0.000  0.000  0.000  0.000  0.000  0.000
   20  0.000  0.001  0.000  0.000  0.000  0.000  0.000  0.000  0.000  0.000  0.000  0.000  0.000  0.000  0.000  0.000  0.001
   21  0.000  0.000  0.000  0.000  0.000  0.000  0.000  0.000  0.000  0.000  0.000  0.000  0.000  0.000  0.000  0.000  0.000
   22  0.000  0.017  0.000  0.000  0.000  0.000  0.000  0.000  0.000  0.000  0.000  0.000  0.000  0.000  0.000  0.000  0.017
tot    0.000  0.420  0.000  0.000  0.185  0.074  0.000  0.000  0.000  0.001  0.002  0.000  0.000  0.000  0.000  0.000  0.683
```

The filled states of r²SCAN+U, per eV and atom, summed from VASP's projections with a Gaussian of standard deviation 0.15 eV, and the two spectra in barns per eV and atom, are below. Rows with next to no filled states are left out.

| Binding energy (eV) | K s | K p | K d | Mn s | Mn p | Mn d | Se s | Se p | Br s | Br p | At 1.5 keV | At 6 keV |
| --- | --- | --- | --- | --- | --- | --- | --- | --- | --- | --- | --- | --- |
| -0.2 | 0.000 | 0.000 | 0.000 | 0.000 | 0.000 | 0.002 | 0.000 | 0.003 | 0.000 | 0.000 | 13.2 | 0.304 |
| 0.0 | 0.000 | 0.000 | 0.000 | 0.000 | 0.002 | 0.011 | 0.000 | 0.014 | 0.000 | 0.002 | 39.8 | 0.937 |
| 0.2 | 0.000 | 0.000 | 0.000 | 0.002 | 0.004 | 0.032 | 0.000 | 0.037 | 0.000 | 0.013 | 91.1 | 2.17 |
| 0.4 | 0.000 | 0.001 | 0.001 | 0.005 | 0.008 | 0.074 | 0.000 | 0.085 | 0.001 | 0.036 | 155 | 3.72 |
| 0.6 | 0.000 | 0.001 | 0.001 | 0.005 | 0.010 | 0.087 | 0.001 | 0.104 | 0.001 | 0.046 | 204 | 4.93 |
| 0.8 | 0.000 | 0.001 | 0.001 | 0.005 | 0.010 | 0.085 | 0.000 | 0.101 | 0.001 | 0.059 | 239 | 5.8 |
| 1.0 | 0.000 | 0.001 | 0.001 | 0.005 | 0.012 | 0.096 | 0.001 | 0.119 | 0.001 | 0.083 | 268 | 6.57 |
| 1.2 | 0.000 | 0.001 | 0.001 | 0.004 | 0.013 | 0.085 | 0.001 | 0.131 | 0.001 | 0.081 | 290 | 7.15 |
| 1.4 | 0.000 | 0.001 | 0.001 | 0.003 | 0.012 | 0.072 | 0.001 | 0.113 | 0.000 | 0.091 | 327 | 8.14 |
| 1.6 | 0.000 | 0.001 | 0.001 | 0.003 | 0.012 | 0.095 | 0.001 | 0.104 | 0.000 | 0.169 | 424 | 10.7 |
| 1.8 | 0.000 | 0.002 | 0.003 | 0.004 | 0.014 | 0.132 | 0.001 | 0.099 | 0.001 | 0.333 | 576 | 14.7 |
| 2.0 | 0.001 | 0.004 | 0.004 | 0.005 | 0.014 | 0.147 | 0.001 | 0.089 | 0.001 | 0.471 | 716 | 18.4 |
| 2.2 | 0.001 | 0.005 | 0.005 | 0.006 | 0.015 | 0.144 | 0.001 | 0.084 | 0.001 | 0.532 | 792 | 20.4 |
| 2.4 | 0.001 | 0.006 | 0.005 | 0.006 | 0.014 | 0.139 | 0.001 | 0.067 | 0.002 | 0.538 | 798 | 20.6 |
| 2.6 | 0.002 | 0.006 | 0.004 | 0.006 | 0.011 | 0.148 | 0.002 | 0.042 | 0.001 | 0.501 | 774 | 19.9 |
| 2.8 | 0.002 | 0.007 | 0.003 | 0.005 | 0.012 | 0.181 | 0.002 | 0.033 | 0.001 | 0.503 | 757 | 19.3 |
| 3.0 | 0.002 | 0.006 | 0.003 | 0.008 | 0.015 | 0.226 | 0.002 | 0.032 | 0.001 | 0.513 | 734 | 18.4 |
| 3.2 | 0.002 | 0.004 | 0.002 | 0.011 | 0.016 | 0.291 | 0.002 | 0.032 | 0.001 | 0.415 | 684 | 16.5 |
| 3.4 | 0.002 | 0.003 | 0.002 | 0.014 | 0.015 | 0.425 | 0.002 | 0.043 | 0.002 | 0.319 | 634 | 14.6 |
| 3.6 | 0.002 | 0.003 | 0.001 | 0.016 | 0.015 | 0.534 | 0.002 | 0.051 | 0.002 | 0.285 | 614 | 13.5 |
| 3.8 | 0.001 | 0.003 | 0.001 | 0.017 | 0.015 | 0.581 | 0.002 | 0.052 | 0.003 | 0.279 | 616 | 13.4 |
| 4.0 | 0.001 | 0.003 | 0.001 | 0.023 | 0.015 | 0.561 | 0.002 | 0.053 | 0.003 | 0.300 | 613 | 13.5 |
| 4.2 | 0.001 | 0.002 | 0.001 | 0.030 | 0.013 | 0.472 | 0.001 | 0.048 | 0.004 | 0.297 | 571 | 12.9 |
| 4.4 | 0.001 | 0.002 | 0.001 | 0.030 | 0.009 | 0.374 | 0.001 | 0.039 | 0.003 | 0.241 | 480 | 11 |
| 4.6 | 0.001 | 0.001 | 0.000 | 0.023 | 0.005 | 0.278 | 0.000 | 0.023 | 0.003 | 0.177 | 363 | 8.39 |
| 4.8 | 0.000 | 0.001 | 0.000 | 0.017 | 0.002 | 0.197 | 0.000 | 0.014 | 0.002 | 0.115 | 250 | 5.84 |
| 5.0 | 0.000 | 0.000 | 0.000 | 0.017 | 0.001 | 0.098 | 0.000 | 0.015 | 0.001 | 0.064 | 155 | 3.76 |
| 5.2 | 0.000 | 0.000 | 0.000 | 0.012 | 0.001 | 0.030 | 0.000 | 0.010 | 0.001 | 0.031 | 82.6 | 2.11 |
| 5.4 | 0.000 | 0.000 | 0.000 | 0.003 | 0.000 | 0.005 | 0.000 | 0.002 | 0.000 | 0.007 | 33.5 | 0.896 |
| 5.6 | 0.000 | 0.000 | 0.000 | 0.000 | 0.000 | 0.000 | 0.000 | 0.000 | 0.000 | 0.000 | 9.16 | 0.253 |
| 11.6 | 0.000 | 0.000 | 0.000 | 0.000 | 0.000 | 0.000 | 0.012 | 0.000 | 0.000 | 0.000 | 62 | 3.58 |
| 11.8 | 0.000 | 0.003 | 0.000 | 0.001 | 0.003 | 0.003 | 0.105 | 0.000 | 0.000 | 0.000 | 156 | 8.98 |
| 12.0 | 0.000 | 0.007 | 0.000 | 0.003 | 0.005 | 0.005 | 0.225 | 0.000 | 0.001 | 0.000 | 247 | 14.2 |
| 12.2 | 0.000 | 0.008 | 0.000 | 0.005 | 0.005 | 0.004 | 0.214 | 0.000 | 0.001 | 0.000 | 273 | 15.7 |
| 12.4 | 0.000 | 0.004 | 0.000 | 0.005 | 0.004 | 0.004 | 0.185 | 0.000 | 0.001 | 0.000 | 231 | 13.3 |
| 12.6 | 0.000 | 0.001 | 0.000 | 0.003 | 0.003 | 0.003 | 0.108 | 0.000 | 0.001 | 0.000 | 150 | 8.64 |
| 12.8 | 0.000 | 0.000 | 0.000 | 0.001 | 0.001 | 0.001 | 0.023 | 0.000 | 0.000 | 0.000 | 89.4 | 4.21 |
| 13.0 | 0.000 | 0.010 | 0.000 | 0.000 | 0.000 | 0.000 | 0.001 | 0.000 | 0.001 | 0.000 | 166 | 3.24 |
| 13.2 | 0.000 | 0.250 | 0.000 | 0.000 | 0.000 | 0.000 | 0.000 | 0.000 | 0.010 | 0.000 | 552 | 7.98 |
| 13.4 | 0.000 | 1.517 | 0.000 | 0.000 | 0.000 | 0.000 | 0.002 | 0.000 | 0.045 | 0.001 | 1200 | 16.7 |
| 13.6 | 0.000 | 2.731 | 0.000 | 0.000 | 0.000 | 0.000 | 0.005 | 0.000 | 0.056 | 0.002 | 1540 | 21 |
| 13.8 | 0.000 | 1.458 | 0.000 | 0.000 | 0.000 | 0.000 | 0.004 | 0.000 | 0.021 | 0.001 | 1160 | 15.6 |
| 14.0 | 0.000 | 0.189 | 0.000 | 0.000 | 0.000 | 0.000 | 0.001 | 0.000 | 0.002 | 0.000 | 506 | 6.77 |
| 14.2 | 0.000 | 0.005 | 0.000 | 0.000 | 0.000 | 0.000 | 0.000 | 0.000 | 0.000 | 0.000 | 138 | 2.37 |
| 14.4 | 0.000 | 0.000 | 0.000 | 0.000 | 0.000 | 0.000 | 0.000 | 0.000 | 0.005 | 0.000 | 89.4 | 4.44 |
| 14.6 | 0.000 | 0.005 | 0.000 | 0.000 | 0.000 | 0.000 | 0.000 | 0.000 | 0.079 | 0.000 | 259 | 15.1 |
| 14.8 | 0.000 | 0.023 | 0.000 | 0.001 | 0.002 | 0.002 | 0.000 | 0.000 | 0.377 | 0.000 | 588 | 34.5 |
| 15.0 | 0.000 | 0.041 | 0.000 | 0.002 | 0.003 | 0.003 | 0.000 | 0.000 | 0.731 | 0.001 | 891 | 52.4 |
| 15.2 | 0.000 | 0.036 | 0.000 | 0.003 | 0.003 | 0.003 | 0.000 | 0.000 | 0.734 | 0.000 | 954 | 56.2 |
| 15.4 | 0.000 | 0.021 | 0.000 | 0.002 | 0.002 | 0.002 | 0.000 | 0.000 | 0.537 | 0.000 | 775 | 45.8 |
| 15.6 | 0.000 | 0.011 | 0.000 | 0.002 | 0.001 | 0.001 | 0.000 | 0.000 | 0.330 | 0.000 | 493 | 29.2 |
| 15.8 | 0.000 | 0.003 | 0.000 | 0.001 | 0.000 | 0.000 | 0.000 | 0.000 | 0.099 | 0.000 | 233 | 13.8 |
| 16.0 | 0.000 | 0.000 | 0.000 | 0.000 | 0.000 | 0.000 | 0.000 | 0.000 | 0.009 | 0.000 | 74.5 | 4.43 |
| 30.4 | 0.015 | 0.000 | 0.000 | 0.000 | 0.000 | 0.000 | 0.000 | 0.000 | 0.000 | 0.000 | 231 | 9.19 |
| 30.6 | 0.244 | 0.000 | 0.000 | 0.000 | 0.000 | 0.000 | 0.000 | 0.000 | 0.000 | 0.000 | 686 | 27.3 |
| 30.8 | 0.880 | 0.000 | 0.000 | 0.000 | 0.000 | 0.000 | 0.000 | 0.000 | 0.000 | 0.000 | 1160 | 46.2 |
| 31.0 | 0.818 | 0.000 | 0.000 | 0.000 | 0.000 | 0.000 | 0.000 | 0.000 | 0.000 | 0.000 | 1120 | 44.6 |
| 31.2 | 0.182 | 0.000 | 0.000 | 0.000 | 0.000 | 0.000 | 0.000 | 0.000 | 0.000 | 0.000 | 616 | 24.5 |
| 31.4 | 0.008 | 0.000 | 0.000 | 0.000 | 0.000 | 0.000 | 0.000 | 0.000 | 0.000 | 0.000 | 191 | 7.61 |

The peaks at 1.5 keV are below. A peak's place in LAK is the energy that has the same share of the electrons above it.

| Phase | Binding energy (eV) | In LAK (eV) | Height (b/eV per atom) | Made of |
| --- | --- | --- | --- | --- |
| F1-1 | 2.3 ± <0.1 | 2.3 | 802 | Br p 82%, Se p 10% |
| F1-1 | 12.2 ± <0.1 | 12.2 | 273 | Se s 95% |
| F1-1 | 13.6 ± 0.2 | 13.8 | 1540 | K p 96% |
| F1-1 | 15.1 ± 0.1 | 15.2 | 959 | Br s 97% |
| F1-1 | 30.9 ± 0.5 | 31.4 | 1220 | K s 100% |

### KMnBr3, a competing phase

In r²SCAN+U, on a 7×3×2 mesh, the highest filled level is at 1.3317 eV. The settings and the last cycles are below, and then, as a sample of VASP's projections, those of the highest filled band of spin up at the first k-point. The atoms are 4 K, 4 Mn, 12 Br, in that order.

```
ENCUT = 500
ISMEAR = 0
SIGMA = 0.03
ISPIN = 2
LDAU = True
LDAUL = -1 2 -1
LDAUU = 0.0 1.6 0.0
METAGGA = R2SCAN
LORBIT = 1
RWIGS = 1.45 1.39 1.2

       N       E                     dE             d eps       ncg     rms          rms(c)
DAV:  16    -0.288077583859E+03    0.17534E-03   -0.58085E-04 11944   0.161E-01    0.352E-02
DAV:  17    -0.288077564416E+03    0.19442E-04   -0.19455E-04 10512   0.919E-02
   1 F= -.28807756E+03 E0= -.28807756E+03  d E =-.231361E-68  mag=    20.0000

band   100 # energy    1.17438186 # occ.  1.00000000
ion      s     py     pz     px    dxy    dyz    dz2    dxz  x2-y2  fy3x2   fxyz   fyz2    fz3   fxz2   fzx2    fx3    tot
    1  0.000  0.000  0.001  0.000  0.000  0.000  0.000  0.000  0.000  0.000  0.000  0.000  0.000  0.000  0.000  0.000  0.001
    2  0.000  0.000  0.001  0.000  0.000  0.000  0.000  0.000  0.000  0.000  0.000  0.000  0.000  0.000  0.000  0.000  0.001
    3  0.000  0.000  0.001  0.000  0.000  0.000  0.000  0.000  0.000  0.000  0.000  0.000  0.000  0.000  0.000  0.000  0.001
    4  0.000  0.000  0.001  0.000  0.000  0.000  0.000  0.000  0.000  0.000  0.000  0.000  0.000  0.000  0.000  0.000  0.001
    5  0.001  0.000  0.000  0.001  0.000  0.000  0.048  0.020  0.013  0.000  0.000  0.000  0.000  0.000  0.000  0.000  0.082
    6  0.001  0.000  0.000  0.001  0.000  0.000  0.048  0.020  0.013  0.000  0.000  0.000  0.000  0.000  0.000  0.000  0.082
    7  0.001  0.000  0.000  0.001  0.000  0.000  0.048  0.020  0.013  0.000  0.000  0.000  0.000  0.000  0.000  0.000  0.082
    8  0.001  0.000  0.000  0.001  0.000  0.000  0.048  0.020  0.013  0.000  0.000  0.000  0.000  0.000  0.000  0.000  0.082
    9  0.000  0.000  0.034  0.018  0.000  0.000  0.000  0.000  0.000  0.000  0.000  0.000  0.000  0.000  0.000  0.000  0.052
   10  0.000  0.000  0.034  0.018  0.000  0.000  0.000  0.000  0.000  0.000  0.000  0.000  0.000  0.000  0.000  0.000  0.052
   11  0.000  0.000  0.034  0.018  0.000  0.000  0.000  0.000  0.000  0.000  0.000  0.000  0.000  0.000  0.000  0.000  0.052
   12  0.000  0.000  0.034  0.018  0.000  0.000  0.000  0.000  0.000  0.000  0.000  0.000  0.000  0.000  0.000  0.000  0.052
   13  0.001  0.000  0.006  0.006  0.000  0.000  0.000  0.000  0.000  0.000  0.000  0.000  0.000  0.000  0.000  0.000  0.013
   14  0.001  0.000  0.006  0.006  0.000  0.000  0.000  0.000  0.000  0.000  0.000  0.000  0.000  0.000  0.000  0.000  0.013
   15  0.001  0.000  0.006  0.006  0.000  0.000  0.000  0.000  0.000  0.000  0.000  0.000  0.000  0.000  0.000  0.000  0.013
   16  0.001  0.000  0.006  0.006  0.000  0.000  0.000  0.000  0.000  0.000  0.000  0.000  0.000  0.000  0.000  0.000  0.013
   17  0.000  0.000  0.001  0.041  0.000  0.000  0.000  0.000  0.000  0.000  0.000  0.000  0.000  0.000  0.000  0.000  0.042
   18  0.000  0.000  0.001  0.041  0.000  0.000  0.000  0.000  0.000  0.000  0.000  0.000  0.000  0.000  0.000  0.000  0.042
   19  0.000  0.000  0.001  0.041  0.000  0.000  0.000  0.000  0.000  0.000  0.000  0.000  0.000  0.000  0.000  0.000  0.042
   20  0.000  0.000  0.001  0.041  0.000  0.000  0.000  0.000  0.000  0.000  0.000  0.000  0.000  0.000  0.000  0.000  0.042
tot    0.007  0.000  0.169  0.261  0.000  0.000  0.192  0.078  0.051  0.000  0.000  0.000  0.000  0.000  0.000  0.000  0.759
```

In LAK+U, on a 7×3×2 mesh, the highest filled level is at 1.3648 eV. The settings and the last cycles are below, and then, as a sample of VASP's projections, those of the highest filled band of spin up at the first k-point. The atoms are 4 K, 4 Mn, 12 Br, in that order.

```
ENCUT = 500
ISMEAR = 0
SIGMA = 0.03
ISPIN = 2
LDAU = True
LDAUL = -1 2 -1
LDAUU = 0.0 1.6 0.0
METAGGA = LAK
LORBIT = 1
RWIGS = 1.45 1.39 1.2

       N       E                     dE             d eps       ncg     rms          rms(c)
DAV:  21     0.176209344731E+03   -0.21475E-04   -0.87765E-06  6856   0.529E-02    0.204E-03
DAV:  22     0.176209339965E+03   -0.47658E-05   -0.61862E-06  6744   0.414E-02
   1 F= 0.17620934E+03 E0= 0.17620934E+03  d E =-.475447E-33  mag=    20.0000

band   100 # energy    1.21502100 # occ.  1.00000000
ion      s     py     pz     px    dxy    dyz    dz2    dxz  x2-y2  fy3x2   fxyz   fyz2    fz3   fxz2   fzx2    fx3    tot
    1  0.000  0.000  0.001  0.000  0.000  0.000  0.000  0.000  0.000  0.000  0.000  0.000  0.000  0.000  0.000  0.000  0.001
    2  0.000  0.000  0.001  0.000  0.000  0.000  0.000  0.000  0.000  0.000  0.000  0.000  0.000  0.000  0.000  0.000  0.001
    3  0.000  0.000  0.001  0.000  0.000  0.000  0.000  0.000  0.000  0.000  0.000  0.000  0.000  0.000  0.000  0.000  0.001
    4  0.000  0.000  0.001  0.000  0.000  0.000  0.000  0.000  0.000  0.000  0.000  0.000  0.000  0.000  0.000  0.000  0.001
    5  0.000  0.000  0.000  0.001  0.000  0.000  0.048  0.020  0.012  0.000  0.000  0.000  0.000  0.000  0.000  0.000  0.082
    6  0.000  0.000  0.000  0.001  0.000  0.000  0.048  0.020  0.012  0.000  0.000  0.000  0.000  0.000  0.000  0.000  0.082
    7  0.000  0.000  0.000  0.001  0.000  0.000  0.048  0.020  0.012  0.000  0.000  0.000  0.000  0.000  0.000  0.000  0.082
    8  0.000  0.000  0.000  0.001  0.000  0.000  0.048  0.020  0.012  0.000  0.000  0.000  0.000  0.000  0.000  0.000  0.082
    9  0.000  0.000  0.035  0.018  0.000  0.000  0.000  0.000  0.000  0.000  0.000  0.000  0.000  0.000  0.000  0.000  0.052
   10  0.000  0.000  0.035  0.018  0.000  0.000  0.000  0.000  0.000  0.000  0.000  0.000  0.000  0.000  0.000  0.000  0.052
   11  0.000  0.000  0.035  0.018  0.000  0.000  0.000  0.000  0.000  0.000  0.000  0.000  0.000  0.000  0.000  0.000  0.052
   12  0.000  0.000  0.035  0.018  0.000  0.000  0.000  0.000  0.000  0.000  0.000  0.000  0.000  0.000  0.000  0.000  0.052
   13  0.001  0.000  0.006  0.005  0.000  0.000  0.000  0.000  0.000  0.000  0.000  0.000  0.000  0.000  0.000  0.000  0.012
   14  0.001  0.000  0.006  0.005  0.000  0.000  0.000  0.000  0.000  0.000  0.000  0.000  0.000  0.000  0.000  0.000  0.012
   15  0.001  0.000  0.006  0.005  0.000  0.000  0.000  0.000  0.000  0.000  0.000  0.000  0.000  0.000  0.000  0.000  0.012
   16  0.001  0.000  0.006  0.005  0.000  0.000  0.000  0.000  0.000  0.000  0.000  0.000  0.000  0.000  0.000  0.000  0.012
   17  0.000  0.000  0.001  0.041  0.000  0.000  0.000  0.000  0.000  0.000  0.000  0.000  0.000  0.000  0.000  0.000  0.042
   18  0.000  0.000  0.001  0.041  0.000  0.000  0.000  0.000  0.000  0.000  0.000  0.000  0.000  0.000  0.000  0.000  0.042
   19  0.000  0.000  0.001  0.041  0.000  0.000  0.000  0.000  0.000  0.000  0.000  0.000  0.000  0.000  0.000  0.000  0.042
   20  0.000  0.000  0.001  0.041  0.000  0.000  0.000  0.000  0.000  0.000  0.000  0.000  0.000  0.000  0.000  0.000  0.042
tot    0.007  0.000  0.170  0.257  0.000  0.000  0.193  0.081  0.050  0.000  0.000  0.000  0.000  0.000  0.000  0.000  0.759
```

The filled states of r²SCAN+U, per eV and atom, summed from VASP's projections with a Gaussian of standard deviation 0.15 eV, and the two spectra in barns per eV and atom, are below. Rows with next to no filled states are left out.

| Binding energy (eV) | K s | K p | K d | Mn s | Mn p | Mn d | Br s | Br p | At 1.5 keV | At 6 keV |
| --- | --- | --- | --- | --- | --- | --- | --- | --- | --- | --- |
| -0.4 | 0.000 | 0.000 | 0.000 | 0.000 | 0.000 | 0.000 | 0.000 | 0.001 | 19.4 | 0.47 |
| -0.2 | 0.000 | 0.000 | 0.000 | 0.000 | 0.000 | 0.012 | 0.000 | 0.019 | 74.5 | 1.81 |
| 0.0 | 0.000 | 0.000 | 0.000 | 0.000 | 0.001 | 0.076 | 0.000 | 0.120 | 177 | 4.3 |
| 0.2 | 0.000 | 0.000 | 0.001 | 0.000 | 0.001 | 0.141 | 0.001 | 0.220 | 287 | 6.99 |
| 0.4 | 0.000 | 0.001 | 0.001 | 0.001 | 0.001 | 0.159 | 0.002 | 0.252 | 370 | 9.16 |
| 0.6 | 0.000 | 0.001 | 0.001 | 0.000 | 0.002 | 0.141 | 0.002 | 0.305 | 447 | 11.3 |
| 0.8 | 0.000 | 0.001 | 0.002 | 0.000 | 0.002 | 0.072 | 0.001 | 0.388 | 553 | 14.4 |
| 1.0 | 0.000 | 0.002 | 0.003 | 0.001 | 0.004 | 0.040 | 0.001 | 0.518 | 714 | 18.9 |
| 1.2 | 0.001 | 0.004 | 0.004 | 0.001 | 0.007 | 0.059 | 0.001 | 0.710 | 907 | 24.1 |
| 1.4 | 0.002 | 0.007 | 0.006 | 0.001 | 0.010 | 0.101 | 0.002 | 0.878 | 1040 | 27.6 |
| 1.6 | 0.002 | 0.006 | 0.005 | 0.001 | 0.012 | 0.130 | 0.003 | 0.834 | 1040 | 27.5 |
| 1.8 | 0.002 | 0.004 | 0.003 | 0.002 | 0.015 | 0.129 | 0.003 | 0.655 | 958 | 25 |
| 2.0 | 0.002 | 0.004 | 0.002 | 0.002 | 0.021 | 0.156 | 0.003 | 0.650 | 884 | 22.8 |
| 2.2 | 0.002 | 0.004 | 0.002 | 0.003 | 0.026 | 0.210 | 0.002 | 0.619 | 802 | 20.4 |
| 2.4 | 0.001 | 0.003 | 0.001 | 0.004 | 0.020 | 0.237 | 0.002 | 0.437 | 684 | 16.9 |
| 2.6 | 0.001 | 0.002 | 0.001 | 0.007 | 0.015 | 0.307 | 0.003 | 0.341 | 588 | 13.9 |
| 2.8 | 0.001 | 0.002 | 0.001 | 0.010 | 0.015 | 0.416 | 0.003 | 0.314 | 550 | 12.4 |
| 3.0 | 0.001 | 0.002 | 0.001 | 0.010 | 0.015 | 0.477 | 0.003 | 0.294 | 547 | 12.1 |
| 3.2 | 0.001 | 0.002 | 0.001 | 0.010 | 0.018 | 0.476 | 0.005 | 0.329 | 549 | 12.3 |
| 3.4 | 0.001 | 0.002 | 0.001 | 0.010 | 0.017 | 0.336 | 0.005 | 0.312 | 542 | 12.5 |
| 3.6 | 0.001 | 0.002 | 0.000 | 0.021 | 0.011 | 0.301 | 0.007 | 0.310 | 550 | 13.1 |
| 3.8 | 0.001 | 0.002 | 0.000 | 0.033 | 0.008 | 0.435 | 0.007 | 0.380 | 551 | 13.3 |
| 4.0 | 0.000 | 0.001 | 0.000 | 0.030 | 0.006 | 0.326 | 0.005 | 0.297 | 473 | 11.6 |
| 4.2 | 0.000 | 0.001 | 0.000 | 0.033 | 0.003 | 0.136 | 0.005 | 0.188 | 335 | 8.56 |
| 4.4 | 0.000 | 0.000 | 0.000 | 0.028 | 0.001 | 0.055 | 0.003 | 0.119 | 199 | 5.37 |
| 4.6 | 0.000 | 0.000 | 0.000 | 0.010 | 0.000 | 0.015 | 0.001 | 0.039 | 93.8 | 2.62 |
| 4.8 | 0.000 | 0.000 | 0.000 | 0.001 | 0.000 | 0.001 | 0.000 | 0.004 | 30.6 | 0.869 |
| 12.0 | 0.000 | 0.001 | 0.000 | 0.000 | 0.000 | 0.000 | 0.000 | 0.000 | 65.5 | 0.929 |
| 12.2 | 0.000 | 0.053 | 0.000 | 0.000 | 0.000 | 0.000 | 0.002 | 0.000 | 328 | 4.57 |
| 12.4 | 0.000 | 0.814 | 0.000 | 0.000 | 0.000 | 0.000 | 0.024 | 0.000 | 910 | 12.5 |
| 12.6 | 0.000 | 2.620 | 0.000 | 0.000 | 0.000 | 0.000 | 0.059 | 0.002 | 1400 | 19 |
| 12.8 | 0.000 | 1.719 | 0.000 | 0.000 | 0.000 | 0.000 | 0.031 | 0.001 | 1190 | 16 |
| 13.0 | 0.000 | 0.229 | 0.000 | 0.000 | 0.000 | 0.000 | 0.004 | 0.000 | 563 | 7.51 |
| 13.2 | 0.000 | 0.006 | 0.000 | 0.000 | 0.000 | 0.000 | 0.000 | 0.000 | 153 | 2.32 |
| 13.4 | 0.000 | 0.000 | 0.000 | 0.000 | 0.000 | 0.000 | 0.001 | 0.000 | 72.6 | 3.31 |
| 13.6 | 0.000 | 0.001 | 0.000 | 0.000 | 0.000 | 0.000 | 0.033 | 0.000 | 236 | 13.8 |
| 13.8 | 0.000 | 0.017 | 0.000 | 0.001 | 0.002 | 0.002 | 0.356 | 0.000 | 626 | 36.9 |
| 14.0 | 0.000 | 0.041 | 0.000 | 0.002 | 0.004 | 0.005 | 0.878 | 0.000 | 1060 | 62.4 |
| 14.2 | 0.000 | 0.031 | 0.000 | 0.002 | 0.004 | 0.005 | 0.909 | 0.000 | 1260 | 74.9 |
| 14.4 | 0.000 | 0.018 | 0.000 | 0.002 | 0.005 | 0.004 | 0.906 | 0.000 | 1210 | 71.8 |
| 14.6 | 0.000 | 0.009 | 0.000 | 0.003 | 0.004 | 0.003 | 0.684 | 0.000 | 946 | 56.5 |
| 14.8 | 0.000 | 0.003 | 0.000 | 0.004 | 0.002 | 0.001 | 0.355 | 0.001 | 600 | 35.9 |
| 15.0 | 0.000 | 0.001 | 0.000 | 0.003 | 0.001 | 0.000 | 0.172 | 0.000 | 306 | 18.3 |
| 15.2 | 0.000 | 0.000 | 0.000 | 0.001 | 0.000 | 0.000 | 0.034 | 0.000 | 119 | 7.1 |
| 15.4 | 0.000 | 0.000 | 0.000 | 0.000 | 0.000 | 0.000 | 0.002 | 0.000 | 31.2 | 1.87 |
| 29.4 | 0.001 | 0.000 | 0.000 | 0.000 | 0.000 | 0.000 | 0.000 | 0.000 | 110 | 4.39 |
| 29.6 | 0.067 | 0.000 | 0.000 | 0.000 | 0.000 | 0.000 | 0.000 | 0.000 | 441 | 17.5 |
| 29.8 | 0.612 | 0.000 | 0.000 | 0.000 | 0.000 | 0.000 | 0.000 | 0.000 | 950 | 37.8 |
| 30.0 | 0.950 | 0.000 | 0.000 | 0.000 | 0.000 | 0.000 | 0.000 | 0.000 | 1110 | 44 |
| 30.2 | 0.249 | 0.000 | 0.000 | 0.000 | 0.000 | 0.000 | 0.000 | 0.000 | 696 | 27.7 |
| 30.4 | 0.011 | 0.000 | 0.000 | 0.000 | 0.000 | 0.000 | 0.000 | 0.000 | 236 | 9.4 |

The peaks at 1.5 keV are below. A peak's place in LAK is the energy that has the same share of the electrons above it.

| Phase | Binding energy (eV) | In LAK (eV) | Height (b/eV per atom) | Made of |
| --- | --- | --- | --- | --- |
| KMnBr3 | 1.5 ± <0.1 | 1.5 | 1060 | Br p 95% |
| KMnBr3 | 12.6 ± 0.1 | 12.7 | 1400 | K p 96% |
| KMnBr3 | 14.3 ± <0.1 | 14.3 | 1260 | Br s 98% |
| KMnBr3 | 29.9 ± 0.4 | 30.3 | 1110 | K s 100% |

### MnSe, a competing phase

In r²SCAN, on a 12×12×12 mesh, the Fermi level is at 5.6704 eV. The settings and the last cycles are below, and then, as a sample of VASP's projections, those of the highest filled band of spin up at the first k-point. The atoms are 1 Mn, 1 Se, in that order.

```
ENCUT = 500
ISMEAR = 0
SIGMA = 0.1
ISPIN = 2
METAGGA = R2SCAN
LORBIT = 1
RWIGS = 1.39 1.2

       N       E                     dE             d eps       ncg     rms          rms(c)
DAV:  16    -0.324819297655E+02    0.10494E-03   -0.16500E-05  7968   0.945E-02    0.569E-03
DAV:  17    -0.324819293967E+02    0.36883E-06   -0.13981E-06  4368   0.528E-02
   1 F= -.32481929E+02 E0= -.32481562E+02  d E =-.734829E-03  mag=     4.9917

band    13 # energy    3.99683686 # occ.  1.00000000
ion      s     py     pz     px    dxy    dyz    dz2    dxz  x2-y2  fy3x2   fxyz   fyz2    fz3   fxz2   fzx2    fx3    tot
    1  0.000  0.015  0.015  0.015  0.000  0.000  0.000  0.000  0.000  0.004  0.000  0.002  0.006  0.002  0.000  0.004  0.062
    2  0.000  0.190  0.189  0.189  0.000  0.000  0.000  0.000  0.000  0.000  0.000  0.000  0.000  0.000  0.000  0.000  0.568
tot    0.000  0.204  0.204  0.204  0.000  0.000  0.000  0.000  0.000  0.004  0.000  0.002  0.006  0.002  0.000  0.004  0.631
```

In LAK, on a 12×12×12 mesh, the Fermi level is at 5.9113 eV. The settings and the last cycles are below, and then, as a sample of VASP's projections, those of the highest filled band of spin up at the first k-point. The atoms are 1 Mn, 1 Se, in that order.

```
ENCUT = 500
ISMEAR = 0
SIGMA = 0.1
ISPIN = 2
METAGGA = LAK
LORBIT = 1
RWIGS = 1.39 1.2

       N       E                     dE             d eps       ncg     rms          rms(c)
DAV:  18     0.125481996793E+02   -0.25052E-04   -0.16160E-06  5624   0.238E-02    0.187E-03
DAV:  19     0.125482008630E+02    0.11837E-05   -0.53157E-07  3620   0.164E-02
   1 F= 0.12548201E+02 E0= 0.12548221E+02  d E =-.406138E-04  mag=     4.9998

band    13 # energy    4.13065024 # occ.  1.00000000
ion      s     py     pz     px    dxy    dyz    dz2    dxz  x2-y2  fy3x2   fxyz   fyz2    fz3   fxz2   fzx2    fx3    tot
    1  0.000  0.022  0.004  0.016  0.000  0.000  0.000  0.000  0.000  0.006  0.000  0.004  0.002  0.002  0.000  0.004  0.060
    2  0.000  0.297  0.060  0.208  0.000  0.000  0.000  0.000  0.000  0.000  0.000  0.000  0.000  0.000  0.000  0.000  0.565
tot    0.000  0.319  0.064  0.223  0.000  0.000  0.000  0.000  0.000  0.006  0.000  0.004  0.002  0.003  0.000  0.004  0.625
```

The filled states of r²SCAN, per eV and atom, summed from VASP's projections with a Gaussian of standard deviation 0.15 eV, and the two spectra in barns per eV and atom, are below. Rows with next to no filled states are left out.

| Binding energy (eV) | Mn s | Mn p | Mn d | Mn f | Se s | Se p | Se d | At 1.5 keV | At 6 keV |
| --- | --- | --- | --- | --- | --- | --- | --- | --- | --- |
| -0.2 | 0.000 | 0.000 | 0.004 | 0.000 | 0.000 | 0.004 | 0.000 | 18.1 | 0.395 |
| 0.0 | 0.000 | 0.000 | 0.026 | 0.000 | 0.000 | 0.028 | 0.000 | 48.2 | 1.07 |
| 0.2 | 0.000 | 0.001 | 0.053 | 0.000 | 0.000 | 0.063 | 0.000 | 90.8 | 2.03 |
| 0.4 | 0.000 | 0.005 | 0.087 | 0.001 | 0.001 | 0.102 | 0.001 | 129 | 2.9 |
| 0.6 | 0.001 | 0.007 | 0.097 | 0.001 | 0.002 | 0.115 | 0.001 | 143 | 3.21 |
| 0.8 | 0.001 | 0.006 | 0.064 | 0.001 | 0.001 | 0.079 | 0.001 | 138 | 3.13 |
| 1.0 | 0.002 | 0.009 | 0.077 | 0.001 | 0.002 | 0.087 | 0.001 | 146 | 3.33 |
| 1.2 | 0.002 | 0.014 | 0.114 | 0.001 | 0.004 | 0.120 | 0.002 | 167 | 3.81 |
| 1.4 | 0.003 | 0.014 | 0.103 | 0.002 | 0.003 | 0.118 | 0.002 | 179 | 4.12 |
| 1.6 | 0.004 | 0.014 | 0.085 | 0.002 | 0.002 | 0.116 | 0.001 | 190 | 4.4 |
| 1.8 | 0.004 | 0.018 | 0.108 | 0.003 | 0.003 | 0.140 | 0.002 | 215 | 4.99 |
| 2.0 | 0.006 | 0.022 | 0.154 | 0.003 | 0.005 | 0.169 | 0.002 | 243 | 5.6 |
| 2.2 | 0.007 | 0.020 | 0.146 | 0.003 | 0.004 | 0.161 | 0.002 | 261 | 6.01 |
| 2.4 | 0.008 | 0.020 | 0.151 | 0.003 | 0.004 | 0.171 | 0.002 | 292 | 6.72 |
| 2.6 | 0.012 | 0.023 | 0.214 | 0.003 | 0.006 | 0.212 | 0.002 | 361 | 8.32 |
| 2.8 | 0.014 | 0.027 | 0.264 | 0.004 | 0.008 | 0.294 | 0.002 | 469 | 10.8 |
| 3.0 | 0.019 | 0.031 | 0.357 | 0.004 | 0.010 | 0.401 | 0.002 | 589 | 13.4 |
| 3.2 | 0.032 | 0.038 | 0.554 | 0.005 | 0.014 | 0.445 | 0.003 | 661 | 14.4 |
| 3.4 | 0.042 | 0.032 | 0.771 | 0.003 | 0.011 | 0.331 | 0.003 | 656 | 12.9 |
| 3.6 | 0.031 | 0.022 | 0.921 | 0.002 | 0.007 | 0.213 | 0.002 | 638 | 10.2 |
| 3.8 | 0.014 | 0.019 | 1.685 | 0.002 | 0.006 | 0.165 | 0.003 | 648 | 8.21 |
| 4.0 | 0.009 | 0.018 | 1.865 | 0.001 | 0.005 | 0.142 | 0.005 | 596 | 6.74 |
| 4.2 | 0.006 | 0.015 | 0.845 | 0.001 | 0.003 | 0.110 | 0.003 | 451 | 5.53 |
| 4.4 | 0.008 | 0.014 | 0.389 | 0.001 | 0.003 | 0.113 | 0.003 | 338 | 5.09 |
| 4.6 | 0.010 | 0.016 | 0.429 | 0.001 | 0.004 | 0.137 | 0.003 | 331 | 5.7 |
| 4.8 | 0.012 | 0.016 | 0.520 | 0.001 | 0.004 | 0.162 | 0.003 | 408 | 7.45 |
| 5.0 | 0.021 | 0.026 | 0.700 | 0.002 | 0.006 | 0.273 | 0.003 | 525 | 10.1 |
| 5.2 | 0.033 | 0.039 | 0.729 | 0.002 | 0.007 | 0.379 | 0.002 | 578 | 11.9 |
| 5.4 | 0.040 | 0.039 | 0.366 | 0.001 | 0.007 | 0.320 | 0.002 | 499 | 11.1 |
| 5.6 | 0.035 | 0.021 | 0.111 | 0.001 | 0.005 | 0.180 | 0.001 | 362 | 8.82 |
| 5.8 | 0.037 | 0.019 | 0.080 | 0.001 | 0.004 | 0.154 | 0.001 | 280 | 7.3 |
| 6.0 | 0.045 | 0.018 | 0.100 | 0.001 | 0.005 | 0.164 | 0.000 | 249 | 6.68 |
| 6.2 | 0.046 | 0.011 | 0.091 | 0.000 | 0.004 | 0.135 | 0.000 | 211 | 5.76 |
| 6.4 | 0.035 | 0.005 | 0.056 | 0.000 | 0.003 | 0.083 | 0.000 | 154 | 4.29 |
| 6.6 | 0.024 | 0.002 | 0.031 | 0.000 | 0.001 | 0.051 | 0.000 | 99.5 | 2.83 |
| 6.8 | 0.016 | 0.001 | 0.016 | 0.000 | 0.001 | 0.031 | 0.000 | 59.3 | 1.72 |
| 7.0 | 0.008 | 0.000 | 0.008 | 0.000 | 0.000 | 0.015 | 0.000 | 31.1 | 0.916 |
| 7.2 | 0.002 | 0.000 | 0.002 | 0.000 | 0.000 | 0.004 | 0.000 | 12.8 | 0.379 |
| 7.4 | 0.000 | 0.000 | 0.000 | 0.000 | 0.000 | 0.000 | 0.000 | 3.61 | 0.107 |
| 13.0 | 0.000 | 0.000 | 0.000 | 0.000 | 0.002 | 0.000 | 0.000 | 52.2 | 3.06 |
| 13.2 | 0.000 | 0.001 | 0.002 | 0.000 | 0.056 | 0.000 | 0.000 | 205 | 12 |
| 13.4 | 0.001 | 0.006 | 0.009 | 0.001 | 0.342 | 0.000 | 0.000 | 499 | 29.3 |
| 13.6 | 0.004 | 0.014 | 0.018 | 0.002 | 0.708 | 0.000 | 0.000 | 804 | 47.1 |
| 13.8 | 0.008 | 0.019 | 0.020 | 0.002 | 0.818 | 0.001 | 0.000 | 901 | 52.8 |
| 14.0 | 0.010 | 0.014 | 0.010 | 0.002 | 0.556 | 0.001 | 0.000 | 744 | 43.6 |
| 14.2 | 0.011 | 0.007 | 0.003 | 0.001 | 0.314 | 0.001 | 0.000 | 499 | 29.2 |
| 14.4 | 0.010 | 0.004 | 0.001 | 0.000 | 0.198 | 0.001 | 0.000 | 311 | 18.2 |
| 14.6 | 0.009 | 0.002 | 0.000 | 0.000 | 0.127 | 0.000 | 0.000 | 191 | 11.2 |
| 14.8 | 0.006 | 0.001 | 0.000 | 0.000 | 0.070 | 0.000 | 0.000 | 109 | 6.4 |
| 15.0 | 0.003 | 0.000 | 0.000 | 0.000 | 0.028 | 0.000 | 0.000 | 52.6 | 3.08 |
| 15.2 | 0.001 | 0.000 | 0.000 | 0.000 | 0.006 | 0.000 | 0.000 | 19.4 | 1.13 |

The peaks at 1.5 keV are below. A peak's place in LAK is the energy that has the same share of the electrons above it.

| Phase | Binding energy (eV) | In LAK (eV) | Height (b/eV per atom) | Made of |
| --- | --- | --- | --- | --- |
| MnSe | 3.3 ± <0.1 | 3.3 | 666 | Se p 62%, Mn d 29% |
| MnSe | 5.2 ± <0.1 | 5.2 | 578 | Se p 62%, Mn d 29% |
| MnSe | 13.8 ± <0.1 | 13.8 | 901 | Se s 98% |

### KBr, a competing phase

In r²SCAN, on a 7×7×7 mesh, the highest filled level is at -0.8659 eV. The settings and the last cycles are below, and then, as a sample of VASP's projections, those of the highest filled band at the first k-point. The atoms are 1 K, 1 Br, in that order.

```
ENCUT = 500
ISMEAR = 0
SIGMA = 0.03
METAGGA = R2SCAN
LORBIT = 1
RWIGS = 1.45 1.2

       N       E                     dE             d eps       ncg     rms          rms(c)
DAV:   5    -0.257000929644E+02   -0.42837E-04   -0.82878E-05   880   0.685E-02    0.318E-02
DAV:   6    -0.257000940214E+02   -0.10570E-05   -0.32463E-06  1088   0.129E-02
   1 F= -.25700094E+02 E0= -.25700094E+02  d E =-.833216E-15

band     8 # energy   -0.86585427 # occ.  2.00000000
ion      s     py     pz     px    dxy    dyz    dz2    dxz  x2-y2    tot
    1  0.000  0.002  0.002  0.002  0.000  0.000  0.000  0.000  0.000  0.007
    2  0.000  0.202  0.189  0.202  0.000  0.000  0.000  0.000  0.000  0.593
tot    0.000  0.204  0.191  0.205  0.000  0.000  0.000  0.000  0.000  0.601
```

In LAK, on a 7×7×7 mesh, the highest filled level is at -0.8934 eV. The settings and the last cycles are below, and then, as a sample of VASP's projections, those of the highest filled band at the first k-point. The atoms are 1 K, 1 Br, in that order.

```
ENCUT = 500
ISMEAR = 0
SIGMA = 0.03
METAGGA = LAK
LORBIT = 1
RWIGS = 1.45 1.2

       N       E                     dE             d eps       ncg     rms          rms(c)
DAV:   6     0.133250981003E+02   -0.28618E-05   -0.35224E-06  1184   0.146E-02    0.419E-03
DAV:   7     0.133250983287E+02    0.22832E-06   -0.80715E-07   608   0.729E-03
   1 F= 0.13325098E+02 E0= 0.13325098E+02  d E =-.790356E-20

band     8 # energy   -0.89340862 # occ.  2.00000000
ion      s     py     pz     px    dxy    dyz    dz2    dxz  x2-y2    tot
    1  0.000  0.005  0.000  0.002  0.000  0.000  0.000  0.000  0.000  0.007
    2  0.000  0.387  0.023  0.182  0.000  0.000  0.000  0.000  0.000  0.592
tot    0.000  0.392  0.023  0.184  0.000  0.000  0.000  0.000  0.000  0.599
```

The filled states of r²SCAN, per eV and atom, summed from VASP's projections with a Gaussian of standard deviation 0.15 eV, and the two spectra in barns per eV and atom, are below. Rows with next to no filled states are left out.

| Binding energy (eV) | K s | K p | K d | Br s | Br p | At 1.5 keV | At 6 keV |
| --- | --- | --- | --- | --- | --- | --- | --- |
| -0.4 | 0.000 | 0.000 | 0.000 | 0.000 | 0.002 | 65.1 | 1.75 |
| -0.2 | 0.000 | 0.001 | 0.000 | 0.000 | 0.050 | 320 | 8.63 |
| 0.0 | 0.000 | 0.006 | 0.005 | 0.000 | 0.476 | 973 | 26.2 |
| 0.2 | 0.001 | 0.025 | 0.025 | 0.000 | 1.738 | 1840 | 49.4 |
| 0.4 | 0.003 | 0.039 | 0.035 | 0.000 | 2.299 | 2210 | 59.5 |
| 0.6 | 0.007 | 0.030 | 0.016 | 0.001 | 1.299 | 1890 | 50.9 |
| 0.8 | 0.015 | 0.026 | 0.009 | 0.001 | 1.034 | 1390 | 37.4 |
| 1.0 | 0.017 | 0.015 | 0.007 | 0.001 | 0.789 | 924 | 25 |
| 1.2 | 0.007 | 0.003 | 0.002 | 0.000 | 0.250 | 475 | 12.9 |
| 1.4 | 0.001 | 0.000 | 0.000 | 0.000 | 0.031 | 163 | 4.45 |
| 1.6 | 0.000 | 0.000 | 0.000 | 0.000 | 0.001 | 35.4 | 0.966 |
| 10.8 | 0.000 | 0.005 | 0.000 | 0.001 | 0.000 | 177 | 3.14 |
| 11.0 | 0.000 | 0.186 | 0.000 | 0.022 | 0.000 | 807 | 13.4 |
| 11.2 | 0.000 | 1.859 | 0.000 | 0.145 | 0.001 | 2160 | 33.3 |
| 11.4 | 0.000 | 5.716 | 0.000 | 0.198 | 0.005 | 3380 | 48.6 |
| 11.6 | 0.000 | 4.812 | 0.000 | 0.057 | 0.005 | 3040 | 41.3 |
| 11.8 | 0.000 | 0.860 | 0.000 | 0.004 | 0.001 | 1560 | 20.3 |
| 12.0 | 0.000 | 0.029 | 0.000 | 0.000 | 0.000 | 459 | 6.31 |
| 12.2 | 0.000 | 0.000 | 0.000 | 0.001 | 0.000 | 169 | 6.51 |
| 12.4 | 0.000 | 0.005 | 0.000 | 0.059 | 0.000 | 451 | 25.6 |
| 12.6 | 0.000 | 0.076 | 0.001 | 0.667 | 0.000 | 1130 | 64.4 |
| 12.8 | 0.001 | 0.220 | 0.001 | 1.643 | 0.000 | 1590 | 90.5 |
| 13.0 | 0.001 | 0.129 | 0.001 | 0.856 | 0.000 | 1250 | 70.7 |
| 13.2 | 0.000 | 0.015 | 0.000 | 0.090 | 0.000 | 541 | 30.6 |
| 13.4 | 0.000 | 0.000 | 0.000 | 0.002 | 0.000 | 130 | 7.35 |
| 28.2 | 0.002 | 0.000 | 0.000 | 0.000 | 0.000 | 224 | 8.89 |
| 28.4 | 0.113 | 0.000 | 0.000 | 0.000 | 0.000 | 962 | 38.3 |
| 28.6 | 1.286 | 0.000 | 0.000 | 0.000 | 0.000 | 2240 | 88.9 |
| 28.8 | 2.475 | 0.000 | 0.000 | 0.000 | 0.000 | 2810 | 112 |
| 29.0 | 0.806 | 0.000 | 0.000 | 0.000 | 0.000 | 1900 | 75.6 |
| 29.2 | 0.044 | 0.000 | 0.000 | 0.000 | 0.000 | 696 | 27.7 |

The peaks at 1.5 keV are below. A peak's place in LAK is the energy that has the same share of the electrons above it.

| Phase | Binding energy (eV) | In LAK (eV) | Height (b/eV per atom) | Made of |
| --- | --- | --- | --- | --- |
| KBr | 0.4 ± <0.1 | 0.4 | 2210 | Br p 99% |
| KBr | 11.5 ± 0.1 | 11.6 | 3440 | K p 95% |
| KBr | 12.8 ± <0.1 | 12.8 | 1590 | Br s 93% |
| KBr | 28.8 ± 0.4 | 29.2 | 2810 | K s 100% |

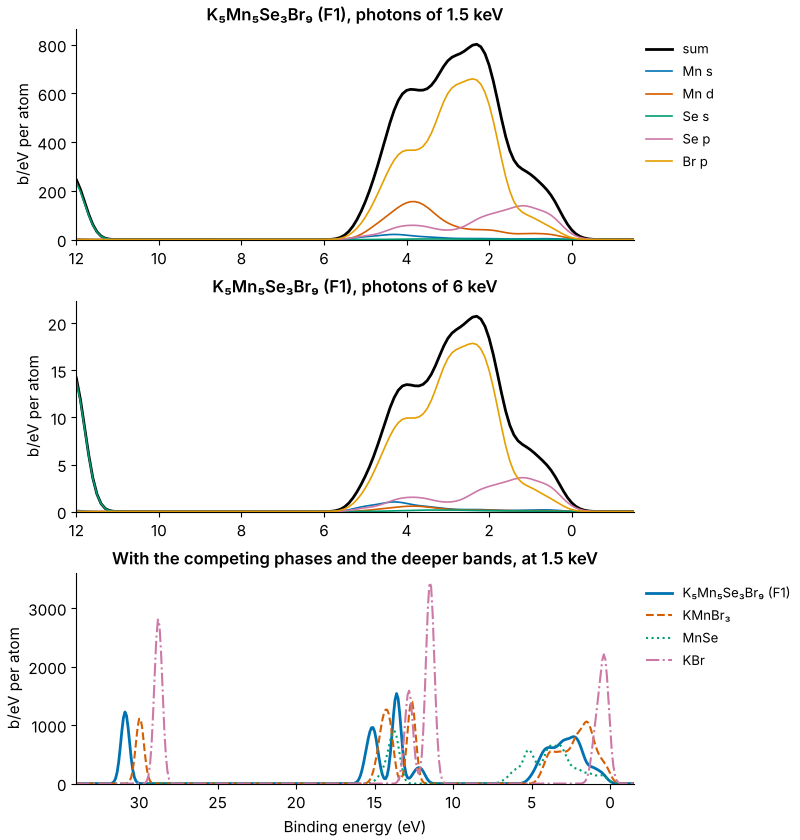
The valence photoemission of K5Mn5Se3Br9 (F1) in r²SCAN+U (with no U in MnSe) without spin–orbit coupling, by orbital at two photon energies, and beside its competing phases. Each crystal's energies are counted from its own valence top, or Fermi level if it has no gap, and lines are drawn 0.6 eV wide. The first two panels are scaled to the upper band, so a deeper peak may run off them.


Each is the whole time from the start to the converged result. Like runs can differ several times over from one machine to another.

```
```

## X-ray absorption at the K edges of K5Mn5Se3Br9, polymorph F1

At a K edge an X-ray lifts a 1s electron into the empty states that have p character at the same atom. The edge's place follows the atom's charge, and its shape the neighbours' arrangement, so it is a fingerprint of the site that needs no long-range order. An electron-loss spectrum at small angles has the same shape.

The hole pulls those states down, so it is put in. For each absorbing site a supercell is converged in r²SCAN+U at a cutoff of 450 eV, with the atoms held and one electron taken from that atom's 1s shell. With that density held, many more bands are found on a mesh at least as fine, and VASP sums the dipole transitions into the imaginary permittivity ε₂. It prints that multiplied by the factor CH_AMPLIFICATION, and the cross-section is σ = ωε₂V/c, with V the supercell's volume.

A transition's energy is the cost of making the hole, plus the empty level's own energy, which in a metal is counted from the Fermi level. That holds a constant of the absorber's PAW file, so only differences between crystals have meaning. The absorbing atom can have a fuller PAW file than the others, with its hole or without, so one supercell's energy and count of electrons can differ from one absorbing element to the next. The holes are made on sites that are picked to differ in the ground state's core levels and in neighbours, and each stands for the sites that are most like it in both. Quadrupole transitions, spin–orbit coupling, vibrations, multiplets and the hole's lifetime are left out.

Ordering of polymorph F1: F1-1, Cm, 22 atoms, standing for orderings with 100% of the polymorph's weight at 300 K. Taken as metals: MnSe.

Spins in F1-1 are collinear and opposed, the lowest order found in this cell; in KMnBr3 are parallel (ferromagnetic), as relaxed, which need not be the lowest order; in MnSe are parallel (ferromagnetic), as relaxed, which need not be the lowest order. The atoms of F1-1 stay where they were relaxed with parallel spins, and ± leaves out relaxing them again. A hole's supercell may have them parallel. U − J is 1.6 eV on Mn (set by HSE06's moment), in r²SCAN and LAK alike. The orbitals' filling isn't controlled, so a shell that can be filled in several ways need not be in the lowest, or in the same one in every run. There is no Hubbard U in MnSe, since metals and phases without spin get none, so a comparison between a phase with it and one without mixes two methods, which ± leaves out.

For reference, KMnBr3, MnSe and KBr are relaxed in the same way and put through the same calculation, but for the U. They made up the lowest mixture of competing phases at 0 K in the learned potential of the structure search. DFT may favour another mixture, so a sample that split could hold other phases, with other spectra.

### K5Mn5Se3Br9, polymorph F1, ordering F1-1

Within 0.02 Å its space group is Cm, and its cell of 22 atoms has these vectors in Å, which fix x, y and z: a₁ = (0.0000, -4.1905, 0.0000); a₂ = (-10.8351, 2.0953, -0.0073); a₃ = (4.3262, 0.0000, -14.3560). Each atom's number in VASP's tables for this cell (a supercell has its own), its site and its fractional coordinates are:

(This output is printed above, under “Field gradients and hyperfine fields at the nuclei of K5Mn5Se3Br9, polymorph F1”.)

(This table is printed above, under “Field gradients and hyperfine fields at the nuclei of K5Mn5Se3Br9, polymorph F1”.)

Its holes are made in a supercell of 66 atoms, in which a hole's images lie at least 12.5 Å away. The electron leaves the cell, whose charge a uniform background cancels.

With this electronic permittivity, from r²SCAN for independent particles, the images' energy is 0.434 eV.

```
  frequency dependent      REAL DIELECTRIC FUNCTION (independent particle, no local field effects) density-density
     E(ev)        X           Y           Z
  ------------------------------------------------
    0.000000    3.735494    3.775382    3.716925
```

Only the diagonal is shown and used.

A hole in K4's 1s shell, on a 2×2×2 mesh, with a net moment of 75 μB before it. The net moment is held, since making a hole flips no spin. The settings with the hole are below, and then the last cycles without it and with it.

```
ENCUT = 450
LREAL = Auto
NBANDS = 335
ISMEAR = 0
SIGMA = 0.03
ISPIN = 2
LDAU = True
LDAUL = -1 -1 2 -1 -1
LDAUU = 0.0 0.0 1.6 0.0 0.0
NELECT = 575.0
METAGGA = R2SCAN
ICORELEVEL = 2
CLNT = 1
CLN = 1
CLL = 0
CLZ = 1
NUPDOWN = 75

       N       E                     dE             d eps       ncg     rms          rms(c)
DAV:  18    -0.913245124402E+03    0.40974E-03   -0.23115E-03 18225   0.249E-01    0.720E-02
DAV:  19    -0.913245092377E+03    0.32025E-04   -0.53687E-04 15090   0.128E-01
   1 F= -.91324509E+03 E0= -.91324509E+03  d E =-.173219E-12  mag=    75.0000
the core state eigenenergies are
   1-  1s  -3554.2009  2s   -358.7106  2p   -285.6640

       N       E                     dE             d eps       ncg     rms          rms(c)
DAV:  26    -0.929700132752E+03   -0.11379E-03   -0.12092E-03 15180   0.122E-01    0.780E-01
DAV:  27    -0.929700159884E+03   -0.27132E-04   -0.15447E-04  9945   0.869E-02
   1 F= -.92970016E+03 E0= -.92970016E+03  d E =-.461562E-12  mag=    75.0000
```

The transitions use 1440 bands on a 3×3×2 mesh, and are amplified 500000 times. These are VASP's rows round the strongest, with the energy in eV on its own scale and ε₂ along xx, yy and zz, cut of the off-diagonal columns, which aren't used:

```
   3529.792743457796      0.073324621750      0.082217020790      0.198578687488
   3529.820305452040      0.062590148995      0.080503646500      0.178234988045
   3529.847867446283      0.052824341251      0.082580374455      0.137715342796
   3529.875429440526      0.049175797252      0.109048470427      0.115116464407
   3529.902991434769      0.048387526015      0.187875392618      0.120787687448
   3529.930553429012      0.048122107078      0.305184145116      0.129202832060
   3529.958115423256      0.052829626346      0.358971240631      0.119995020680
   3529.985677417499      0.072261642814      0.294030333558      0.108391832174
   3530.013239411742      0.099831897578      0.203064416990      0.107756720115
   3530.040801405985      0.114840939090      0.166277297147      0.106479742841
   3530.068363400228      0.117450947389      0.177622184207      0.098846404739
   3530.095925394471      0.121619109341      0.218501402432      0.095797500308
   3530.123487388714      0.135114712240      0.252757996592      0.104726492003
```

In the strongest row the mean of xx, yy and zz is 0.177, so before any further broadening σ = 3530.0 eV × (0.177/500000) × 1956 Å³/(ħc = 1973.3 eV Å) = 0.124 Mb, as 1 Å² is 100 Mb. The table's scale differs from the bands' by a constant, and on theirs that row is at 5.75 eV.

With the PAW file's arbitrary constant, the hole changes the energy by (-929.700) − (-913.245) = -16.455 eV, and the lowest empty level is at 3.002 eV. So on the scale with that constant, which isn't the photon's energy, the transitions begin at -13.453 eV. This site stands for K1, K3, K4.

A hole in K5's 1s shell, on a 2×2×2 mesh, with a net moment of 75 μB before it. The net moment is held, since making a hole flips no spin. The settings with the hole are below, and then the last cycles without it and with it.

```
ENCUT = 450
LREAL = Auto
NBANDS = 335
ISMEAR = 0
SIGMA = 0.03
ISPIN = 2
LDAU = True
LDAUL = -1 -1 2 -1 -1
LDAUU = 0.0 0.0 1.6 0.0 0.0
NELECT = 575.0
METAGGA = R2SCAN
ICORELEVEL = 2
CLNT = 1
CLN = 1
CLL = 0
CLZ = 1
NUPDOWN = 75

       N       E                     dE             d eps       ncg     rms          rms(c)
DAV:  21    -0.913253219706E+03   -0.19121E-05   -0.76157E-04 13155   0.134E-01    0.231E-02
DAV:  22    -0.913253270110E+03   -0.50404E-04   -0.24090E-04 10470   0.100E-01
   1 F= -.91325327E+03 E0= -.91325327E+03  d E =-.304850E-49  mag=    74.9998
the core state eigenenergies are
   1-  1s  -3554.0701  2s   -358.5837  2p   -285.5367

       N       E                     dE             d eps       ncg     rms          rms(c)
DAV:  16    -0.929862567965E+03    0.87109E-04   -0.53896E-04 13305   0.178E-01    0.658E-02
DAV:  17    -0.929862550020E+03    0.17945E-04   -0.35822E-04 11745   0.114E-01
   1 F= -.92986255E+03 E0= -.92986255E+03  d E =-.234141E-27  mag=    75.0000
```

The transitions use 1440 bands on a 3×3×2 mesh, and are amplified 500000 times. These are VASP's rows round the strongest, with the energy in eV on its own scale and ε₂ along xx, yy and zz, cut of the off-diagonal columns, which aren't used:

```
   3530.620254022891      0.101750002105      0.077013320446      0.181876786103
   3530.647816067118      0.112724446101      0.106114469036      0.172031590052
   3530.675378111345      0.120565022271      0.141746824858      0.159889411292
   3530.702940155571      0.133092081156      0.164033625378      0.160051987838
   3530.730502199799      0.148699332200      0.185950876506      0.176640961500
   3530.758064244025      0.159237229515      0.223008587669      0.187222194601
   3530.785626288252      0.158641325232      0.251720008705      0.181072996520
   3530.813188332479      0.147750086934      0.230823649445      0.168445583247
   3530.840750376706      0.137097079084      0.168505300698      0.154672385521
   3530.868312420932      0.134141970318      0.117361778906      0.144946506828
   3530.895874465160      0.131115350931      0.100920822121      0.146654086048
   3530.923436509386      0.124160508005      0.099601569322      0.154245305323
   3530.950998553613      0.119288268031      0.093466509812      0.160576964666
```

In the strongest row the mean of xx, yy and zz is 0.197, so before any further broadening σ = 3530.8 eV × (0.197/500000) × 1956 Å³/(ħc = 1973.3 eV Å) = 0.138 Mb, as 1 Å² is 100 Mb. The table's scale differs from the bands' by a constant, and on theirs that row is at 6.57 eV.

With the PAW file's arbitrary constant, the hole changes the energy by (-929.863) − (-913.253) = -16.609 eV, and the lowest empty level is at 3.128 eV. So on the scale with that constant, which isn't the photon's energy, the transitions begin at -13.481 eV. This site stands for K2, K5.

A hole in Mn3's 1s shell, on a 2×2×2 mesh, with a net moment of 75 μB before it. The atom's own moment goes from 4.44 to 3.96 μB. The net moment is held, since making a hole flips no spin. The settings with the hole are below, and then the last cycles without it and with it.

```
ENCUT = 450
LREAL = Auto
NBANDS = 334
ISMEAR = 0
SIGMA = 0.1
ISPIN = 2
LDAU = True
LDAUL = -1 2 2 -1 -1
LDAUU = 0.0 1.6 1.6 0.0 0.0
METAGGA = R2SCAN
ICORELEVEL = 2
CLNT = 2
CLN = 1
CLL = 0
CLZ = 1
NELECT = 573.0
NUPDOWN = 75

       N       E                     dE             d eps       ncg     rms          rms(c)
DAV:  18    -0.910736068014E+03    0.56956E-03   -0.21779E-03 17325   0.221E-01    0.675E-02
DAV:  19    -0.910736072865E+03   -0.48514E-05   -0.59071E-04 14475   0.134E-01
   1 F= -.91073607E+03 E0= -.91073607E+03  d E =-.466436E-22  mag=    75.0000
the core state eigenenergies are
  16-  1s  -6473.5487  2s   -752.1850  2p   -639.3235

       N       E                     dE             d eps       ncg     rms          rms(c)
DAV:  24    -0.114799778286E+04    0.42257E-03   -0.34766E-03 19020   0.368E-01    0.142E-01
DAV:  25    -0.114799782928E+04   -0.46413E-04   -0.20736E-04 10905   0.927E-02
   1 F= -.11479978E+04 E0= -.11479978E+04  d E =-.242670E-12  mag=    75.0000
```

The transitions use 1440 bands on a 3×3×2 mesh, and are amplified 2e+06 times. These are VASP's rows round the strongest, with the energy in eV on its own scale and ε₂ along xx, yy and zz, cut of the off-diagonal columns, which aren't used:

```
   6429.982081779830      0.156094885572      0.153422224746      0.121185720498
   6430.008913437028      0.160871672825      0.147208584599      0.144208357740
   6430.035745094227      0.159110571591      0.149457166101      0.160294944303
   6430.062576751425      0.145884238717      0.176627807131      0.161543127696
   6430.089408408624      0.138264405008      0.240524708499      0.160694086237
   6430.116240065822      0.141673374212      0.311414577289      0.160966662771
   6430.143071723021      0.155552771159      0.331561481520      0.158371438421
   6430.169903380219      0.178797909991      0.278518457507      0.153170483077
   6430.196735037417      0.194004454192      0.201582317611      0.149099686059
   6430.223566694615      0.185207544112      0.152278535066      0.148779057994
   6430.250398351814      0.164782887113      0.129728602588      0.159124062320
   6430.277230009012      0.151638795638      0.117942110239      0.183715113081
   6430.304061666210      0.145722224927      0.114421748484      0.198077703133
```

In the strongest row the mean of xx, yy and zz is 0.215, so before any further broadening σ = 6430.1 eV × (0.215/2e+06) × 1956 Å³/(ħc = 1973.3 eV Å) = 0.0686 Mb, as 1 Å² is 100 Mb. The table's scale differs from the bands' by a constant, and on theirs that row is at 7.31 eV.

With the PAW file's arbitrary constant, the hole changes the energy by (-1147.998) − (-910.736) = -237.262 eV, and the lowest empty level is at 0.678 eV. So on the scale with that constant, which isn't the photon's energy, the transitions begin at -236.584 eV. This site stands for Mn3.

A hole in Mn5's 1s shell, on a 2×2×2 mesh, with a net moment of 75 μB before it. The atom's own moment goes from 4.45 to 3.98 μB. The net moment is held, since making a hole flips no spin. The settings with the hole are below, and then the last cycles without it and with it.

```
ENCUT = 450
LREAL = Auto
NBANDS = 334
ISMEAR = 0
SIGMA = 0.1
ISPIN = 2
LDAU = True
LDAUL = -1 2 2 -1 -1
LDAUU = 0.0 1.6 1.6 0.0 0.0
METAGGA = R2SCAN
ICORELEVEL = 2
CLNT = 2
CLN = 1
CLL = 0
CLZ = 1
NELECT = 573.0
NUPDOWN = 75

       N       E                     dE             d eps       ncg     rms          rms(c)
DAV:  18    -0.910736068014E+03    0.56956E-03   -0.21779E-03 17325   0.221E-01    0.675E-02
DAV:  19    -0.910736072865E+03   -0.48515E-05   -0.59071E-04 14475   0.134E-01
   1 F= -.91073607E+03 E0= -.91073607E+03  d E =-.466436E-22  mag=    75.0000
the core state eigenenergies are
  16-  1s  -6473.8862  2s   -752.5064  2p   -639.6461

       N       E                     dE             d eps       ncg     rms          rms(c)
DAV:  22    -0.114756516082E+04    0.24484E-03   -0.76115E-04 13425   0.211E-01    0.408E-02
DAV:  23    -0.114756519562E+04   -0.34797E-04   -0.18736E-04 11205   0.603E-02
   1 F= -.11475652E+04 E0= -.11475652E+04  d E =-.144760E-05  mag=    75.0000
```

The transitions use 1440 bands on a 3×3×2 mesh, and are amplified 2e+06 times. These are VASP's rows round the strongest, with the energy in eV on its own scale and ε₂ along xx, yy and zz, cut of the off-diagonal columns, which aren't used:

```
   6427.765615692751      0.117714725978      0.102727688194      0.105604362849
   6427.792466711866      0.111233901356      0.119268818104      0.128490269153
   6427.819317730981      0.098954696154      0.141745659177      0.161086767365
   6427.846168750096      0.091201024227      0.213458936808      0.184308090744
   6427.873019769210      0.110556882959      0.320988747686      0.203189322708
   6427.899870788326      0.165742677533      0.360634715339      0.225749152358
   6427.926721807440      0.242536382493      0.288159648275      0.232987392102
   6427.953572826555      0.302218571736      0.186680029630      0.217249534298
   6427.980423845669      0.315058107709      0.128571014640      0.203840238700
   6428.007274864784      0.282465395251      0.106980268028      0.221376630531
   6428.034125883899      0.225151666022      0.092826948321      0.263305600080
   6428.060976903013      0.177304934300      0.077077158741      0.276124245375
   6428.087827922129      0.152463962461      0.062805163731      0.229821794493
```

In the strongest row the mean of xx, yy and zz is 0.255, so before any further broadening σ = 6427.9 eV × (0.255/2e+06) × 1956 Å³/(ħc = 1973.3 eV Å) = 0.0811 Mb, as 1 Å² is 100 Mb. The table's scale differs from the bands' by a constant, and on theirs that row is at 5.09 eV.

With the PAW file's arbitrary constant, the hole changes the energy by (-1147.565) − (-910.736) = -236.829 eV, and the lowest empty level is at 0.266 eV. So on the scale with that constant, which isn't the photon's energy, the transitions begin at -236.563 eV. This site stands for Mn1, Mn2, Mn4, Mn5.

A hole in Se1's 1s shell, on a 2×2×2 mesh, with a net moment of 75 μB before it. The net moment is held, since making a hole flips no spin. The settings with the hole are below, and then the last cycles without it and with it.

```
ENCUT = 450
LREAL = Auto
NBANDS = 334
ISMEAR = 0
SIGMA = 0.03
ISPIN = 2
LDAU = True
LDAUL = -1 2 -1 -1 -1
LDAUU = 0.0 1.6 0.0 0.0 0.0
METAGGA = R2SCAN
ICORELEVEL = 2
CLNT = 3
CLN = 1
CLL = 0
CLZ = 1
NELECT = 573.0
NUPDOWN = 75

       N       E                     dE             d eps       ncg     rms          rms(c)
DAV:  18    -0.910740717141E+03    0.56197E-03   -0.20051E-03 17340   0.217E-01    0.671E-02
DAV:  19    -0.910740708778E+03    0.83629E-05   -0.54521E-04 14100   0.132E-01
   1 F= -.91074071E+03 E0= -.91074071E+03  d E =-.572355E-12  mag=    75.0000
the core state eigenenergies are
  31-  1s -12570.6223  2s  -1624.6689  2p  -1432.5647  3s   -216.6952  3p   -155.3845
       3d    -53.6438

       N       E                     dE             d eps       ncg     rms          rms(c)
DAV:  17    -0.605233551485E+03    0.97416E-04   -0.18970E-04  9180   0.867E-02    0.507E-02
DAV:  18    -0.605233522717E+03    0.28767E-04   -0.23365E-04 10080   0.724E-02
   1 F= -.60523352E+03 E0= -.60523352E+03  d E =-.469013E-23  mag=    75.0000
```

The transitions use 1440 bands on a 3×3×2 mesh, and are amplified 6e+06 times. These are VASP's rows round the strongest, with the energy in eV on its own scale and ε₂ along xx, yy and zz, cut of the off-diagonal columns, which aren't used:

```
  12509.480877582135      0.209580941645      0.195036651611      0.205996927598
  12509.506671514187      0.189878563597      0.193559978512      0.208118220392
  12509.532465446240      0.156286338203      0.193834705896      0.202911563558
  12509.558259378293      0.135966665289      0.207021727165      0.206347853855
  12509.584053310346      0.142347729496      0.233236810376      0.231161973377
  12509.609847242398      0.161135472171      0.259377842402      0.270616729519
  12509.635641174451      0.169398304254      0.279719353281      0.294472371481
  12509.661435106504      0.163087579438      0.282495569970      0.276623550189
  12509.687229038556      0.155818522454      0.261601649757      0.241179755497
  12509.713022970609      0.153599209267      0.239820517747      0.228410400899
  12509.738816902662      0.148239515750      0.244830246772      0.231676324272
  12509.764610834714      0.133859337615      0.292364670080      0.222964136616
  12509.790404766767      0.119002909995      0.370392054941      0.203982763922
```

In the strongest row the mean of xx, yy and zz is 0.248, so before any further broadening σ = 12509.6 eV × (0.248/6e+06) × 1956 Å³/(ħc = 1973.3 eV Å) = 0.0512 Mb, as 1 Å² is 100 Mb. The table's scale differs from the bands' by a constant, and on theirs that row is at 6.09 eV.

With the PAW file's arbitrary constant, the hole changes the energy by (-605.234) − (-910.741) = 305.507 eV, and the lowest empty level is at 2.880 eV. So on the scale with that constant, which isn't the photon's energy, the transitions begin at 308.387 eV. This site stands for Se1, Se2.

A hole in Se3's 1s shell, on a 2×2×2 mesh, with a net moment of 75 μB before it. The net moment is held, since making a hole flips no spin. The settings with the hole are below, and then the last cycles without it and with it.

```
ENCUT = 450
LREAL = Auto
NBANDS = 334
ISMEAR = 0
SIGMA = 0.03
ISPIN = 2
LDAU = True
LDAUL = -1 2 -1 -1 -1
LDAUU = 0.0 1.6 0.0 0.0 0.0
METAGGA = R2SCAN
ICORELEVEL = 2
CLNT = 3
CLN = 1
CLL = 0
CLZ = 1
NELECT = 573.0
NUPDOWN = 75

       N       E                     dE             d eps       ncg     rms          rms(c)
DAV:  18    -0.910741496735E+03    0.55247E-03   -0.23092E-03 17310   0.222E-01    0.663E-02
DAV:  19    -0.910741506054E+03   -0.93191E-05   -0.61385E-04 14610   0.134E-01
   1 F= -.91074151E+03 E0= -.91074151E+03  d E =-.341152E-11  mag=    75.0000
the core state eigenenergies are
  31-  1s -12570.8156  2s  -1624.8663  2p  -1432.7613  3s   -216.9055  3p   -155.5953
       3d    -53.8555

       N       E                     dE             d eps       ncg     rms          rms(c)
DAV:  13    -0.605057722796E+03   -0.79071E-04   -0.29077E-03 16470   0.201E-01    0.852E-02
DAV:  14    -0.605057665302E+03    0.57494E-04   -0.23609E-04 10875   0.133E-01
   1 F= -.60505767E+03 E0= -.60505767E+03  d E =-.450974E-17  mag=    75.0000
```

The transitions use 1440 bands on a 3×3×2 mesh, and are amplified 6e+06 times. These are VASP's rows round the strongest, with the energy in eV on its own scale and ε₂ along xx, yy and zz, cut of the off-diagonal columns, which aren't used:

```
  12507.908429120975      0.070421087689      0.064214066085      0.060720457096
  12507.934236336512      0.038785314439      0.094343999516      0.049315700323
  12507.960043552048      0.027375333273      0.135628707838      0.045843827446
  12507.985850767584      0.043448213510      0.246940374785      0.052900576557
  12508.011657983121      0.089260660174      0.524504789887      0.072335382882
  12508.037465198657      0.133851528142      0.899246295527      0.093899111524
  12508.063272414192      0.135923185730      1.033971464457      0.098076605537
  12508.089079629730      0.105607490745      0.763956563229      0.082323144548
  12508.114886845266      0.080438159824      0.377854134331      0.066221799764
  12508.140694060803      0.072377293448      0.170977387750      0.065156680533
  12508.166501276339      0.080850698045      0.165386289350      0.089858569317
  12508.192308491874      0.102660376134      0.272613635205      0.147526401824
  12508.218115707412      0.134711070329      0.406973437329      0.233330503991
```

In the strongest row the mean of xx, yy and zz is 0.423, so before any further broadening σ = 12508.1 eV × (0.423/6e+06) × 1956 Å³/(ħc = 1973.3 eV Å) = 0.0873 Mb, as 1 Å² is 100 Mb. The table's scale differs from the bands' by a constant, and on theirs that row is at 4.52 eV.

With the PAW file's arbitrary constant, the hole changes the energy by (-605.058) − (-910.742) = 305.684 eV, and the lowest empty level is at 2.633 eV. So on the scale with that constant, which isn't the photon's energy, the transitions begin at 308.317 eV. This site stands for Se3.

A hole in Br1's 1s shell, on a 2×2×2 mesh, with a net moment of 75 μB before it. The net moment is held, since making a hole flips no spin. The settings with the hole are below, and then the last cycles without it and with it.

```
ENCUT = 450
LREAL = Auto
NBANDS = 334
ISMEAR = 0
SIGMA = 0.03
ISPIN = 2
LDAU = True
LDAUL = -1 2 -1 -1 -1
LDAUU = 0.0 1.6 0.0 0.0 0.0
METAGGA = R2SCAN
ICORELEVEL = 2
CLNT = 4
CLN = 1
CLL = 0
CLZ = 1
NELECT = 573.0
NUPDOWN = 75

       N       E                     dE             d eps       ncg     rms          rms(c)
DAV:  18    -0.910741339573E+03    0.55386E-03   -0.23026E-03 17325   0.219E-01    0.666E-02
DAV:  19    -0.910741352174E+03   -0.12600E-04   -0.60803E-04 14640   0.133E-01
   1 F= -.91074135E+03 E0= -.91074135E+03  d E =-.185872E-11  mag=    75.0000
the core state eigenenergies are
  40-  1s -13386.7479  2s  -1752.2633  2p  -1549.2706  3s   -242.4008  3p   -177.0501
       3d    -68.4675

       N       E                     dE             d eps       ncg     rms          rms(c)
DAV:  17    -0.617007063423E+03   -0.30872E-04   -0.13947E-03 14895   0.141E-01    0.561E-02
DAV:  18    -0.617007060413E+03    0.30099E-05   -0.26928E-04  9840   0.730E-02
   1 F= -.61700706E+03 E0= -.61700706E+03  d E =-.346231E-54  mag=    75.0000
```

The transitions use 1440 bands on a 3×3×2 mesh, and are amplified 7e+06 times. These are VASP's rows round the strongest, with the energy in eV on its own scale and ε₂ along xx, yy and zz, cut of the off-diagonal columns, which aren't used:

```
  13319.290920043593      0.004959749711      0.000000029220      0.006529281697
  13319.316680925809      0.011409788428      0.000000470866      0.014966156642
  13319.342441808025      0.019700323253      0.000005191605      0.024565220136
  13319.368202690241      0.041244944011      0.000034997218      0.045778222764
  13319.393963572456      0.115316077314      0.000144761030      0.121374719474
  13319.419724454672      0.258349280425      0.000372119164      0.272289672697
  13319.445485336888      0.381811227090      0.000606006969      0.405738653789
  13319.471246219104      0.371375672757      0.000644083010      0.396234091697
  13319.497007101319      0.261247189100      0.000473540059      0.275908642467
  13319.522767983535      0.174510574576      0.000302475831      0.175857978694
  13319.548528865751      0.142495410628      0.000349809606      0.134584314980
  13319.574289747967      0.112195005763      0.000780970818      0.101685667385
  13319.600050630183      0.066060004782      0.001709339574      0.056676278527
```

In the strongest row the mean of xx, yy and zz is 0.263, so before any further broadening σ = 13319.4 eV × (0.263/7e+06) × 1956 Å³/(ħc = 1973.3 eV Å) = 0.0495 Mb, as 1 Å² is 100 Mb. The table's scale differs from the bands' by a constant, and on theirs that row is at 3.09 eV.

With the PAW file's arbitrary constant, the hole changes the energy by (-617.007) − (-910.741) = 293.734 eV, and the lowest empty level is at 2.682 eV. So on the scale with that constant, which isn't the photon's energy, the transitions begin at 296.417 eV. This site stands for Br1, Br2, Br3, Br4, Br7, Br9.

A hole in Br5's 1s shell, on a 2×2×2 mesh, with a net moment of 75 μB before it. The net moment is held, since making a hole flips no spin. The settings with the hole are below, and then the last cycles without it and with it.

```
ENCUT = 450
LREAL = Auto
NBANDS = 334
ISMEAR = 0
SIGMA = 0.03
ISPIN = 2
LDAU = True
LDAUL = -1 2 -1 -1 -1
LDAUU = 0.0 1.6 0.0 0.0 0.0
METAGGA = R2SCAN
ICORELEVEL = 2
CLNT = 4
CLN = 1
CLL = 0
CLZ = 1
NELECT = 573.0
NUPDOWN = 75

       N       E                     dE             d eps       ncg     rms          rms(c)
DAV:  18    -0.910741666112E+03    0.56738E-03   -0.23062E-03 17325   0.224E-01    0.691E-02
DAV:  19    -0.910741674619E+03   -0.85074E-05   -0.58120E-04 14535   0.137E-01
   1 F= -.91074167E+03 E0= -.91074167E+03  d E =-.226980E-11  mag=    75.0000
the core state eigenenergies are
  40-  1s -13387.2021  2s  -1752.7165  2p  -1549.7239  3s   -242.8551  3p   -177.5045
       3d    -68.9217

       N       E                     dE             d eps       ncg     rms          rms(c)
DAV:  16    -0.616821104746E+03    0.81683E-04   -0.78461E-05  8565   0.830E-02    0.432E-02
DAV:  17    -0.616821081560E+03    0.23186E-04   -0.27403E-04 10830   0.753E-02
   1 F= -.61682108E+03 E0= -.61682108E+03  d E =-.162479E-11  mag=    75.0000
```

The transitions use 1440 bands on a 3×3×2 mesh, and are amplified 7e+06 times. These are VASP's rows round the strongest, with the energy in eV on its own scale and ε₂ along xx, yy and zz, cut of the off-diagonal columns, which aren't used:

```
  13319.811863435229      0.141210927055      0.060633490399      0.014586743225
  13319.837616974077      0.088017110814      0.036181601065      0.007640708302
  13319.863370512925      0.044451350655      0.033734219153      0.005668999512
  13319.889124051775      0.034829590507      0.099682847795      0.008432642349
  13319.914877590623      0.061040919606      0.273267082027      0.017113619615
  13319.940631129472      0.104759103471      0.469803750267      0.028978519012
  13319.966384668322      0.128618627860      0.506889013072      0.036326912841
  13319.992138207170      0.117574615601      0.382361518178      0.038277701562
  13320.017891746018      0.095022150370      0.268847660657      0.042982730834
  13320.043645284868      0.074956482158      0.217991888999      0.052394340387
  13320.069398823716      0.054148657441      0.158528789632      0.056490778488
  13320.095152362566      0.037056458401      0.081949385521      0.047585566505
  13320.120905901415      0.028343003942      0.030801995162      0.032963192684
```

In the strongest row the mean of xx, yy and zz is 0.224, so before any further broadening σ = 13320.0 eV × (0.224/7e+06) × 1956 Å³/(ħc = 1973.3 eV Å) = 0.0422 Mb, as 1 Å² is 100 Mb. The table's scale differs from the bands' by a constant, and on theirs that row is at 3.61 eV.

With the PAW file's arbitrary constant, the hole changes the energy by (-616.821) − (-910.742) = 293.921 eV, and the lowest empty level is at 2.679 eV. So on the scale with that constant, which isn't the photon's energy, the transitions begin at 296.600 eV. This site stands for Br5, Br6, Br8.

### KMnBr3, a competing phase

Within 0.02 Å its space group is Pnma, and its cell of 20 atoms has these vectors in Å, which fix x, y and z: a₁ = (0.0000, -4.0359, 0.0000); a₂ = (-9.2160, 0.0000, 0.0000); a₃ = (0.0000, 0.0000, -14.9902). Each atom's number in VASP's tables for this cell (a supercell has its own), its site and its fractional coordinates are:

(This output is printed above, under “Field gradients and hyperfine fields at the nuclei of K5Mn5Se3Br9, polymorph F1”.)

(This table is printed above, under “Field gradients and hyperfine fields at the nuclei of K5Mn5Se3Br9, polymorph F1”.)

Its holes are made in a supercell of 60 atoms, in which a hole's images lie at least 10.1 Å away. The electron leaves the cell, whose charge a uniform background cancels.

With this electronic permittivity, from r²SCAN for independent particles, the images' energy is 0.461 eV.

(This output is printed above, under “Core-level photoemission of K5Mn5Se3Br9, polymorph F1”.)

A hole in K1's 1s shell, on a 2×2×1 mesh, with a net moment of 60 μB before it. The net moment is held, since making a hole flips no spin. The settings with the hole are below, and then the last cycles without it and with it.

```
ENCUT = 450
LREAL = Auto
NBANDS = 298
ISMEAR = 0
SIGMA = 0.03
ISPIN = 2
LDAU = True
LDAUL = -1 -1 2 -1
LDAUU = 0.0 0.0 1.6 0.0
NELECT = 518.0
METAGGA = R2SCAN
ICORELEVEL = 2
CLNT = 1
CLN = 1
CLL = 0
CLZ = 1
NUPDOWN = 60

       N       E                     dE             d eps       ncg     rms          rms(c)
DAV:  21    -0.836437950102E+03   -0.14499E-03   -0.27133E-04  4755   0.987E-02    0.176E-02
DAV:  22    -0.836437974510E+03   -0.24408E-04   -0.98816E-05  3675   0.752E-02
   1 F= -.83643797E+03 E0= -.83643797E+03  d E =-.255124E-16  mag=    59.9997
the core state eigenenergies are
   1-  1s  -3553.6627  2s   -358.1676  2p   -285.1215

       N       E                     dE             d eps       ncg     rms          rms(c)
DAV:  18    -0.853359681667E+03   -0.27263E-03   -0.25853E-03  7980   0.488E-01    0.196E-01
DAV:  19    -0.853359722809E+03   -0.41142E-04   -0.13076E-04  4320   0.862E-02
   1 F= -.85335972E+03 E0= -.85335972E+03  d E =-.385032E-29  mag=    60.0000
```

The transitions use 1260 bands on a 3×3×2 mesh, and are amplified 500000 times. These are VASP's rows round the strongest, with the energy in eV on its own scale and ε₂ along xx, yy and zz, cut of the off-diagonal columns, which aren't used:

```
   3530.203986405681      0.009656464045      0.381947091203      0.057477881658
   3530.231558833265      0.005816046338      0.226450147207      0.046599603993
   3530.259131260850      0.008506977301      0.285854490325      0.040435484096
   3530.286703688434      0.019684709983      0.605889232101      0.044876296838
   3530.314276116019      0.034138573121      0.964463421799      0.054166307197
   3530.341848543603      0.039686180389      1.195398306770      0.051171525670
   3530.369420971188      0.036248289871      1.331561636661      0.035856665220
   3530.396993398772      0.041615508670      1.276389039336      0.023393545928
   3530.424565826357      0.056203900793      0.967790866533      0.018380788101
   3530.452138253941      0.056749263576      0.575176121626      0.015848653465
   3530.479710681526      0.043728236627      0.263971051072      0.018751626718
   3530.507283109111      0.046912177994      0.114887006492      0.042203841643
   3530.534855536695      0.071300569832      0.102043329036      0.096545944304
```

In the strongest row the mean of xx, yy and zz is 0.468, so before any further broadening σ = 3530.4 eV × (0.468/500000) × 1673 Å³/(ħc = 1973.3 eV Å) = 0.28 Mb, as 1 Å² is 100 Mb. The table's scale differs from the bands' by a constant, and on theirs that row is at 6.16 eV.

With the PAW file's arbitrary constant, the hole changes the energy by (-853.360) − (-836.438) = -16.922 eV, and the lowest empty level is at 3.628 eV. So on the scale with that constant, which isn't the photon's energy, the transitions begin at -13.294 eV. This site stands for K1.

A hole in Mn1's 1s shell, on a 2×2×1 mesh, with a net moment of 60 μB before it. The atom's own moment goes from 4.52 to 4.04 μB. The net moment is held, since making a hole flips no spin. The settings with the hole are below, and then the last cycles without it and with it.

```
ENCUT = 450
LREAL = Auto
NBANDS = 297
ISMEAR = 0
SIGMA = 0.1
ISPIN = 2
LDAU = True
LDAUL = -1 2 2 -1
LDAUU = 0.0 1.6 1.6 0.0
METAGGA = R2SCAN
ICORELEVEL = 2
CLNT = 2
CLN = 1
CLL = 0
CLZ = 1
NELECT = 516.0
NUPDOWN = 60

       N       E                     dE             d eps       ncg     rms          rms(c)
DAV:  18    -0.833935306405E+03    0.22582E-03   -0.19262E-04  3990   0.783E-02    0.309E-02
DAV:  19    -0.833935280548E+03    0.25857E-04   -0.54442E-05  3510   0.798E-02
   1 F= -.83393528E+03 E0= -.83393528E+03  d E =-.911648E-25  mag=    60.0000
the core state eigenenergies are
  13-  1s  -6473.7080  2s   -752.2328  2p   -639.3802

       N       E                     dE             d eps       ncg     rms          rms(c)
DAV:  24    -0.107067588348E+04   -0.10434E-03   -0.24801E-04  4365   0.112E-01    0.564E-02
DAV:  25    -0.107067587700E+04    0.64744E-05   -0.10936E-04  3345   0.652E-02
   1 F= -.10706759E+04 E0= -.10706758E+04  d E =-.126431E-03  mag=    60.0000
```

The transitions use 1260 bands on a 3×3×2 mesh, and are amplified 2e+06 times. These are VASP's rows round the strongest, with the energy in eV on its own scale and ε₂ along xx, yy and zz, cut of the off-diagonal columns, which aren't used:

```
   6428.623034808867      0.064202212546      0.022891155267      0.030681302883
   6428.649931442354      0.086550951330      0.021939248026      0.033979056747
   6428.676828075840      0.166609989780      0.025975363365      0.059117454648
   6428.703724709327      0.400262692795      0.026632409468      0.127387347587
   6428.730621342813      0.775163914396      0.019858865696      0.230657228225
   6428.757517976300      1.110583426104      0.013688247686      0.320172093600
   6428.784414609786      1.172866864928      0.014153849522      0.334136279614
   6428.811311243273      0.901060020636      0.019970954104      0.253281707321
   6428.838207876759      0.532512303871      0.026966572779      0.142598063507
   6428.865104510246      0.298100861872      0.031088607460      0.074806037885
   6428.892001143732      0.222955943102      0.035169955234      0.063533887699
   6428.918897777219      0.247823672238      0.043786753609      0.088671959185
   6428.945794410705      0.269872029264      0.057343008750      0.115938164867
```

In the strongest row the mean of xx, yy and zz is 0.507, so before any further broadening σ = 6428.8 eV × (0.507/2e+06) × 1673 Å³/(ħc = 1973.3 eV Å) = 0.138 Mb, as 1 Å² is 100 Mb. The table's scale differs from the bands' by a constant, and on theirs that row is at 5.95 eV.

With the PAW file's arbitrary constant, the hole changes the energy by (-1070.676) − (-833.935) = -236.741 eV, and the lowest empty level is at 0.233 eV. So on the scale with that constant, which isn't the photon's energy, the transitions begin at -236.508 eV. This site stands for Mn1.

A hole in Br1's 1s shell, on a 2×2×1 mesh, with a net moment of 60 μB before it. The net moment is held, since making a hole flips no spin. The settings with the hole are below, and then the last cycles without it and with it.

```
ENCUT = 450
LREAL = Auto
NBANDS = 297
ISMEAR = 0
SIGMA = 0.03
ISPIN = 2
LDAU = True
LDAUL = -1 2 -1 -1
LDAUU = 0.0 1.6 0.0 0.0
METAGGA = R2SCAN
ICORELEVEL = 2
CLNT = 3
CLN = 1
CLL = 0
CLZ = 1
NELECT = 516.0
NUPDOWN = 60

       N       E                     dE             d eps       ncg     rms          rms(c)
DAV:  18    -0.833940862443E+03    0.25056E-03   -0.17840E-04  3900   0.822E-02    0.276E-02
DAV:  19    -0.833940870026E+03   -0.75829E-05   -0.55818E-05  3480   0.779E-02
   1 F= -.83394087E+03 E0= -.83394087E+03  d E =-.619291E-19  mag=    60.0000
the core state eigenenergies are
  25-  1s -13386.0678  2s  -1751.5847  2p  -1548.5917  3s   -241.7259  3p   -176.3753
       3d    -67.7929

       N       E                     dE             d eps       ncg     rms          rms(c)
DAV:  15    -0.540930794042E+03   -0.12080E-05   -0.73338E-04  6150   0.114E-01    0.494E-02
DAV:  16    -0.540930781500E+03    0.12543E-04   -0.93848E-05  3720   0.685E-02
   1 F= -.54093078E+03 E0= -.54093078E+03  d E =-.109850E-14  mag=    60.0000
```

The transitions use 1260 bands on a 3×3×2 mesh, and are amplified 7e+06 times. These are VASP's rows round the strongest, with the energy in eV on its own scale and ε₂ along xx, yy and zz, cut of the off-diagonal columns, which aren't used:

```
  13323.960595954524      0.116923862646      0.309562640580      0.288678270808
  13323.986357961641      0.134249353190      0.315774639745      0.280974678505
  13324.012119968758      0.144222118932      0.315751013077      0.274356147861
  13324.037881975875      0.146122248781      0.315037938735      0.275388740450
  13324.063643982992      0.143033938234      0.336385798456      0.290620001059
  13324.089405990109      0.134011774870      0.372210558014      0.310543462873
  13324.115167997226      0.125429679480      0.385996662388      0.311359585952
  13324.140930004343      0.126143866155      0.364940730055      0.286677789417
  13324.166692011462      0.135472376303      0.324353747219      0.258689613005
  13324.192454018579      0.145265407300      0.283065369626      0.247040994265
  13324.218216025696      0.148342297292      0.252656845562      0.250041040138
  13324.243978032813      0.149308423005      0.239879127598      0.266955286048
  13324.269740039930      0.155213935512      0.240399025139      0.292270478500
```

In the strongest row the mean of xx, yy and zz is 0.274, so before any further broadening σ = 13324.1 eV × (0.274/7e+06) × 1673 Å³/(ħc = 1973.3 eV Å) = 0.0443 Mb, as 1 Å² is 100 Mb. The table's scale differs from the bands' by a constant, and on theirs that row is at 7.76 eV.

With the PAW file's arbitrary constant, the hole changes the energy by (-540.931) − (-833.941) = 293.010 eV, and the lowest empty level is at 3.301 eV. So on the scale with that constant, which isn't the photon's energy, the transitions begin at 296.311 eV. This site stands for Br1.

A hole in Br2's 1s shell, on a 2×2×1 mesh, with a net moment of 60 μB before it. The net moment is held, since making a hole flips no spin. The settings with the hole are below, and then the last cycles without it and with it.

```
ENCUT = 450
LREAL = Auto
NBANDS = 297
ISMEAR = 0
SIGMA = 0.03
ISPIN = 2
LDAU = True
LDAUL = -1 2 -1 -1
LDAUU = 0.0 1.6 0.0 0.0
METAGGA = R2SCAN
ICORELEVEL = 2
CLNT = 3
CLN = 1
CLL = 0
CLZ = 1
NELECT = 516.0
NUPDOWN = 60

       N       E                     dE             d eps       ncg     rms          rms(c)
DAV:  18    -0.833941133625E+03    0.25959E-03   -0.19110E-04  3960   0.813E-02    0.282E-02
DAV:  19    -0.833941142129E+03   -0.85036E-05   -0.55249E-05  3480   0.807E-02
   1 F= -.83394114E+03 E0= -.83394114E+03  d E =-.268192E-22  mag=    60.0000
the core state eigenenergies are
  25-  1s -13386.4002  2s  -1751.9166  2p  -1548.9236  3s   -242.0593  3p   -176.7088
       3d    -68.1263

       N       E                     dE             d eps       ncg     rms          rms(c)
DAV:  15    -0.540696818644E+03   -0.21400E-03   -0.37948E-03  7275   0.261E-01    0.988E-02
DAV:  16    -0.540696816871E+03    0.17728E-05   -0.35529E-04  5310   0.118E-01
   1 F= -.54069682E+03 E0= -.54069682E+03  d E =-.186086E-14  mag=    60.0000
```

The transitions use 1260 bands on a 3×3×2 mesh, and are amplified 7e+06 times. These are VASP's rows round the strongest, with the energy in eV on its own scale and ε₂ along xx, yy and zz, cut of the off-diagonal columns, which aren't used:

```
  13320.073018160429      0.027357501671      0.045565138981      0.006138089495
  13320.098775246342      0.023821707586      0.026066157488      0.008639742399
  13320.124532332258      0.046442623725      0.034807440037      0.024910892061
  13320.150289418174      0.110230836271      0.084553605224      0.065124406579
  13320.176046504090      0.213821098021      0.182258381562      0.125824660034
  13320.201803590004      0.306745065035      0.333907399530      0.176735967900
  13320.227560675919      0.317643648870      0.506303896173      0.179414217487
  13320.253317761835      0.236306819902      0.607696122679      0.130612657755
  13320.279074847749      0.127424247213      0.564959065803      0.068258910400
  13320.304831933665      0.053093681017      0.391573106011      0.026341925212
  13320.330589019581      0.031347837811      0.192803007862      0.010965407430
  13320.356346105496      0.054706235157      0.074891324398      0.013665456825
  13320.382103191410      0.102585951356      0.043072931544      0.024285412527
```

In the strongest row the mean of xx, yy and zz is 0.334, so before any further broadening σ = 13320.2 eV × (0.334/7e+06) × 1673 Å³/(ħc = 1973.3 eV Å) = 0.0539 Mb, as 1 Å² is 100 Mb. The table's scale differs from the bands' by a constant, and on theirs that row is at 3.87 eV.

With the PAW file's arbitrary constant, the hole changes the energy by (-540.697) − (-833.941) = 293.244 eV, and the lowest empty level is at 3.067 eV. So on the scale with that constant, which isn't the photon's energy, the transitions begin at 296.311 eV. This site stands for Br2, Br3.

### MnSe, a competing phase

Within 0.02 Å its space group is Fm-3m, and its cell of 2 atoms has these vectors in Å, which fix x, y and z: a₁ = (0.0000, 2.7274, 2.7274); a₂ = (2.7274, 0.0000, 2.7274); a₃ = (2.7274, 2.7274, 0.0000). Each atom's number in VASP's tables for this cell (a supercell has its own), its site and its fractional coordinates are:

```
  1 Mn1   0.00000 0.00000 0.00000
  2 Se1   0.50000 0.50000 0.50000
```

| Site | Atoms in the cell | Neighbours (within 1.2 times either atom's nearest, as they are or scaled by covalent radii, with no atom but hydrogen between; a cation among anions lists only those) |
| --- | --- | --- |
| Mn1 | 1 | 6 Se at 2.73 Å |
| Se1 | 1 | 6 Mn at 2.73 Å |

Its holes are made in a supercell of 26 atoms, in which a hole's images lie at least 8.6 Å away. It has no gap, so the electron stays in the cell, at the Fermi level.

A hole in Mn1's 1s shell, on a 4×4×4 mesh, with a net moment of 65 μB before it. The atom's own moment goes from 4.52 to 3.57 μB. The settings with the hole are below, and then the last cycles without it and with it.

```
ENCUT = 450
LREAL = Auto
NBANDS = 169
ISMEAR = 0
SIGMA = 0.1
ISPIN = 2
NELECT = 250.0
METAGGA = R2SCAN
ICORELEVEL = 2
CLNT = 1
CLN = 1
CLL = 0
CLZ = 1

       N       E                     dE             d eps       ncg     rms          rms(c)
DAV:  17    -0.402662105373E+03   -0.38379E-04   -0.33302E-05  9045   0.831E-02    0.212E-02
DAV:  18    -0.402662086909E+03    0.18465E-04   -0.20395E-05  6165   0.335E-02
   1 F= -.40266209E+03 E0= -.40265774E+03  d E =-.870119E-02  mag=    64.8845
the core state eigenenergies are
   1-  1s  -6470.1340  2s   -748.7011  2p   -635.8467

       N       E                     dE             d eps       ncg     rms          rms(c)
DAV:  29    -0.639175986825E+03   -0.27523E-04   -0.18387E-04  8595   0.431E-02    0.111E-01
DAV:  30    -0.639175963246E+03    0.23578E-04   -0.73020E-05  7575   0.492E-02
   1 F= -.63917596E+03 E0= -.63913734E+03  d E =-.772516E-01  mag=    63.3278
```

The transitions use 480 bands on a 5×5×5 mesh, and are amplified 2e+06 times. These are VASP's rows round the strongest, with the energy in eV on its own scale and ε₂ along xx, yy and zz, cut of the off-diagonal columns, which aren't used:

```
   6439.447192625399      0.534444693100      0.534444693100      0.534444693100
   6439.473906533434      0.602920907103      0.602920907103      0.602920907103
   6439.500620441469      0.644726254233      0.644726254233      0.644726254233
   6439.527334349504      0.668285053861      0.668285053861      0.668285053861
   6439.554048257538      0.711421705524      0.711421705524      0.711421705524
   6439.580762165572      0.806721798477      0.806721798477      0.806721798477
   6439.607476073607      0.892987014937      0.892987014937      0.892987014937
   6439.634189981642      0.868453850699      0.868453850699      0.868453850699
   6439.660903889677      0.754414150806      0.754414150806      0.754414150806
   6439.687617797711      0.642491788765      0.642491788765      0.642491788765
   6439.714331705746      0.594061031713      0.594061031713      0.594061031713
   6439.741045613780      0.590047503045      0.590047503045      0.590047503045
   6439.767759521815      0.562567978867      0.562567978867      0.562567978867
```

In the strongest row the mean of xx, yy and zz is 0.893, so before any further broadening σ = 6439.6 eV × (0.893/2e+06) × 528 Å³/(ħc = 1973.3 eV Å) = 0.0769 Mb, as 1 Å² is 100 Mb. The table's scale differs from the bands' by a constant, and on theirs that row is at 16.78 eV.

With the PAW file's arbitrary constant, the hole changes the energy by (-639.137) − (-402.658) = -236.480 eV, and the lowest empty level is at 5.431 eV, with the Fermi level at 5.434. So on the scale with that constant, which isn't the photon's energy, the transitions begin at -236.483 eV. This site stands for Mn1.

A hole in Se1's 1s shell, on a 4×4×4 mesh, with a net moment of 65 μB before it. The settings with the hole are below, and then the last cycles without it and with it.

```
ENCUT = 450
LREAL = Auto
NBANDS = 168
ISMEAR = 0
SIGMA = 0.1
ISPIN = 2
METAGGA = R2SCAN
ICORELEVEL = 2
CLNT = 2
CLN = 1
CLL = 0
CLZ = 1
NELECT = 248.0

       N       E                     dE             d eps       ncg     rms          rms(c)
DAV:  16    -0.401050099334E+03   -0.97065E-04   -0.11800E-04 10035   0.280E-02    0.412E-02
DAV:  17    -0.401050123185E+03   -0.23851E-04   -0.36745E-05  7950   0.257E-02
   1 F= -.40105012E+03 E0= -.40104578E+03  d E =-.867757E-02  mag=    64.8852
the core state eigenenergies are
  14-  1s -12567.1529  2s  -1621.2028  2p  -1429.0979  3s   -213.2456  3p   -151.9356
       3d    -50.1955

       N       E                     dE             d eps       ncg     rms          rms(c)
DAV:  11    -0.935798951746E+02   -0.50908E-04   -0.44154E-05  8565   0.169E-02    0.184E-02
DAV:  12    -0.935799035154E+02   -0.83408E-05   -0.17789E-05  6960   0.111E-02
   1 F= -.93579904E+02 E0= -.93572023E+02  d E =-.157615E-01  mag=    64.0902
```

The transitions use 480 bands on a 5×5×5 mesh, and are amplified 6e+06 times. These are VASP's rows round the strongest, with the energy in eV on its own scale and ε₂ along xx, yy and zz, cut of the off-diagonal columns, which aren't used:

```
  12514.785813505910      0.806376340577      0.806376340577      0.806376340577
  12514.810877544782      0.744998390442      0.744998390442      0.744998390442
  12514.835941583653      0.690867556049      0.690867556049      0.690867556049
  12514.861005622522      0.719459630951      0.719459630951      0.719459630951
  12514.886069661394      0.865535370277      0.865535370277      0.865535370277
  12514.911133700263      1.056874042979      1.056874042979      1.056874042979
  12514.936197739135      1.137717673528      1.137717673528      1.137717673528
  12514.961261778004      1.066211980422      1.066211980422      1.066211980422
  12514.986325816875      0.911977489606      0.911977489606      0.911977489606
  12515.011389855747      0.729768913387      0.729768913387      0.729768913387
  12515.036453894616      0.567605416329      0.567605416329      0.567605416329
  12515.061517933487      0.477480617339      0.477480617339      0.477480617339
  12515.086581972357      0.482215496097      0.482215496097      0.482215496097
```

In the strongest row the mean of xx, yy and zz is 1.14, so before any further broadening σ = 12514.9 eV × (1.14/6e+06) × 528 Å³/(ħc = 1973.3 eV Å) = 0.0634 Mb, as 1 Å² is 100 Mb. The table's scale differs from the bands' by a constant, and on theirs that row is at 11.39 eV.

With the PAW file's arbitrary constant, the hole changes the energy by (-93.572) − (-401.046) = 307.474 eV, and the lowest empty level is at 6.080 eV, with the Fermi level at 6.022. So on the scale with that constant, which isn't the photon's energy, the transitions begin at 307.531 eV. This site stands for Se1.

### KBr, a competing phase

Within 0.02 Å its space group is Fm-3m, and its cell of 2 atoms has these vectors in Å, which fix x, y and z: a₁ = (0.0000, 3.2697, 3.2697); a₂ = (3.2697, 0.0000, 3.2697); a₃ = (3.2697, 3.2697, 0.0000). Each atom's number in VASP's tables for this cell (a supercell has its own), its site and its fractional coordinates are:

```
  1 K1    0.00000 0.00000 0.00000
  2 Br1   0.50000 0.50000 0.50000
```

| Site | Atoms in the cell | Neighbours (within 1.2 times either atom's nearest, as they are or scaled by covalent radii, with no atom but hydrogen between; a cation among anions lists only those) |
| --- | --- | --- |
| K1 | 1 | 6 Br at 3.27 Å |
| Br1 | 1 | 6 K at 3.27 Å |

Its holes are made in a supercell of 26 atoms, in which a hole's images lie at least 10.3 Å away. The electron leaves the cell, whose charge a uniform background cancels.

With this electronic permittivity, from r²SCAN for independent particles, the images' energy is 0.800 eV.

(This output is printed above, under “Core-level photoemission of K5Mn5Se3Br9, polymorph F1”.)

A hole in K1's 1s shell, on a 2×2×2 mesh. The settings with the hole are below, and then the last cycles without it and with it.

```
ENCUT = 450
LREAL = Auto
NBANDS = 100
ISMEAR = 0
SIGMA = 0.03
NELECT = 184.0
METAGGA = R2SCAN
ICORELEVEL = 2
CLNT = 1
CLN = 1
CLL = 0
CLZ = 1

       N       E                     dE             d eps       ncg     rms          rms(c)
DAV:   6    -0.303926134764E+03   -0.42630E-04   -0.24376E-04  1072   0.661E-02    0.465E-02
DAV:   7    -0.303926159412E+03   -0.24648E-04   -0.19550E-04   784   0.523E-02
   1 F= -.30392616E+03 E0= -.30392616E+03  d E =-.133199E-22
the core state eigenenergies are
   1-  1s  -3555.7022  2s   -360.2197  2p   -287.1724

       N       E                     dE             d eps       ncg     rms          rms(c)
DAV:  14    -0.318891816575E+03   -0.35175E-04   -0.78391E-05   804   0.338E-02    0.986E-02
DAV:  15    -0.318891812101E+03    0.44744E-05   -0.11133E-05   528   0.169E-02
   1 F= -.31889181E+03 E0= -.31889181E+03  d E =-.639298E-40
```

The transitions use 608 bands on a 3×3×3 mesh, and are amplified 500000 times. These are VASP's rows round the strongest, with the energy in eV on its own scale and ε₂ along xx, yy and zz, cut of the off-diagonal columns, which aren't used:

```
   3530.580757242387      0.333646506158      0.333646506158      0.333646506158
   3530.605460544301      0.356181405527      0.356181405527      0.356181405527
   3530.630163846216      0.435877542164      0.435877542164      0.435877542164
   3530.654867148131      0.618117717251      0.618117717251      0.618117717251
   3530.679570450046      0.925677865830      0.925677865830      0.925677865830
   3530.704273751960      1.226849746959      1.226849746959      1.226849746959
   3530.728977053875      1.328115964928      1.328115964928      1.328115964928
   3530.753680355790      1.236428625156      1.236428625156      1.236428625156
   3530.778383657704      1.112146954911      1.112146954911      1.112146954911
   3530.803086959619      1.000343979016      1.000343979016      1.000343979016
   3530.827790261533      0.885076159992      0.885076159992      0.885076159992
   3530.852493563448      0.829151750653      0.829151750653      0.829151750653
   3530.877196865363      0.836907009382      0.836907009382      0.836907009382
```

In the strongest row the mean of xx, yy and zz is 1.33, so before any further broadening σ = 3530.7 eV × (1.33/500000) × 909 Å³/(ħc = 1973.3 eV Å) = 0.432 Mb, as 1 Å² is 100 Mb. The table's scale differs from the bands' by a constant, and on theirs that row is at 6.52 eV.

With the PAW file's arbitrary constant, the hole changes the energy by (-318.892) − (-303.926) = -14.966 eV, and the lowest empty level is at 1.905 eV. So on the scale with that constant, which isn't the photon's energy, the transitions begin at -13.060 eV. This site stands for K1.

A hole in Br1's 1s shell, on a 2×2×2 mesh. The settings with the hole are below, and then the last cycles without it and with it.

```
ENCUT = 450
LREAL = Auto
NBANDS = 99
ISMEAR = 0
SIGMA = 0.03
METAGGA = R2SCAN
ICORELEVEL = 2
CLNT = 2
CLN = 1
CLL = 0
CLZ = 1
NELECT = 182.0

       N       E                     dE             d eps       ncg     rms          rms(c)
DAV:   5    -0.301422809774E+03   -0.42327E-03   -0.17955E-04   700   0.467E-02    0.178E-02
DAV:   6    -0.301422799477E+03    0.10297E-04   -0.10719E-05   520   0.117E-02
   1 F= -.30142280E+03 E0= -.30142280E+03  d E =-.341613E-18
the core state eigenenergies are
  14-  1s -13388.2444  2s  -1753.7558  2p  -1550.7638  3s   -243.8809  3p   -178.5298
       3d    -69.9464

       N       E                     dE             d eps       ncg     rms          rms(c)
DAV:  14    -0.620017274351E+01   -0.34514E-04   -0.58707E-05   616   0.250E-02    0.149E-02
DAV:  15    -0.620018668887E+01   -0.13945E-04   -0.23961E-05   576   0.139E-02
   1 F= -.62001867E+01 E0= -.62001867E+01  d E =-.356728E-20
```

The transitions use 608 bands on a 3×3×3 mesh, and are amplified 7e+06 times. These are VASP's rows round the strongest, with the energy in eV on its own scale and ε₂ along xx, yy and zz, cut of the off-diagonal columns, which aren't used:

```
  13320.111879232163      0.638182934047      0.638182934047      0.638182934047
  13320.136269902909      0.527222771364      0.527222771364      0.527222771364
  13320.160660573652      0.545519636721      0.545519636721      0.545519636721
  13320.185051244396      0.691667184259      0.691667184259      0.691667184259
  13320.209441915142      0.890651838434      0.890651838434      0.890651838434
  13320.233832585885      1.066732555034      1.066732555034      1.066732555034
  13320.258223256631      1.104475353341      1.104475353341      1.104475353341
  13320.282613927375      0.970507435150      0.970507435150      0.970507435150
  13320.307004598119      0.832898604032      0.832898604032      0.832898604032
  13320.331395268864      0.879761408112      0.879761408112      0.879761408112
  13320.355785939608      1.039182409977      1.039182409977      1.039182409977
  13320.380176610353      1.034250642485      1.034250642485      1.034250642485
  13320.404567281097      0.790736652640      0.790736652640      0.790736652640
```

In the strongest row the mean of xx, yy and zz is 1.1, so before any further broadening σ = 13320.3 eV × (1.1/7e+06) × 909 Å³/(ħc = 1973.3 eV Å) = 0.0968 Mb, as 1 Å² is 100 Mb. The table's scale differs from the bands' by a constant, and on theirs that row is at 3.90 eV.

With the PAW file's arbitrary constant, the hole changes the energy by (-6.200) − (-301.423) = 295.223 eV, and the lowest empty level is at 1.782 eV. So on the scale with that constant, which isn't the photon's energy, the transitions begin at 297.004 eV. This site stands for Br1.

### The spectra

Each is the mean over directions and sites, broadened by a Gaussian of 0.7 eV and a Lorentzian of 0.4 eV. Energies are counted from where the reference's curve first reaches half its greatest height. Two crystals' maxima need not be the same features. So the reference's whole curve is moved, in steps of 0.01 eV up to 4 either way, and scaled, until it fits the other best by least squares, leaving out the last 4 eV. The misfit is the root mean square of what is left, as a share of the curve's own, and the shift is given only where that is under 15%. Transitions are kept up to 20 eV above the lowest empty level, or until bands run out, so an edge with weak low states ends soon after its main peak. A charged cell's images would raise a tightly bound final state by their energy and lower a free one by as much, so they aren't corrected for. The error bar is the largest of the difference between two crystals' image energies, the fit's own uncertainty, taken as half the range of shifts whose misfit is within a tenth of the best, and the spectra's step of 0.05 eV. In F1-1 these sites' edges stand in for their element's other sites: K4 and K5 (of 5 sites); Mn3 and Mn5 (of 5 sites); Se1 and Se3 (of 3 sites); Br1 and Br5 (of 9 sites).

#### K

The curves' zero, the half height of KMnBr3's, lies at -11.23 eV on the scale with the file's constant. The cross-sections are in Mb per atom.

| Energy (eV) | K5Mn5Se3Br9 (F1) | KMnBr3 | KBr |
| --- | --- | --- | --- |
| -5.25 | 0.000315 | 0.000218 | 0.000318 |
| -5.00 | 0.000403 | 0.000298 | 0.000373 |
| -4.75 | 0.000495 | 0.000383 | 0.000425 |
| -4.50 | 0.000604 | 0.000475 | 0.000486 |
| -4.25 | 0.00073 | 0.000581 | 0.000559 |
| -4.00 | 0.000881 | 0.000702 | 0.000651 |
| -3.75 | 0.00107 | 0.000845 | 0.000757 |
| -3.50 | 0.00131 | 0.00102 | 0.000879 |
| -3.25 | 0.00164 | 0.00123 | 0.00107 |
| -3.00 | 0.00216 | 0.00149 | 0.00137 |
| -2.75 | 0.00309 | 0.00184 | 0.00169 |
| -2.50 | 0.00488 | 0.00234 | 0.00208 |
| -2.25 | 0.00814 | 0.00313 | 0.00259 |
| -2.00 | 0.013 | 0.00442 | 0.00332 |
| -1.75 | 0.0184 | 0.0064 | 0.00441 |
| -1.50 | 0.0223 | 0.00902 | 0.00609 |
| -1.25 | 0.0239 | 0.0121 | 0.00882 |
| -1.00 | 0.0249 | 0.016 | 0.0141 |
| -0.75 | 0.028 | 0.0216 | 0.0256 |
| -0.50 | 0.0347 | 0.0295 | 0.0473 |
| -0.25 | 0.0457 | 0.0409 | 0.0767 |
| +0.00 | 0.0596 | 0.0577 | 0.102 |
| +0.25 | 0.0731 | 0.0784 | 0.107 |
| +0.50 | 0.0825 | 0.0951 | 0.0908 |
| +0.75 | 0.0865 | 0.102 | 0.067 |
| +1.00 | 0.0861 | 0.102 | 0.0494 |
| +1.25 | 0.0837 | 0.101 | 0.0422 |
| +1.50 | 0.0814 | 0.1 | 0.0428 |
| +1.75 | 0.0797 | 0.101 | 0.0474 |
| +2.00 | 0.0787 | 0.102 | 0.0561 |
| +2.25 | 0.0785 | 0.105 | 0.0744 |
| +2.50 | 0.0793 | 0.107 | 0.106 |
| +2.75 | 0.081 | 0.108 | 0.138 |
| +3.00 | 0.0829 | 0.104 | 0.146 |
| +3.25 | 0.0841 | 0.0967 | 0.13 |
| +3.50 | 0.0844 | 0.0876 | 0.106 |
| +3.75 | 0.0839 | 0.0791 | 0.0857 |
| +4.00 | 0.0826 | 0.0723 | 0.0703 |
| +4.25 | 0.0812 | 0.0672 | 0.062 |
| +4.50 | 0.0802 | 0.0631 | 0.0604 |
| +4.75 | 0.0799 | 0.0595 | 0.0609 |
| +5.00 | 0.0801 | 0.0563 | 0.0608 |
| +5.25 | 0.0808 | 0.0541 | 0.065 |
| +5.50 | 0.0818 | 0.0536 | 0.0786 |
| +5.75 | 0.0819 | 0.0544 | 0.0951 |
| +6.00 | 0.0798 | 0.0556 | 0.101 |
| +6.25 | 0.0751 | 0.0559 | 0.0918 |
| +6.50 | 0.0683 | 0.0554 | 0.0748 |
| +6.75 | 0.061 | 0.0545 | 0.0574 |
| +7.00 | 0.0548 | 0.0531 | 0.0441 |
| +7.25 | 0.0502 | 0.0514 | 0.0374 |
| +7.50 | 0.047 | 0.0504 | 0.0383 |
| +7.75 | 0.0447 | 0.0502 | 0.0462 |
| +8.00 | 0.0433 | 0.0504 | 0.0565 |
| +8.25 | 0.0427 | 0.0503 | 0.0618 |
| +8.50 | 0.0429 | 0.0501 | 0.06 |
| +8.75 | 0.044 | 0.0499 | 0.0557 |
| +9.00 | 0.0459 | 0.0501 | 0.0521 |
| +9.25 | 0.0482 | 0.0505 | 0.0489 |
| +9.50 | 0.0501 | 0.0508 | 0.0457 |
| +9.75 | 0.0511 | 0.0508 | 0.0432 |
| +10.00 | 0.0514 | 0.0505 | 0.041 |
| +10.25 | 0.051 | 0.0503 | 0.0381 |
| +10.50 | 0.0504 | 0.0503 | 0.0353 |
| +10.75 | 0.0499 | 0.0503 | 0.0344 |
| +11.00 | 0.0494 | 0.0504 | 0.0364 |
| +11.25 | 0.0489 | 0.0511 | 0.0411 |
| +11.50 | 0.0486 | 0.0525 | 0.0457 |
| +11.75 | 0.0488 | 0.0545 | 0.0456 |
| +12.00 | 0.05 | 0.0566 | 0.0404 |
| +12.25 | 0.052 | 0.0591 | 0.0339 |
| +12.50 | 0.0544 | 0.0622 | 0.03 |
| +12.75 | 0.0566 | 0.0657 | 0.0307 |
| +13.00 | 0.0584 | 0.0683 | 0.0351 |
| +13.25 | 0.0599 | 0.0692 | 0.0411 |
| +13.50 | 0.061 | 0.0686 | 0.0465 |
| +13.75 | 0.062 | 0.0672 | 0.0512 |
| +14.00 | 0.0628 | 0.0657 | 0.0563 |
| +14.25 | 0.0637 | 0.0647 | 0.062 |
| +14.50 | 0.0647 | 0.0642 | 0.0685 |
| +14.75 | 0.0661 | 0.0639 | 0.0762 |
| +15.00 | 0.0679 | 0.0636 | 0.0866 |
| +15.25 | 0.0697 | 0.0632 | 0.101 |
| +15.50 | 0.0713 | 0.0633 | 0.116 |
| +15.75 | 0.0727 | 0.064 | 0.126 |
| +16.00 | 0.0734 | 0.0651 | 0.127 |
| +16.25 | 0.0733 | 0.0663 | 0.118 |
| +16.50 | 0.0723 | 0.0671 | 0.105 |
| +16.75 |  | 0.0668 | 0.0917 |
| +17.00 |  |  | 0.0819 |

#### Mn

The curves' zero, the half height of KMnBr3's, lies at -230.99 eV on the scale with the file's constant. The cross-sections are in Mb per atom.

| Energy (eV) | K5Mn5Se3Br9 (F1) | KMnBr3 | MnSe |
| --- | --- | --- | --- |
| -8.60 | 0 | 0 | 0 |
| -8.35 | 0.0000538 | 0 | 0 |
| -8.10 | 0.0000669 | 0 | 0 |
| -7.85 | 0.0000849 | 0 | 0.0000562 |
| -7.60 | 0.00011 | 0 | 0.0000728 |
| -7.35 | 0.000145 | 0 | 0.0000908 |
| -7.10 | 0.000205 | 0 | 0.000112 |
| -6.85 | 0.000307 | 0 | 0.000137 |
| -6.60 | 0.000506 | 0 | 0.000171 |
| -6.35 | 0.000939 | 0 | 0.000219 |
| -6.10 | 0.00193 | 0 | 0.00029 |
| -5.85 | 0.00367 | 0.000145 | 0.000385 |
| -5.60 | 0.0053 | 0.000267 | 0.000488 |
| -5.35 | 0.00531 | 0.000375 | 0.000601 |
| -5.10 | 0.00375 | 0.000408 | 0.000762 |
| -4.85 | 0.00215 | 0.000375 | 0.00103 |
| -4.60 | 0.0013 | 0.000359 | 0.00147 |
| -4.35 | 0.00102 | 0.000389 | 0.00213 |
| -4.10 | 0.000979 | 0.000454 | 0.00304 |
| -3.85 | 0.00106 | 0.000541 | 0.00423 |
| -3.60 | 0.00125 | 0.000652 | 0.0057 |
| -3.35 | 0.0016 | 0.000779 | 0.00745 |
| -3.10 | 0.00224 | 0.000941 | 0.00929 |
| -2.85 | 0.00325 | 0.00115 | 0.011 |
| -2.60 | 0.00464 | 0.00144 | 0.0126 |
| -2.35 | 0.00635 | 0.00189 | 0.0144 |
| -2.10 | 0.00842 | 0.00253 | 0.0164 |
| -1.85 | 0.0112 | 0.00331 | 0.0182 |
| -1.60 | 0.0155 | 0.00416 | 0.0195 |
| -1.35 | 0.0221 | 0.0052 | 0.0208 |
| -1.10 | 0.03 | 0.00677 | 0.023 |
| -0.85 | 0.0369 | 0.00956 | 0.0267 |
| -0.60 | 0.0411 | 0.0147 | 0.0313 |
| -0.35 | 0.0439 | 0.0235 | 0.0351 |
| -0.10 | 0.0469 | 0.0364 | 0.0375 |
| +0.15 | 0.0496 | 0.0517 | 0.0394 |
| +0.40 | 0.0512 | 0.066 | 0.0419 |
| +0.65 | 0.0518 | 0.0742 | 0.0446 |
| +0.90 | 0.0523 | 0.0747 | 0.0462 |
| +1.15 | 0.0531 | 0.0719 | 0.0466 |
| +1.40 | 0.0532 | 0.0712 | 0.047 |
| +1.65 | 0.0522 | 0.0736 | 0.0477 |
| +1.90 | 0.0506 | 0.0773 | 0.0482 |
| +2.15 | 0.0491 | 0.08 | 0.0476 |
| +2.40 | 0.0481 | 0.0807 | 0.0462 |
| +2.65 | 0.0478 | 0.08 | 0.0442 |
| +2.90 | 0.0482 | 0.0778 | 0.0419 |
| +3.15 | 0.0486 | 0.0731 | 0.04 |
| +3.40 | 0.0486 | 0.0665 | 0.0388 |
| +3.65 | 0.0478 | 0.0594 | 0.0376 |
| +3.90 | 0.0462 | 0.0526 | 0.036 |
| +4.15 | 0.044 | 0.0462 | 0.0341 |
| +4.40 | 0.042 | 0.0405 | 0.0327 |
| +4.65 | 0.0406 | 0.0355 | 0.0323 |
| +4.90 | 0.0397 | 0.0312 | 0.0332 |
| +5.15 | 0.0391 | 0.0277 | 0.0355 |
| +5.40 | 0.0383 | 0.025 | 0.0391 |
| +5.65 | 0.037 | 0.0235 | 0.0428 |
| +5.90 | 0.0355 | 0.0231 | 0.0443 |
| +6.15 | 0.0338 | 0.0235 | 0.043 |
| +6.40 | 0.0321 | 0.0246 | 0.0409 |
| +6.65 | 0.0304 | 0.026 | 0.0402 |
| +6.90 | 0.0294 | 0.0274 | 0.0413 |
| +7.15 | 0.0296 | 0.0285 | 0.0424 |
| +7.40 | 0.0311 | 0.0299 | 0.0422 |
| +7.65 | 0.0333 | 0.0324 | 0.0409 |
| +7.90 | 0.0353 | 0.0359 | 0.0393 |
| +8.15 | 0.0368 | 0.0391 | 0.0378 |
| +8.40 | 0.0375 | 0.0405 | 0.0365 |
| +8.65 | 0.0375 | 0.0397 | 0.0357 |
| +8.90 | 0.0368 | 0.0377 | 0.0359 |
| +9.15 | 0.0356 | 0.0353 | 0.0365 |
| +9.40 | 0.0344 | 0.0332 | 0.0368 |
| +9.65 | 0.0333 | 0.032 | 0.0368 |
| +9.90 | 0.0325 | 0.0318 | 0.0373 |
| +10.15 | 0.032 | 0.0322 | 0.0389 |
| +10.40 | 0.0321 | 0.0327 | 0.0408 |
| +10.65 | 0.0328 | 0.0328 | 0.0411 |
| +10.90 | 0.0339 | 0.0325 | 0.0399 |
| +11.15 | 0.0349 | 0.0317 | 0.0382 |
| +11.40 | 0.0354 | 0.0309 | 0.0368 |
| +11.65 | 0.0354 | 0.0308 | 0.0353 |
| +11.90 | 0.0353 | 0.0316 | 0.0335 |
| +12.15 | 0.035 | 0.0331 | 0.0316 |
| +12.40 | 0.0346 | 0.0345 | 0.0299 |
| +12.65 | 0.0342 | 0.0352 | 0.0287 |
| +12.90 | 0.0339 | 0.035 | 0.0283 |
| +13.15 | 0.0334 | 0.034 | 0.0281 |

#### Se

The curves' zero, the half height of MnSe's, lies at 310.03 eV on the scale with the file's constant. The cross-sections are in Mb per atom.

| Energy (eV) | K5Mn5Se3Br9 (F1) | MnSe |
| --- | --- | --- |
| -5.50 | 0.000112 | 0.000133 |
| -5.25 | 0.000137 | 0.000163 |
| -5.00 | 0.000166 | 0.000194 |
| -4.75 | 0.000199 | 0.000228 |
| -4.50 | 0.000241 | 0.00027 |
| -4.25 | 0.000292 | 0.000323 |
| -4.00 | 0.000352 | 0.000396 |
| -3.75 | 0.000423 | 0.000499 |
| -3.50 | 0.000508 | 0.000657 |
| -3.25 | 0.000616 | 0.000903 |
| -3.00 | 0.000762 | 0.0013 |
| -2.75 | 0.000973 | 0.00194 |
| -2.50 | 0.00132 | 0.00294 |
| -2.25 | 0.00198 | 0.00443 |
| -2.00 | 0.00325 | 0.00648 |
| -1.75 | 0.00526 | 0.0091 |
| -1.50 | 0.00777 | 0.012 |
| -1.25 | 0.0107 | 0.0147 |
| -1.00 | 0.0143 | 0.0165 |
| -0.75 | 0.0188 | 0.0176 |
| -0.50 | 0.0234 | 0.0187 |
| -0.25 | 0.0267 | 0.0204 |
| +0.00 | 0.0281 | 0.0224 |
| +0.25 | 0.0281 | 0.0239 |
| +0.50 | 0.0276 | 0.0239 |
| +0.75 | 0.0277 | 0.022 |
| +1.00 | 0.0291 | 0.0198 |
| +1.25 | 0.0313 | 0.0191 |
| +1.50 | 0.0334 | 0.0206 |
| +1.75 | 0.0341 | 0.0238 |
| +2.00 | 0.0332 | 0.0278 |
| +2.25 | 0.0318 | 0.0318 |
| +2.50 | 0.031 | 0.0349 |
| +2.75 | 0.0309 | 0.0366 |
| +3.00 | 0.031 | 0.0369 |
| +3.25 | 0.0311 | 0.0371 |
| +3.50 | 0.0315 | 0.0386 |
| +3.75 | 0.032 | 0.0412 |
| +4.00 | 0.0323 | 0.0435 |
| +4.25 | 0.0324 | 0.0442 |
| +4.50 | 0.0322 | 0.0431 |
| +4.75 | 0.0315 | 0.0409 |
| +5.00 | 0.0303 | 0.0385 |
| +5.25 | 0.029 | 0.0361 |
| +5.50 | 0.0275 | 0.0336 |
| +5.75 | 0.0259 | 0.0309 |
| +6.00 | 0.0245 | 0.0282 |
| +6.25 | 0.0233 | 0.0255 |
| +6.50 | 0.0221 | 0.0231 |
| +6.75 | 0.021 | 0.0213 |
| +7.00 | 0.02 | 0.0199 |
| +7.25 | 0.0187 | 0.0186 |
| +7.50 | 0.0172 | 0.0178 |
| +7.75 | 0.0158 | 0.0177 |
| +8.00 | 0.0146 | 0.0178 |
| +8.25 | 0.0135 | 0.0172 |
| +8.50 | 0.0128 | 0.0157 |
| +8.75 | 0.0127 | 0.0142 |
| +9.00 | 0.0131 | 0.0137 |
| +9.25 | 0.0136 | 0.0141 |
| +9.50 | 0.0141 | 0.0144 |
| +9.75 | 0.0145 | 0.0141 |
| +10.00 | 0.0149 | 0.0131 |
| +10.25 | 0.0153 | 0.0121 |
| +10.50 | 0.0155 | 0.0114 |
| +10.75 | 0.0157 | 0.0111 |
| +11.00 | 0.0161 | 0.011 |
| +11.25 | 0.0168 | 0.0114 |
| +11.50 | 0.0176 | 0.0119 |
| +11.75 | 0.0184 | 0.0125 |
| +12.00 | 0.0189 | 0.0129 |
| +12.25 | 0.0192 | 0.0137 |
| +12.50 | 0.0196 | 0.0153 |
| +12.75 | 0.0202 | 0.0176 |
| +13.00 | 0.0209 | 0.0196 |
| +13.25 | 0.0218 | 0.0208 |
| +13.50 | 0.0225 | 0.021 |
| +13.75 | 0.0229 | 0.0209 |
| +14.00 | 0.0232 | 0.0206 |
| +14.25 | 0.0235 | 0.0199 |
| +14.50 | 0.0237 | 0.0189 |
| +14.75 | 0.0239 | 0.0179 |
| +15.00 | 0.0241 | 0.0172 |
| +15.25 | 0.0241 | 0.017 |
| +15.50 | 0.0237 | 0.0171 |
| +15.75 | 0.023 | 0.0175 |
| +16.00 | 0.0223 | 0.0181 |
| +16.25 | 0.0218 | 0.019 |
| +16.50 | 0.0215 |  |
| +16.75 | 0.0212 |  |
| +17.00 | 0.0207 |  |

#### Br

The curves' zero, the half height of KMnBr3's, lies at 299.12 eV on the scale with the file's constant. The cross-sections are in Mb per atom.

| Energy (eV) | K5Mn5Se3Br9 (F1) | KMnBr3 | KBr |
| --- | --- | --- | --- |
| -5.80 | 0.000108 | 0.00011 | 0.0000752 |
| -5.55 | 0.000134 | 0.000137 | 0.000106 |
| -5.30 | 0.000167 | 0.00017 | 0.000133 |
| -5.05 | 0.000208 | 0.000209 | 0.000162 |
| -4.80 | 0.000257 | 0.000256 | 0.000192 |
| -4.55 | 0.000316 | 0.000317 | 0.000225 |
| -4.30 | 0.000391 | 0.000397 | 0.000261 |
| -4.05 | 0.000495 | 0.000506 | 0.000301 |
| -3.80 | 0.000648 | 0.000673 | 0.000345 |
| -3.55 | 0.000913 | 0.000964 | 0.000402 |
| -3.30 | 0.00144 | 0.00152 | 0.000478 |
| -3.05 | 0.00252 | 0.00251 | 0.000576 |
| -2.80 | 0.00438 | 0.00407 | 0.000704 |
| -2.55 | 0.00679 | 0.00634 | 0.000883 |
| -2.30 | 0.00877 | 0.0092 | 0.00115 |
| -2.05 | 0.0095 | 0.0117 | 0.00155 |
| -1.80 | 0.00932 | 0.0127 | 0.00215 |
| -1.55 | 0.00902 | 0.0125 | 0.0031 |
| -1.30 | 0.0091 | 0.0116 | 0.00498 |
| -1.05 | 0.00989 | 0.0101 | 0.00879 |
| -0.80 | 0.0115 | 0.00913 | 0.0149 |
| -0.55 | 0.0139 | 0.00977 | 0.0228 |
| -0.30 | 0.0168 | 0.0124 | 0.0315 |
| -0.05 | 0.0199 | 0.0166 | 0.0384 |
| +0.20 | 0.0229 | 0.0207 | 0.0395 |
| +0.45 | 0.0255 | 0.0235 | 0.0352 |
| +0.70 | 0.0274 | 0.0253 | 0.03 |
| +0.95 | 0.0283 | 0.0268 | 0.026 |
| +1.20 | 0.0283 | 0.0284 | 0.0227 |
| +1.45 | 0.0279 | 0.0301 | 0.0194 |
| +1.70 | 0.0278 | 0.0315 | 0.0166 |
| +1.95 | 0.0279 | 0.0325 | 0.0153 |
| +2.20 | 0.0283 | 0.0332 | 0.0168 |
| +2.45 | 0.0293 | 0.0338 | 0.0204 |
| +2.70 | 0.0306 | 0.0339 | 0.0241 |
| +2.95 | 0.0315 | 0.0333 | 0.0265 |
| +3.20 | 0.0313 | 0.0316 | 0.0269 |
| +3.45 | 0.0301 | 0.0294 | 0.0253 |
| +3.70 | 0.028 | 0.027 | 0.0225 |
| +3.95 | 0.0253 | 0.0249 | 0.0205 |
| +4.20 | 0.0229 | 0.0232 | 0.0215 |
| +4.45 | 0.0208 | 0.0216 | 0.0257 |
| +4.70 | 0.0189 | 0.0198 | 0.0309 |
| +4.95 | 0.0171 | 0.018 | 0.0323 |
| +5.20 | 0.0157 | 0.0164 | 0.0276 |
| +5.45 | 0.0147 | 0.0151 | 0.0204 |
| +5.70 | 0.0141 | 0.0138 | 0.0152 |
| +5.95 | 0.0136 | 0.0125 | 0.0128 |
| +6.20 | 0.0131 | 0.0113 | 0.0114 |
| +6.45 | 0.0125 | 0.0102 | 0.00964 |
| +6.70 | 0.0119 | 0.00947 | 0.00752 |
| +6.95 | 0.0112 | 0.00905 | 0.00566 |
| +7.20 | 0.0105 | 0.00895 | 0.00465 |
| +7.45 | 0.00985 | 0.00912 | 0.00459 |
| +7.70 | 0.00944 | 0.00944 | 0.00554 |
| +7.95 | 0.0093 | 0.0097 | 0.0079 |
| +8.20 | 0.00946 | 0.00984 | 0.0118 |
| +8.45 | 0.00995 | 0.00996 | 0.0162 |
| +8.70 | 0.0106 | 0.0101 | 0.0194 |
| +8.95 | 0.0113 | 0.0102 | 0.0208 |
| +9.20 | 0.0118 | 0.0103 | 0.0208 |
| +9.45 | 0.012 | 0.0104 | 0.0198 |
| +9.70 | 0.0121 | 0.0106 | 0.0182 |
| +9.95 | 0.0122 | 0.011 | 0.0164 |
| +10.20 | 0.0125 | 0.0115 | 0.0145 |
| +10.45 | 0.0131 | 0.0121 | 0.0134 |
| +10.70 | 0.0139 | 0.0129 | 0.0136 |
| +10.95 | 0.0149 | 0.0139 | 0.015 |
| +11.20 | 0.0158 | 0.0151 | 0.0167 |
| +11.45 | 0.0166 | 0.0164 | 0.018 |
| +11.70 | 0.0173 | 0.0176 | 0.0182 |
| +11.95 | 0.018 | 0.0188 | 0.0182 |
| +12.20 | 0.0188 | 0.02 | 0.0189 |
| +12.45 | 0.0197 | 0.021 | 0.0205 |
| +12.70 | 0.0205 | 0.0219 | 0.0219 |
| +12.95 | 0.0212 | 0.0225 | 0.0222 |
| +13.20 | 0.0217 | 0.0228 | 0.0217 |
| +13.45 | 0.0223 | 0.0228 | 0.0215 |
| +13.70 | 0.0228 | 0.0227 | 0.0216 |
| +13.95 | 0.0232 | 0.0225 | 0.0215 |
| +14.20 | 0.0234 | 0.0226 | 0.0212 |
| +14.45 | 0.0234 | 0.023 | 0.0209 |
| +14.70 | 0.0231 | 0.0238 | 0.0212 |
| +14.95 | 0.0228 | 0.0245 | 0.0212 |
| +15.20 | 0.0227 | 0.025 | 0.0202 |
| +15.45 | 0.0227 | 0.025 | 0.0187 |
| +15.70 | 0.0225 | 0.0245 | 0.0174 |
| +15.95 | 0.022 | 0.0238 | 0.0164 |
| +16.20 |  |  | 0.0158 |
| +16.45 |  |  | 0.0157 |
| +16.70 |  |  | 0.0159 |

| Element | Phase | Fitted shift (eV) | The fit's uncertainty (eV) | Difference of image energies (eV) |
| --- | --- | --- | --- | --- |
| Br | K5Mn5Se3Br9 (F1) | -0.11 | 0.17 | 0.03 |

| Element | Phase | Reference | Up to five most prominent maxima, in eV (height in Mb) | Misfit to the reference (%) | Shift that aligns them (eV) |
| --- | --- | --- | --- | --- | --- |
| K | K5Mn5Se3Br9 (F1) | KMnBr3 | +0.8 (0.0868), +3.5 (0.0844), +9.9 (0.0514) | 20.9 | shapes differ |
| K | KMnBr3 | KMnBr3 | +2.6 (0.108), +13.2 (0.0692) | the reference |  |
| K | KBr | KMnBr3 | +0.2 (0.108), +2.9 (0.147), +5.9 (0.101), +8.3 (0.0619), +15.9 (0.128) | 36.4 | shapes differ |
| Mn | K5Mn5Se3Br9 (F1) | KMnBr3 | -5.4 (0.00556), +1.3 (0.0533), +8.5 (0.0376), +11.5 (0.0354) | 28.4 | shapes differ |
| Mn | KMnBr3 | KMnBr3 | +0.8 (0.0753), +2.4 (0.0807), +8.4 (0.0405), +12.7 (0.0353) | the reference |  |
| Mn | MnSe | KMnBr3 | +1.9 (0.0482), +5.9 (0.0443), +7.2 (0.0425), +10.5 (0.0412) | 35.4 | shapes differ |
| Se | K5Mn5Se3Br9 (F1) | MnSe | +1.7 (0.0341), +4.2 (0.0324), +15.1 (0.0242) | 22.0 | shapes differ |
| Se | MnSe | MnSe | +0.3 (0.0241), +4.2 (0.0442), +13.5 (0.021) | the reference |  |
| Br | K5Mn5Se3Br9 (F1) | KMnBr3 | +3.1 (0.0315), +14.3 (0.0234) | 10.3 | -0.11 ± 0.17 |
| Br | KMnBr3 | KMnBr3 | -1.7 (0.0127), +2.7 (0.034), +15.3 (0.025) | the reference |  |
| Br | KBr | KMnBr3 | +0.1 (0.0398), +3.2 (0.027), +4.9 (0.0325), +9.1 (0.021), +12.9 (0.0222) | 41.7 | shapes differ |

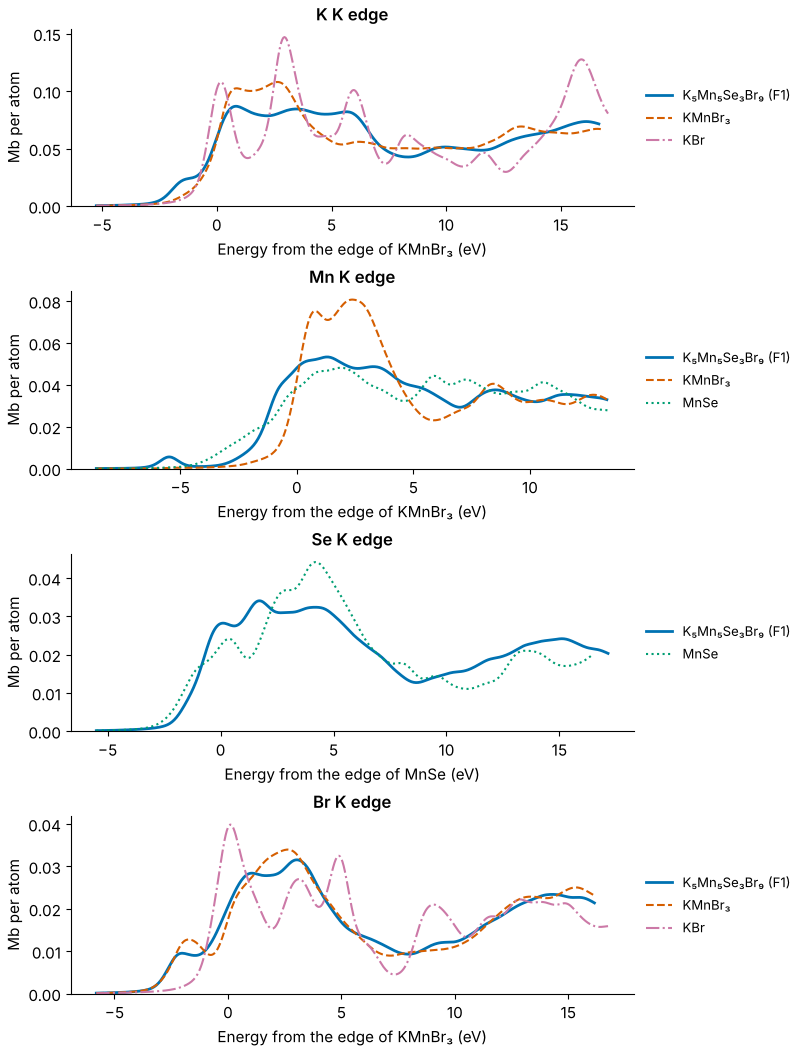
The K edges of a powder of K5Mn5Se3Br9 (F1) and of its competing phases, with a whole core hole, in r²SCAN+U (with no U in MnSe). Lines are broadened by a Gaussian of 0.7 eV and a Lorentzian of 0.4 eV. The hole's lifetime isn't included, and would blur a heavy element's edge much more.

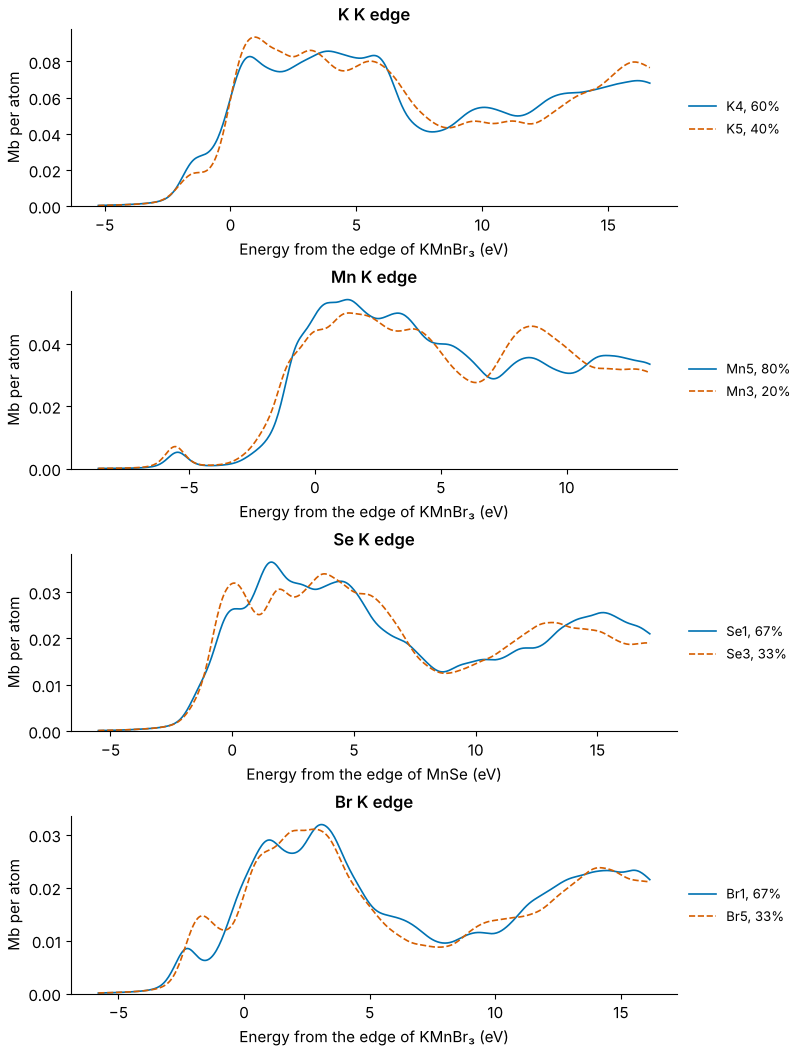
The K edges of single sites of K5Mn5Se3Br9 (F1-1), each with the share of the element's atoms that it stands for.


Each is the whole time from the start to the converged result. Like runs can differ several times over from one machine to another.

```
```

Further known sources of error: forms, sites, paths or phases that the search missed.

## Surface energies, cleavage and equilibrium shape of K₅Mn₅Se₃Br₉, polymorph F1

### Set-up

The slabs are cut from polymorph F1, in its state F1-1, as DFT relaxed it. Some spins start up and the others down, as in the lowest order that fits the crystal's cell. No other order or filling of the orbitals was tried in the slabs. U is 1.6 eV on Mn, as calculated for this crystal. The crystal's cell and atoms were relaxed without U, and are kept. Miller indices refer to the conventional Cm cell with a = 21.670, b = 4.191 and c = 14.994 Å, α = 90.0°, β = 106.7° and γ = 90.0°.

A face's energy γ is what it costs to make a unit of its area, found from a slab with two faces: γ = (E_slab − N e_crystal)/2A, where the slab has N atoms and A is the area of one side. It sets which faces a crystal shows, where it cleaves, and how much small particles or thin films pay for their surface.

The many faces and cuts are ranked first in PET-OMat, an open machine-learned potential trained on PBE and PBE+U, with the D3 dispersion correction added. D3 alone treats Mn as Cu. The faces tried are the lattice's densest planes and those whose planes of atoms lie furthest apart. Each is cut between every two planes of atoms, through a plane whose atoms can be shared between the two sides, and along the path that breaks the weakest bonds, which needn't be flat. Every slab has the crystal's own composition. The lowest cuts are relaxed with their middle held, first in their own symmetry and then after a random shake of 0.1 Å.

### The ranking in PET-OMat

| Face | Spacing of lattice planes (Å) | Widest empty space between planes of atoms (Å) | Faces of its kind, with their opposites |
| --- | --- | --- | --- |
| (001) | 14.36 | 1.63 | 2 |
| (100) | 10.38 | 1.28 | 2 |
| (2 0 −1) | 9.87 | 1.55 | 2 |
| (201) | 7.45 | 1.03 | 2 |
| (1 0 −1) | 6.91 | 1.66 | 2 |
| (4 0 −1) | 5.40 | 0.82 | 2 |
| (101) | 5.24 | 0.57 | 2 |
| (2 0 −3) | 4.92 | 0.81 | 2 |
| (401) | 4.48 | 0.69 | 2 |
| (4 0 −3) | 4.17 | 0.49 | 2 |
| (010) | 2.10 | 2.10 | 2 |
| (301) | 2.81 | 1.73 | 2 |

For the cuts that were relaxed the program returned the following, with energies in J/m². Each relaxation has at most 90 steps, and a shake is kept only if it gains over 0.02 J/m² and 4%. A result is rejected if an atom moves over 3 Å, atoms come too close, the slab swells by 2.4 Å or its surface energy falls below −0.03 J/m², which may also drop a real reconstruction. Broken bonds are counted for one surface cell, whose area is given. A bond's cutoff is put in the widest gap among that pair's distances in the crystal, between 1.15 and 1.4 times the shortest, which gives 4.04 Å for K–Br, 3.27 Å for Mn–Br, 4.28 Å for K–Se and 3.21 Å for Mn–Se.

| Face | Atoms | Area (Å²) | Like sides | Broken bonds | Largest move (Å) | As cut | Relaxed | Shaken |
| --- | --- | --- | --- | --- | --- | --- | --- | --- |
| (2 0 −1) | 88 | 132.2 | no | 15 K–Br, 2 Mn–Br | 0.61 | 0.341 | 0.272 | 0.272 |
| (001) | 22 | 45.4 | no | 4 K–Br, 1 Mn–Br, 1 Mn–Se | 0.79 | 0.397 | 0.274 | 0.274 |
| (100) | 44 | 62.8 | no | 4 K–Br, 2 Mn–Br, 1 Mn–Se, 1 K–Se | 0.85 | 0.431 | 0.281 | 0.271 |
| (1 0 −1) | 88 | 188.8 | no | 25 K–Br, 2 K–Se, 2 Mn–Br | 0.97 | 0.373 | 0.291 | 0.291 |
| (1 0 −1) | 88 | 188.8 | no | 25 K–Br, 2 K–Se, 2 Mn–Br | 0.96 | 0.367 | 0.292 | 0.291 |
| (201) | 44 | 87.5 | no | 3 Mn–Br, 6 K–Br, 1 Mn–Se, 1 K–Se | 0.87 | 0.427 | 0.292 | 0.289 |
| (1 0 −1) | 44 | 94.4 | no | 8 K–Br, 2 Mn–Br, 2 K–Se | 0.80 | 0.372 | 0.301 | 0.301 |
| (401) | 132 | 290.8 | no | 18 K–Br, 6 Mn–Br, 4 Mn–Se, 2 K–Se | 0.86 | 0.420 | 0.303 | 0.303 |
| (401) | 66 | 145.4 | no | 9 K–Br, 3 Mn–Br, 2 Mn–Se, 1 K–Se | 0.87 | 0.420 | 0.309 | 0.303 |
| (201) | 44 | 87.5 | no | 1 Mn–Se, 2 Mn–Br, 1 K–Se, 7 K–Br | 0.88 | 0.429 | 0.310 | 0.310 |
| (401) | 66 | 145.4 | no | 2 Mn–Se, 3 Mn–Br, 3 K–Se, 9 K–Br | 2.42 | 0.451 | 0.314 | 0.311 |
| (201) | 44 | 87.5 | no | 1 Mn–Se, 2 Mn–Br, 7 K–Br, 1 K–Se | 0.90 | 0.451 | 0.328 | 0.312 |
| (401) | 66 | 145.4 | no | 2 Mn–Se, 3 Mn–Br, 9 K–Br, 1 K–Se | 0.86 | 0.442 | 0.330 | 0.328 |
| (4 0 −3) | 66 | 156.5 | no | 11 K–Br, 5 Mn–Br, 4 K–Se | 2.47 | 0.471 | 0.333 | 0.333 |
| (1 0 −1) | 88 | 188.8 | no | 20 K–Br, 5 K–Se, 3 Mn–Br | 1.44 | 0.414 | 0.333 | 0.333 |
| (100) | 44 | 62.8 | no | 1 Mn–Br, 6 K–Br, 1 Mn–Se | 0.95 | 0.465 | 0.336 | 0.336 |
| (001) | 22 | 45.4 | no | 1 K–Se, 5 K–Br | 0.56 | 0.406 | 0.342 | 0.342 |
| (201) | 44 | 87.5 | no | 2 Mn–Se, 1 Mn–Br, 6 K–Br | 1.05 | 0.468 | 0.343 | 0.336 |
| (101) | 66 | 124.4 | no | 12 K–Br, 2 Mn–Br, 2 Mn–Se | 0.96 | 0.488 | 0.346 | 0.346 |
| (2 0 −1) | 44 | 66.1 | no | 9 K–Br | 0.84 | 0.446 | 0.346 | 0.346 |
| (301) | 88 | 231.6 | no | 4 Mn–Br, 16 K–Br, 1 K–Se, 4 Mn–Se | 0.86 | 0.457 | 0.348 | 0.344 |
| (100) | 88 | 125.7 | no | 1 Mn–Br, 11 K–Br, 6 K–Se, 2 Mn–Se | 2.60 | 0.510 | 0.354 | 0.354 |
| (2 0 −1) | 44 | 66.1 | no | 6 K–Br, 2 Mn–Br | 0.73 | 0.504 | 0.355 | 0.355 |
| (001) | 44 | 90.8 | no | 12 K–Br, 1 K–Se | 0.55 | 0.408 | 0.357 | 0.356 |
| (101) | 132 | 248.8 | no | 22 K–Br, 1 K–Se, 5 Mn–Br, 4 Mn–Se | 1.87 | 0.509 | 0.359 | 0.359 |
| (4 0 −3) | 132 | 313.0 | no | 19 K–Br, 13 Mn–Br, 8 K–Se | 1.25 | 0.480 | 0.361 | 0.361 |
| (2 0 −1) | 88 | 132.2 | no | 15 K–Br, 2 Mn–Br | 0.88 | 0.494 | 0.370 | 0.370 |
| (101) | 132 | 248.8 | no | 20 K–Br, 9 Mn–Br, 4 Mn–Se | 2.09 | 0.538 | 0.377 | 0.377 |
| (4 0 −3) | 132 | 313.0 | no | 19 K–Br, 13 Mn–Br, 8 K–Se | 2.47 | 0.509 | 0.378 | 0.372 |
| (301) | 88 | 231.6 | no | 15 K–Br, 1 K–Se, 4 Mn–Br, 4 Mn–Se | 0.83 | 0.473 | 0.381 | 0.378 |
| (100) | 44 | 62.8 | no | 1 Mn–Se, 2 K–Se, 6 K–Br | 0.83 | 0.483 | 0.382 | 0.382 |
| (101) | 66 | 124.4 | no | 11 K–Br, 2 Mn–Br, 3 K–Se, 2 Mn–Se | 1.41 | 0.524 | 0.384 | 0.376 |
| (010) | 110 | 311.2 | yes | 4 K–Se, 28 K–Br, 6 Mn–Se, 8 Mn–Br | 1.18 | 0.574 | 0.388 (cut to 15 steps, as more were rejected) | rejected |
| (2 0 −3) | 132 | 265.1 | no | 20 K–Br, 11 Mn–Br, 2 Mn–Se, 8 K–Se | 1.45 | 0.585 | 0.422 | 0.422 |
| (301) | 176 | 463.2 | no | 4 K–Se, 33 K–Br, 10 Mn–Br, 8 Mn–Se | 1.96 | 0.563 | 0.424 (cut to 15 steps, as more were rejected) | rejected |
| (2 0 −3) | 66 | 132.6 | no | 10 K–Br, 5 Mn–Br, 1 Mn–Se, 4 K–Se | 1.46 | 0.587 | 0.424 | 0.415 |
| (4 0 −3) | 66 | 156.5 | no | 8 Mn–Br, 8 K–Br, 4 K–Se | 1.02 | 0.546 | 0.427 | 0.427 |
| (100) | 44 | 62.8 | no | 6 K–Br, 1 Mn–Se | 0.94 | 0.560 | 0.429 | 0.430 |
| (001) | 44 | 90.8 | no | 4 K–Se, 9 K–Br | 0.50 | 0.485 | 0.430 | 0.430 |
| (4 0 −1) | 66 | 120.7 | no | 15 K–Br, 1 Mn–Se | 0.93 | 0.534 | 0.435 | 0.435 |
| (4 0 −1) | 66 | 120.7 | no | 9 K–Br, 5 Mn–Br, 1 Mn–Se, 1 K–Se | 1.18 | 0.630 | 0.450 | 0.450 |
| (301) | 176 | 463.2 | no | 4 K–Se, 33 K–Br, 10 Mn–Br, 8 Mn–Se | 1.29 | 0.575 | 0.454 (cut to 15 steps, as more were rejected) | rejected |
| (1 0 −1) | 44 | 94.4 | no | 14 K–Br, 1 K–Se | 0.83 | 0.565 | 0.466 | 0.466 |
| (4 0 −3) | 66 | 156.5 | no | 23 K–Br, 1 K–Se | 0.54 | 0.525 | 0.470 | 0.470 |
| (201) | 44 | 87.5 | no | 11 K–Br, 1 Mn–Se, 1 K–Se | 1.00 | 0.611 | 0.479 | 0.468 |
| (4 0 −1) | 132 | 241.4 | no | 20 K–Br, 4 Mn–Br, 4 Mn–Se, 8 K–Se | 1.06 | 0.674 | 0.491 | 0.490 |
| (101) | 66 | 124.4 | no | 16 K–Br, 2 K–Se, 1 Mn–Se | 0.65 | 0.578 | 0.497 | 0.491 |
| (4 0 −1) | 132 | 241.4 | no | 7 K–Se, 5 Mn–Se, 21 K–Br, 3 Mn–Br | 2.82 | 0.705 | 0.499 | 0.499 |
| (401) | 66 | 145.4 | no | 17 K–Br, 2 Mn–Se, 1 K–Se | 1.07 | 0.598 | 0.502 | 0.494 |
| (4 0 −1) | 66 | 120.7 | no | 5 Mn–Br, 2 Mn–Se, 9 K–Br, 1 K–Se | 1.18 | 0.684 | 0.523 | 0.523 |
| (100) | 44 | 62.8 | no | 14 K–Br, 1 K–Se | 2.42 | 0.909 | 0.645 | 0.645 |

A face's best cut is its lowest, though a tie within 5% goes to one with like sides, and then to the one with fewest atoms.

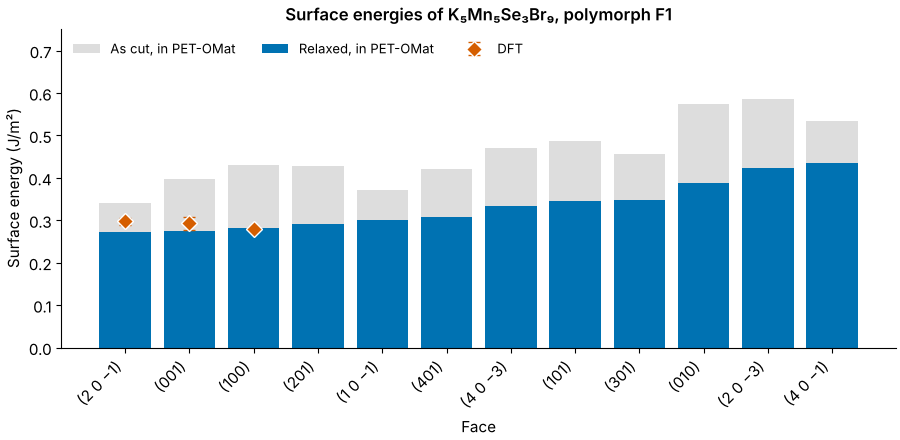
The energy of each face's best cut, before and after relaxing in PET-OMat, and in DFT for the faces that were run there, with their numerical errors where those are larger than the markers.

### The equilibrium shape

By Wulff's construction, the shape of least surface energy for its volume has each face at a distance from the centre in proportion to its γ. A face whose plane lies outside the others' doesn't appear. Where a slab's sides differ, both get their mean energy.

| Face | γ (J/m²) | Share of the area |
| --- | --- | --- |
| (2 0 −1) | 0.272 | 20% |
| (001) | 0.274 | 22% |
| (100) | 0.281 | 15% |
| (201) | 0.292 | 11% |
| (1 0 −1) | 0.301 | 5% |
| (401) | 0.309 | none |
| (4 0 −3) | 0.333 | none |
| (101) | 0.346 | none |
| (301) | 0.348 | none |
| (010) | 0.388 | 26% |
| (2 0 −3) | 0.424 | none |
| (4 0 −1) | 0.435 | none |

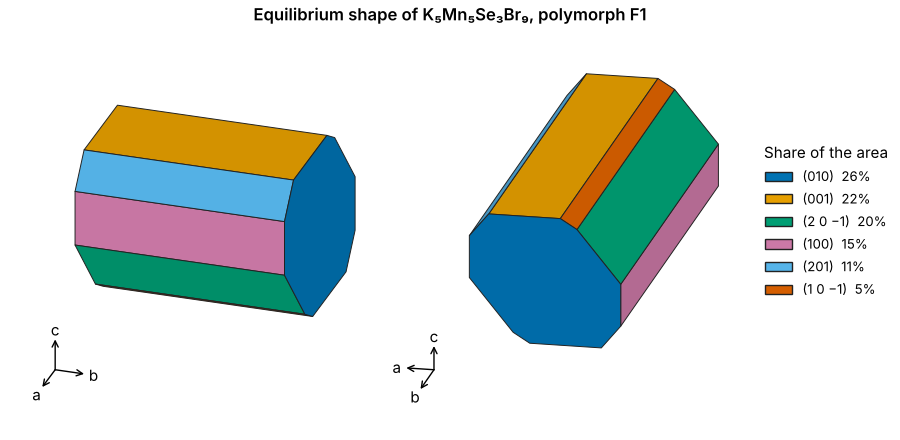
The equilibrium shape by Wulff's construction from PET-OMat's surface energies, seen from two directions. Faces that symmetry makes equal share a colour with their opposites, and the arrows are the cell's edges.

The mean over the area is Σ share × γ = 0.308 J/m², and the faces' spread about it is 16% of that. With the distances in units of γ, the shape has an area of 1.955 and a volume of 0.201, so its shape factor A/V^(2/3) is 5.70, against (36π)^(1/3) = 4.84 for a sphere. The crystal has 29.63 Å³ an atom, so a particle whose volume is that of a cube of side L has a surface energy per atom of 19.25 meV/Å² × 5.70 × 29.63 Å³/L, which is 65 meV for 5 nm, 16 meV for 20 nm and 3 meV for 100 nm.

### Slabs in DFT

The faces (100), (001) and (2 0 −1) are calculated in r²SCAN+rVV10+U, in VASP with a 600 eV cutoff. Each run starts from PET-OMat's slab. After each DFT point, the next geometry is the least of PET-OMat's energy with its slope corrected to DFT's forces, within 0.2 Å.

#### The (100) face

The slab has 44 atoms in 2 repeats of the crystal, and as cut is 19.5 Å thick between its outermost atoms, with 15.6 Å of vacuum. Its surface cell is 4.191 by 14.994 Å at 90.0°, with an area of 62.83 Å², and its k-mesh is 4×2×1. The cut breaks 4 K–Br bonds, 2 Mn–Br bonds, 1 Mn–Se bond and 1 K–Se bond in each surface cell. Its two sides differ, so a dipole correction is applied, and the energy is the mean of the two. The 17 atoms nearest the middle are held.

The crystal itself is calculated first, in a cell with the same surface vectors and a 4×2×2 mesh, so that errors of the mesh cancel. VASP printed:

```
  FREE ENERGIE OF THE ION-ELECTRON SYSTEM (eV)
  ---------------------------------------------------
  free  energy   TOTEN  =      -310.19376631 eV

  energy  without entropy=     -310.19376631  energy(sigma->0) =     -310.19376631

 POSITION                                       TOTAL-FORCE (eV/Angst)
 -----------------------------------------------------------------------------------
      2.09525     13.91499      3.66176        -0.000000      0.016580      0.005186
      2.09525      3.49618      5.11536         0.000000     -0.003139     -0.009457
      2.09525     11.86430      8.37174         0.000000     -0.004828      0.006576
      4.19051      7.01577      2.76354        -0.000000     -0.007814     -0.008041
      2.09525     16.64514      9.73401        -0.000000     -0.002530     -0.007057
      2.09526      7.91489      6.90058        -0.000000     -0.012082     -0.051137
      2.09525     10.55708      1.24369        -0.000000      0.030227      0.104031
      4.19051     10.46554      4.50802         0.000000      0.010310     -0.100743
      4.19051      2.65347      1.23035        -0.000000      0.000599     -0.014305
      4.19051      4.99814      8.41850        -0.000000     -0.002251      0.023119
      4.19051     11.63981      2.18313        -0.000000      0.071468      0.032640
      2.09525      9.02184      4.58254        -0.000000     -0.078895     -0.014534
      2.09525      6.25596      9.02976        -0.000000      0.069097      0.013174
      4.19051      1.53849      3.60027        -0.000000     -0.022822      0.070606
      2.09526      8.10825      0.64236         0.000000     -0.118349     -0.023096
      4.19051      2.66289      7.44031         0.000000     -0.078571     -0.042856
      4.19051      9.25087      7.88022        -0.000000      0.041967      0.054388
      2.09526      0.72745      0.66965         0.000000     -0.042199      0.018905
      4.19051      6.01550      5.84606         0.000000      0.004538     -0.049398
      4.19051     12.62374      5.86853         0.000000      0.060080      0.038927
      2.09525      4.31911      1.89606        -0.000000      0.049986      0.023567
      4.19051     14.34448      9.14430         0.000000      0.018629     -0.070496
 -----------------------------------------------------------------------------------
    total drift:                               -0.001733     -0.007411      0.009500
```

Its 22 atoms have −310.1938 eV, or −14.09972 eV each, and its largest force is 0.121 eV/Å. Those leftover forces are taken off the slab's, and the work that they do is added back to its energy, so that only the face moves the atoms.

The slab's point 1:

```
       N       E                     dE             d eps       ncg     rms          rms(c)
DAV:   1    -0.618117152097E+03   -0.61812E+03   -0.91442E+00 10344   0.204E+01    0.332E+00
DAV:   2    -0.618169553075E+03   -0.52401E-01   -0.99188E-01 12176   0.871E+00    0.257E+00
DAV:   3    -0.618156382472E+03    0.13171E-01   -0.15172E-01 12120   0.330E+00    0.206E+00
DAV:   4    -0.618124496005E+03    0.31886E-01   -0.81533E-02 11536   0.264E+00    0.972E-01
DAV:   5    -0.618119789691E+03    0.47063E-02   -0.51961E-02 11928   0.134E+00    0.479E-01
DAV:   6    -0.618114954025E+03    0.48357E-02   -0.10512E-02 11784   0.662E-01    0.266E-01
DAV:   7    -0.618112752153E+03    0.22019E-02   -0.70299E-03 11872   0.646E-01    0.232E-01
DAV:   8    -0.618112548410E+03    0.20374E-03   -0.22866E-03 11520   0.328E-01    0.136E-01
DAV:   9    -0.618112051297E+03    0.49711E-03   -0.11680E-03 10656   0.327E-01    0.494E-02
DAV:  10    -0.618112177086E+03   -0.12579E-03   -0.11777E-03 11184   0.260E-01    0.396E-02
DAV:  11    -0.618112400214E+03   -0.22313E-03   -0.29590E-04  9896   0.112E-01    0.323E-02
DAV:  12    -0.618113546503E+03   -0.11463E-02   -0.43826E-04  8144   0.124E-01    0.232E-02
DAV:  13    -0.618114706292E+03   -0.11598E-02   -0.11688E-03  9360   0.199E-01    0.208E-02
DAV:  14    -0.618115049008E+03   -0.34272E-03   -0.53331E-04  9264   0.898E-02    0.153E-02
DAV:  15    -0.618115381733E+03   -0.33273E-03   -0.12814E-04  7536   0.729E-02    0.959E-03
DAV:  16    -0.618115611557E+03   -0.22982E-03   -0.14994E-04  8232   0.566E-02    0.745E-03
DAV:  17    -0.618115731535E+03   -0.11998E-03   -0.42244E-05  6360   0.461E-02    0.603E-03
DAV:  18    -0.618115855863E+03   -0.12433E-03   -0.61074E-05  7312   0.400E-02    0.470E-03
DAV:  19    -0.618115930881E+03   -0.75018E-04   -0.31631E-05  6128   0.423E-02    0.378E-03
DAV:  20    -0.618115973861E+03   -0.42980E-04   -0.39415E-05  6456   0.348E-02    0.301E-03
DAV:  21    -0.618115979165E+03   -0.53042E-05   -0.13583E-05  5424   0.346E-02
   1 F= -.61811598E+03 E0= -.61811598E+03  d E =-.158473E-54  mag=    30.0000

  FREE ENERGIE OF THE ION-ELECTRON SYSTEM (eV)
  ---------------------------------------------------
  free  energy   TOTEN  =      -618.11597917 eV

  energy  without entropy=     -618.11597917  energy(sigma->0) =     -618.11597917

 dipolmoment           0.000000      0.000000     -0.126064 electrons x Angstroem

 POSITION                                       TOTAL-FORCE (eV/Angst)
 -----------------------------------------------------------------------------------
      0.00000      6.99008      9.74198        -0.000000     -0.026120     -0.029518
      2.09525     13.84165     10.60490        -0.000000      0.015626     -0.018844
      2.09525      3.55004     12.35181        -0.000000     -0.036052     -0.000478
      2.09525     11.86430     15.50938         0.000000      0.067273      0.055729
      2.09525      1.65145     16.87165        -0.000000     -0.029983      0.028956
      2.09525     10.13500     20.27755         0.000000      0.098499     -0.103258
      0.00000      2.04053     21.17577        -0.000000      0.019546     -0.020684
      0.00000      6.52000     22.70045        -0.000000      0.007309      0.037008
      0.00000      0.13421     25.88339        -0.000000      0.049153      0.064499
      0.00000      4.37152     27.13929        -0.000000     -0.131586      0.054655
      0.00000      2.42976      8.76753        -0.000000     -0.006918     -0.169042
      2.09525     10.16318      9.12701         0.000000      0.131566      0.224457
      0.00000     10.54415     11.73428         0.000000     -0.004693     -0.300638
      2.09525      7.91489     14.03822        -0.000000     -0.126221      0.001148
      0.00000      4.99814     15.55614        -0.000000     -0.011993      0.101555
      2.09525      5.77271     18.74436         0.000000      0.092497      0.138092
      0.00000     13.67631     18.75770         0.000000      0.054773      0.149635
      2.09525     13.64070     22.07048         0.000000      0.006303     -0.050251
      0.00000     11.15617     24.53085         0.000000     -0.054988     -0.032119
      2.09525      8.33183     25.55392         0.000000     -0.008840      0.151378
      0.00000     11.55478      9.34826        -0.000000      0.031888      0.006010
      2.09525      9.06294     11.68035        -0.000000     -0.082706      0.027352
      2.09525      6.25596     16.16740        -0.000000      0.093564     -0.123362
      2.09525     14.75905     19.69714        -0.000000      0.062366      0.078191
      0.00000     12.19691     22.18110         0.000000     -0.060259     -0.064958
      0.00000      9.37443     26.35827        -0.000000      0.030083      0.139799
      2.09525      8.20493      7.66762        -0.000000     -0.136543     -0.064661
      2.09525      1.15691      7.74017        -0.000000     -0.037277     -0.033609
      2.09525      4.30610      9.22382        -0.000000      0.080506      0.018609
      0.00000      1.38773     11.04883        -0.000000     -0.052899      0.146513
      0.00000      6.09085     12.98130        -0.000000     -0.015040     -0.093305
      0.00000     12.69205     13.03242        -0.000000      0.060054      0.042492
      0.00000      2.66289     14.57796         0.000000      0.003130      0.055551
      0.00000      9.25087     15.01786        -0.000000      0.074258     -0.042648
      0.00000     14.34448     16.28194        -0.000000      0.039239     -0.070161
      0.00000     11.22748     18.15637        -0.000000     -0.101045     -0.047974
      0.00000      3.84668     18.18366         0.000000     -0.036268     -0.036677
      0.00000      7.43834     19.41008        -0.000000     -0.061985     -0.030205
      2.09525      4.65773     21.11428         0.000000     -0.085267      0.049109
      2.09525      8.96649     23.07638        -0.000000      0.015642     -0.213249
      2.09525      0.86329     23.40043         0.000000      0.040838      0.007381
      2.09525      5.77854     25.18387         0.000000     -0.079919     -0.018491
      2.09525     12.52467     25.49097        -0.000000      0.107258      0.059779
      2.09525      2.07063     27.41193        -0.000000      0.005232     -0.073768
 -----------------------------------------------------------------------------------
    total drift:                                0.000000     -0.004419     -0.030944
```

The slab's point 2, which is its lowest:

```
       N       E                     dE             d eps       ncg     rms          rms(c)
DAV:   1    -0.588973307333E+03   -0.58897E+03   -0.11236E+03  9864   0.423E+02    0.139E+01
DAV:   2    -0.615800117648E+03   -0.26827E+02   -0.25762E+02 11744   0.752E+01    0.738E+00
DAV:   3    -0.617848107991E+03   -0.20480E+01   -0.15242E+01 12104   0.193E+01    0.402E+00
DAV:   4    -0.618118418794E+03   -0.27031E+00   -0.17521E+00 12224   0.827E+00    0.210E+00
DAV:   5    -0.618154935703E+03   -0.36517E-01   -0.29553E-01 12160   0.303E+00    0.121E+00
DAV:   6    -0.618156833943E+03   -0.18982E-02   -0.76220E-02 12048   0.183E+00    0.547E-01
DAV:   7    -0.618159403888E+03   -0.25699E-02   -0.26139E-02 12200   0.129E+00    0.277E-01
DAV:   8    -0.618159902646E+03   -0.49876E-03   -0.51649E-03 11688   0.584E-01    0.174E-01
DAV:   9    -0.618159808308E+03    0.94338E-04   -0.16344E-03 11576   0.298E-01    0.664E-02
DAV:  10    -0.618159881427E+03   -0.73119E-04   -0.51830E-04 11544   0.221E-01    0.467E-02
DAV:  11    -0.618159952924E+03   -0.71497E-04   -0.10940E-04  8904   0.118E-01    0.250E-02
DAV:  12    -0.618160036877E+03   -0.83953E-04   -0.72805E-05  7208   0.872E-02    0.141E-02
DAV:  13    -0.618160171480E+03   -0.13460E-03   -0.54187E-05  6760   0.741E-02    0.945E-03
DAV:  14    -0.618160293088E+03   -0.12161E-03   -0.50290E-05  6464   0.577E-02    0.840E-03
DAV:  15    -0.618160427138E+03   -0.13405E-03   -0.43521E-05  6168   0.650E-02    0.619E-03
DAV:  16    -0.618160626969E+03   -0.19983E-03   -0.56097E-05  6728   0.618E-02    0.517E-03
DAV:  17    -0.618160828045E+03   -0.20108E-03   -0.78826E-05  7016   0.520E-02    0.447E-03
DAV:  18    -0.618160915030E+03   -0.86984E-04   -0.17120E-05  5320   0.402E-02    0.371E-03
DAV:  19    -0.618161064210E+03   -0.14918E-03   -0.21176E-05  5656   0.393E-02    0.268E-03
DAV:  20    -0.618161208113E+03   -0.14390E-03   -0.24574E-05  5808   0.360E-02    0.232E-03
DAV:  21    -0.618161347639E+03   -0.13953E-03   -0.15891E-05  5336   0.374E-02    0.216E-03
DAV:  22    -0.618161481471E+03   -0.13383E-03   -0.17402E-05  5544   0.362E-02    0.175E-03
DAV:  23    -0.618161571227E+03   -0.89757E-04   -0.14370E-05  5240   0.342E-02    0.164E-03
DAV:  24    -0.618161616710E+03   -0.45483E-04   -0.80784E-06  4856   0.334E-02    0.135E-03
DAV:  25    -0.618161642828E+03   -0.26118E-04   -0.64043E-06  4728   0.304E-02    0.105E-03
DAV:  26    -0.618161661304E+03   -0.18476E-04   -0.51541E-06  4712   0.292E-02    0.758E-04
DAV:  27    -0.618161668566E+03   -0.72614E-05   -0.45180E-06  4600   0.247E-02
   1 F= -.61816167E+03 E0= -.61816167E+03  d E =-.280681E-70  mag=    30.0000

  FREE ENERGIE OF THE ION-ELECTRON SYSTEM (eV)
  ---------------------------------------------------
  free  energy   TOTEN  =      -618.16166857 eV

  energy  without entropy=     -618.16166857  energy(sigma->0) =     -618.16166857

 dipolmoment           0.000000      0.000000     -0.213006 electrons x Angstroem

 POSITION                                       TOTAL-FORCE (eV/Angst)
 -----------------------------------------------------------------------------------
      0.00000      6.93656      9.69076        -0.000000     -0.007201     -0.022314
      2.09525     13.83112     10.57636        -0.000000      0.010961     -0.004486
      2.09525      3.50435     12.32005         0.000000     -0.007351     -0.015859
      2.09525     11.86430     15.50938         0.000000      0.065905      0.030042
      2.09525      1.65145     16.87165         0.000000     -0.032752      0.029655
      2.09525     10.13500     20.27755        -0.000000      0.064099     -0.068570
      0.00000      2.04053     21.17577        -0.000000      0.017320     -0.035797
      0.00000      6.49749     22.76958        -0.000000     -0.014751     -0.012102
      0.00000      0.11851     25.86561        -0.000000     -0.008075     -0.010648
      0.00000      4.30593     27.21979         0.000000     -0.019240     -0.022068
      0.00000      2.36987      8.66100         0.000000     -0.020740      0.012328
      2.09525     10.15853      9.21590         0.000000      0.035044     -0.013114
      0.00000     10.55128     11.64954        -0.000000     -0.007367     -0.152149
      2.09525      7.91489     14.03822        -0.000000     -0.146721      0.045264
      0.00000      4.99814     15.55614        -0.000000     -0.003363      0.060364
      2.09525      5.77271     18.74436         0.000000      0.110842      0.143079
      0.00000     13.67631     18.75770         0.000000      0.059359      0.143765
      2.09525     13.61918     22.07960         0.000000      0.020707     -0.106246
      0.00000     11.11165     24.54885        -0.000000     -0.005758     -0.043469
      2.09525      8.33643     25.64214        -0.000000     -0.000165     -0.014381
      0.00000     11.56529      9.28954        -0.000000      0.031555      0.063816
      2.09525      9.05789     11.68534        -0.000000     -0.032274     -0.022178
      2.09525      6.25596     16.16740        -0.000000      0.094183     -0.148790
      2.09525     14.75905     19.69714        -0.000000      0.020287      0.121328
      0.00000     12.17504     22.18756        -0.000000     -0.095800      0.008482
      0.00000      9.37667     26.44962        -0.000000      0.099587     -0.000944
      2.09525      8.23689      7.68484         0.000000     -0.100808     -0.021878
      2.09525      1.09613      7.64020        -0.000000     -0.011039      0.008087
      2.09525      4.25231      9.15147        -0.000000      0.041096      0.015611
      0.00000      1.36474     10.99238        -0.000000     -0.002510      0.013319
      0.00000      6.07325     12.95374        -0.000000      0.004837     -0.041427
      0.00000     12.66693     13.00487        -0.000000      0.064078      0.046823
      0.00000      2.66289     14.57796        -0.000000     -0.007307      0.021043
      0.00000      9.25087     15.01786        -0.000000      0.031740     -0.054757
      0.00000     14.34448     16.28194        -0.000000      0.030263     -0.092275
      0.00000     11.22748     18.15637        -0.000000     -0.100402     -0.041655
      0.00000      3.84668     18.18366        -0.000000     -0.035749     -0.033958
      0.00000      7.43834     19.41008        -0.000000     -0.074127     -0.002142
      2.09525      4.65773     21.11428        -0.000000     -0.063477      0.098497
      2.09525      8.94810     23.10058        -0.000000      0.003876      0.021590
      2.09525      0.85021     23.38245        -0.000000      0.056456      0.046615
      2.09525      5.78018     25.28217         0.000000     -0.062577     -0.016975
      2.09525     12.52883     25.48413        -0.000000      0.020997      0.043651
      2.09525      2.04058     27.32533        -0.000000     -0.023639      0.024826
 -----------------------------------------------------------------------------------
    total drift:                                0.000000     -0.017420     -0.003354

 magnetization (x)

# of ion       s       p       d       f       tot
--------------------------------------------------
    1        0.001   0.000   0.001   0.000   0.003
    2        0.002   0.000   0.001   0.000   0.003
    3        0.002   0.000   0.001   0.000   0.003
    4        0.001   0.000   0.001   0.000   0.002
    5        0.001  -0.000   0.001   0.000   0.001
    6        0.003   0.001   0.001   0.000   0.004
    7        0.002   0.000   0.001   0.000   0.003
    8        0.001   0.000   0.001   0.000   0.003
    9        0.001   0.000   0.001   0.000   0.002
   10        0.001   0.000   0.001   0.000   0.001
   11        0.026   0.023   4.394   0.000   4.443
   12        0.033   0.036   4.253  -0.000   4.321
   13       -0.029  -0.035  -4.247   0.000  -4.311
   14        0.031   0.022   4.378   0.000   4.432
   15        0.035   0.033   4.318   0.000   4.386
   16        0.029   0.021   4.396   0.000   4.446
   17        0.030   0.033   4.299  -0.000   4.362
   18       -0.030  -0.032  -4.298   0.000  -4.359
   19        0.039   0.024   4.352   0.000   4.415
   20        0.038   0.037   4.291  -0.000   4.366
   21        0.003  -0.008   0.005   0.000  -0.000
   22        0.003   0.008  -0.001   0.000   0.010
   23        0.010   0.009   0.010   0.000   0.030
   24        0.002   0.001   0.004   0.000   0.006
   25       -0.002  -0.008  -0.004   0.000  -0.013
   26        0.006   0.001   0.009   0.000   0.016
   27        0.002   0.028   0.003   0.000   0.034
   28        0.005   0.028   0.003   0.000   0.036
   29        0.005   0.022   0.002   0.000   0.029
   30        0.003   0.027   0.002   0.000   0.032
   31        0.008   0.047   0.003   0.000   0.059
   32       -0.002  -0.019  -0.003   0.000  -0.024
   33        0.002   0.020   0.003   0.000   0.026
   34        0.007   0.034   0.004   0.000   0.045
   35        0.003   0.028   0.003   0.000   0.034
   36        0.003   0.020   0.003   0.000   0.025
   37        0.009   0.052   0.003   0.000   0.064
   38        0.006   0.035   0.003   0.000   0.044
   39        0.003   0.015   0.002   0.000   0.019
   40        0.007   0.047   0.004   0.000   0.058
   41       -0.002  -0.015  -0.003   0.000  -0.020
   42        0.003   0.019   0.004   0.000   0.026
   43        0.007   0.036   0.004   0.000   0.047
   44        0.000   0.000   0.000   0.000   0.000
--------------------------------------------------
tot          0.307   0.592  26.208   0.001  27.107
```

For each point the relaxation's driver returned the following. Its force is the largest on a free atom, after the crystal's are taken off.

| Point | Energy (eV) | Work added back (eV) | Largest force (eV/Å) | Surface energy (J/m²) | Expected further fall (J/m²) | Electronic cycles |
| --- | --- | --- | --- | --- | --- | --- |
| 1 | −618.1160 | −0.0170 | 0.266 | 0.2875 | 0.0068 | 21 |
| 2 | −618.1617 | −0.0270 | 0.056 | 0.2803 | 0.0003 | 27 |

At the lowest point, γ = (E_slab + W − N e_crystal)/2A = (−618.1617 + (−0.0270) − 44 × (−14.09972))/(2 × 62.83) = 0.01750 eV/Å², or 0.280 J/m². PET-OMat gave 0.281. The largest force on a held atom is 0.18 eV/Å. The relaxation ends here, since a further step is expected to gain under 0.004 J/m².

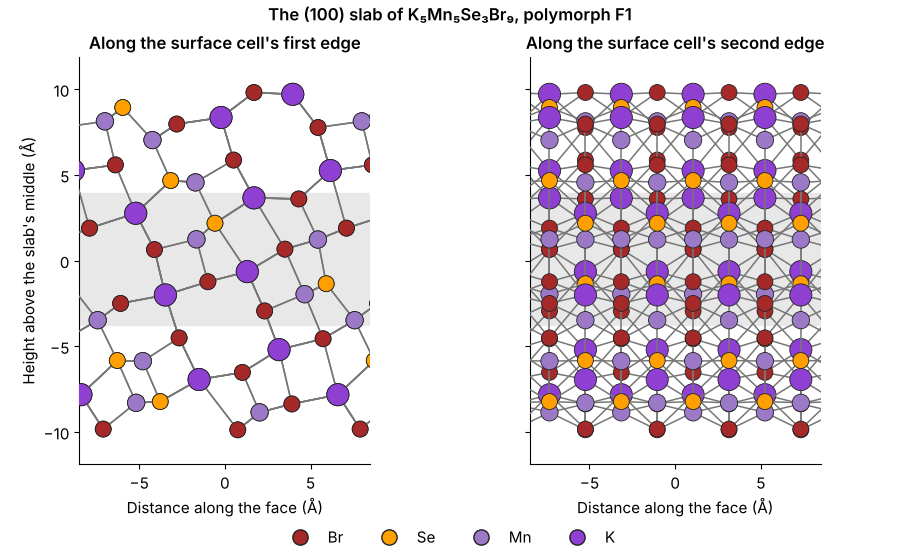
The (100) slab at its lowest point in DFT, seen edge on from two directions, with vacuum above and below. The grey band spans the atoms that were held where the crystal has them.

To test the thickness, the same cut is relaxed in PET-OMat with more repeats and a deeper skin of free atoms, in the cut's own symmetry. It returned:

| Atoms | Thickness (Å) | Energy (eV) | Crystal's energy per atom (eV) | γ (J/m²) |
| --- | --- | --- | --- | --- |
| 44 | 19.47 | −207.2651 | −4.760601 | 0.2807 |
| 66 | 29.84 | −312.0247 | −4.760601 | 0.2773 |
| 88 | 40.22 | −416.7685 | −4.760601 | 0.2760 |

Once relaxed it has Br and K outermost on top and Br below. The atom that moved most is Mn 12, by 0.92 Å. The atoms are numbered in the order of VASP's output. In the table x and y lie in the face and z is the height above the slab's middle, all in Å. The move is from the atom's place in the crystal, and a positive outward move is away from the middle. Neighbours are counted out to the bonds' cutoffs.

| Atom | x | y | z | Move | Outward | Neighbours in the crystal, as cut and relaxed |
| --- | --- | --- | --- | --- | --- | --- |
| K 1 | 0.000 | 6.937 | −7.823 | 0.225 | +0.210 | 7, 7, 7 |
| K 2 | 2.095 | 13.831 | −6.938 | 0.238 | +0.223 | 7, 7, 7 |
| K 3 | 2.095 | 3.504 | −5.194 | 0.068 | −0.067 | 7, 7, 7 |
| K 4 | 2.095 | 11.864 | −2.005 | held |  | 8, 8, 8 |
| K 5 | 2.095 | 1.651 | −0.642 | held |  | 7, 7, 7 |
| K 6 | 2.095 | 10.135 | 2.764 | held |  | 7, 7, 7 |
| K 7 | 0.000 | 2.041 | 3.662 | held |  | 7, 7, 7 |
| K 8 | 0.000 | 6.497 | 5.256 | 0.183 | +0.140 | 7, 7, 7 |
| K 9 | 0.000 | 15.112 | 8.352 | 0.130 | −0.020 | 8, 6, 6 |
| K 10 | 0.000 | 4.306 | 9.706 | 0.466 | −0.028 | 7, 4, 4 |
| Mn 11 | 0.000 | 2.370 | −8.853 | 0.408 | −0.293 | 6, 5, 5 |
| Mn 12 | 2.095 | 10.159 | −8.298 | 0.925 | −0.835 | 4, 3, 4 |
| Mn 13 | 0.000 | 10.551 | −5.864 | 0.086 | −0.004 | 4, 4, 4 |
| Mn 14 | 2.095 | 7.915 | −3.476 | held |  | 6, 6, 6 |
| Mn 15 | 0.000 | 4.998 | −1.958 | held |  | 5, 5, 5 |
| Mn 16 | 2.095 | 5.773 | 1.230 | held |  | 6, 6, 6 |
| Mn 17 | 0.000 | 13.676 | 1.244 | held |  | 4, 4, 4 |
| Mn 18 | 2.095 | 13.619 | 4.566 | 0.067 | +0.058 | 4, 4, 4 |
| Mn 19 | 0.000 | 11.112 | 7.035 | 0.155 | +0.134 | 6, 6, 4 |
| Mn 20 | 2.095 | 8.336 | 8.128 | 0.364 | −0.290 | 5, 4, 4 |
| Se 21 | 0.000 | 11.565 | −8.224 | 0.081 | +0.031 | 6, 5, 5 |
| Se 22 | 2.095 | 9.058 | −5.829 | 0.050 | +0.035 | 5, 5, 6 |
| Se 23 | 2.095 | 6.256 | −1.347 | held |  | 4, 4, 4 |
| Se 24 | 2.095 | 14.759 | 2.183 | held |  | 6, 6, 6 |
| Se 25 | 0.000 | 12.175 | 4.674 | 0.097 | +0.091 | 5, 5, 5 |
| Se 26 | 0.000 | 9.377 | 8.936 | 0.094 | −0.094 | 4, 3, 3 |
| Br 27 | 2.095 | 8.237 | −9.829 | 0.160 | +0.095 | 5, 3, 3 |
| Br 28 | 2.095 | 1.096 | −9.874 | 0.405 | +0.167 | 6, 3, 3 |
| Br 29 | 2.095 | 4.252 | −8.363 | 0.135 | −0.118 | 5, 5, 5 |
| Br 30 | 0.000 | 1.365 | −6.522 | 0.308 | −0.254 | 5, 5, 5 |
| Br 31 | 0.000 | 6.073 | −4.560 | 0.065 | +0.030 | 6, 6, 6 |
| Br 32 | 0.000 | 12.667 | −4.509 | 0.043 | +0.001 | 5, 5, 5 |
| Br 33 | 0.000 | 2.663 | −2.936 | held |  | 5, 5, 5 |
| Br 34 | 0.000 | 9.251 | −2.496 | held |  | 4, 4, 4 |
| Br 35 | 0.000 | 14.344 | −1.232 | held |  | 5, 5, 5 |
| Br 36 | 0.000 | 11.227 | 0.642 | held |  | 5, 5, 5 |
| Br 37 | 0.000 | 3.847 | 0.670 | held |  | 6, 6, 6 |
| Br 38 | 0.000 | 7.438 | 1.896 | held |  | 5, 5, 5 |
| Br 39 | 2.095 | 4.658 | 3.600 | held |  | 5, 5, 5 |
| Br 40 | 2.095 | 8.948 | 5.587 | 0.320 | −0.259 | 6, 6, 4 |
| Br 41 | 2.095 | 0.850 | 5.868 | 0.101 | 0.000 | 5, 5, 5 |
| Br 42 | 2.095 | 5.780 | 7.768 | 0.328 | +0.328 | 5, 5, 5 |
| Br 43 | 2.095 | 12.529 | 7.970 | 0.182 | +0.090 | 4, 4, 4 |
| Br 44 | 2.095 | 2.041 | 9.811 | 0.793 | +0.667 | 5, 4, 4 |

These are the cut slab's bonds that have an atom within 2 Å of the outermost ones, with the same pairs of atoms after relaxing.

| Bond | Count | Mean and range as cut (Å) | Relaxed (Å) |
| --- | --- | --- | --- |
| K–Br | 16 | 3.327 (3.17 to 3.52) | 3.285 (3.09 to 3.70) |
| Mn–Br | 10 | 2.710 (2.52 to 2.90) | 2.662 (2.46 to 2.86) |
| K–Se | 2 | 3.428 (3.43) | 3.344 (3.34) |
| Mn–Se | 6 | 2.570 (2.52 to 2.70) | 2.524 (2.47 to 2.57) |

The surface stress f is the face's pull on the crystal along it. VASP printed these stresses for the slab's lowest point and then for the crystal, where a negative one is tension. x and y are those of the coordinates above, in which the surface cell's edges are (4.191, 0.000) and (0.000, 14.994) Å.

```
  Direction    XX          YY          ZZ          XY          YZ          ZX
  in kB      -2.21114    -1.01778    -0.80491     0.00000     0.35664     0.00000

  Direction    XX          YY          ZZ          XY          YZ          ZX
  in kB      -1.29585     1.23685     0.74407     0.00000     0.07684     0.00000
```

With the slab's cell of 2200.9 Å³, and the 1303.9 Å³ that its atoms fill in the crystal, f = −0.01 (σ_slab V_slab − σ_crystal V_crystal)/2A in N/m. So f_xx = −0.01 × (−2.211 × 2200.9 − (−1.296) × 1303.9)/(2 × 62.83) = 0.25 N/m, and likewise f_yy = 0.31 and f_xy = 0.00. Its principal values are 0.25 and 0.31 N/m. A positive value means that the face would shrink, and each is the mean of the slab's two sides.

At point 1, one step from the lowest, the slab's stress was:

```
  Direction    XX          YY          ZZ          XY          YZ          ZX
  in kB      -1.87418    -0.61995     0.64930     0.00000     0.07875     0.00000
```

That step changes a principal value by at most 0.07 N/m.

The error bar of this face's principal stresses, in N/m, is 0.070 for the last step and 0.009 for the mesh, as tested on (001), which combine as √(0.070² + 0.009²) = 0.071. It leaves out the thickness and the held atoms.

By Tersoff and Hamann's rule, an STM's current follows the density of the states between the Fermi level and the bias, at the tip. The tip is set to follow the density that those states have on average 2.5 Å above the outermost atom, or 8 times their largest near 5 Å if that is more. From VASP's partial densities the program returned:

| States | Window on the slab's zero (eV) | Levels in it | Density followed (e/Å³) | Lowest and highest tip (Å) | Corrugation (Å) |
| --- | --- | --- | --- | --- | --- |
| filled | −1.16 to −0.65 | 6 | 2.11e−06 | −1.24 and 3.24 | at least 4.48 |
| empty | 1.08 to 1.59 | 26 | 1.13e−05 | −1.85 and 1.57 | at least 3.42 |

The tip is kept between −2.0 and 5 Å. An image that rests on few levels depends on the k-mesh. A crystal with a gap would have to be doped, or be a thin film on a conductor, to be imaged.

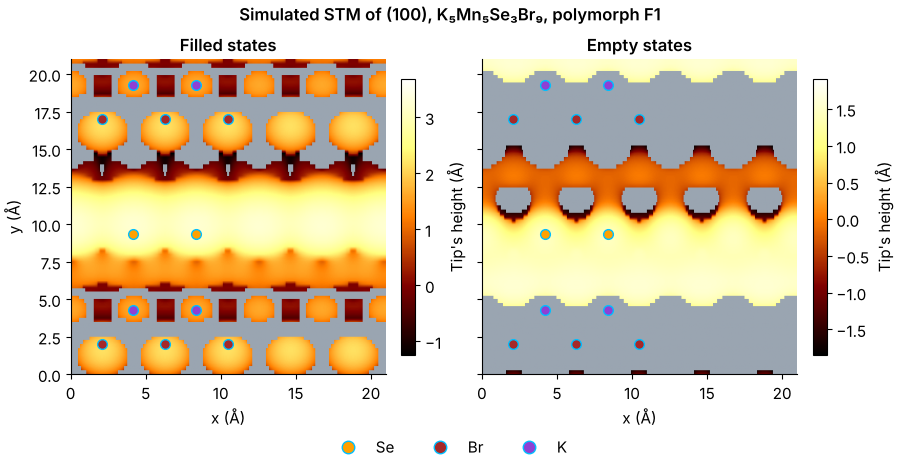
The (100) slab's upper side in a simulated constant-current STM, from its filled and empty states within 0.5 eV of the gap. Heights are from the outermost atom, and the atoms within 1.2 Å of that are marked in the left half. In the grey areas the tip came within 1.5 Å of an atom, or within 0.15 Å of its lowest allowed height, before it reached that current, and gaps of under about 1 Å between such areas are grey too.

#### The (001) face

The slab has 22 atoms in 1 repeat of the crystal, and as cut is 13.9 Å thick between its outermost atoms, with 15.6 Å of vacuum. Its surface cell is 4.191 by 11.036 Å at 100.9°, with an area of 45.40 Å², and its k-mesh is 5×2×1. The cut breaks 4 K–Br bonds, 1 Mn–Br bond and 1 Mn–Se bond in each surface cell. Its two sides differ, so a dipole correction is applied, and the energy is the mean of the two. The 8 atoms nearest the middle are held.

The crystal itself is calculated first, in a cell with the same surface vectors and a 5×2×2 mesh, so that errors of the mesh cancel. VASP printed:

```
  FREE ENERGIE OF THE ION-ELECTRON SYSTEM (eV)
  ---------------------------------------------------
  free  energy   TOTEN  =      -310.20591938 eV

  energy  without entropy=     -310.20591938  energy(sigma->0) =     -310.20591938

 POSITION                                       TOTAL-FORCE (eV/Angst)
 -----------------------------------------------------------------------------------
     -0.00000      2.07861      1.68094         0.000000      0.007808     -0.017213
     -0.00000      0.47128     12.07715         0.000000     -0.009608      0.002776
     -0.00000      5.99883      5.00075         0.000000      0.005680      0.003493
      2.09525     -0.76776      8.02951         0.000000     -0.008745      0.006406
     -0.00000      8.67976      0.81447         0.000000     -0.006245     -0.000585
      0.00000      3.45299      8.35943         0.000000     -0.047268     -0.004953
     -0.00000     -1.20378      4.20058         0.000000      0.106323     -0.005972
      2.09525      1.89601      5.22799        -0.000000     -0.099083     -0.019211
      2.09526     -3.49187     11.76575        -0.000000     -0.011864     -0.009909
      2.09526      4.06696     11.58969        -0.000000      0.024986      0.001442
      2.09526      0.00759      3.43413         0.000000      0.047423     -0.060793
     -0.00000      1.55175      6.63202        -0.000000     -0.037622      0.062370
      0.00000      5.01445     10.56109         0.000000      0.030003     -0.056063
      2.09526     -1.54326     13.51579         0.000000      0.061113      0.046545
      2.09526      8.35044      6.37263         0.000000     -0.052966      0.097055
      2.09526      2.45791     13.54447        -0.000000     -0.062518      0.065429
      2.09525      4.77576      7.36203         0.000000      0.061133     -0.026306
      2.09526      6.25177     13.44882        -0.000000      0.006013      0.050902
      2.09525      1.89631      9.87483        -0.000000     -0.043965     -0.014957
      2.09525      3.82023      3.55282        -0.000000      0.052301     -0.047398
     -0.00000     -2.37483     10.36227         0.000000      0.036810     -0.033557
      2.09525      7.45269      2.84797        -0.000000     -0.059710     -0.039498
 -----------------------------------------------------------------------------------
    total drift:                               -0.001889      0.005635     -0.002099
```

Its 22 atoms have −310.2059 eV, or −14.10027 eV each, and its largest force is 0.111 eV/Å. Those leftover forces are taken off the slab's, and the work that they do is added back to its energy, so that only the face moves the atoms.

The slab's point 1:

```
       N       E                     dE             d eps       ncg     rms          rms(c)
DAV:   1    -0.308786294191E+03   -0.30879E+03   -0.64237E+00  5384   0.346E+01    0.278E+00
DAV:   2    -0.308818164516E+03   -0.31870E-01   -0.18180E+00  5808   0.111E+01    0.213E+00
DAV:   3    -0.308675646241E+03    0.14252E+00   -0.28094E-01  5840   0.895E+00    0.118E+00
DAV:   4    -0.308614851228E+03    0.60795E-01   -0.14965E-01  6024   0.345E+00    0.776E-01
DAV:   5    -0.308554498616E+03    0.60353E-01   -0.82579E-02  5888   0.362E+00    0.327E-01
DAV:   6    -0.308545841657E+03    0.86570E-02   -0.64667E-02  5824   0.172E+00    0.294E-01
DAV:   7    -0.308537759578E+03    0.80821E-02   -0.94372E-03  5816   0.116E+00    0.226E-01
DAV:   8    -0.308525028416E+03    0.12731E-01   -0.82828E-03  5584   0.158E+00    0.120E-01
DAV:   9    -0.308517815038E+03    0.72134E-02   -0.14550E-02  5648   0.169E+00    0.113E-01
DAV:  10    -0.308519020872E+03   -0.12058E-02   -0.11572E-02  5720   0.805E-01    0.896E-02
DAV:  11    -0.308520453010E+03   -0.14321E-02   -0.39277E-03  5688   0.610E-01    0.604E-02
DAV:  12    -0.308522112268E+03   -0.16593E-02   -0.26820E-03  5384   0.392E-01    0.421E-02
DAV:  13    -0.308523548592E+03   -0.14363E-02   -0.14746E-03  5496   0.322E-01    0.277E-02
DAV:  14    -0.308524551355E+03   -0.10028E-02   -0.60331E-04  5480   0.185E-01    0.200E-02
DAV:  15    -0.308524849395E+03   -0.29804E-03   -0.17437E-04  4880   0.941E-02    0.136E-02
DAV:  16    -0.308525301979E+03   -0.45258E-03   -0.10154E-04  3984   0.693E-02    0.999E-03
DAV:  17    -0.308525554349E+03   -0.25237E-03   -0.89195E-05  4272   0.515E-02    0.823E-03
DAV:  18    -0.308525695392E+03   -0.14104E-03   -0.44277E-05  3416   0.438E-02    0.615E-03
DAV:  19    -0.308525750000E+03   -0.54608E-04   -0.48392E-05  3720   0.468E-02    0.410E-03
DAV:  20    -0.308525759359E+03   -0.93597E-05   -0.21200E-05  3120   0.515E-02    0.338E-03
DAV:  21    -0.308525737902E+03    0.21457E-04   -0.16879E-05  3048   0.442E-02    0.315E-03
DAV:  22    -0.308525765872E+03   -0.27970E-04   -0.44181E-06  2688   0.468E-02    0.200E-03
DAV:  23    -0.308525773315E+03   -0.74430E-05   -0.12407E-05  2976   0.411E-02    0.170E-03
DAV:  24    -0.308525803846E+03   -0.30532E-04   -0.83193E-06  2776   0.367E-02    0.128E-03
DAV:  25    -0.308525822756E+03   -0.18909E-04   -0.55224E-06  2616   0.313E-02    0.110E-03
DAV:  26    -0.308525842767E+03   -0.20012E-04   -0.54830E-06  2648   0.325E-02    0.992E-04
DAV:  27    -0.308525864932E+03   -0.22165E-04   -0.47389E-06  2744   0.293E-02    0.971E-04
DAV:  28    -0.308525874210E+03   -0.92777E-05   -0.28651E-06  2656   0.274E-02    0.829E-04
DAV:  29    -0.308525878407E+03   -0.41968E-05   -0.21177E-06  2536   0.236E-02
   1 F= -.30852588E+03 E0= -.30852588E+03  d E =-.467659E-64  mag=    15.0000

  FREE ENERGIE OF THE ION-ELECTRON SYSTEM (eV)
  ---------------------------------------------------
  free  energy   TOTEN  =      -308.52587841 eV

  energy  without entropy=     -308.52587841  energy(sigma->0) =     -308.52587841

 dipolmoment           0.000000      0.000000     -0.369530 electrons x Angstroem

 POSITION                                       TOTAL-FORCE (eV/Angst)
 -----------------------------------------------------------------------------------
      0.00000      0.59832      9.45911         0.000000     -0.038034     -0.025461
      0.00000      4.36333     12.59114        -0.000000     -0.026825     -0.184747
      2.09525      8.59725     13.45761        -0.000000      0.142787     -0.015102
     -0.00000      1.68240     16.77741         0.000000     -0.031120      0.023245
     -0.00000      5.91285     19.77561         0.000000      0.008055     -0.015333
      2.09525      4.83968      9.18330         0.000000     -0.084063     -0.183664
     -0.00000      7.71307      9.11434         0.000000     -0.012191     -0.097603
      2.09525      5.31486     15.97725        -0.000000      0.137982     -0.035579
     -0.00000      8.41465     17.00466         0.000000     -0.056082     -0.446730
      2.09525      9.62541     20.17581         0.000000     -0.039655     -0.065280
      0.00000      5.43221      8.01998         0.000000     -0.049867     -0.140865
      0.00000      6.52623     15.21080         0.000000      0.002610      0.081773
      2.09525      7.94230     18.31168         0.000000     -0.017413      0.147414
      2.09525      8.71947      7.82070         0.000000      0.071908      0.040632
      2.09525      6.42734     11.20888         0.000000      0.112108      0.223541
      0.00000      9.52541     11.00936         0.000000      0.063668      0.110856
      2.09525      2.69520     10.56503         0.000000     -0.140718      0.128662
      2.09525      3.13626     14.62463        -0.000000     -0.103853      0.019924
      0.00000     10.33887     15.32949         0.000000      0.044461      0.146359
      2.09525      4.04614     18.20484        -0.000000     -0.080287      0.156853
      2.09525      0.36649     19.27072        -0.000000      0.086922      0.070904
     -0.00000      8.63734     21.64381         0.000000      0.009607      0.060203
 -----------------------------------------------------------------------------------
    total drift:                               -0.000001      0.000339      0.036787
```

The slab's point 2, which is its lowest:

```
       N       E                     dE             d eps       ncg     rms          rms(c)
DAV:   1    -0.284387021575E+03   -0.28439E+03   -0.90828E+02  5032   0.544E+02    0.121E+01
DAV:   2    -0.306861069258E+03   -0.22474E+02   -0.20880E+02  5824   0.897E+01    0.702E+00
DAV:   3    -0.308359105570E+03   -0.14980E+01   -0.10335E+01  6144   0.245E+01    0.366E+00
DAV:   4    -0.308531433372E+03   -0.17233E+00   -0.10530E+00  6112   0.103E+01    0.162E+00
DAV:   5    -0.308553308294E+03   -0.21875E-01   -0.18361E-01  6136   0.356E+00    0.905E-01
DAV:   6    -0.308553167993E+03    0.14030E-03   -0.57520E-02  6056   0.232E+00    0.386E-01
DAV:   7    -0.308555801907E+03   -0.26339E-02   -0.18391E-02  5896   0.137E+00    0.242E-01
DAV:   8    -0.308556661559E+03   -0.85965E-03   -0.34683E-03  5960   0.819E-01    0.134E-01
DAV:   9    -0.308556658503E+03    0.30563E-05   -0.10100E-03  6048   0.392E-01    0.588E-02
DAV:  10    -0.308556590952E+03    0.67551E-04   -0.48216E-04  5752   0.294E-01    0.324E-02
DAV:  11    -0.308556595764E+03   -0.48126E-05   -0.96381E-05  4464   0.143E-01    0.181E-02
DAV:  12    -0.308556641636E+03   -0.45871E-04   -0.83282E-05  4584   0.132E-01    0.108E-02
DAV:  13    -0.308556698324E+03   -0.56689E-04   -0.42764E-05  3608   0.117E-01    0.846E-03
DAV:  14    -0.308556742561E+03   -0.44237E-04   -0.53475E-05  3736   0.848E-02    0.733E-03
DAV:  15    -0.308556809042E+03   -0.66481E-04   -0.53013E-05  3568   0.810E-02    0.522E-03
DAV:  16    -0.308556883586E+03   -0.74543E-04   -0.43443E-05  3504   0.754E-02    0.417E-03
DAV:  17    -0.308556933790E+03   -0.50204E-04   -0.33192E-05  3408   0.643E-02    0.308E-03
DAV:  18    -0.308556985544E+03   -0.51754E-04   -0.21217E-05  3208   0.473E-02    0.260E-03
DAV:  19    -0.308557006591E+03   -0.21048E-04   -0.99358E-06  2808   0.408E-02    0.203E-03
DAV:  20    -0.308557029171E+03   -0.22579E-04   -0.65421E-06  2736   0.344E-02    0.162E-03
DAV:  21    -0.308557059898E+03   -0.30727E-04   -0.11044E-05  2944   0.360E-02    0.158E-03
DAV:  22    -0.308557075675E+03   -0.15777E-04   -0.51022E-06  2688   0.363E-02    0.107E-03
DAV:  23    -0.308557086085E+03   -0.10411E-04   -0.10267E-05  2912   0.313E-02    0.115E-03
DAV:  24    -0.308557092884E+03   -0.67989E-05   -0.40502E-06  2688   0.332E-02    0.974E-04
DAV:  25    -0.308557101092E+03   -0.82076E-05   -0.46089E-06  2688   0.266E-02    0.753E-04
DAV:  26    -0.308557104469E+03   -0.33766E-05   -0.31640E-06  2640   0.289E-02
   1 F= -.30855710E+03 E0= -.30855710E+03  d E =-.134851E-17  mag=    15.0000

  FREE ENERGIE OF THE ION-ELECTRON SYSTEM (eV)
  ---------------------------------------------------
  free  energy   TOTEN  =      -308.55710447 eV

  energy  without entropy=     -308.55710447  energy(sigma->0) =     -308.55710447

 dipolmoment           0.000000      0.000000     -0.273354 electrons x Angstroem

 POSITION                                       TOTAL-FORCE (eV/Angst)
 -----------------------------------------------------------------------------------
     -0.00000      0.53750      9.48637        -0.000000     -0.019120      0.020305
      0.00000      4.36333     12.59114        -0.000000     -0.051433     -0.133168
      2.09525      8.59725     13.45761        -0.000000      0.126733      0.012638
     -0.00000      1.68240     16.77741         0.000000     -0.029561      0.081086
      0.00000      5.98004     19.79153        -0.000000      0.006459      0.024065
      2.09525      4.71156      9.17141        -0.000000     -0.013073      0.046366
      0.00000      7.61134      9.13516        -0.000000     -0.016814      0.032867
      2.09525      5.31486     15.97725         0.000000      0.101455      0.000605
     -0.00000      8.41465     17.00466        -0.000000     -0.072099     -0.395413
      2.09525      9.70349     20.22682        -0.000000     -0.003769      0.039863
      0.00000      5.31872      8.00792         0.000000      0.008471     -0.042172
      0.00000      6.52623     15.21080         0.000000      0.035538      0.117002
      2.09525      8.03138     18.35334        -0.000000     -0.028801      0.030904
      2.09525      8.65465      7.88265        -0.000000      0.015687     -0.036556
      2.09525      6.39808     11.21155         0.000000     -0.037697     -0.038168
      0.00000      9.47264     11.04174         0.000000      0.021352      0.006207
      2.09525      2.60929     10.66151        -0.000000      0.000219     -0.014385
      2.09525      3.13626     14.62463        -0.000000     -0.088381      0.049653
      0.00000     10.33887     15.32949         0.000000      0.064347      0.160105
      2.09525      4.08723     18.22590         0.000000     -0.040856      0.087344
      2.09525      0.47791     19.40142         0.000000      0.055706     -0.030538
     -0.00000      8.70652     21.71156        -0.000000     -0.034361     -0.018611
 -----------------------------------------------------------------------------------
    total drift:                               -0.000002     -0.006086      0.065393

 magnetization (x)

# of ion       s       p       d       f       tot
--------------------------------------------------
    1        0.002   0.000   0.001   0.000   0.002
    2        0.000  -0.000   0.001   0.000   0.001
    3        0.002   0.001   0.002   0.000   0.004
    4        0.001   0.000   0.000   0.000   0.001
    5        0.001  -0.000  -0.001   0.000  -0.001
    6        0.039   0.037   4.293  -0.000   4.369
    7        0.033   0.025   4.371   0.000   4.429
    8        0.031   0.033   4.304  -0.000   4.367
    9       -0.029  -0.033  -4.275   0.000  -4.337
   10        0.026   0.023   4.363  -0.000   4.411
   11        0.007   0.007   0.009   0.000   0.023
   12        0.002  -0.003   0.004   0.000   0.003
   13       -0.001   0.011  -0.005   0.000   0.006
   14        0.007   0.042   0.004   0.000   0.052
   15        0.008   0.049   0.004   0.000   0.061
   16        0.003   0.010   0.002   0.000   0.014
   17        0.003   0.020   0.004   0.000   0.027
   18        0.003   0.027   0.003   0.000   0.033
   19       -0.002  -0.017  -0.003   0.000  -0.022
   20        0.003   0.018   0.003   0.000   0.023
   21        0.005   0.021   0.003   0.000   0.028
   22        0.005   0.026   0.003   0.000   0.033
--------------------------------------------------
tot          0.147   0.294  13.086   0.000  13.527
```

For each point the relaxation's driver returned the following. Its force is the largest on a free atom, after the crystal's are taken off.

| Point | Energy (eV) | Work added back (eV) | Largest force (eV/Å) | Surface energy (J/m²) | Expected further fall (J/m²) | Electronic cycles |
| --- | --- | --- | --- | --- | --- | --- |
| 1 | −308.5259 | 0.0160 | 0.236 | 0.2992 | 0.0059 | 29 |
| 2 | −308.5571 | 0.0134 | 0.067 | 0.2933 | 0.0006 | 26 |

At the lowest point, γ = (E_slab + W − N e_crystal)/2A = (−308.5571 + (0.0134) − 22 × (−14.10027))/(2 × 45.40) = 0.01830 eV/Å², or 0.293 J/m². PET-OMat gave 0.274. The largest force on a held atom is 0.40 eV/Å. The relaxation ends here, since a further step is expected to gain under 0.004 J/m².

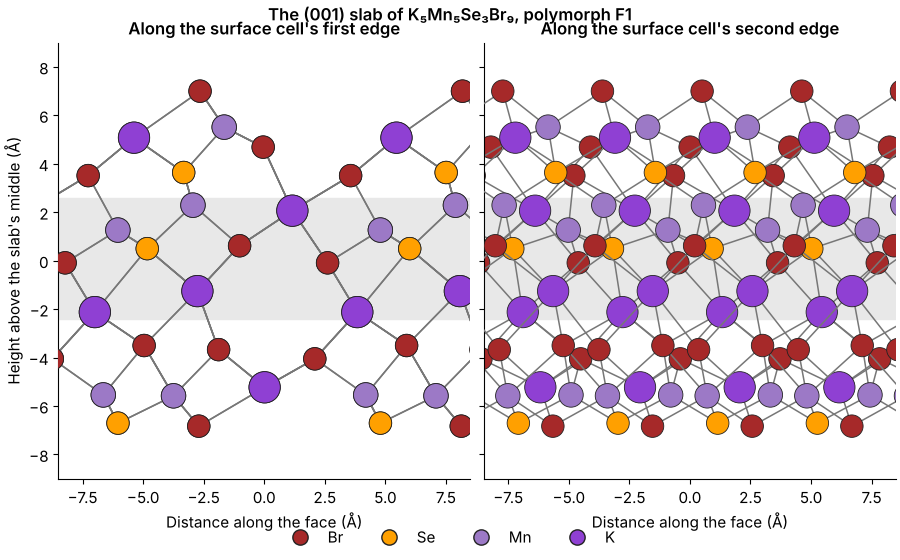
The (001) slab at its lowest point in DFT, seen edge on from two directions, with vacuum above and below. The grey band spans the atoms that were held where the crystal has them.

To test the thickness, the same cut is relaxed in PET-OMat with more repeats and a deeper skin of free atoms, in the cut's own symmetry. It returned:

| Atoms | Thickness (Å) | Energy (eV) | Crystal's energy per atom (eV) | γ (J/m²) |
| --- | --- | --- | --- | --- |
| 22 | 13.87 | −103.1812 | −4.760685 | 0.2742 |
| 44 | 28.23 | −207.9883 | −4.760685 | 0.2614 |
| 66 | 42.59 | −312.7358 | −4.760685 | 0.2592 |

To test the mesh, the first point is run again on 6×3×1, with the crystal on 6×3×2. The crystal's energy and then the slab's:

```
  FREE ENERGIE OF THE ION-ELECTRON SYSTEM (eV)
  ---------------------------------------------------
  free  energy   TOTEN  =      -310.20866265 eV

  energy  without entropy=     -310.20866265  energy(sigma->0) =     -310.20866265

  FREE ENERGIE OF THE ION-ELECTRON SYSTEM (eV)
  ---------------------------------------------------
  free  energy   TOTEN  =      -308.52889228 eV

  energy  without entropy=     -308.52889228  energy(sigma->0) =     -308.52889228
```

With 0.0145 eV of work added back, they give 0.2989 J/m² against 0.2992, a change of −0.0003.

Once relaxed it has Br outermost on top and Br and Se below. The atom that moved most is Mn 6, by 0.67 Å. The atoms are numbered in the order of VASP's output. In the table x and y lie in the face and z is the height above the slab's middle, all in Å. The move is from the atom's place in the crystal, and a positive outward move is away from the middle. Neighbours are counted out to the bonds' cutoffs.

| Atom | x | y | z | Move | Outward | Neighbours in the crystal, as cut and relaxed |
| --- | --- | --- | --- | --- | --- | --- |
| K 1 | 0.000 | 0.537 | −5.229 | 0.067 | +0.009 | 7, 5, 5 |
| K 2 | 0.000 | 4.363 | −2.125 | held |  | 7, 7, 7 |
| K 3 | 2.095 | 8.597 | −1.258 | held |  | 7, 7, 7 |
| K 4 | 0.000 | 1.682 | 2.062 | held |  | 8, 8, 8 |
| K 5 | 0.000 | 5.980 | 5.076 | 0.230 | −0.015 | 7, 5, 5 |
| Mn 6 | 2.095 | 4.712 | −5.544 | 0.665 | −0.164 | 5, 4, 4 |
| Mn 7 | 0.000 | 7.611 | −5.581 | 0.272 | +0.048 | 6, 6, 6 |
| Mn 8 | 2.095 | 5.315 | 1.262 | held |  | 4, 4, 4 |
| Mn 9 | 0.000 | 8.415 | 2.289 | held |  | 4, 4, 4 |
| Mn 10 | 2.095 | 9.703 | 5.511 | 0.283 | +0.091 | 6, 5, 5 |
| Se 11 | 0.000 | 5.319 | −6.708 | 0.306 | −0.029 | 4, 3, 3 |
| Se 12 | 0.000 | 6.526 | 0.495 | held |  | 6, 6, 6 |
| Se 13 | 2.095 | 8.031 | 3.638 | 0.068 | −0.055 | 5, 5, 5 |
| Br 14 | 2.095 | 8.655 | −6.833 | 0.220 | −0.103 | 5, 3, 3 |
| Br 15 | 2.095 | 6.398 | −3.504 | 0.375 | −0.345 | 6, 6, 6 |
| Br 16 | 0.000 | 9.473 | −3.674 | 0.211 | −0.108 | 5, 5, 5 |
| Br 17 | 2.095 | 2.609 | −4.054 | 0.337 | +0.301 | 5, 5, 5 |
| Br 18 | 2.095 | 3.136 | −0.091 | held |  | 5, 5, 5 |
| Br 19 | 0.000 | 10.339 | 0.614 | held |  | 5, 5, 5 |
| Br 20 | 2.095 | 4.087 | 3.510 | 0.093 | +0.077 | 5, 5, 5 |
| Br 21 | 2.095 | 0.478 | 4.686 | 0.263 | +0.263 | 4, 4, 4 |
| Br 22 | 0.000 | 8.707 | 6.996 | 0.298 | +0.060 | 6, 3, 3 |

These are the cut slab's bonds that have an atom within 2 Å of the outermost ones, with the same pairs of atoms after relaxing.

| Bond | Count | Mean and range as cut (Å) | Relaxed (Å) |
| --- | --- | --- | --- |
| K–Br | 8 | 3.235 (3.18 to 3.32) | 3.218 (3.16 to 3.33) |
| Mn–Br | 11 | 2.792 (2.53 to 3.02) | 2.784 (2.58 to 3.19) |
| K–Se | 2 | 3.424 (3.42) | 3.266 (3.27) |
| Mn–Se | 4 | 2.557 (2.52 to 2.62) | 2.503 (2.47 to 2.55) |

The surface stress f is the face's pull on the crystal along it. VASP printed these stresses for the slab's lowest point and then for the crystal, where a negative one is tension. x and y are those of the coordinates above, in which the surface cell's edges are (4.191, 0.000) and (−2.095, 10.835) Å.

```
  Direction    XX          YY          ZZ          XY          YZ          ZX
  in kB      -2.14382     2.07964    -0.94616     0.00000    -0.18738     0.00000

  Direction    XX          YY          ZZ          XY          YZ          ZX
  in kB      -1.66281     0.76965     1.07093     0.00000    -0.17177     0.00000
```

With the slab's cell of 1336.3 Å³, and the 652.0 Å³ that its atoms fill in the crystal, f = −0.01 (σ_slab V_slab − σ_crystal V_crystal)/2A in N/m. So f_xx = −0.01 × (−2.144 × 1336.3 − (−1.663) × 652.0)/(2 × 45.40) = 0.20 N/m, and likewise f_yy = −0.25 and f_xy = 0.00. Its principal values are −0.25 and 0.20 N/m. A positive value means that the face would shrink, and each is the mean of the slab's two sides.

At point 1, one step from the lowest, the slab's stress was:

```
  Direction    XX          YY          ZZ          XY          YZ          ZX
  in kB      -1.31893     3.40715     0.49307     0.00000     0.45010     0.00000
```

That step changes a principal value by at most 0.20 N/m.

At the starting geometry the slab's stress and the crystal's on the finer mesh were:

```
  Direction    XX          YY          ZZ          XY          YZ          ZX
  in kB      -1.36257     3.39302     0.47054     0.00000     0.45537     0.00000

  Direction    XX          YY          ZZ          XY          YZ          ZX
  in kB      -1.63361     0.84564     1.18979     0.00000    -0.16292     0.00000
```

There f_xx, f_yy and f_xy are 0.07, −0.45 and 0.00 N/m on the usual mesh, and 0.08, −0.44 and 0.00 on the finer. The largest change of a principal value is 0.01 N/m.

The error bar of this face's principal stresses, in N/m, is 0.195 for the last step and 0.009 for the mesh, which combine as √(0.195² + 0.009²) = 0.195. It leaves out the thickness and the held atoms.

By Tersoff and Hamann's rule, an STM's current follows the density of the states between the Fermi level and the bias, at the tip. The tip is set to follow the density that those states have on average 2.5 Å above the outermost atom, or 8 times their largest near 5 Å if that is more. From VASP's partial densities the program returned:

| States | Window on the slab's zero (eV) | Levels in it | Density followed (e/Å³) | Lowest and highest tip (Å) | Corrugation (Å) |
| --- | --- | --- | --- | --- | --- |
| empty | 0.59 to 1.10 | 10 | 4.55e−05 | 1.14 and 2.98 | 1.84 |

The tip is kept between −2.0 and 5 Å. An image that rests on few levels depends on the k-mesh. A crystal with a gap would have to be doped, or be a thin film on a conductor, to be imaged.

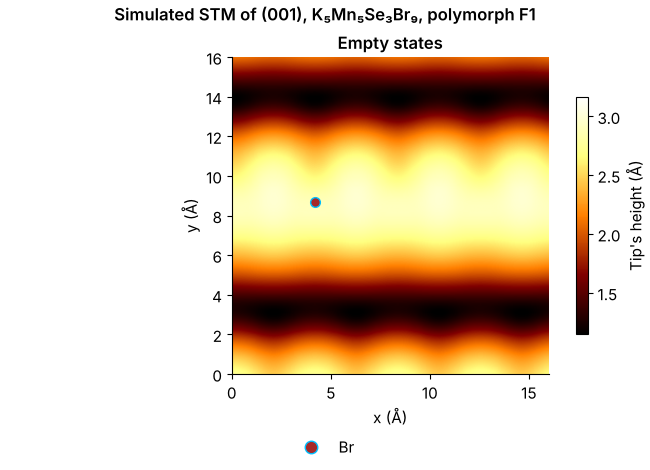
The (001) slab's upper side in a simulated constant-current STM, from its empty states within 0.5 eV of the gap. Heights are from the outermost atom, and the atoms within 1.2 Å of that are marked in the left half.

#### The (2 0 −1) face

The slab has 88 atoms in 2 repeats of the crystal, and as cut is 19.8 Å thick between its outermost atoms, with 15.6 Å of vacuum. Its surface cell is 8.381 by 15.908 Å at 82.4°, with an area of 132.16 Å², and its k-mesh is 2×1×1. The cut breaks 15 K–Br bonds and 2 Mn–Br bonds in each surface cell. For speed the projectors are applied in real space, here and in the crystal's run. The cell is twice the face's smallest, so that a plane of atoms can be shared between the two sides. Its two sides differ, so a dipole correction is applied, and the energy is the mean of the two. The 38 atoms nearest the middle are held.

The crystal itself is calculated first, in a cell with the same surface vectors and a 2×1×2 mesh, so that errors of the mesh cancel. VASP printed:

```
  FREE ENERGIE OF THE ION-ELECTRON SYSTEM (eV)
  ---------------------------------------------------
  free  energy   TOTEN  =      -620.39981447 eV

  energy  without entropy=     -620.39981447  energy(sigma->0) =     -620.39981447

 POSITION                                       TOTAL-FORCE (eV/Angst)
 -----------------------------------------------------------------------------------
     -0.00000      5.87074      6.86915        -0.002045      0.009322      0.015817
      2.09525     12.83812      1.10805        -0.000965     -0.001173     -0.009869
     -0.00000      1.22733      9.06643        -0.001428     -0.002626      0.004718
      2.09525      1.26660      1.65303        -0.001859      0.000128     -0.008946
      2.09525      8.40991      3.37209        -0.000275      0.001934     -0.007520
      4.19051      5.87074      6.86915        -0.002045      0.009322      0.015817
      6.28576     12.83812      1.10805        -0.000965     -0.001173     -0.009869
      4.19051      1.22733      9.06643        -0.001428     -0.002626      0.004718
      6.28576      1.26660      1.65303        -0.001859      0.000128     -0.008946
      6.28576      8.40991      3.37209        -0.000275      0.001934     -0.007520
      0.00000     -0.77857      5.35989        -0.002897      0.023573     -0.050329
      4.19051      4.93331      2.83878        -0.000969     -0.039180      0.096120
      2.09525      2.71642      5.23662        -0.001693      0.064286     -0.069510
      2.09526     10.28099      7.49408        -0.001922      0.017519     -0.012296
      4.19051     11.79562      4.58364         0.009494     -0.015691      0.010942
      4.19051     -0.77857      5.35989        -0.002897      0.023573     -0.050329
      8.38101      4.93331      2.83878        -0.000969     -0.039180      0.096120
      6.28576      2.71642      5.23662        -0.001693      0.064286     -0.069510
      6.28576     10.28099      7.49408        -0.001922      0.017519     -0.012296
      8.38102     11.79562      4.58364         0.009494     -0.015691      0.010942
      2.09526      5.13046      4.25864         0.006551      0.032070      0.054550
     -0.00000      1.58027      4.34276         0.001653     -0.057766     -0.068188
      2.09525     12.34055      5.87159        -0.004581      0.040271      0.070591
      6.28576      5.13046      4.25864         0.006551      0.032070      0.054550
      4.19051      1.58027      4.34276         0.001653     -0.057766     -0.068188
      6.28576     12.34055      5.87159        -0.004581      0.040271      0.070591
      2.09526      7.88197      8.54498        -0.008041     -0.062784      0.040308
      4.19051      3.48500      0.77462         0.000276     -0.069439     -0.079895
      4.19051     10.68081      2.31045         0.011253     -0.032706     -0.069337
      2.09525     -0.41718      6.97666         0.003300      0.001636      0.060865
      4.19051      9.19963      5.80453        -0.003105     -0.044076     -0.016445
      4.19051     14.25439      3.31601         0.007195      0.027104     -0.032549
      2.09525      3.44634      7.68122        -0.001595      0.025008      0.065692
      4.19051     11.09718      9.09137        -0.005909      0.020843      0.039802
      4.19051      7.06552      1.41417        -0.002438      0.061748     -0.034519
      6.28576      7.88197      8.54498        -0.008041     -0.062784      0.040308
      8.38102      3.48500      0.77462         0.000276     -0.069439     -0.079895
      8.38102     10.68081      2.31045         0.011253     -0.032706     -0.069337
      6.28576     -0.41718      6.97666         0.003300      0.001636      0.060865
      8.38102      9.19963      5.80453        -0.003105     -0.044076     -0.016445
      8.38102     14.25439      3.31601         0.007195      0.027104     -0.032549
      6.28576      3.44634      7.68122        -0.001595      0.025008      0.065692
      8.38102     11.09718      9.09137        -0.005909      0.020843      0.039802
      8.38101      7.06552      1.41417        -0.002438      0.061748     -0.034519
 -----------------------------------------------------------------------------------
    total drift:                                0.071367      0.025882      0.032754
```

Its 44 atoms have −620.3998 eV, or −14.10000 eV each, and its largest force is 0.106 eV/Å. Those leftover forces are taken off the slab's, and the work that they do is added back to its energy, so that only the face moves the atoms.

The slab's point 1:

```
       N       E                     dE             d eps       ncg     rms          rms(c)
DAV:   1    -0.123573225213E+04   -0.12357E+04   -0.18140E+01  6885   0.160E+01    0.474E+00
DAV:   2    -0.123584452853E+04   -0.11228E+00   -0.13193E+00  8010   0.824E+00    0.358E+00
DAV:   3    -0.123584064975E+04    0.38788E-02   -0.28403E-01  8115   0.313E+00    0.245E+00
DAV:   4    -0.123582698848E+04    0.13661E-01   -0.11113E-01  7815   0.135E+00    0.126E+00
DAV:   5    -0.123582825991E+04   -0.12714E-02   -0.46554E-02  7470   0.138E+00    0.553E-01
DAV:   6    -0.123582867913E+04   -0.41922E-03   -0.14748E-02  8025   0.425E-01    0.358E-01
DAV:   7    -0.123582803929E+04    0.63984E-03   -0.48269E-03  7725   0.395E-01    0.278E-01
DAV:   8    -0.123582772960E+04    0.30969E-03   -0.11607E-03  7410   0.155E-01    0.182E-01
DAV:   9    -0.123582703311E+04    0.69649E-03   -0.10560E-03  7110   0.214E-01    0.414E-02
DAV:  10    -0.123582703834E+04   -0.52308E-05   -0.65911E-04  6495   0.145E-01    0.325E-02
DAV:  11    -0.123582709025E+04   -0.51909E-04   -0.51249E-05  3825   0.473E-02    0.224E-02
DAV:  12    -0.123582717249E+04   -0.82243E-04   -0.92151E-05  4005   0.572E-02    0.125E-02
DAV:  13    -0.123582726330E+04   -0.90810E-04   -0.21854E-04  5130   0.661E-02    0.146E-02
DAV:  14    -0.123582729291E+04   -0.29609E-04   -0.40013E-05  3555   0.448E-02    0.112E-02
DAV:  15    -0.123582737168E+04   -0.78769E-04   -0.63473E-05  3690   0.657E-02    0.510E-03
DAV:  16    -0.123582742459E+04   -0.52905E-04   -0.13775E-04  4485   0.457E-02    0.512E-03
DAV:  17    -0.123582744064E+04   -0.16055E-04   -0.23058E-05  3435   0.434E-02
   1 F= -.12358274E+04 E0= -.12358274E+04  d E =-.114156E-33  mag=    60.0000

  FREE ENERGIE OF THE ION-ELECTRON SYSTEM (eV)
  ---------------------------------------------------
  free  energy   TOTEN  =     -1235.82744064 eV

  energy  without entropy=    -1235.82744064  energy(sigma->0) =    -1235.82744064

 dipolmoment           0.000000      0.000000      1.917234 electrons x Angstroem

 POSITION                                       TOTAL-FORCE (eV/Angst)
 -----------------------------------------------------------------------------------
      4.16761      1.04117      8.02546         0.011893     -0.022046      0.101217
      8.37596      8.35980     10.05053        -0.005083      0.030300     -0.019369
      4.19219      8.40048      9.89254         0.002067      0.025456      0.016057
      1.98595     12.58954     10.31891        -0.034986     -0.014048      0.008969
      6.44340     12.66968     10.35121         0.018388     -0.050187     -0.000213
      8.37665      3.86802     11.90958         0.005910      0.013503      0.018477
      4.16148      3.82171     11.92333         0.004672      0.013298      0.026592
      6.28576      1.39180     15.44871        -0.004417     -0.025209      0.084013
      2.09525      1.39180     15.44871         0.004845     -0.025643      0.083486
      8.38101     12.51773     17.64599         0.002527     -0.004966      0.215659
      4.19051     12.51773     17.64599        -0.001667     -0.005300      0.216383
      6.28576      3.88024     19.55360        -0.027129     -0.028692      0.213339
      2.09525      3.88024     19.55360         0.028663     -0.026614      0.210863
      8.38101      8.07805     20.09858        -0.000930      0.047979      0.253150
      4.19051      8.07805     20.09858        -0.000214      0.022222      0.263855
      8.38101     15.22136     21.81764        -0.096822     -0.027846      0.010283
      4.19051     15.22136     21.81764         0.095588     -0.032150     -0.004146
      6.28424     12.82303     25.40369         0.000752     -0.004081      0.089305
      2.09977     12.82320     25.59210        -0.000253     -0.029192      0.079406
      6.29457      8.18173     27.10031         0.000374      0.025892      0.015483
      2.06445      0.39349     11.28038        -0.017429     -0.016411      0.153761
      6.32815      0.53395     11.27055         0.029962     -0.008614      0.139436
      2.10306      7.26113     13.20315         0.001469     -0.016018      0.087785
      6.27741      7.27662     13.20388         0.003148     -0.015240      0.087020
      2.09525     14.00681     13.81618         0.049485      0.124973      0.107228
      6.28576     14.00681     13.81618        -0.041659      0.088039      0.092382
      8.38102     10.51183     13.93945         0.000962      0.018596      0.236141
      4.19051     10.51183     13.93945         0.006498      0.099045      0.132012
      8.38102      5.80205     16.07364        -0.009925     -0.058353      0.339684
      4.19051      5.80205     16.07364         0.007304     -0.024768      0.319571
      2.09525     11.74476     21.28433        -0.014336     -0.016503      0.380866
      6.28576     11.74476     21.28433        -0.012211     -0.017794      0.385612
      8.38727      2.95124     22.96175         0.000535     -0.025389      0.129256
      4.18025      2.77907     23.03850        -0.015155      0.013337      0.156347
      8.40175      9.53786     23.75985         0.035664      0.041413      0.015025
      4.16915      9.55000     23.75143        -0.039042      0.032900      0.016325
      6.25856      5.97198     23.89289         0.001547      0.032677      0.045360
      2.10347      6.03306     23.97628         0.009048      0.050617      0.062244
      6.61044      1.17782     25.80592        -0.093079      0.084819      0.041357
      1.76910      1.19435     25.81175         0.086057      0.088026      0.039942
      8.38597      0.63918     12.76551         0.002115      0.016487     -0.038915
      4.19659      0.59279     12.68855         0.005976      0.035082     -0.048045
      8.38688     12.85961     12.96097        -0.009832      0.011494     -0.123586
      4.18895     12.87525     12.92226         0.013609     -0.018419     -0.140162
      8.38102      7.86161     14.45115         0.043631      0.079661     -0.157755
      4.19051      7.86161     14.45115         0.002993     -0.015715      0.079448
      8.38273     11.91133     22.69858        -0.021758      0.068681     -0.029733
      4.18779     11.92174     22.69938         0.008494      0.081878     -0.038161
      6.28198      8.36469     22.92931         0.006927     -0.043682     -0.093953
      2.09705      8.34666     22.86523        -0.016140     -0.021892     -0.172594
      6.29237      3.31363     24.28443        -0.047213     -0.016351      0.030270
      2.08490      3.34295     24.30107         0.046853      0.017562      0.032000
      8.33694     10.88045      8.37864        -0.003310     -0.014879      0.037038
      4.19352     14.62109      9.23608         0.061075     -0.038012     -0.127549
      8.47342     14.84195      9.21609        -0.071949     -0.072293     -0.134799
      2.04365      2.54969      9.85553         0.040756      0.033507     -0.082764
      6.27995      2.67923      9.84221        -0.075521      0.026959     -0.090546
      2.13627      6.18478     10.85803         0.013359     -0.029093     -0.096263
      6.22877      6.20393     10.87233         0.016907     -0.044929     -0.113541
      2.16049      9.76705     11.94430        -0.015056      0.037564     -0.084099
      6.21449      9.78932     11.94595         0.014053      0.034854     -0.073921
      2.09526      4.72069     14.38409        -0.023523     -0.080183     -0.204321
      6.28576      4.72069     14.38409         0.000735     -0.077021     -0.214124
      2.09525     10.87322     15.55622        -0.008983     -0.042667     -0.033552
      6.28576     10.87322     15.55622        -0.002285     -0.036171     -0.030262
      2.09525     14.73673     16.26078         0.000734      0.078782     -0.119280
      6.28576     14.73673     16.26078        -0.004968      0.096873     -0.151099
      8.38102      3.40303     17.12454         0.005647     -0.044242     -0.132114
      4.19051      3.40303     17.12454         0.001718     -0.046370     -0.138284
      2.09525      6.61825     17.67093        -0.013355     -0.014584     -0.159192
      6.28576      6.61825     17.67093         0.014870     -0.012894     -0.156248
      2.09526     10.29645     19.22017        -0.010066     -0.132506     -0.274364
      6.28576     10.29645     19.22017        -0.008728     -0.143979     -0.262782
      2.09525     13.87698     19.85972        -0.002098      0.090921     -0.210906
      6.28576     13.87698     19.85972         0.000037      0.078409     -0.212938
      8.38102      1.72293     20.75600         0.007374     -0.075396     -0.258803
      4.19051      1.72293     20.75600        -0.005028     -0.079169     -0.407814
      8.38102      5.29651     21.76156        -0.018101      0.198180     -0.252719
      4.19051      5.29651     21.76156         0.048890      0.016379     -0.104495
      8.38484      0.05971     24.13170         0.011221     -0.068565     -0.177091
      4.18015      0.26844     24.20410         0.006973     -0.048024     -0.042038
      8.36255      6.29212     25.52477        -0.065501      0.014831      0.018500
      4.19978      6.26899     25.56135         0.060123      0.005552      0.022166
      8.43006     10.32739     26.18677        -0.047167      0.032077      0.018345
      4.15036     10.32112     26.18398         0.040636      0.020536      0.012519
      8.30365     14.85812     27.06511        -0.042679     -0.135159      0.017171
      4.26541     14.87320     27.07156         0.046758     -0.149003      0.019570
      8.37084      2.26873     27.32397        -0.002223      0.066900      0.051620
 -----------------------------------------------------------------------------------
    total drift:                               -0.009609      0.034605     -0.028057
```

The slab's point 2, which is its lowest:

```
       N       E                     dE             d eps       ncg     rms          rms(c)
DAV:   1    -0.122332048039E+04   -0.12233E+04   -0.60456E+02  6615   0.201E+02    0.962E+00
DAV:   2    -0.123488968726E+04   -0.11569E+02   -0.11304E+02  7800   0.324E+01    0.459E+00
DAV:   3    -0.123575910830E+04   -0.86942E+00   -0.65483E+00  7800   0.894E+00    0.267E+00
DAV:   4    -0.123585939464E+04   -0.10029E+00   -0.73663E-01  8130   0.330E+00    0.142E+00
DAV:   5    -0.123586581554E+04   -0.64209E-02   -0.13007E-01  8025   0.123E+00    0.863E-01
DAV:   6    -0.123586426903E+04    0.15465E-02   -0.37965E-02  7830   0.789E-01    0.406E-01
DAV:   7    -0.123586563593E+04   -0.13669E-02   -0.16022E-02  8145   0.649E-01    0.181E-01
DAV:   8    -0.123586605170E+04   -0.41577E-03   -0.38108E-03  8055   0.315E-01    0.118E-01
DAV:   9    -0.123586630930E+04   -0.25760E-03   -0.10074E-03  7530   0.147E-01    0.499E-02
DAV:  10    -0.123586646192E+04   -0.15262E-03   -0.46910E-04  6765   0.115E-01    0.342E-02
DAV:  11    -0.123586662453E+04   -0.16261E-03   -0.84449E-05  4095   0.513E-02    0.195E-02
DAV:  12    -0.123586677839E+04   -0.15386E-03   -0.48905E-05  3630   0.527E-02    0.108E-02
DAV:  13    -0.123586696112E+04   -0.18273E-03   -0.81657E-05  3975   0.598E-02    0.693E-03
DAV:  14    -0.123586706190E+04   -0.10078E-03   -0.85718E-05  4155   0.412E-02    0.659E-03
DAV:  15    -0.123586714175E+04   -0.79848E-04   -0.27626E-05  3480   0.357E-02    0.511E-03
DAV:  16    -0.123586726607E+04   -0.12432E-03   -0.64187E-05  3945   0.410E-02    0.372E-03
DAV:  17    -0.123586735372E+04   -0.87653E-04   -0.90513E-05  4425   0.380E-02    0.358E-03
DAV:  18    -0.123586736356E+04   -0.98356E-05   -0.15618E-05  3495   0.298E-02
   1 F= -.12358674E+04 E0= -.12358674E+04  d E =-.113595E-13  mag=    60.0000

  FREE ENERGIE OF THE ION-ELECTRON SYSTEM (eV)
  ---------------------------------------------------
  free  energy   TOTEN  =     -1235.86736356 eV

  energy  without entropy=    -1235.86736356  energy(sigma->0) =    -1235.86736356

 dipolmoment           0.000000      0.000000      1.698655 electrons x Angstroem

 POSITION                                       TOTAL-FORCE (eV/Angst)
 -----------------------------------------------------------------------------------
      4.16148      1.02401      8.04943        -0.002390      0.001474     -0.009029
      8.35649      8.33395     10.04287         0.010737     -0.007060     -0.011605
      4.14258      8.43102      9.91114         0.012684     -0.006210     -0.018898
      1.99073     12.62413     10.33429         0.004257     -0.023991     -0.020509
      6.47515     12.59839     10.32182         0.000349     -0.002872     -0.011649
      8.36667      3.85969     11.88845        -0.000296      0.015849     -0.022119
      4.15584      3.81788     11.92856        -0.003536      0.014558     -0.019400
      6.28576      1.39180     15.44871        -0.004942     -0.022511      0.055507
      2.09525      1.39180     15.44871         0.003502     -0.020387      0.055133
      8.38101     12.51773     17.64599         0.001126     -0.014258      0.207789
      4.19051     12.51773     17.64599        -0.001053     -0.014631      0.209563
      6.28576      3.88024     19.55360        -0.023221     -0.022349      0.220912
      2.09525      3.88024     19.55360         0.023840     -0.020882      0.215932
      8.38101      8.07805     20.09858        -0.009268      0.030566      0.234061
      4.19051      8.07805     20.09858         0.005734      0.010780      0.241400
      8.38101     15.22136     21.81764        -0.098736     -0.022553      0.001684
      4.19051     15.22136     21.81764         0.098160     -0.042350     -0.050025
      6.28830     12.80803     25.42606        -0.004846      0.002864      0.005595
      2.10710     12.81772     25.64865         0.001420      0.000146      0.000519
      6.29689      8.21399     27.15105        -0.002409      0.002945     -0.004033
      2.07045      0.38070     11.25990        -0.007721     -0.054256      0.047040
      6.32417      0.52318     11.23464        -0.010342     -0.031236      0.062867
      2.10007      7.25643     13.21638         0.008161     -0.018193     -0.014742
      6.27602      7.26134     13.21396         0.003518     -0.018055     -0.004951
      2.09525     14.00681     13.81618         0.067652      0.095039      0.058503
      6.28576     14.00681     13.81618        -0.065195      0.105546      0.024038
      8.38102     10.51183     13.93945         0.015391      0.074248      0.176861
      4.19051     10.51183     13.93945        -0.005061      0.140509      0.086677
      8.38102      5.80205     16.07364        -0.008130     -0.044244      0.336005
      4.19051      5.80205     16.07364         0.002574     -0.015760      0.320880
      2.09525     11.74476     21.28433        -0.027903     -0.008708      0.335592
      6.28576     11.74476     21.28433        -0.024123     -0.025486      0.331646
      8.39199      2.93646     22.99471         0.000200     -0.010095      0.004476
      4.16804      2.78795     23.05520         0.015924     -0.010975     -0.017652
      8.40490      9.54356     23.76573        -0.002771      0.061755     -0.090804
      4.16044      9.54981     23.75059         0.007115      0.065553     -0.084692
      6.26571      5.98736     23.89613        -0.002755      0.029780     -0.068672
      2.10869      6.06914     24.03868        -0.013766      0.024172     -0.061802
      6.61980      1.21416     25.83683         0.012547      0.001037     -0.037762
      1.82961      1.19715     25.82060        -0.014108      0.012495     -0.023811
      8.38120      0.61967     12.71695        -0.007696      0.038952      0.090529
      4.20020      0.58659     12.65508         0.018233      0.012315      0.090868
      8.38241     12.87114     12.95018         0.009864     -0.087162     -0.073852
      4.19266     12.87806     12.90154        -0.023543     -0.064321     -0.044335
      8.38102      7.86161     14.45115        -0.004700      0.068041     -0.110437
      4.19051      7.86161     14.45115         0.000493      0.004492      0.094571
      8.37930     11.91839     22.68562        -0.001546      0.035210      0.076735
      4.18673     11.92885     22.68481        -0.000160     -0.006464      0.090722
      6.28245      8.37817     22.91718        -0.006550     -0.036478     -0.053108
      2.09039      8.34996     22.84700         0.040377     -0.041046     -0.064617
      6.28189      3.31069     24.29399        -0.013333      0.066922      0.107602
      2.09379      3.37090     24.32302         0.009319      0.050110      0.101507
      8.47614     10.84064      8.39059        -0.005822      0.020455     -0.009961
      4.24238     14.59641      9.21119         0.017148     -0.042895     -0.062297
      8.43788     14.81860      9.17501         0.018364     -0.062240     -0.057649
      2.04576      2.53724      9.83044        -0.001528      0.043980     -0.031790
      6.24412      2.67003      9.80599         0.017160      0.065214     -0.003467
      2.12907      6.18185     10.86274         0.002149     -0.029392     -0.056366
      6.20068      6.20042     10.86561        -0.004148     -0.015935     -0.068719
      2.11985      9.77436     11.94796         0.012349      0.025853     -0.025528
      6.21056      9.77974     11.93204         0.003197      0.027419     -0.029377
      2.09526      4.72069     14.38409        -0.033423     -0.092859     -0.196231
      6.28576      4.72069     14.38409         0.004218     -0.093121     -0.211622
      2.09525     10.87322     15.55622        -0.006342     -0.031841     -0.030547
      6.28576     10.87322     15.55622        -0.006236     -0.035930     -0.042301
      2.09525     14.73673     16.26078         0.003326      0.093776     -0.136995
      6.28576     14.73673     16.26078        -0.008587      0.108185     -0.156540
      8.38102      3.40303     17.12454         0.004577     -0.046101     -0.133748
      4.19051      3.40303     17.12454         0.002066     -0.047174     -0.139388
      2.09525      6.61825     17.67093        -0.011845     -0.014391     -0.155826
      6.28576      6.61825     17.67093         0.011493     -0.013552     -0.154421
      2.09526     10.29645     19.22017        -0.010812     -0.137156     -0.272073
      6.28576     10.29645     19.22017        -0.009582     -0.145540     -0.267272
      2.09525     13.87698     19.85972        -0.005329      0.094428     -0.215949
      6.28576     13.87698     19.85972         0.000854      0.084717     -0.217030
      8.38102      1.72293     20.75600         0.011360     -0.011954     -0.174119
      4.19051      1.72293     20.75600        -0.008291     -0.035591     -0.311351
      8.38102      5.29651     21.76156        -0.041025      0.128626     -0.175513
      4.19051      5.29651     21.76156         0.070875      0.015913     -0.067720
      0.02002      0.08982     24.11031        -0.016365     -0.025800      0.021879
      4.15600      0.27730     24.19963         0.005102     -0.059459      0.001492
      8.33532      6.32199     25.53614         0.009404     -0.004137      0.077404
      4.23060      6.29423     25.57582        -0.000809     -0.000958      0.091717
      8.40924     10.34372     26.18506        -0.001716      0.027283      0.079564
      4.16827     10.32398     26.17538         0.012530      0.022118      0.070106
      8.29676     14.85267     27.03356        -0.007102     -0.059395      0.038909
      4.29454     14.83666     27.05695        -0.020211     -0.037701      0.035937
      8.41335      2.27132     27.33799         0.009920      0.012332      0.020078
 -----------------------------------------------------------------------------------
    total drift:                                0.025427      0.010312     -0.073376

 magnetization (x)

# of ion       s       p       d       f       tot
--------------------------------------------------
    1        0.000   0.000   0.001   0.000   0.001
    2        0.001   0.000   0.001   0.000   0.003
    3        0.002   0.000   0.002   0.000   0.004
    4        0.001   0.000  -0.000   0.000   0.001
    5        0.001   0.000  -0.000   0.000   0.001
    6        0.000  -0.000   0.001   0.000   0.001
    7        0.000  -0.000   0.000   0.000   0.001
    8        0.002   0.000   0.001   0.000   0.003
    9        0.002   0.000   0.001   0.000   0.003
   10        0.001   0.000   0.001   0.000   0.002
   11        0.001   0.000   0.001   0.000   0.002
   12        0.002   0.000   0.001   0.000   0.003
   13        0.002   0.000   0.001   0.000   0.003
   14        0.002   0.001   0.001   0.000   0.004
   15        0.002   0.001   0.001   0.000   0.004
   16        0.001  -0.000   0.001   0.000   0.002
   17        0.001   0.000   0.001   0.000   0.002
   18        0.002   0.001   0.001   0.000   0.003
   19        0.002   0.000   0.001   0.000   0.003
   20        0.001   0.000   0.001   0.000   0.002
   21        0.031   0.032   4.313  -0.000   4.375
   22        0.030   0.032   4.303  -0.000   4.366
   23        0.035   0.033   4.315   0.000   4.383
   24        0.035   0.033   4.315   0.000   4.383
   25       -0.030  -0.032  -4.290   0.000  -4.351
   26       -0.030  -0.032  -4.290   0.000  -4.351
   27        0.031   0.022   4.358   0.000   4.412
   28        0.030   0.022   4.362   0.000   4.414
   29        0.030   0.021   4.393   0.000   4.444
   30        0.030   0.021   4.393   0.000   4.444
   31        0.031   0.033   4.294  -0.000   4.358
   32        0.031   0.033   4.294  -0.000   4.358
   33        0.035   0.034   4.310   0.000   4.379
   34        0.034   0.034   4.309   0.000   4.377
   35       -0.030  -0.032  -4.295   0.000  -4.356
   36       -0.030  -0.032  -4.293   0.000  -4.354
   37        0.031   0.023   4.363   0.000   4.416
   38        0.032   0.024   4.364   0.000   4.419
   39        0.035   0.025   4.353   0.000   4.413
   40        0.034   0.024   4.359   0.000   4.417
   41        0.001  -0.001   0.004   0.000   0.003
   42        0.002   0.002   0.003   0.000   0.007
   43       -0.001   0.000  -0.005   0.000  -0.006
   44       -0.001   0.003  -0.004   0.000  -0.002
   45        0.010   0.005   0.011   0.000   0.025
   46        0.010   0.009   0.011   0.000   0.030
   47        0.002   0.002   0.004   0.000   0.008
   48        0.002   0.003   0.004   0.000   0.008
   49       -0.001  -0.000  -0.004   0.000  -0.006
   50       -0.001   0.001  -0.004   0.000  -0.004
   51        0.010   0.003   0.011   0.000   0.024
   52        0.009   0.000   0.011   0.000   0.020
   53        0.000   0.001   0.000   0.000   0.001
   54        0.002   0.016   0.003   0.000   0.021
   55        0.002   0.020   0.003   0.000   0.026
   56        0.003   0.026   0.003   0.000   0.031
   57        0.003   0.026   0.003   0.000   0.032
   58        0.003   0.017   0.003   0.000   0.022
   59        0.003   0.017   0.003   0.000   0.023
   60        0.008   0.047   0.004   0.000   0.059
   61        0.008   0.046   0.004   0.000   0.058
   62        0.009   0.052   0.004   0.000   0.065
   63        0.009   0.052   0.004   0.000   0.065
   64        0.007   0.037   0.004   0.000   0.047
   65        0.006   0.036   0.004   0.000   0.047
   66       -0.002  -0.016  -0.003   0.000  -0.021
   67       -0.002  -0.016  -0.003   0.000  -0.021
   68        0.003   0.016   0.002   0.000   0.021
   69        0.003   0.016   0.002   0.000   0.020
   70        0.006   0.037   0.003   0.000   0.045
   71        0.006   0.037   0.003   0.000   0.045
   72        0.003   0.019   0.004   0.000   0.025
   73        0.003   0.019   0.004   0.000   0.025
   74        0.003   0.027   0.003   0.000   0.033
   75        0.003   0.027   0.003   0.000   0.033
   76        0.003   0.019   0.003   0.000   0.025
   77        0.003   0.019   0.003   0.000   0.025
   78        0.008   0.045   0.004   0.000   0.056
   79        0.007   0.042   0.003   0.000   0.052
   80        0.009   0.059   0.005   0.000   0.072
   81        0.009   0.052   0.004   0.000   0.064
   82        0.007   0.037   0.004   0.000   0.048
   83        0.006   0.036   0.004   0.000   0.047
   84       -0.002  -0.016  -0.003   0.000  -0.022
   85       -0.002  -0.017  -0.003   0.000  -0.022
   86        0.002   0.019   0.003   0.000   0.024
   87        0.002   0.020   0.002   0.000   0.025
   88        0.007   0.058   0.004   0.000   0.069
--------------------------------------------------
tot          0.612   1.278  52.377   0.001  54.269
```

For each point the relaxation's driver returned the following. Its force is the largest on a free atom, after the crystal's are taken off.

| Point | Energy (eV) | Work added back (eV) | Largest force (eV/Å) | Surface energy (J/m²) | Expected further fall (J/m²) | Electronic cycles |
| --- | --- | --- | --- | --- | --- | --- |
| 1 | −1235.8274 | −0.0235 | 0.171 | 0.3000 | 0.0027 | 17 |
| 2 | −1235.8674 | −0.0198 | 0.053 | 0.2978 | 0.0004 | 18 |

At the lowest point, γ = (E_slab + W − N e_crystal)/2A = (−1235.8674 + (−0.0198) − 88 × (−14.10000))/(2 × 132.16) = 0.01858 eV/Å², or 0.298 J/m². PET-OMat gave 0.272. The largest force on a held atom is 0.34 eV/Å. The relaxation ends here, since a further step is expected to gain under 0.004 J/m².

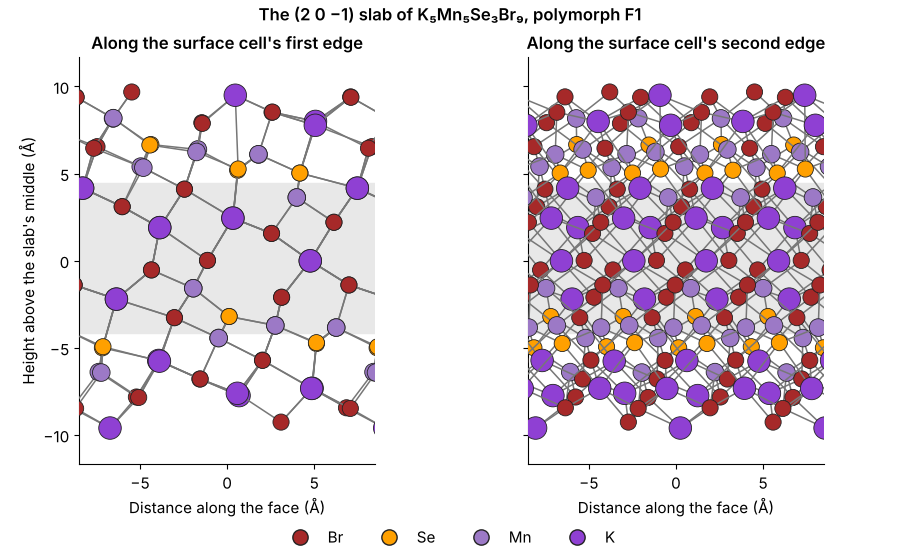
The (2 0 −1) slab at its lowest point in DFT, seen edge on from two directions, with vacuum above and below. The grey band spans the atoms that were held where the crystal has them.

To test the thickness, the same cut is relaxed in PET-OMat with more repeats and a deeper skin of free atoms, in the cut's own symmetry. It returned:

| Atoms | Thickness (Å) | Energy (eV) | Crystal's energy per atom (eV) | γ (J/m²) |
| --- | --- | --- | --- | --- |
| 88 | 19.76 | −414.4425 | −4.760496 | 0.2716 |
| 132 | 29.62 | −624.0366 | −4.760496 | 0.2636 |

Once relaxed it has Br and K outermost on top and K and Br below. The atom that moved most is Br 53, by 0.65 Å. The atoms are numbered in the order of VASP's output. In the table x and y lie in the face and z is the height above the slab's middle, all in Å. The move is from the atom's place in the crystal, and a positive outward move is away from the middle. Neighbours are counted out to the bonds' cutoffs.

| Atom | x | y | z | Move | Outward | Neighbours in the crystal, as cut and relaxed |
| --- | --- | --- | --- | --- | --- | --- |
| K 1 | 4.161 | 1.024 | −9.609 | 0.339 | −0.269 | 8, 4, 4 |
| K 2 | 8.356 | 8.334 | −7.616 | 0.357 | −0.355 | 7, 5, 5 |
| K 3 | 4.143 | 8.431 | −7.747 | 0.240 | −0.224 | 7, 4, 4 |
| K 4 | 1.991 | 12.624 | −7.324 | 0.161 | −0.102 | 7, 6, 6 |
| K 5 | 6.475 | 12.598 | −7.337 | 0.213 | −0.089 | 7, 6, 6 |
| K 6 | 8.367 | 3.860 | −5.770 | 0.096 | +0.063 | 7, 7, 7 |
| K 7 | 4.156 | 3.818 | −5.730 | 0.121 | +0.023 | 7, 7, 7 |
| K 8 | 6.286 | 1.392 | −2.210 | held |  | 7, 7, 7 |
| K 9 | 2.095 | 1.392 | −2.210 | held |  | 7, 7, 7 |
| K 10 | 8.381 | 12.518 | −0.012 | held |  | 8, 8, 8 |
| K 11 | 4.191 | 12.518 | −0.012 | held |  | 8, 8, 8 |
| K 12 | 6.286 | 3.880 | 1.895 | held |  | 7, 7, 7 |
| K 13 | 2.095 | 3.880 | 1.895 | held |  | 7, 7, 7 |
| K 14 | 8.381 | 8.078 | 2.440 | held |  | 7, 7, 7 |
| K 15 | 4.191 | 8.078 | 2.440 | held |  | 7, 7, 7 |
| K 16 | 8.381 | 15.221 | 4.159 | held |  | 7, 7, 7 |
| K 17 | 4.191 | 15.221 | 4.159 | held |  | 7, 7, 7 |
| K 18 | 6.288 | 12.808 | 7.768 | 0.168 | +0.111 | 7, 7, 7 |
| K 19 | 2.107 | 12.818 | 7.990 | 0.361 | +0.334 | 7, 7, 7 |
| K 20 | 6.297 | 8.214 | 9.493 | 0.401 | −0.361 | 8, 4, 5 |
| Mn 21 | 2.070 | 0.381 | −6.399 | 0.176 | +0.158 | 4, 4, 4 |
| Mn 22 | 6.324 | 0.523 | −6.424 | 0.200 | +0.184 | 4, 4, 4 |
| Mn 23 | 2.100 | 7.256 | −4.442 | 0.081 | −0.053 | 5, 5, 5 |
| Mn 24 | 6.276 | 7.261 | −4.445 | 0.076 | −0.051 | 5, 5, 5 |
| Mn 25 | 2.095 | 14.007 | −3.842 | held |  | 4, 4, 4 |
| Mn 26 | 6.286 | 14.007 | −3.842 | held |  | 4, 4, 4 |
| Mn 27 | 8.381 | 10.512 | −3.719 | held |  | 6, 6, 6 |
| Mn 28 | 4.191 | 10.512 | −3.719 | held |  | 6, 6, 6 |
| Mn 29 | 8.381 | 5.802 | −1.585 | held |  | 6, 6, 6 |
| Mn 30 | 4.191 | 5.802 | −1.585 | held |  | 6, 6, 6 |
| Mn 31 | 2.095 | 11.745 | 3.626 | held |  | 4, 4, 4 |
| Mn 32 | 6.286 | 11.745 | 3.626 | held |  | 4, 4, 4 |
| Mn 33 | 8.392 | 2.936 | 5.336 | 0.105 | −0.034 | 5, 5, 5 |
| Mn 34 | 4.168 | 2.788 | 5.397 | 0.060 | +0.026 | 5, 5, 5 |
| Mn 35 | 8.405 | 9.544 | 6.107 | 0.088 | +0.084 | 4, 4, 4 |
| Mn 36 | 4.160 | 9.550 | 6.092 | 0.078 | +0.068 | 4, 4, 4 |
| Mn 37 | 6.266 | 5.987 | 6.238 | 0.103 | +0.091 | 6, 6, 6 |
| Mn 38 | 2.109 | 6.069 | 6.380 | 0.236 | +0.233 | 6, 6, 6 |
| Mn 39 | 6.620 | 1.214 | 8.178 | 0.366 | −0.103 | 6, 5, 5 |
| Mn 40 | 1.830 | 1.197 | 8.162 | 0.317 | −0.119 | 6, 5, 5 |
| Se 41 | 8.381 | 0.620 | −4.942 | 0.125 | +0.121 | 6, 6, 6 |
| Se 42 | 4.200 | 0.587 | −5.003 | 0.195 | +0.183 | 6, 6, 6 |
| Se 43 | 8.382 | 12.871 | −4.708 | 0.028 | −0.028 | 5, 5, 5 |
| Se 44 | 4.193 | 12.878 | −4.757 | 0.022 | +0.021 | 5, 5, 5 |
| Se 45 | 8.381 | 7.862 | −3.207 | held |  | 4, 4, 4 |
| Se 46 | 4.191 | 7.862 | −3.207 | held |  | 4, 4, 4 |
| Se 47 | 8.379 | 11.918 | 5.027 | 0.030 | −0.019 | 6, 6, 6 |
| Se 48 | 4.187 | 11.929 | 5.026 | 0.024 | −0.019 | 6, 6, 6 |
| Se 49 | 6.282 | 8.378 | 5.259 | 0.130 | +0.129 | 5, 5, 6 |
| Se 50 | 2.090 | 8.350 | 5.189 | 0.072 | +0.059 | 5, 5, 5 |
| Se 51 | 6.282 | 3.311 | 6.636 | 0.076 | −0.023 | 4, 4, 4 |
| Se 52 | 2.094 | 3.371 | 6.665 | 0.013 | +0.006 | 4, 4, 4 |
| Br 53 | 8.476 | 10.841 | −9.268 | 0.646 | −0.586 | 5, 3, 3 |
| Br 54 | 4.242 | 14.596 | −8.447 | 0.235 | +0.143 | 5, 4, 4 |
| Br 55 | 8.438 | 14.819 | −8.483 | 0.193 | +0.179 | 5, 4, 4 |
| Br 56 | 2.046 | 2.537 | −7.828 | 0.178 | +0.163 | 5, 4, 4 |
| Br 57 | 6.244 | 2.670 | −7.852 | 0.210 | +0.188 | 5, 4, 4 |
| Br 58 | 2.129 | 6.182 | −6.796 | 0.048 | +0.027 | 5, 5, 5 |
| Br 59 | 6.201 | 6.200 | −6.793 | 0.089 | +0.024 | 5, 5, 5 |
| Br 60 | 2.120 | 9.774 | −5.711 | 0.058 | −0.052 | 6, 6, 6 |
| Br 61 | 6.211 | 9.780 | −5.726 | 0.084 | −0.036 | 6, 6, 6 |
| Br 62 | 2.095 | 4.721 | −3.274 | held |  | 6, 6, 6 |
| Br 63 | 6.286 | 4.721 | −3.274 | held |  | 6, 6, 6 |
| Br 64 | 2.095 | 10.873 | −2.102 | held |  | 4, 4, 4 |
| Br 65 | 6.286 | 10.873 | −2.102 | held |  | 4, 4, 4 |
| Br 66 | 2.095 | 14.737 | −1.398 | held |  | 5, 5, 5 |
| Br 67 | 6.286 | 14.737 | −1.398 | held |  | 5, 5, 5 |
| Br 68 | 8.381 | 3.403 | −0.534 | held |  | 5, 5, 5 |
| Br 69 | 4.191 | 3.403 | −0.534 | held |  | 5, 5, 5 |
| Br 70 | 2.095 | 6.618 | 0.012 | held |  | 5, 5, 5 |
| Br 71 | 6.286 | 6.618 | 0.012 | held |  | 5, 5, 5 |
| Br 72 | 2.095 | 10.296 | 1.562 | held |  | 5, 5, 5 |
| Br 73 | 6.286 | 10.296 | 1.562 | held |  | 5, 5, 5 |
| Br 74 | 2.095 | 13.877 | 2.201 | held |  | 5, 5, 5 |
| Br 75 | 6.286 | 13.877 | 2.201 | held |  | 5, 5, 5 |
| Br 76 | 8.381 | 1.723 | 3.098 | held |  | 5, 5, 5 |
| Br 77 | 4.191 | 1.723 | 3.098 | held |  | 5, 5, 5 |
| Br 78 | 8.381 | 5.297 | 4.103 | held |  | 6, 6, 6 |
| Br 79 | 4.191 | 5.297 | 4.103 | held |  | 6, 6, 6 |
| Br 80 | 8.401 | 0.090 | 6.452 | 0.207 | −0.140 | 6, 6, 6 |
| Br 81 | 4.156 | 0.277 | 6.541 | 0.071 | −0.050 | 6, 6, 6 |
| Br 82 | 8.335 | 6.322 | 7.878 | 0.142 | +0.114 | 4, 3, 3 |
| Br 83 | 4.231 | 6.294 | 7.917 | 0.188 | +0.154 | 4, 3, 3 |
| Br 84 | 8.409 | 10.344 | 8.527 | 0.108 | +0.058 | 5, 4, 4 |
| Br 85 | 4.168 | 10.324 | 8.517 | 0.085 | +0.049 | 5, 4, 4 |
| Br 86 | 8.297 | 14.853 | 9.375 | 0.185 | +0.043 | 5, 3, 3 |
| Br 87 | 4.295 | 14.837 | 9.398 | 0.189 | +0.066 | 5, 3, 3 |
| Br 88 | 8.413 | 2.271 | 9.680 | 0.241 | −0.199 | 5, 2, 2 |

These are the cut slab's bonds that have an atom within 2 Å of the outermost ones, with the same pairs of atoms after relaxing.

| Bond | Count | Mean and range as cut (Å) | Relaxed (Å) |
| --- | --- | --- | --- |
| K–Br | 37 | 3.318 (3.17 to 3.52) | 3.222 (3.00 to 3.46) |
| Mn–Br | 18 | 2.684 (2.52 to 2.90) | 2.645 (2.48 to 3.10) |
| K–Se | 4 | 3.428 (3.43) | 3.650 (3.56 to 3.75) |
| Mn–Se | 2 | 2.622 (2.62) | 2.639 (2.62 to 2.65) |

The surface stress f is the face's pull on the crystal along it. VASP printed these stresses for the slab's lowest point and then for the crystal, where a negative one is tension. x and y are those of the coordinates above, in which the surface cell's edges are (8.381, 0.000) and (2.095, 15.769) Å.

```
  Direction    XX          YY          ZZ          XY          YZ          ZX
  in kB       0.77792     0.15459    -0.11577     0.02826     0.33624    -0.07841

  Direction    XX          YY          ZZ          XY          YZ          ZX
  in kB      -1.60416     0.76527     0.76801     0.00301     0.28123    -0.01783
```

With the slab's cell of 4667.6 Å³, and the 2607.8 Å³ that its atoms fill in the crystal, f = −0.01 (σ_slab V_slab − σ_crystal V_crystal)/2A in N/m. So f_xx = −0.01 × (0.778 × 4667.6 − (−1.604) × 2607.8)/(2 × 132.16) = −0.30 N/m, and likewise f_yy = 0.05 and f_xy = 0.00. Its principal values are −0.30 and 0.05 N/m. A positive value means that the face would shrink, and each is the mean of the slab's two sides.

At point 1, one step from the lowest, the slab's stress was:

```
  Direction    XX          YY          ZZ          XY          YZ          ZX
  in kB       0.54658     0.69971     0.16878    -0.07317     0.30888    -0.00602
```

That step changes a principal value by at most 0.10 N/m.

The error bar of this face's principal stresses, in N/m, is 0.095 for the last step and 0.009 for the mesh, as tested on (001), which combine as √(0.095² + 0.009²) = 0.095. It leaves out the thickness and the held atoms.

By Tersoff and Hamann's rule, an STM's current follows the density of the states between the Fermi level and the bias, at the tip. The tip is set to follow the density that those states have on average 2.5 Å above the outermost atom, or 8 times their largest near 5 Å if that is more. From VASP's partial densities the program returned:

| States | Window on the slab's zero (eV) | Levels in it | Density followed (e/Å³) | Lowest and highest tip (Å) | Corrugation (Å) |
| --- | --- | --- | --- | --- | --- |
| filled | −0.93 to −0.42 | 8 | 2.28e−06 | −0.49 and 3.41 | at least 3.90 |

The tip is kept between −2.0 and 5 Å. An image that rests on few levels depends on the k-mesh. A crystal with a gap would have to be doped, or be a thin film on a conductor, to be imaged.

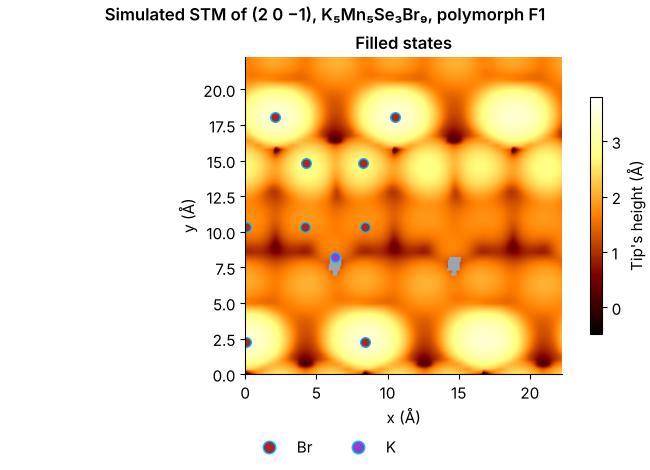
The (2 0 −1) slab's upper side in a simulated constant-current STM, from its filled states within 0.5 eV of the gap. Heights are from the outermost atom, and the atoms within 1.2 Å of that are marked in the left half. In the grey areas the tip came within 1.5 Å of an atom, or within 0.15 Å of its lowest allowed height, before it reached that current, and gaps of under about 1 Å between such areas are grey too.

### What the slabs give

| Face | DFT (J/m²) | PET-OMat (J/m²) | Ratio | 2γ in DFT (meV/Å²) |
| --- | --- | --- | --- | --- |
| (100) | 0.280 | 0.281 | 1.00 | 35.0 |
| (001) | 0.293 | 0.274 | 1.07 | 36.6 |
| (2 0 −1) | 0.298 | 0.272 | 1.10 | 37.2 |

The errors of (100) in J/m² are 0.000 for further relaxation, 0.005 for the thickness and 0.000 for the mesh, which combine as √(0.000² + 0.005² + 0.000²) = 0.005. The errors of (001) in J/m² are 0.001 for further relaxation, 0.015 for the thickness and 0.000 for the mesh, which combine as √(0.001² + 0.015² + 0.000²) = 0.015. The errors of (2 0 −1) in J/m² are 0.000 for further relaxation, 0.008 for the thickness and 0.000 for the mesh, which combine as √(0.000² + 0.008² + 0.000²) = 0.008. The mesh's was found on (001), and is taken for every face. The error bars cover further relaxation, the thickness and the mesh. They don't cover any difference between the slab's and the crystal's filling of the orbitals or the functional's own error.

The least work that parts the crystal along (100) is that of making two faces, 2γ = 0.561 J/m². A real crack takes more.

### Result

Of the 3 faces calculated in r²SCAN+rVV10+U, the lowest is (100) at 0.28 ± 0.01 J/m², with Br and K outermost on top and Br below. Its cut breaks 4 K–Br bonds, 2 Mn–Br bonds, 1 Mn–Se bond and 1 K–Se bond in each surface cell. Making two such faces takes 2γ = 0.56 J/m², or 35 meV/Å². Next come (001) at 0.29 ± 0.02 and (2 0 −1) at 0.30 ± 0.01 J/m². Within the error bars (100) ties with (001). PET-OMat gives 0.28, 0.27 and 0.27 for these. The error bars cover further relaxation, the thickness and the mesh. They don't cover any difference between the slab's and the crystal's filling of the orbitals or the functional's own error. In PET-OMat the 12 faces run from 0.27 to 0.43 J/m².

By PET-OMat's energies the equilibrium crystal has the most area on (010) (26% of its area), (001) (22%) and (2 0 −1) (20%), with a mean of 0.31 J/m².

### Limits

The faces are clean, in vacuum and at 0 K, and have the crystal's own composition. A rearrangement that one shake missed, a reconstruction in a larger cell, another termination or adsorbed molecules could lower them. The two sides of (100) differ, so its energy is their mean. The two sides of (001) differ, so its energy is their mean. The two sides of (2 0 −1) differ, so its energy is their mean. In PET-OMat an atom moves over 2 Å on (4 0 −3), which may be a reaction. DFT didn't check that, and the ranking depends on it.

On (2 0 −1) the slab's unlike sides leave an electric field in its middle, so γ in DFT may change with the thickness by more than PET-OMat's test and the ± show.

Further known sources of error: the slab's atoms that were held still; the cell's limited size.

## Band edges against the vacuum of K₅Mn₅Se₃Br₉, polymorph F1

### Set-up

The slabs are cut from polymorph F1, in its state F1-1, as DFT relaxed it. Some spins start up and the others down, as in the lowest order that fits the crystal's cell. No other order or filling of the orbitals was tried in the slabs. U is 1.6 eV on Mn, as calculated for this crystal. The crystal's cell and atoms were relaxed without U, and are kept. The slabs are those of the surface energies, with the same indices.

A crystal's levels have no zero of their own, so a slab ties them to the vacuum. A thin slab's own levels are moved by its faces and by confinement, so the crystal's edges are carried into it instead, by the potential at the cores of the atoms in its middle. The ionisation energy runs from the valence top to the vacuum, and the electron affinity from the conduction bottom. Both depend on the face, through its dipole.

### The crystal

In r²SCAN+rVV10+U on a 6×3×2 mesh, VASP printed the potential at each atom's core, and the levels at the k-points of the two edges:

```
 average (electrostatic) potential at core
       1 -84.2871       2 -84.2988       3 -84.0958       4 -84.2285       5 -84.1245
       6 -97.2103       7 -96.8807       8 -96.7209       9 -97.6239      10 -97.1026
      11 -59.3303      12 -59.1536      13 -59.5434      14 -68.0458      15 -67.8979
      16 -68.1529      17 -68.0423      18 -68.4959      19 -68.4093      20 -67.8402
      21 -68.3706      22 -67.7879

 spin component 2
 k-point    14 :       0.0000    0.3333    0.5000
  band No.  band energies     occupation 
     91       1.1760      1.00000
     92       1.4048      1.00000
     93       1.8184      1.00000
     94       4.3577      0.00000
     95       4.6768      0.00000
     96       4.7777      0.00000

 spin component 1
 k-point     1 :       0.0000    0.0000    0.0000
  band No.  band energies     occupation 
    106       1.3741      1.00000
    107       1.6605      1.00000
    108       1.6667      1.00000
    109       4.2733      0.00000
    110       5.3164      0.00000
    111       5.4223      0.00000
```

The highest filled level is 1.818 eV and the lowest empty one 4.273, on the crystal's own zero. The gap on this mesh is 2.455 eV.

### The (100) face

The slab has 44 atoms in 2 repeats of the crystal, and as cut is 19.5 Å thick. No thicker one was run in DFT.

This is VASP's electrostatic energy of an electron, averaged over planes, on the slab's own zero. Each pair is a height above the slab's middle in Å and the energy in eV.

```
−17.01 4.654; −16.51 4.654; −16.01 4.654; −15.51 4.654; −15.01 4.654; −14.51 4.654; −14.01 4.654; −13.51 4.653; −13.01 4.652; −12.51 4.649; −12.01 4.634; −11.51 4.557; −11.01 4.171; −10.51 2.160; −10.01 −0.640; −9.51 −1.620; −9.01 −2.490; −8.51 −5.837; −8.01 −6.267; −7.51 −2.836; −7.01 −2.686; −6.51 −3.286; −6.01 −3.848; −5.51 −3.532; −5.01 −3.748; −4.51 −2.605; −4.01 −1.452; −3.51 −1.233; −3.01 −2.747; −2.51 −4.078; −2.01 −5.524; −1.51 −4.547; −1.01 −3.398; −0.51 −1.007; −0.01 −0.127; 0.49 −2.821; 0.99 −5.187; 1.49 −4.645; 1.99 −3.314; 2.49 −2.907; 2.99 −2.036; 3.49 −2.707; 3.99 −3.101; 4.49 −2.784; 4.99 −4.058; 5.49 −3.980; 5.99 −1.718; 6.49 0.359; 6.99 −0.310; 7.49 −3.176; 7.99 −5.614; 8.49 −4.967; 8.99 −1.476; 9.49 −2.312; 9.99 −0.740; 10.49 2.301; 10.99 3.680; 11.49 3.960; 11.99 4.022; 12.49 4.037; 12.99 4.040; 13.49 4.041; 13.99 4.041; 14.49 4.041; 14.99 4.041; 15.49 4.041; 15.99 4.041; 16.49 4.041; 16.99 4.041
```

The vacuum level, read 1.5 Å from the cell's edge, is 4.654 eV below the slab and 4.041 above it. It changes by 0.000 eV over the next 0.7 Å inward.

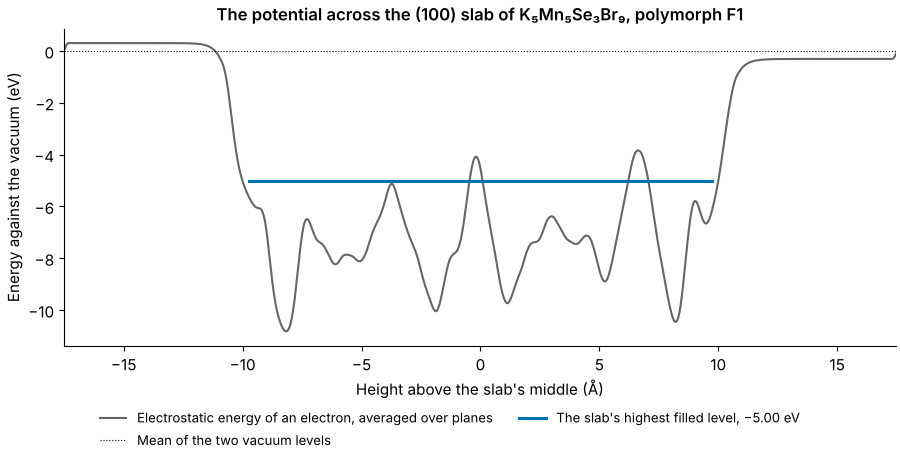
The potential across the (100) slab in r²SCAN+rVV10+U, with the slab's own highest filled level. The step at the cell's edge is the dipole correction.

VASP printed the potential at each atom's core, and the levels at the k-points of the slab's highest filled one and its lowest empty one:

```
 average (electrostatic) potential at core
       1 -87.3630       2 -87.3341       3 -87.5232       4 -87.2313       5 -87.2010
       6 -87.0606       7 -87.2333       8 -87.1411       9 -86.8752      10 -87.3457
      11-100.9987      12 -99.8313      13 -99.9415      14-100.6497      15-100.2928
      16-100.6313      17 -99.8758      18 -99.6783      19 -99.9506      20 -99.6135
      21 -62.2472      22 -62.7640      23 -62.7103      24 -62.2926      25 -62.0300
      26 -61.7563      27 -70.3745      28 -71.3128      29 -71.5542      30 -71.4113
      31 -71.6470      32 -70.9518      33 -71.3353      34 -71.3521      35 -70.8350
      36 -70.9216      37 -71.5590      38 -71.2312      39 -71.0146      40 -70.9993
      41 -70.8001      42 -71.0816      43 -70.8861      44 -69.8063

 spin component 1
 k-point     1 :       0.0000    0.0000    0.0000
  band No.  band energies     occupation 
    214      -1.2118      1.00000
    215      -1.0723      1.00000
    216      -0.6564      1.00000
    217       1.0880      0.00000
    218       1.4432      0.00000
    219       1.8777      0.00000
```

The potential at each atom's core, in eV, is compared with that at the same site of the crystal. The atoms marked as inner give the shift between the two zeros, and the others show how far the face's influence reaches.

| Atom | Height (Å) | In the slab | In the crystal | Shift | Inner |
| --- | --- | --- | --- | --- | --- |
| Br 28 | −9.87 | −71.313 | −68.496 | −2.817 |  |
| Br 27 | −9.83 | −70.374 | −67.898 | −2.477 |  |
| Mn 11 | −8.85 | −100.999 | −97.624 | −3.375 |  |
| Br 29 | −8.36 | −71.554 | −68.371 | −3.184 |  |
| Mn 12 | −8.30 | −99.831 | −96.881 | −2.951 |  |
| Se 21 | −8.22 | −62.247 | −59.330 | −2.917 |  |
| K 1 | −7.82 | −87.363 | −84.228 | −3.135 |  |
| K 2 | −6.94 | −87.334 | −84.287 | −3.047 |  |
| Br 30 | −6.52 | −71.411 | −68.046 | −3.365 |  |
| Mn 13 | −5.86 | −99.942 | −96.721 | −3.221 |  |
| Se 22 | −5.83 | −62.764 | −59.154 | −3.610 |  |
| K 3 | −5.19 | −87.523 | −84.299 | −3.224 |  |
| Br 31 | −4.56 | −71.647 | −68.409 | −3.238 |  |
| Br 32 | −4.51 | −70.952 | −67.840 | −3.112 |  |
| Mn 14 | −3.48 | −100.650 | −97.210 | −3.439 | yes |
| Br 33 | −2.94 | −71.335 | −68.153 | −3.182 | yes |
| Br 34 | −2.50 | −71.352 | −68.042 | −3.310 | yes |
| K 4 | −2.00 | −87.231 | −84.096 | −3.136 | yes |
| Mn 15 | −1.96 | −100.293 | −97.103 | −3.190 | yes |
| Se 23 | −1.35 | −62.710 | −59.543 | −3.167 | yes |
| Br 35 | −1.23 | −70.835 | −67.788 | −3.047 | yes |
| K 5 | −0.64 | −87.201 | −84.124 | −3.076 | yes |
| Br 36 | 0.64 | −70.922 | −67.898 | −3.024 | yes |
| Br 37 | 0.67 | −71.559 | −68.496 | −3.063 | yes |
| Mn 16 | 1.23 | −100.631 | −97.624 | −3.007 | yes |
| Mn 17 | 1.24 | −99.876 | −96.881 | −2.995 | yes |
| Br 38 | 1.90 | −71.231 | −68.371 | −2.861 | yes |
| Se 24 | 2.18 | −62.293 | −59.330 | −2.962 | yes |
| K 6 | 2.76 | −87.061 | −84.228 | −2.832 | yes |
| Br 39 | 3.60 | −71.015 | −68.046 | −2.969 | yes |
| K 7 | 3.66 | −87.233 | −84.287 | −2.946 | yes |
| Mn 18 | 4.57 | −99.678 | −96.721 | −2.957 |  |
| Se 25 | 4.67 | −62.030 | −59.154 | −2.876 |  |
| K 8 | 5.26 | −87.141 | −84.299 | −2.842 |  |
| Br 40 | 5.59 | −70.999 | −68.409 | −2.590 |  |
| Br 41 | 5.87 | −70.800 | −67.840 | −2.960 |  |
| Mn 19 | 7.03 | −99.951 | −97.210 | −2.740 |  |
| Br 42 | 7.77 | −71.082 | −68.153 | −2.929 |  |
| Br 43 | 7.97 | −70.886 | −68.042 | −2.844 |  |
| Mn 20 | 8.13 | −99.614 | −97.103 | −2.511 |  |
| K 9 | 8.35 | −86.875 | −84.096 | −2.779 |  |
| Se 26 | 8.94 | −61.756 | −59.543 | −2.213 |  |
| K 10 | 9.71 | −87.346 | −84.124 | −3.221 |  |
| Br 44 | 9.81 | −69.806 | −67.788 | −2.018 |  |

The 17 inner atoms' mean shift is −3.071 eV, with a scatter of 0.072 about a slope that, if it went on, would drop 0.58 eV from the middle to a side.

No band edges are taken from this face, since its two sides differ, and its middle holds a field of about 0.06 V/Å, in a slab 19 Å thick. Its own highest filled level lies 5.31 and 4.70 eV under the vacuum below and above.

### The (001) face

The slab has 22 atoms in 1 repeat of the crystal, and as cut is 13.9 Å thick. No thicker one was run in DFT.

This is VASP's electrostatic energy of an electron, averaged over planes, on the slab's own zero. Each pair is a height above the slab's middle in Å and the energy in eV.

```
−14.22 4.165; −13.72 4.165; −13.22 4.165; −12.72 4.165; −12.22 4.165; −11.72 4.165; −11.22 4.165; −10.72 4.165; −10.22 4.164; −9.72 4.162; −9.22 4.151; −8.72 4.099; −8.22 3.852; −7.72 2.747; −7.22 −1.482; −6.72 −3.714; −6.22 −4.219; −5.72 −6.033; −5.22 −6.332; −4.72 −2.692; −4.22 −4.121; −3.72 −5.897; −3.22 −3.211; −2.72 −0.169; −2.22 −1.707; −1.72 −2.092; −1.22 −1.982; −0.72 −1.034; −0.22 −2.690; 0.28 −5.900; 0.78 −5.785; 1.28 −4.379; 1.78 −4.731; 2.28 −4.893; 2.78 −2.430; 3.28 −3.800; 3.78 −3.912; 4.28 −3.490; 4.78 −5.036; 5.28 −5.668; 5.78 −2.115; 6.28 −0.400; 6.78 −0.981; 7.28 −0.318; 7.78 1.912; 8.28 2.839; 8.78 3.028; 9.28 3.067; 9.78 3.075; 10.28 3.077; 10.78 3.077; 11.28 3.077; 11.78 3.077; 12.28 3.077; 12.78 3.077; 13.28 3.077; 13.78 3.077; 14.28 3.077
```

The vacuum level, read 1.5 Å from the cell's edge, is 4.165 eV below the slab and 3.077 above it. It changes by 0.000 eV over the next 0.7 Å inward.

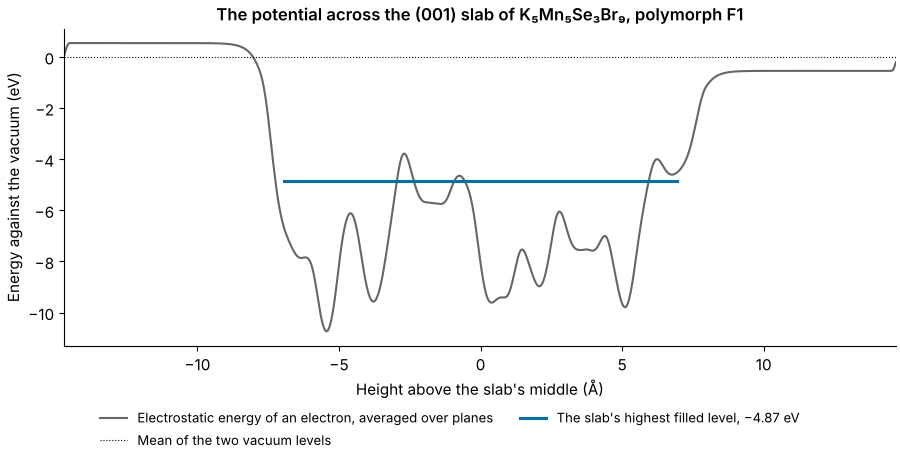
The potential across the (001) slab in r²SCAN+rVV10+U, with the slab's own highest filled level. The step at the cell's edge is the dipole correction.

VASP printed the potential at each atom's core, and the levels at the k-points of the slab's highest filled one and its lowest empty one:

```
 average (electrostatic) potential at core
       1 -87.9396       2 -87.6454       3 -87.7620       4 -88.1103       5 -88.5277
       6-100.2273       7-100.5923       8-100.7759       9-100.7203      10-101.1970
      11 -62.3521      12 -63.1346      13 -63.2996      14 -71.3835      15 -71.6714
      16 -71.3535      17 -71.6495      18 -71.6631      19 -71.7184      20 -71.8996
      21 -71.8623      22 -71.7804

 spin component 1
 k-point     4 :       0.0000    0.5000    0.0000
  band No.  band energies     occupation 
    106      -2.0799      1.00000
    107      -1.6561      1.00000
    108      -1.2488      1.00000
    109       0.7789      0.00000
    110       1.3355      0.00000
    111       1.4535      0.00000

 spin component 1
 k-point     1 :       0.0000    0.0000    0.0000
  band No.  band energies     occupation 
    106      -2.0776      1.00000
    107      -1.6931      1.00000
    108      -1.2505      1.00000
    109       0.6008      0.00000
    110       1.2674      0.00000
    111       1.4256      0.00000
```

The potential at each atom's core, in eV, is compared with that at the same site of the crystal. The atoms marked as inner give the shift between the two zeros, and the others show how far the face's influence reaches.

| Atom | Height (Å) | In the slab | In the crystal | Shift | Inner |
| --- | --- | --- | --- | --- | --- |
| Br 14 | −6.83 | −71.383 | −68.371 | −3.013 |  |
| Se 11 | −6.71 | −62.352 | −59.543 | −2.809 |  |
| Mn 7 | −5.58 | −100.592 | −97.624 | −2.968 |  |
| Mn 6 | −5.54 | −100.227 | −97.103 | −3.125 |  |
| K 1 | −5.23 | −87.940 | −84.299 | −3.641 |  |
| Br 17 | −4.05 | −71.650 | −68.153 | −3.497 |  |
| Br 16 | −3.67 | −71.353 | −68.046 | −3.308 |  |
| Br 15 | −3.50 | −71.671 | −68.496 | −3.175 |  |
| K 2 | −2.12 | −87.645 | −84.124 | −3.521 | yes |
| K 3 | −1.26 | −87.762 | −84.287 | −3.475 | yes |
| Br 18 | −0.09 | −71.663 | −67.788 | −3.875 | yes |
| Se 12 | 0.50 | −63.135 | −59.330 | −3.804 | yes |
| Br 19 | 0.61 | −71.718 | −67.840 | −3.878 | yes |
| Mn 8 | 1.26 | −100.776 | −96.881 | −3.895 | yes |
| K 4 | 2.06 | −88.110 | −84.096 | −4.014 | yes |
| Mn 9 | 2.29 | −100.720 | −96.721 | −3.999 | yes |
| Br 20 | 3.51 | −71.900 | −67.898 | −4.002 |  |
| Se 13 | 3.64 | −63.300 | −59.154 | −4.146 |  |
| Br 21 | 4.69 | −71.862 | −68.042 | −3.820 |  |
| K 5 | 5.08 | −88.528 | −84.228 | −4.299 |  |
| Mn 10 | 5.51 | −101.197 | −97.210 | −3.987 |  |
| Br 22 | 7.00 | −71.780 | −68.409 | −3.371 |  |

The 8 inner atoms' mean shift is −3.808 eV, with a scatter of 0.069 about a slope that, if it went on, would drop 0.86 eV from the middle to a side.

No band edges are taken from this face, since its two sides differ, and its middle holds a field of about 0.1 V/Å, in a slab 14 Å thick. Its own highest filled level lies 5.41 and 4.33 eV under the vacuum below and above.

### The (2 0 −1) face

The slab has 88 atoms in 2 repeats of the crystal, and as cut is 19.8 Å thick. No thicker one was run in DFT.

This is VASP's electrostatic energy of an electron, averaged over planes, on the slab's own zero. Each pair is a height above the slab's middle in Å and the energy in eV.

```
−17.16 2.574; −16.66 2.574; −16.16 2.574; −15.66 2.575; −15.16 2.575; −14.66 2.575; −14.16 2.575; −13.66 2.575; −13.16 2.576; −12.66 2.577; −12.16 2.577; −11.66 2.574; −11.16 2.556; −10.66 2.461; −10.16 1.899; −9.66 0.430; −9.16 −0.190; −8.66 −1.219; −8.16 −3.386; −7.66 −5.150; −7.16 −4.816; −6.66 −3.562; −6.16 −4.216; −5.66 −4.347; −5.16 −4.418; −4.66 −4.577; −4.16 −4.832; −3.66 −5.753; −3.16 −4.068; −2.66 −3.345; −2.16 −3.900; −1.66 −4.042; −1.16 −2.298; −0.66 −1.870; −0.16 −3.021; 0.34 −0.824; 0.84 1.261; 1.34 −0.533; 1.84 −3.860; 2.34 −3.956; 2.84 −2.398; 3.34 −1.993; 3.84 −3.091; 4.34 −2.921; 4.84 −2.831; 5.34 −3.458; 5.84 −3.790; 6.34 −4.585; 6.84 −2.400; 7.34 −1.022; 7.84 −3.239; 8.34 −3.106; 8.84 −0.912; 9.34 −0.461; 9.84 1.050; 10.34 3.755; 10.84 4.667; 11.34 4.846; 11.84 4.884; 12.34 4.892; 12.84 4.895; 13.34 4.896; 13.84 4.897; 14.34 4.897; 14.84 4.898; 15.34 4.898; 15.84 4.899; 16.34 4.899; 16.84 4.899; 17.34 4.899
```

The vacuum level, read 1.5 Å from the cell's edge, is 2.574 eV below the slab and 4.899 above it. It changes by 0.000 eV over the next 0.7 Å inward.

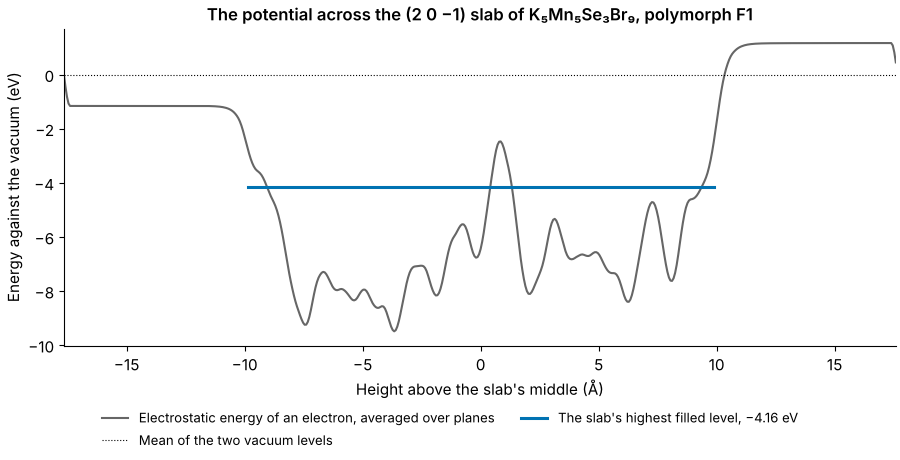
The potential across the (2 0 −1) slab in r²SCAN+rVV10+U, with the slab's own highest filled level. The step at the cell's edge is the dipole correction.

VASP printed the potential at each atom's core, and the levels at the k-points of the slab's highest filled one and its lowest empty one:

```
 average (electrostatic) potential at core
       1 -88.4064       2 -88.0575       3 -89.0341       4 -87.5680       5 -87.5784
       6 -87.8842       7 -87.8008       8 -87.7343       9 -87.7368      10 -87.0907
      11 -87.0926      12 -86.9829      13 -86.9963      14 -86.9129      15 -86.8781
      16 -86.4975      17 -86.4646      18 -86.2865      19 -86.3548      20 -86.8881
      21-100.5127      22-100.4644      23-100.7462      24-100.7392      25-100.1863
      26-100.1705      27-100.6954      28-100.6338      29-100.9501      30-100.9296
      31 -99.2771      32 -99.2760      33 -99.4609      34 -99.2844      35 -98.9774
      36 -98.9766      37 -99.4685      38 -99.5093      39 -99.5790      40 -99.5780
      41 -62.8747      42 -62.8332      43 -62.6358      44 -62.5944      45 -63.1108
      46 -63.0488      47 -61.5986      48 -61.6048      49 -61.4147      50 -61.4315
      51 -61.8069      52 -61.7981      53 -70.4394      54 -71.4906      55 -71.3837
      56 -71.3337      57 -71.3300      58 -72.0407      59 -72.0086      60 -72.0497
      61 -72.0558      62 -72.0561      63 -72.0431      64 -71.3785      65 -71.3862
      66 -71.1442      67 -71.1527      68 -71.2198      69 -71.2168      70 -71.4903
      71 -71.4887      72 -70.5886      73 -70.5927      74 -70.3816      75 -70.3768
      76 -70.6160      77 -70.5456      78 -70.7489      79 -70.5615      80 -71.0062
      81 -70.4890      82 -70.2418      83 -70.3025      84 -69.9341      85 -69.9315
      86 -69.5867      87 -69.5476      88 -69.9405

 spin component 2
 k-point     1 :       0.0000    0.0000    0.0000
  band No.  band energies     occupation 
    370      -1.0846      1.00000
    371      -0.8873      1.00000
    372      -0.4280      1.00000
    373       0.9642      0.00000
    374       1.0324      0.00000
    375       1.0427      0.00000

 spin component 1
 k-point     1 :       0.0000    0.0000    0.0000
  band No.  band energies     occupation 
    430      -0.8629      1.00000
    431      -0.6216      1.00000
    432      -0.5830      1.00000
    433       0.9482      0.00000
    434       1.5350      0.00000
    435       1.6264      0.00000
```

The potential at each atom's core, in eV, is compared with that at the same site of the crystal. The atoms marked as inner give the shift between the two zeros, and the others show how far the face's influence reaches.

| Atom | Height (Å) | In the slab | In the crystal | Shift | Inner |
| --- | --- | --- | --- | --- | --- |
| K 1 | −9.61 | −88.406 | −84.096 | −4.311 |  |
| Br 53 | −9.27 | −70.439 | −68.371 | −2.069 |  |
| Br 55 | −8.48 | −71.384 | −67.898 | −3.486 |  |
| Br 54 | −8.45 | −71.491 | −67.898 | −3.593 |  |
| Br 57 | −7.85 | −71.330 | −67.788 | −3.542 |  |
| Br 56 | −7.83 | −71.334 | −67.788 | −3.546 |  |
| K 3 | −7.75 | −89.034 | −84.299 | −4.735 |  |
| K 2 | −7.62 | −88.058 | −84.299 | −3.759 |  |
| K 5 | −7.34 | −87.578 | −84.228 | −3.350 |  |
| K 4 | −7.32 | −87.568 | −84.228 | −3.340 |  |
| Br 58 | −6.80 | −72.041 | −68.153 | −3.888 |  |
| Br 59 | −6.79 | −72.009 | −68.153 | −3.856 |  |
| Mn 22 | −6.42 | −100.464 | −96.881 | −3.584 |  |
| Mn 21 | −6.40 | −100.513 | −96.881 | −3.632 |  |
| K 6 | −5.77 | −87.884 | −84.124 | −3.760 |  |
| K 7 | −5.73 | −87.801 | −84.124 | −3.676 |  |
| Br 61 | −5.73 | −72.056 | −68.409 | −3.647 |  |
| Br 60 | −5.71 | −72.050 | −68.409 | −3.640 |  |
| Se 42 | −5.00 | −62.833 | −59.330 | −3.503 |  |
| Se 41 | −4.94 | −62.875 | −59.330 | −3.544 |  |
| Se 44 | −4.76 | −62.594 | −59.154 | −3.441 |  |
| Se 43 | −4.71 | −62.636 | −59.154 | −3.482 |  |
| Mn 24 | −4.44 | −100.739 | −97.103 | −3.637 |  |
| Mn 23 | −4.44 | −100.746 | −97.103 | −3.644 |  |
| Mn 25 | −3.84 | −100.186 | −96.721 | −3.465 | yes |
| Mn 26 | −3.84 | −100.171 | −96.721 | −3.450 | yes |
| Mn 27 | −3.72 | −100.695 | −97.210 | −3.485 | yes |
| Mn 28 | −3.72 | −100.634 | −97.210 | −3.423 | yes |
| Br 62 | −3.27 | −72.056 | −68.496 | −3.560 | yes |
| Br 63 | −3.27 | −72.043 | −68.496 | −3.547 | yes |
| Se 45 | −3.21 | −63.111 | −59.543 | −3.567 | yes |
| Se 46 | −3.21 | −63.049 | −59.543 | −3.505 | yes |
| K 8 | −2.21 | −87.734 | −84.287 | −3.447 | yes |
| K 9 | −2.21 | −87.737 | −84.287 | −3.450 | yes |
| Br 64 | −2.10 | −71.379 | −68.042 | −3.336 | yes |
| Br 65 | −2.10 | −71.386 | −68.042 | −3.344 | yes |
| Mn 29 | −1.58 | −100.950 | −97.624 | −3.326 | yes |
| Mn 30 | −1.58 | −100.930 | −97.624 | −3.306 | yes |
| Br 66 | −1.40 | −71.144 | −67.840 | −3.304 | yes |
| Br 67 | −1.40 | −71.153 | −67.840 | −3.312 | yes |
| Br 68 | −0.53 | −71.220 | −68.046 | −3.174 | yes |
| Br 69 | −0.53 | −71.217 | −68.046 | −3.171 | yes |
| K 10 | −0.01 | −87.091 | −84.096 | −2.995 | yes |
| K 11 | −0.01 | −87.093 | −84.096 | −2.997 | yes |
| Br 70 | 0.01 | −71.490 | −68.371 | −3.120 | yes |
| Br 71 | 0.01 | −71.489 | −68.371 | −3.118 | yes |
| Br 72 | 1.56 | −70.589 | −67.898 | −2.691 | yes |
| Br 73 | 1.56 | −70.593 | −67.898 | −2.695 | yes |
| K 12 | 1.90 | −86.983 | −84.299 | −2.684 | yes |
| K 13 | 1.90 | −86.996 | −84.299 | −2.698 | yes |
| Br 74 | 2.20 | −70.382 | −67.788 | −2.594 | yes |
| Br 75 | 2.20 | −70.377 | −67.788 | −2.589 | yes |
| K 14 | 2.44 | −86.913 | −84.228 | −2.684 | yes |
| K 15 | 2.44 | −86.878 | −84.228 | −2.650 | yes |
| Br 76 | 3.10 | −70.616 | −68.153 | −2.463 | yes |
| Br 77 | 3.10 | −70.546 | −68.153 | −2.393 | yes |
| Mn 31 | 3.63 | −99.277 | −96.881 | −2.396 | yes |
| Mn 32 | 3.63 | −99.276 | −96.881 | −2.395 | yes |
| Br 78 | 4.10 | −70.749 | −68.409 | −2.340 | yes |
| Br 79 | 4.10 | −70.561 | −68.409 | −2.152 | yes |
| K 16 | 4.16 | −86.498 | −84.124 | −2.373 | yes |
| K 17 | 4.16 | −86.465 | −84.124 | −2.340 | yes |
| Se 48 | 5.03 | −61.605 | −59.330 | −2.274 |  |
| Se 47 | 5.03 | −61.599 | −59.330 | −2.268 |  |
| Se 50 | 5.19 | −61.431 | −59.154 | −2.278 |  |
| Se 49 | 5.26 | −61.415 | −59.154 | −2.261 |  |
| Mn 33 | 5.34 | −99.461 | −97.103 | −2.358 |  |
| Mn 34 | 5.40 | −99.284 | −97.103 | −2.182 |  |
| Mn 36 | 6.09 | −98.977 | −96.721 | −2.256 |  |
| Mn 35 | 6.11 | −98.977 | −96.721 | −2.257 |  |
| Mn 37 | 6.24 | −99.469 | −97.210 | −2.258 |  |
| Mn 38 | 6.38 | −99.509 | −97.210 | −2.299 |  |
| Br 80 | 6.45 | −71.006 | −68.496 | −2.510 |  |
| Br 81 | 6.54 | −70.489 | −68.496 | −1.993 |  |
| Se 51 | 6.64 | −61.807 | −59.543 | −2.264 |  |
| Se 52 | 6.66 | −61.798 | −59.543 | −2.255 |  |
| K 18 | 7.77 | −86.287 | −84.287 | −1.999 |  |
| Br 82 | 7.88 | −70.242 | −68.042 | −2.200 |  |
| Br 83 | 7.92 | −70.302 | −68.042 | −2.260 |  |
| K 19 | 7.99 | −86.355 | −84.287 | −2.068 |  |
| Mn 40 | 8.16 | −99.578 | −97.624 | −1.954 |  |
| Mn 39 | 8.18 | −99.579 | −97.624 | −1.955 |  |
| Br 85 | 8.52 | −69.931 | −67.840 | −2.091 |  |
| Br 84 | 8.53 | −69.934 | −67.840 | −2.094 |  |
| Br 86 | 9.38 | −69.587 | −68.046 | −1.541 |  |
| Br 87 | 9.40 | −69.548 | −68.046 | −1.502 |  |
| K 20 | 9.49 | −86.888 | −84.096 | −2.792 |  |
| Br 88 | 9.68 | −69.941 | −68.371 | −1.570 |  |

The 38 inner atoms' mean shift is −2.988 eV, with a scatter of 0.082 about a slope that, if it went on, would drop 1.60 eV from the middle to a side.

No band edges are taken from this face, since its two sides differ, and its middle holds a field of about 0.2 V/Å, in a slab 20 Å thick. Its own highest filled level lies 3.00 and 5.33 eV under the vacuum below and above.

### Limits

The faces are clean and in vacuum. Water, adsorbates or another termination add dipoles, which would move these levels. Spin–orbit coupling is left out, and would move an edge that lies on a heavy element. An edge that lies in a shell with a U moves with that U, whose own error isn't in the bar, and multiplets are left out. (100) gives no band edges, since its two sides differ, and its middle holds a field of about 0.06 V/Å, in a slab 19 Å thick. (001) gives no band edges, since its two sides differ, and its middle holds a field of about 0.1 V/Å, in a slab 14 Å thick. (2 0 −1) gives no band edges, since its two sides differ, and its middle holds a field of about 0.2 V/Å, in a slab 20 Å thick.

## Adsorption of small molecules on K₅Mn₅Se₃Br₉, polymorph F1

### Set-up

The slabs are cut from polymorph F1, in its state F1-1, as DFT relaxed it. Its indices are those of the surface energies.

The adsorption energy is E = E_both − E_slab − E_molecule, which is negative where the molecule binds. It bears on how the crystal takes to air, and on its use as a sensor or a catalyst.

The face is (001), on its best cut. It is the upper side of the (001) slab, whose other side differs and isn't searched. It is in a slab of 44 atoms whose surface cell is 8.38 by 11.04 Å at 100.9°, with one molecule in it. The sites are searched in PET-MAD, an open machine-learned potential trained on r²SCAN, with the D3 dispersion correction added. D3 alone treats Mn as Cu. In each try the molecule is turned at random, lowered at a random place until it touches, and relaxed together with 2 of the slab's atoms. Those over 4 Å under the top are held. So are the magnetic atoms and their nearest neighbours, out to 1.15 times each one's shortest distance, where PET-OMat had relaxed them, since PET-MAD has no spin. Any binding to them is therefore unsure, in either direction. Water is also started split, as OH and H. A molecule counts as split if its own bonds have changed. After each try the molecule is taken away and the face relaxed again. If that lies over 0.05 eV under the clean face, the molecule has also set off a change of the face, and E_slab is the changed face's energy. A try doesn't count if it gains over 6 eV, if it only swaps an H with the slab, or if the molecule or a piece of it ends over 4.5 Å from the slab.

### The search

PET-MAD returned −195.1530 eV for the clean slab, and the following for the molecules alone.

| Molecule | Energy (eV) | Bonds (Å) |
| --- | --- | --- |
| H₂O | −15.3019 | O–H 0.96, O–H 0.96 |
| CO₂ | −24.7570 | C–O 1.16, C–O 1.16 |
| CO | −16.0395 | O–C 1.13 |
| NH₃ | −20.7768 | N–H 1.01, N–H 1.01, N–H 1.01 |

#### H₂O

The contacts are the shortest distance from each of the molecule's elements to the slab, and name the molecule's atom first. The height is its mean above the face's outermost atom.

| Started | Ended | Energy (eV) | E_slab (eV) | Adsorption energy (eV) | Its bonds (Å) | Closest contacts (Å) | Height (Å) | Face's largest move (Å) | Counts |
| --- | --- | --- | --- | --- | --- | --- | --- | --- | --- |
| whole | whole | −211.5642 | −195.1530 | −1.109 | O–H 0.97, O–H 0.97 | O–Mn 2.03, H–Mn 2.50 | 0.39 | 0.04 | yes |
| split | whole | −211.5642 | −195.1530 | −1.109 | O–H 0.97, O–H 0.97 | O–Mn 2.03, H–Mn 2.49 | 0.39 | 0.03 | yes |
| whole | whole | −211.5640 | −195.1530 | −1.109 | O–H 0.97, O–H 0.97 | O–Mn 2.03, H–Mn 2.49 | 0.39 | 0.04 | yes |
| whole | whole | −211.1847 | −195.1530 | −0.730 | O–H 0.96, O–H 0.97 | H–Br 2.70, O–K 2.76 | 0.28 | 0.07 | yes |
| split | whole | −211.1836 | −195.1530 | −0.729 | O–H 0.96, O–H 0.97 | H–Br 2.69, O–K 2.76 | 0.30 | 0.07 | yes |
| whole | whole | −211.1835 | −195.1530 | −0.729 | O–H 0.96, O–H 0.97 | H–Br 2.71, O–K 2.80 | 0.37 | 0.09 | yes |
| whole | whole | −211.1156 | −195.1530 | −0.661 | O–H 0.96, O–H 0.96 | H–Br 2.79, O–K 2.83 | −1.00 | 0.31 | yes |
| split | whole | −211.1150 | −195.1530 | −0.660 | O–H 0.96, O–H 0.96 | H–Br 2.80, O–K 2.82 | −0.97 | 0.30 | yes |
| whole | whole | −211.0748 | −195.1530 | −0.620 | O–H 0.96, O–H 0.97 | O–K 2.80, H–Br 2.81 | −0.56 | 0.25 | yes |
| whole | whole | −211.0746 | −195.1530 | −0.620 | O–H 0.96, O–H 0.97 | H–Br 2.77, O–K 2.78 | −0.61 | 0.25 | yes |
| whole | whole | −211.0735 | −195.1530 | −0.619 | O–H 0.96, O–H 0.97 | H–Br 2.74, O–K 2.79 | −0.51 | 0.25 | yes |
| whole | whole | −211.0450 | −195.1530 | −0.590 | O–H 0.96, O–H 0.97 | H–Br 2.64, O–K 2.90 | −0.22 | 0.18 | yes |
| whole | whole | −211.0441 | −195.1530 | −0.589 | O–H 0.96, O–H 0.97 | H–Br 2.64, O–K 2.91 | −0.31 | 0.22 | yes |
| whole | whole | −210.9474 | −195.1530 | −0.493 | O–H 0.96, O–H 0.97 | H–Br 2.62, O–K 2.67 | 1.12 | 0.07 | yes |
| split | whole | −210.7313 | −195.1530 | −0.276 | O–H 0.96, O–H 0.98 | H–Br 2.77, O–K 3.12 | −0.91 | 0.34 | yes, though still falling |
| whole | whole | −210.5794 | −195.1530 | −0.124 | O–H 0.96, O–H 0.96 | H–Br 2.55, O–Br 3.42 | 2.40 | 0.05 | yes |
| whole | whole | −210.5269 | −195.1530 | −0.072 | O–H 0.96, O–H 0.96 | H–Br 2.66, O–Br 3.59 | 2.97 | 0.02 | yes |
| whole | whole | −210.5006 | −195.1530 | −0.046 | O–H 0.96, O–H 0.96 | H–Br 3.06, O–Br 3.60 | 2.12 | 0.03 | yes |
| split | split | −209.1313 | −195.1530 | 1.324 | O–H 0.96 | H–Mn 1.53, O–K 2.43 | 0.04 | 0.67 | yes |
| split | split | −209.1288 | −195.1530 | 1.326 | O–H 0.96 | H–Mn 1.53, O–K 2.44 | 0.03 | 0.63 | yes |
| split | split | −209.1284 | −195.1530 | 1.327 | O–H 0.96 | H–Mn 1.53, O–K 2.44 | −0.06 | 0.76 | yes |
| split | split | −209.1052 | −195.1530 | 1.350 | O–H 0.96 | H–Mn 1.52, O–K 2.44 | −0.14 | 0.80 | yes |
| split | split | −207.7194 | −195.1530 | 2.735 | O–H 0.96 | H–Br 1.55, O–K 2.42 | −0.75 | 0.88 | yes |
| split | split | −207.7088 | −195.1530 | 2.746 | O–H 0.96 | H–Br 1.55, O–K 2.41 | −0.64 | 0.77 | yes |
| split | split | −207.1323 | −195.1530 | 3.323 | O–H 0.97 | H–Mn 1.54, O–Br 2.12 | 1.16 | 0.07 | yes |
| split | split | −205.8500 | −195.1530 | 4.605 | O–H 0.97 | H–Br 1.64, O–Br 2.78 | −2.13 | 0.12 | yes, though still falling |
| split | split | −205.7234 | −195.1530 | 4.732 | O–H 1.15 | H–Br 1.50, O–Mn 2.77 | 0.27 | 0.63 | yes, though still falling |
| split | split | −200.8473 | −195.1530 | 9.608 | none | H–Mn 1.53, O–Br 5.09 | 0.07 | 0.16 | no: it left the face |

#### CO₂

| Started | Ended | Energy (eV) | E_slab (eV) | Adsorption energy (eV) | Its bonds (Å) | Closest contacts (Å) | Height (Å) | Face's largest move (Å) | Counts |
| --- | --- | --- | --- | --- | --- | --- | --- | --- | --- |
| whole | whole | −220.6164 | −195.1530 | −0.706 | C–O 1.16, C–O 1.16 | O–Mn 2.12, C–Mn 3.03 | −0.01 | 0.09 | yes |
| whole | whole | −220.6156 | −195.1530 | −0.706 | C–O 1.16, C–O 1.16 | O–Mn 2.12, C–Mn 3.04 | −0.01 | 0.10 | yes |
| whole | whole | −220.6149 | −195.1530 | −0.705 | C–O 1.16, C–O 1.16 | O–Mn 2.12, C–Mn 3.03 | −0.03 | 0.09 | yes |
| whole | whole | −220.5442 | −195.1530 | −0.634 | C–O 1.15, C–O 1.17 | O–Mn 2.12, C–Mn 3.02 | 1.26 | 0.01 | yes |
| whole | whole | −220.4116 | −195.1530 | −0.502 | C–O 1.15, C–O 1.17 | O–K 2.97, C–Br 3.41 | 1.32 | 0.04 | yes |
| whole | whole | −220.3465 | −195.1530 | −0.437 | C–O 1.16, C–O 1.16 | O–K 3.09, C–Br 3.34 | −0.18 | 0.09 | yes |
| whole | whole | −220.3460 | −195.1530 | −0.436 | C–O 1.16, C–O 1.16 | O–K 3.13, C–Br 3.32 | −0.21 | 0.07 | yes |
| whole | whole | −220.2975 | −195.1530 | −0.387 | C–O 1.16, C–O 1.17 | O–K 2.91, C–K 3.94 | 1.17 | 0.08 | yes |
| whole | whole | −220.2756 | −195.1530 | −0.366 | C–O 1.15, C–O 1.17 | O–K 2.97, C–Br 3.42 | 2.02 | 0.09 | yes |
| whole | whole | −220.1671 | −195.1530 | −0.257 | C–O 1.16, C–O 1.16 | C–Br 3.71, O–Br 3.77 | 3.49 | 0.02 | yes |
| whole | whole | −220.1566 | −195.1530 | −0.247 | C–O 1.16, C–O 1.16 | O–Br 3.78, C–Br 3.95 | 3.64 | 0.05 | yes |
| whole | whole | −220.1359 | −195.1530 | −0.226 | C–O 1.16, C–O 1.16 | C–Br 3.58, O–Br 3.66 | 2.43 | 0.02 | yes |
| whole | whole | −220.1336 | −195.1530 | −0.224 | C–O 1.16, C–O 1.16 | O–Br 3.96, C–Br 4.00 | 3.47 | 0.01 | yes |
| whole | whole | −220.1243 | −195.1530 | −0.214 | C–O 1.16, C–O 1.16 | C–Br 4.66, O–Br 4.78 | 4.25 | 0.01 | no: it left the face |

#### CO

| Started | Ended | Energy (eV) | E_slab (eV) | Adsorption energy (eV) | Its bonds (Å) | Closest contacts (Å) | Height (Å) | Face's largest move (Å) | Counts |
| --- | --- | --- | --- | --- | --- | --- | --- | --- | --- |
| whole | whole | −213.2659 | −195.1530 | −2.073 | O–C 1.15 | C–Mn 1.79, O–Mn 2.94 | 0.19 | 0.09 | yes |
| whole | whole | −213.2659 | −195.1530 | −2.073 | O–C 1.15 | C–Mn 1.79, O–Mn 2.94 | 0.19 | 0.08 | yes |
| whole | whole | −213.2658 | −195.1530 | −2.073 | O–C 1.15 | C–Mn 1.79, O–Mn 2.94 | 0.19 | 0.09 | yes |
| whole | whole | −211.4570 | −195.1530 | −0.265 | O–C 1.21 | C–Mn 2.40, O–Br 3.21 | −0.57 | 0.25 | yes, though still falling |
| whole | whole | −211.3705 | −195.1530 | −0.178 | O–C 1.12 | C–K 3.21, O–Br 3.81 | 0.19 | 0.04 | yes |
| whole | whole | −211.3677 | −195.1530 | −0.175 | O–C 1.12 | C–K 3.16, O–Br 3.95 | 0.21 | 0.06 | yes |
| whole | whole | −211.3627 | −195.1530 | −0.170 | O–C 1.13 | C–K 3.14, O–K 3.64 | 0.25 | 0.02 | yes |
| whole | whole | −211.2848 | −195.1530 | −0.092 | O–C 1.13 | O–K 3.50, C–K 3.68 | 1.19 | 0.04 | yes |
| whole | whole | −211.2634 | −195.1530 | −0.071 | O–C 1.13 | C–Br 3.58, O–Br 3.76 | 2.24 | 0.01 | yes |
| whole | whole | −211.2420 | −195.1530 | −0.050 | O–C 1.13 | C–Br 4.24, O–Br 4.37 | 3.61 | 0.01 | yes |
| whole | whole | −211.2354 | −195.1530 | −0.043 | O–C 1.12 | O–Br 3.89, C–Br 4.35 | 3.64 | 0.01 | yes |
| whole | whole | −211.2320 | −195.1530 | −0.040 | O–C 1.13 | O–Br 3.67, C–Br 4.20 | 3.67 | 0.02 | yes |
| whole | whole | −211.2237 | −195.1530 | −0.031 | O–C 1.13 | C–Br 3.63, O–Br 3.87 | 3.22 | 0.01 | yes |
| whole | whole | −211.2090 | −195.1530 | −0.017 | O–C 1.13 | O–K 3.83, C–Br 4.85 | 2.35 | 0.04 | yes |

#### NH₃

| Started | Ended | Energy (eV) | E_slab (eV) | Adsorption energy (eV) | Its bonds (Å) | Closest contacts (Å) | Height (Å) | Face's largest move (Å) | Counts |
| --- | --- | --- | --- | --- | --- | --- | --- | --- | --- |
| whole | whole | −217.5442 | −195.1530 | −1.614 | N–H 1.01, N–H 1.01, N–H 1.01 | N–Mn 2.03, H–Mn 2.55 | 0.24 | 0.06 | yes |
| whole | whole | −216.6165 | −195.1530 | −0.687 | N–H 1.01, N–H 1.02, N–H 1.02 | N–K 2.91, H–Br 2.94 | −0.58 | 0.24 | yes |
| whole | whole | −216.6163 | −195.1530 | −0.686 | N–H 1.01, N–H 1.02, N–H 1.02 | N–K 2.91, H–Br 2.94 | −0.58 | 0.24 | yes |
| whole | whole | −216.6149 | −195.1530 | −0.685 | N–H 1.01, N–H 1.02, N–H 1.02 | H–Br 2.87, N–K 2.92 | −0.61 | 0.27 | yes |
| whole | whole | −216.6139 | −195.1530 | −0.684 | N–H 1.01, N–H 1.02, N–H 1.02 | N–K 2.92, H–Br 2.93 | −0.59 | 0.25 | yes |
| whole | whole | −216.5689 | −195.1530 | −0.639 | N–H 1.01, N–H 1.01, N–H 1.02 | N–K 2.91, H–Br 2.94 | −0.63 | 0.20 | yes |
| whole | whole | −216.5486 | −195.1530 | −0.619 | N–H 1.01, N–H 1.02, N–H 1.02 | H–Br 2.72, N–K 2.99 | 0.76 | 0.09 | yes |
| whole | whole | −216.5138 | −195.1530 | −0.584 | N–H 1.01, N–H 1.01, N–H 1.02 | N–K 2.89, H–Br 3.07 | 0.06 | 0.14 | yes |
| whole | whole | −216.4004 | −195.1530 | −0.471 | N–H 1.01, N–H 1.01, N–H 1.01 | N–K 2.87, H–Br 2.89 | 1.25 | 0.06 | yes |
| whole | whole | −216.0139 | −195.1530 | −0.084 | N–H 1.01, N–H 1.01, N–H 1.01 | H–Br 3.22, N–Br 3.87 | 2.02 | 0.03 | yes |
| whole | whole | −215.9913 | −195.1530 | −0.062 | N–H 1.01, N–H 1.01, N–H 1.01 | H–Br 3.21, N–Br 3.66 | 3.09 | 0.03 | yes |
| whole | whole | −215.9810 | −195.1530 | −0.051 | N–H 1.01, N–H 1.01, N–H 1.01 | H–Br 3.49, N–Br 3.84 | 2.38 | 0.02 | yes |
| whole | whole | −215.9788 | −195.1530 | −0.049 | N–H 1.01, N–H 1.01, N–H 1.01 | H–Br 3.15, N–Br 3.95 | 3.56 | 0.01 | yes |
| whole | whole | −215.9680 | −195.1530 | −0.038 | N–H 1.01, N–H 1.01, N–H 1.01 | H–Br 3.38, N–Br 4.16 | 3.26 | 0.02 | yes |

For the most strongly bound try, CO, E = −213.2659 − (−195.1530) − (−16.0395) = −2.073 eV.

### The check in DFT

These lowest tries are run as they are in r²SCAN+rVV10+U, with a dipole correction, a 600 eV cutoff and a 2×2×1 mesh. Forces remain, since DFT relaxes nothing here and the held atoms never moved. Some spins start up and the others down, as in the lowest order that fits the crystal's cell. No other order or filling of the orbitals was tried in the slabs. U is 1.6 eV on Mn, as calculated for this crystal. The crystal's cell and atoms were relaxed without U, and are kept. For the clean slab VASP printed:

```
       N       E                     dE             d eps       ncg     rms          rms(c)
DAV:   1    -0.616994691479E+03   -0.61699E+03   -0.90295E+00  6848   0.170E+01    0.325E+00
DAV:   2    -0.617053508602E+03   -0.58817E-01   -0.75326E-01  7928   0.784E+00    0.239E+00
DAV:   3    -0.617055717198E+03   -0.22086E-02   -0.13771E-01  8112   0.295E+00    0.205E+00
DAV:   4    -0.617048638723E+03    0.70785E-02   -0.45674E-02  7720   0.121E+00    0.117E+00
DAV:   5    -0.617046403260E+03    0.22355E-02   -0.33771E-02  7600   0.884E-01    0.512E-01
DAV:   6    -0.617046425037E+03   -0.21777E-04   -0.86892E-03  8032   0.688E-01    0.278E-01
DAV:   7    -0.617045865338E+03    0.55970E-03   -0.24123E-03  7304   0.457E-01    0.196E-01
DAV:   8    -0.617045341890E+03    0.52345E-03   -0.98963E-04  6336   0.276E-01    0.858E-02
DAV:   9    -0.617045035267E+03    0.30662E-03   -0.82090E-04  6192   0.323E-01    0.303E-02
DAV:  10    -0.617045129388E+03   -0.94121E-04   -0.20493E-04  4680   0.122E-01    0.221E-02
DAV:  11    -0.617045479829E+03   -0.35044E-03   -0.19434E-04  4136   0.129E-01    0.179E-02
DAV:  12    -0.617045807753E+03   -0.32792E-03   -0.26499E-04  4496   0.118E-01    0.130E-02
DAV:  13    -0.617046220780E+03   -0.41303E-03   -0.22405E-04  4040   0.161E-01    0.892E-03
DAV:  14    -0.617046436658E+03   -0.21588E-03   -0.35626E-04  4696   0.105E-01    0.979E-03
DAV:  15    -0.617046558237E+03   -0.12158E-03   -0.11722E-04  3864   0.788E-02    0.736E-03
DAV:  16    -0.617046733596E+03   -0.17536E-03   -0.44118E-05  3376   0.698E-02    0.514E-03
DAV:  17    -0.617046872886E+03   -0.13929E-03   -0.60526E-05  3568   0.726E-02    0.325E-03
DAV:  18    -0.617046919883E+03   -0.46997E-04   -0.34909E-05  3384   0.726E-02    0.324E-03
DAV:  19    -0.617046965736E+03   -0.45853E-04   -0.31565E-05  3360   0.656E-02    0.303E-03
DAV:  20    -0.617047016709E+03   -0.50973E-04   -0.26325E-05  3368   0.635E-02    0.304E-03
DAV:  21    -0.617047073234E+03   -0.56524E-04   -0.31964E-05  3400   0.559E-02    0.220E-03
DAV:  22    -0.617047102365E+03   -0.29131E-04   -0.30982E-05  3456   0.604E-02
   1 F= -.61704710E+03 E0= -.61704710E+03  d E =-.299205E-21  mag=    30.0000

  FREE ENERGIE OF THE ION-ELECTRON SYSTEM (eV)
  ---------------------------------------------------
  free  energy   TOTEN  =      -617.04710236 eV

  energy  without entropy=     -617.04710236  energy(sigma->0) =     -617.04710236

 dipolmoment           0.000000      0.000000     -0.744388 electrons x Angstroem
```

With CO:

```
       N       E                     dE             d eps       ncg     rms          rms(c)
DAV:   1    -0.637515496543E+03   -0.63752E+03   -0.15826E+01  7400   0.608E+01    0.307E+01
DAV:   2    -0.636347470530E+03    0.11680E+01   -0.60175E+01  7664   0.820E+01    0.436E+01
DAV:   3    -0.630784992327E+03    0.55625E+01   -0.82998E+00  7808   0.260E+01    0.151E+01
DAV:   4    -0.631727032998E+03   -0.94204E+00   -0.35292E+00  8032   0.125E+01    0.116E+01
DAV:   5    -0.632529579180E+03   -0.80255E+00   -0.73926E-01  8232   0.772E+00    0.662E+00
DAV:   6    -0.632761881281E+03   -0.23230E+00   -0.77928E-01  8136   0.785E+00    0.156E+00
DAV:   7    -0.632722795316E+03    0.39086E-01   -0.34387E-01  8320   0.333E+00    0.679E-01
DAV:   8    -0.632682980633E+03    0.39815E-01   -0.10320E-01  8232   0.192E+00    0.485E-01
DAV:   9    -0.632646658737E+03    0.36322E-01   -0.45807E-02  7736   0.160E+00    0.258E-01
DAV:  10    -0.632634914286E+03    0.11744E-01   -0.27700E-02  8104   0.117E+00    0.202E-01
DAV:  11    -0.632625984895E+03    0.89294E-02   -0.14827E-02  7680   0.103E+00    0.185E-01
DAV:  12    -0.632623261471E+03    0.27234E-02   -0.13407E-02  7800   0.939E-01    0.112E-01
DAV:  13    -0.632625072142E+03   -0.18107E-02   -0.11280E-02  7664   0.569E-01    0.102E-01
DAV:  14    -0.632625461238E+03   -0.38910E-03   -0.57146E-03  7072   0.522E-01    0.760E-02
DAV:  15    -0.632628308196E+03   -0.28470E-02   -0.52714E-03  7136   0.392E-01    0.715E-02
DAV:  16    -0.632629797326E+03   -0.14891E-02   -0.23492E-03  6800   0.262E-01    0.447E-02
DAV:  17    -0.632630834331E+03   -0.10370E-02   -0.81363E-04  6176   0.174E-01    0.302E-02
DAV:  18    -0.632631545673E+03   -0.71134E-03   -0.32131E-04  5384   0.120E-01    0.218E-02
DAV:  19    -0.632632419184E+03   -0.87351E-03   -0.23053E-04  4744   0.930E-02    0.157E-02
DAV:  20    -0.632633189917E+03   -0.77073E-03   -0.13598E-04  4064   0.879E-02    0.135E-02
DAV:  21    -0.632633814574E+03   -0.62466E-03   -0.13682E-04  4152   0.894E-02    0.106E-02
DAV:  22    -0.632634097086E+03   -0.28251E-03   -0.75652E-05  3936   0.828E-02    0.904E-03
DAV:  23    -0.632634256826E+03   -0.15974E-03   -0.62853E-05  3824   0.943E-02    0.517E-03
DAV:  24    -0.632634271403E+03   -0.14578E-04   -0.55683E-05  3832   0.742E-02
   1 F= -.63263427E+03 E0= -.63263426E+03  d E =-.191335E-04  mag=    30.0002

  FREE ENERGIE OF THE ION-ELECTRON SYSTEM (eV)
  ---------------------------------------------------
  free  energy   TOTEN  =      -632.63427140 eV

  energy  without entropy=     -632.63425227  energy(sigma->0) =     -632.63426184

 dipolmoment           0.000000      0.000000     -0.740610 electrons x Angstroem

 POSITION                                       TOTAL-FORCE (eV/Angst)
 -----------------------------------------------------------------------------------
      4.19431      0.05747     21.67387         0.016806      5.485161      5.315658
      4.19817      0.89255     22.46305        -0.008698     -1.200492     -1.058430
     -0.00000      0.59832      9.69260         0.000812     -0.038323     -0.024734
     -0.00000      4.36333     12.82463         0.001034     -0.027990     -0.188837
      2.09525      8.59725     13.69110         0.001387      0.141760     -0.028030
     -0.00000      1.68240     17.01090         0.000473     -0.030814      0.025521
      0.00765      5.93246     20.01656        -0.022512     -0.025879     -0.024704
      4.19051      0.59832      9.69260         0.000820     -0.038293     -0.024620
      4.19051      4.36333     12.82463         0.001384     -0.027706     -0.187394
      6.28576      8.59725     13.69110         0.000064      0.141595     -0.027788
      4.19051      1.68240     17.01090         0.002104     -0.029441      0.016841
      4.18020      5.88132     20.07441         0.026099      0.052335     -0.080388
      2.09526      4.83968      9.41679        -0.002611     -0.083855     -0.179458
      0.00000      7.71307      9.34783         0.000691     -0.023790     -0.094067
      2.09525      5.31486     16.21074         0.007636      0.143556     -0.021070
      0.00000      8.41465     17.23815        -0.023326     -0.047425     -0.476528
      2.09526      9.62541     20.40930        -0.015619     -4.133585     -4.066967
      6.28576      4.83968      9.41679        -0.002483     -0.084312     -0.179370
      4.19051      7.71307      9.34783         0.000478     -0.023270     -0.093240
      6.28576      5.31486     16.21074        -0.002930      0.137044     -0.017902
      4.19051      8.41465     17.23815         0.021189     -0.066976     -0.459654
      6.28576      9.62541     20.40930        -0.001993     -0.053511     -0.062059
     -0.00000      5.43221      8.25347         0.009015     -0.054296     -0.156352
     -0.00000      6.52623     15.44429         0.007205      0.026523      0.068246
      2.09525      7.94230     18.54517         0.015343      0.046484      0.246736
      4.19051      5.43221      8.25347         0.008971     -0.054215     -0.156354
      4.19051      6.52623     15.44429         0.001621      0.027713      0.061658
      6.28576      7.94230     18.54517        -0.039561     -0.023531      0.178348
      2.09525      8.71947      8.05419        -0.002357      0.073014      0.039910
      2.09526      6.42734     11.44237         0.000639      0.107362      0.223440
     -0.00000      9.52541     11.24285         0.002705      0.067404      0.110558
      2.09526      2.69520     10.79852        -0.007144     -0.144719      0.128376
      2.09525      3.13626     14.85813        -0.002915     -0.115324      0.019145
      0.00000     10.33887     15.56298         0.001550      0.036863      0.164036
      2.09526      4.04614     18.43833         0.013072     -0.059395      0.179023
      2.09525      0.36649     19.50421        -0.391494      0.213581     -0.199472
      0.00000      8.63734     21.87730        -0.370743     -0.246984      0.183099
      6.28576      8.71947      8.05419        -0.002331      0.072983      0.039909
      6.28576      6.42734     11.44237         0.000922      0.107421      0.223777
      4.19051      9.52541     11.24285         0.002706      0.067398      0.110528
      6.28576      2.69520     10.79852        -0.007133     -0.144668      0.128183
      6.28576      3.13626     14.85813        -0.003733     -0.115733      0.017070
      4.19051     10.33887     15.56298        -0.005238      0.038366      0.163148
      6.28576      4.04614     18.43833         0.007483     -0.048452      0.185004
      6.28576      0.36649     19.50421         0.394366      0.212038     -0.201577
      4.19051      8.63734     21.87730         0.366250     -0.255623      0.180782
 -----------------------------------------------------------------------------------
    total drift:                               -0.038460      0.028744      0.036999
```

For CO alone:

```
  FREE ENERGIE OF THE ION-ELECTRON SYSTEM (eV)
  ---------------------------------------------------
  free  energy   TOTEN  =       -16.20059487 eV

  energy  without entropy=      -16.20059487  energy(sigma->0) =      -16.20059487
```

So E = −632.6343 − (−617.0471) − (−16.2006) = 0.613 eV, against PET-MAD's −2.073. The largest force on the molecule's atoms is 7.64 eV/Å.

With H₂O:

```
       N       E                     dE             d eps       ncg     rms          rms(c)
DAV:   1    -0.632730819739E+03   -0.63273E+03   -0.93611E+00  7280   0.247E+01    0.333E+00
DAV:   2    -0.632788001328E+03   -0.57182E-01   -0.14447E+00  8336   0.976E+00    0.264E+00
DAV:   3    -0.632758984652E+03    0.29017E-01   -0.20193E-01  8352   0.404E+00    0.209E+00
DAV:   4    -0.632710745765E+03    0.48239E-01   -0.10912E-01  8168   0.360E+00    0.102E+00
DAV:   5    -0.632701121247E+03    0.96245E-02   -0.79846E-02  8072   0.172E+00    0.479E-01
DAV:   6    -0.632693672520E+03    0.74487E-02   -0.19860E-02  8080   0.108E+00    0.282E-01
DAV:   7    -0.632689280377E+03    0.43921E-02   -0.99676E-03  8040   0.926E-01    0.223E-01
DAV:   8    -0.632688086460E+03    0.11939E-02   -0.42192E-03  7344   0.475E-01    0.125E-01
DAV:   9    -0.632685987869E+03    0.20986E-02   -0.25854E-03  7352   0.637E-01    0.594E-02
DAV:  10    -0.632685715886E+03    0.27198E-03   -0.30552E-03  7064   0.286E-01    0.528E-02
DAV:  11    -0.632685853638E+03   -0.13775E-03   -0.45034E-04  5752   0.139E-01    0.429E-02
DAV:  12    -0.632687366094E+03   -0.15125E-02   -0.12916E-03  5192   0.433E-01    0.268E-02
DAV:  13    -0.632688330589E+03   -0.96449E-03   -0.20609E-03  6208   0.341E-01    0.282E-02
DAV:  14    -0.632688864539E+03   -0.53395E-03   -0.12203E-03  6184   0.134E-01    0.237E-02
DAV:  15    -0.632689393563E+03   -0.52902E-03   -0.16136E-04  4248   0.112E-01    0.151E-02
DAV:  16    -0.632690046927E+03   -0.65336E-03   -0.31196E-04  5040   0.113E-01    0.849E-03
DAV:  17    -0.632690239588E+03   -0.19266E-03   -0.11060E-04  4008   0.809E-02    0.765E-03
DAV:  18    -0.632690509309E+03   -0.26972E-03   -0.52829E-05  3664   0.696E-02    0.530E-03
DAV:  19    -0.632690758019E+03   -0.24871E-03   -0.61094E-05  3832   0.663E-02    0.381E-03
DAV:  20    -0.632691041398E+03   -0.28338E-03   -0.96885E-05  4104   0.661E-02    0.364E-03
DAV:  21    -0.632691127440E+03   -0.86042E-04   -0.32608E-05  3648   0.646E-02    0.314E-03
DAV:  22    -0.632691186541E+03   -0.59102E-04   -0.42296E-05  3752   0.593E-02    0.300E-03
DAV:  23    -0.632691190408E+03   -0.38670E-05   -0.29759E-05  3680   0.556E-02
   1 F= -.63269119E+03 E0= -.63269119E+03  d E =-.355493E-17  mag=    30.0000

  FREE ENERGIE OF THE ION-ELECTRON SYSTEM (eV)
  ---------------------------------------------------
  free  energy   TOTEN  =      -632.69119041 eV

  energy  without entropy=     -632.69119041  energy(sigma->0) =     -632.69119041

 dipolmoment           0.000000      0.000000     -1.070266 electrons x Angstroem

 POSITION                                       TOTAL-FORCE (eV/Angst)
 -----------------------------------------------------------------------------------
      3.42370      0.00748     22.45636        -0.053254     -0.004208      0.051451
      4.97556      0.00515     22.44289         0.046667      0.003363      0.053782
      4.19486      0.16924     21.89538         0.008435      0.905705      1.030469
     -0.00000      0.59832      9.69260         0.000735     -0.037520     -0.027927
     -0.00000      4.36333     12.82463         0.000796     -0.026442     -0.196095
      2.09525      8.59725     13.69110         0.000525      0.143040     -0.030315
     -0.00000      1.68240     17.01090         0.001040     -0.048476      0.049307
      0.01002      5.93432     19.98289        -0.022251     -0.034985     -0.029810
      4.19051      0.59832      9.69260         0.000843     -0.037456     -0.027782
      4.19051      4.36333     12.82463         0.001443     -0.026775     -0.195414
      6.28576      8.59725     13.69110         0.000766      0.142775     -0.031260
      4.19051      1.68240     17.01090         0.001378     -0.040988      0.040275
      4.18213      5.93694     19.97322         0.021359     -0.044468     -0.016083
      2.09526      4.83968      9.41679        -0.002642     -0.085274     -0.180420
      0.00000      7.71307      9.34783         0.000417     -0.021904     -0.090738
      2.09525      5.31486     16.21074         0.001134      0.146824     -0.024708
      0.00000      8.41465     17.23815         0.009802     -0.014295     -0.473386
      2.09526      9.62541     20.40930        -0.013039     -0.459057     -1.050021
      6.28576      4.83968      9.41679        -0.002709     -0.085539     -0.180281
      4.19051      7.71307      9.34783         0.000594     -0.021676     -0.091135
      6.28576      5.31486     16.21074         0.003576      0.131281     -0.035370
      4.19051      8.41465     17.23815        -0.011598     -0.011956     -0.475491
      6.28576      9.62541     20.40930         0.000297      0.061656     -0.262447
     -0.00000      5.43221      8.25347         0.009017     -0.054587     -0.154592
     -0.00000      6.52623     15.44429        -0.001415      0.020936      0.071332
      2.09525      7.94230     18.54517        -0.015184     -0.023930      0.141655
      4.19051      5.43221      8.25347         0.008853     -0.054566     -0.154633
      4.19051      6.52623     15.44429         0.010139      0.020753      0.072623
      6.28576      7.94230     18.54517        -0.008052     -0.010067      0.189698
      2.09525      8.71947      8.05419        -0.002405      0.073778      0.041733
      2.09526      6.42734     11.44237         0.000752      0.107151      0.223152
     -0.00000      9.52541     11.24285         0.002632      0.067493      0.108174
      2.09526      2.69520     10.79852        -0.007207     -0.144769      0.124762
      2.09525      3.13626     14.85813        -0.002236     -0.109643      0.017736
      0.00000     10.33887     15.56298        -0.001236      0.030692      0.153101
      2.09526      4.04614     18.43833         0.010616     -0.075273      0.170933
      2.09525      0.36649     19.50421        -0.390349      0.107837     -0.119189
      0.00000      8.63734     21.87730        -0.410239     -0.280602      0.290993
      6.28576      8.71947      8.05419        -0.002384      0.073697      0.041779
      6.28576      6.42734     11.44237         0.000707      0.107159      0.222860
      4.19051      9.52541     11.24285         0.002624      0.067510      0.108234
      6.28576      2.69520     10.79852        -0.007248     -0.144779      0.124693
      6.28576      3.13626     14.85813        -0.004507     -0.109882      0.017003
      4.19051     10.33887     15.56298        -0.002572      0.030401      0.153408
      6.28576      4.04614     18.43833         0.013111     -0.054372      0.178246
      6.28576      0.36649     19.50421         0.392704      0.108254     -0.121022
      4.19051      8.63734     21.87730         0.409563     -0.286816      0.290717
 -----------------------------------------------------------------------------------
    total drift:                               -0.036536      0.021860     -0.047395
```

For H₂O alone:

```
  FREE ENERGIE OF THE ION-ELECTRON SYSTEM (eV)
  ---------------------------------------------------
  free  energy   TOTEN  =       -15.06444121 eV

  energy  without entropy=      -15.06444121  energy(sigma->0) =      -15.06444121
```

So E = −632.6912 − (−617.0471) − (−15.0644) = −0.580 eV, against PET-MAD's −1.109. The largest force on the molecule's atoms is 1.37 eV/Å.

With CO₂:

```
       N       E                     dE             d eps       ncg     rms          rms(c)
DAV:   1    -0.642440687447E+03   -0.64244E+03   -0.94521E+00  7136   0.168E+01    0.326E+00
DAV:   2    -0.642496987690E+03   -0.56300E-01   -0.10538E+00  8488   0.835E+00    0.260E+00
DAV:   3    -0.642490182599E+03    0.68051E-02   -0.14127E-01  8552   0.259E+00    0.221E+00
DAV:   4    -0.642461111843E+03    0.29071E-01   -0.87478E-02  8216   0.173E+00    0.101E+00
DAV:   5    -0.642457087350E+03    0.40245E-02   -0.51799E-02  8376   0.113E+00    0.491E-01
DAV:   6    -0.642451884374E+03    0.52030E-02   -0.11874E-02  8368   0.657E-01    0.302E-01
DAV:   7    -0.642450079367E+03    0.18050E-02   -0.65086E-03  8144   0.539E-01    0.270E-01
DAV:   8    -0.642449442807E+03    0.63656E-03   -0.16671E-03  6952   0.284E-01    0.136E-01
DAV:   9    -0.642448831904E+03    0.61090E-03   -0.12166E-03  6744   0.323E-01    0.483E-02
DAV:  10    -0.642448834674E+03   -0.27693E-05   -0.12857E-03  6872   0.281E-01    0.400E-02
DAV:  11    -0.642449141780E+03   -0.30711E-03   -0.21391E-04  4424   0.147E-01    0.303E-02
DAV:  12    -0.642450732345E+03   -0.15906E-02   -0.11877E-03  5632   0.259E-01    0.300E-02
DAV:  13    -0.642451586054E+03   -0.85371E-03   -0.12054E-03  5640   0.212E-01    0.264E-02
DAV:  14    -0.642452367092E+03   -0.78104E-03   -0.69655E-04  5528   0.150E-01    0.174E-02
DAV:  15    -0.642452826576E+03   -0.45948E-03   -0.27505E-04  4696   0.994E-02    0.117E-02
DAV:  16    -0.642453145744E+03   -0.31917E-03   -0.10334E-04  4080   0.841E-02    0.779E-03
DAV:  17    -0.642453416225E+03   -0.27048E-03   -0.58123E-05  3688   0.710E-02    0.593E-03
DAV:  18    -0.642453674789E+03   -0.25856E-03   -0.10148E-04  4000   0.755E-02    0.510E-03
DAV:  19    -0.642453794715E+03   -0.11993E-03   -0.36443E-05  3616   0.652E-02    0.425E-03
DAV:  20    -0.642453983975E+03   -0.18926E-03   -0.82311E-05  3888   0.638E-02    0.341E-03
DAV:  21    -0.642454043271E+03   -0.59297E-04   -0.36680E-05  3648   0.637E-02    0.280E-03
DAV:  22    -0.642454056395E+03   -0.13124E-04   -0.24870E-05  3584   0.544E-02
   1 F= -.64245406E+03 E0= -.64245406E+03  d E =-.118249E-19  mag=    30.0000

  FREE ENERGIE OF THE ION-ELECTRON SYSTEM (eV)
  ---------------------------------------------------
  free  energy   TOTEN  =      -642.45405640 eV

  energy  without entropy=     -642.45405640  energy(sigma->0) =     -642.45405640

 dipolmoment           0.000000      0.000000     -0.867081 electrons x Angstroem

 POSITION                                       TOTAL-FORCE (eV/Angst)
 -----------------------------------------------------------------------------------
      0.00218      1.45012     21.85248        -0.000139      0.570623     -0.047149
      0.00663      2.60613     21.82975        -0.000711     -0.098910     -0.014638
     -0.00307      0.28790     21.90516         0.005985      0.369091      0.844282
     -0.00000      0.59832      9.69260         0.000734     -0.038410     -0.027262
     -0.00000      4.36333     12.82463         0.001285     -0.022064     -0.201367
      2.09525      8.59725     13.69110        -0.000242      0.138617     -0.031816
     -0.00000      1.68240     17.01090         0.001629     -0.025414     -0.000752
     -0.00764      5.87524     20.07585         0.018437      0.033191     -0.054038
      4.19051      0.59832      9.69260         0.000752     -0.038422     -0.027394
      4.19051      4.36333     12.82463         0.000855     -0.022811     -0.202077
      6.28576      8.59725     13.69110         0.001530      0.138708     -0.031509
      4.19051      1.68240     17.01090         0.000777     -0.028231      0.021763
      4.19367      5.96631     19.99399        -0.011253     -0.072109     -0.004807
      2.09526      4.83968      9.41679        -0.002785     -0.084189     -0.178276
      0.00000      7.71307      9.34783         0.000534     -0.021974     -0.089895
      2.09525      5.31486     16.21074        -0.005060      0.140836     -0.024773
      0.00000      8.41465     17.23815        -0.003856     -0.082743     -0.449708
      2.09526      9.62541     20.40930        -0.006936     -0.135439     -0.026961
      6.28576      4.83968      9.41679        -0.002608     -0.084409     -0.178120
      4.19051      7.71307      9.34783         0.000427     -0.022660     -0.090597
      6.28576      5.31486     16.21074         0.009573      0.148945     -0.020504
      4.19051      8.41465     17.23815         0.002103     -0.051036     -0.479382
      6.28576      9.62541     20.40930         0.004288     -0.665061     -0.442093
     -0.00000      5.43221      8.25347         0.008864     -0.055150     -0.154804
     -0.00000      6.52623     15.44429         0.006494      0.022127      0.058779
      2.09525      7.94230     18.54517        -0.058302      0.009010      0.162313
      4.19051      5.43221      8.25347         0.008934     -0.055048     -0.154839
      4.19051      6.52623     15.44429         0.002105      0.020662      0.068098
      6.28576      7.94230     18.54517         0.032273     -0.001191      0.152889
      2.09525      8.71947      8.05419        -0.002405      0.074160      0.042904
      2.09526      6.42734     11.44237         0.000883      0.107179      0.223122
     -0.00000      9.52541     11.24285         0.002585      0.067668      0.110260
      2.09526      2.69520     10.79852        -0.007209     -0.144482      0.127153
      2.09525      3.13626     14.85813        -0.003993     -0.116392      0.018389
      0.00000     10.33887     15.56298        -0.002955      0.044671      0.159842
      2.09526      4.04614     18.43833         0.011459     -0.059583      0.194799
      2.09525      0.36649     19.50421         0.250473      0.199892     -0.150562
      0.00000      8.63734     21.87730         0.229896     -0.165837      0.082950
      6.28576      8.71947      8.05419        -0.002510      0.074217      0.042825
      6.28576      6.42734     11.44237         0.000453      0.107176      0.223225
      4.19051      9.52541     11.24285         0.002584      0.067615      0.110442
      6.28576      2.69520     10.79852        -0.007306     -0.144527      0.127264
      6.28576      3.13626     14.85813        -0.002819     -0.116497      0.018942
      4.19051     10.33887     15.56298        -0.000915      0.042347      0.161191
      6.28576      4.04614     18.43833         0.007385     -0.070677      0.190937
      6.28576      0.36649     19.50421        -0.253076      0.200979     -0.153592
      4.19051      8.63734     21.87730        -0.238218     -0.154449      0.094545
 -----------------------------------------------------------------------------------
    total drift:                               -0.034425      0.019785     -0.082194
```

For CO₂ alone:

```
  FREE ENERGIE OF THE ION-ELECTRON SYSTEM (eV)
  ---------------------------------------------------
  free  energy   TOTEN  =       -25.19075556 eV

  energy  without entropy=      -25.19075556  energy(sigma->0) =      -25.19075556
```

So E = −642.4541 − (−617.0471) − (−25.1908) = −0.216 eV, against PET-MAD's −0.706. The largest force on the molecule's atoms is 0.92 eV/Å.

### Result

| Molecule | PET-MAD (eV) | DFT at that geometry, where checked (eV) | Closest contacts (Å) |
| --- | --- | --- | --- |
| CO | −2.07 | 0.61 | C–Mn 1.79, O–Mn 2.94 |
| NH₃ | −1.61 |  | N–Mn 2.03, H–Mn 2.55 |
| H₂O | −1.11 | −0.58 | O–Mn 2.03, H–Mn 2.50 |
| CO₂ | −0.71 | −0.22 | O–Mn 2.12, C–Mn 3.03 |
| H₂O, split | 1.32 |  | H–Mn 1.53, O–K 2.43 |

DFT differs from PET-MAD by +2.69, +0.53 and +0.49 eV. The largest in size, 2.69 eV, is taken as PET-MAD's error bar for the molecules that were checked.

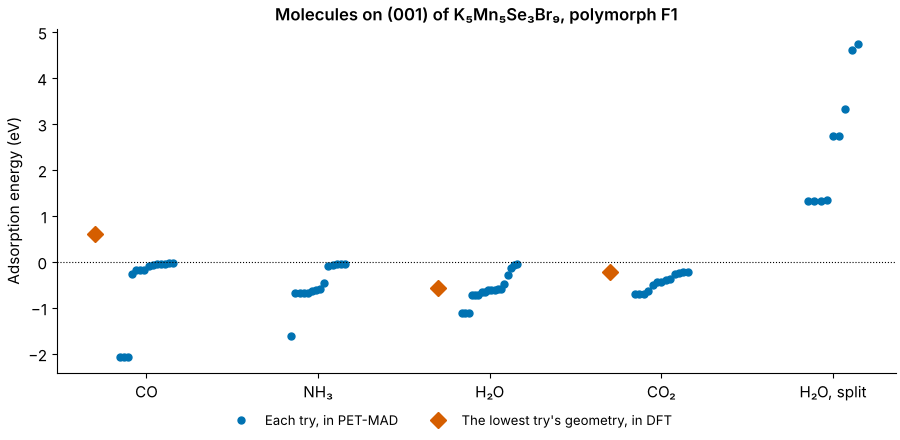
The adsorption energy at the end of each try that counts. Below zero the molecule is bound.

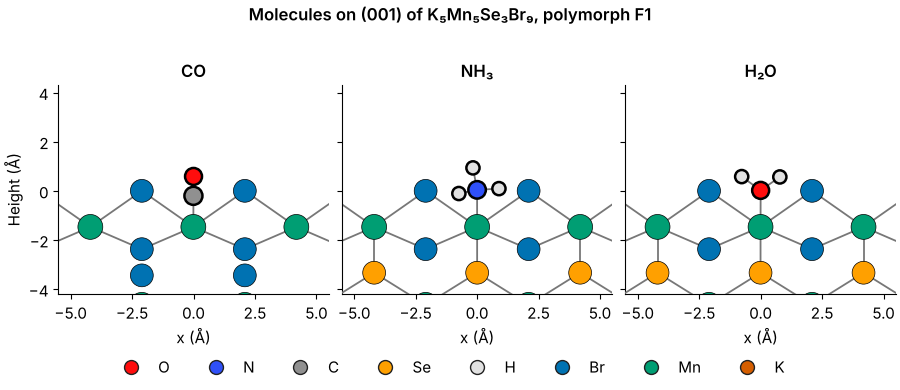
The geometries of the most strongly bound molecules in PET-MAD, seen along y, with a slice of the slab 7.2 Å deep. The molecule's atoms have heavy outlines and are drawn in front, and heights are from the face's outermost atom, which can lie outside the slice.

### Limits

These are static energies at 0 K for one molecule in each cell, with no zero-point energy or entropy. No barrier to splitting was calculated, and a search from random starts can miss the lowest site. Molecules with a spin, such as O₂, were left out, as PET-MAD has none. CO₂ was only started straight, and its lowest try stayed nearly so. Bent and bonded to the face, it might bind far more strongly.
